# Simulated properties of K2Ca2Ge3F18, polymorph F3-1 (part 1 of 2)

The nominal charges in K2Ca2Ge3F18 are K +1, Ca +2, Ge +4 and F -1. A structure search gave the polymorphs and their orderings their names. “The learned potential” is the interatomic potential of that search. PET-MAD and PET-OMat are open learned potentials, and are named wherever they're used. Our DFT code, like VASP, is a plane-wave DFT code. These logs supplement a report on the compound, whose other calculations supply the inputs that aren't derived here.

F1-1, one ordering of polymorph F3-1, as relaxed in r²SCAN+rVV10 with no U, in fractional coordinates:
P21/c; a 4.832, b 9.209, c 15.915, α 90.0, β 101.8, γ 90.0
K 4e 0.434 0.311 0.071
Ca 4e 0.490 0.848 0.155
Ge 4e 0.099 0.061 0.309
Ge 2a 0.000 0.000 0.000
F 4e 0.221 0.452 0.602
F 4e 0.239 0.302 0.747
F 4e 0.176 0.515 0.281
F 4e 0.004 0.070 0.621
F 4e 0.615 0.883 0.602
F 4e 0.119 0.699 0.158
F 4e 0.667 0.073 0.723
F 4e 0.255 0.414 0.447
F 4e 0.812 0.330 0.494
K has 8 F at 2.61–2.97 Å; Ca has 8 F at 2.26–2.53 Å; Ge has 6 F at 1.78–1.85 Å.
By those neighbours, the K polyhedra share corners and edges with one another and form chains; no two Ca share an anion; no two Ge share an anion. All the bonds between cations and anions together form a three-dimensional network.

F3-1, an ordered state, as relaxed in r²SCAN+rVV10 with no U, in fractional coordinates:
Pc; a 4.833, b 9.216, c 15.899, α 90.0, β 101.8, γ 90.0
K 2a 0.433 0.061 0.161
K 2a 0.565 0.560 0.518
Ca 2a 0.490 0.598 0.245
Ca 2a 0.509 0.098 0.435
Ge 2a 0.999 0.250 0.590
Ge 2a 0.097 0.811 0.398
Ge 2a 0.901 0.311 0.281
F 2a 0.174 0.736 0.871
F 2a 0.189 0.582 0.095
F 2a 0.618 0.632 0.691
F 2a 0.381 0.868 0.488
F 2a 0.778 0.297 0.488
F 2a 0.237 0.051 0.837
F 2a 0.221 0.798 0.192
F 2a 0.747 0.337 0.643
F 2a 0.334 0.321 0.866
F 2a 0.995 0.320 0.968
F 2a 0.252 0.162 0.537
F 2a 0.809 0.081 0.585
F 2a 0.824 0.765 0.309
F 2a 0.123 0.552 0.749
F 2a 0.762 0.552 0.842
F 2a 0.004 0.820 0.711
F 2a 0.664 0.821 0.813
F 2a 0.876 0.051 0.931
K has 8 F at 2.61–2.98 Å; Ca has 8 F at 2.26–2.53 Å; Ge has 6 F at 1.78–1.84 Å.
By those neighbours, the K polyhedra share corners and edges with one another and form chains; no two Ca share an anion; no two Ge share an anion. All the bonds between cations and anions together form a three-dimensional network.

A calculation below may use another cell or other axes, or relax the structure again.

## Charges and bonding of K2Ca2Ge3F18 in polymorph F3-1

Values are for ordering F1-1 (P21/c) alone. It stands for 100% of this polymorph's weight at 300 K, which includes any orderings that have no DFT of their own or relax to nearly the same structure.

Bader's analysis divides space at the surfaces across which the electron density has no gradient, so that each nucleus has a basin. The basins were found in the density of all electrons, rebuilt from the projector-augmented waves, with the weights of Yu and Trinkle in critic2. The smooth valence density was then added up in them, since a grid can't resolve the cusps at the nuclei.

The cell has 50 atoms, and these vectors in Å, which fix the axes x, y and z and all fractional coordinates: a₁ = (4.8317, 0.0000, -0.0028); a₂ = (0.0000, 9.2087, 0.0000); a₃ = (1.5941, 0.0000, 15.5798). The density is that of r²SCAN+rVV10 in VASP at 600 eV, on a 4×2×1 mesh of k-points, and is tabulated on a grid of 72×144×240 points.

```
       N       E                     dE             d eps       ncg     rms          rms(c)
DAV:   1    -0.422408866362E+03   -0.42241E+03   -0.95059E+00  4232   0.213E+01    0.273E+00
DAV:   2    -0.422448483835E+03   -0.39617E-01   -0.13365E+00  5352   0.972E+00    0.511E+00
DAV:   3    -0.422467688713E+03   -0.19205E-01   -0.16855E-01  4832   0.207E+00    0.491E+00
DAV:   4    -0.422467447702E+03    0.24101E-03   -0.11447E-02  5752   0.583E-01    0.507E+00
DAV:   5    -0.422466631066E+03    0.81664E-03   -0.26111E-03  4888   0.557E-01    0.518E+00
DAV:   6    -0.422463630345E+03    0.30007E-02   -0.23997E-01  4424   0.654E+00    0.141E+01
DAV:   7    -0.422495501381E+03   -0.31871E-01   -0.23927E-01  4912   0.520E+00    0.226E+01
DAV:   8    -0.422478490978E+03    0.17010E-01   -0.52264E-02  5224   0.217E+00    0.194E+01
DAV:   9    -0.422472498253E+03    0.59927E-02   -0.67830E-03  5176   0.750E-01    0.178E+01
DAV:  10    -0.422466265632E+03    0.62326E-02   -0.53949E-03  4376   0.133E+00    0.153E+01
DAV:  11    -0.422457102673E+03    0.91630E-02   -0.18434E-02  4488   0.178E+00    0.117E+01
DAV:  12    -0.422457971816E+03   -0.86914E-03   -0.44267E-03  5312   0.513E-01    0.121E+01
DAV:  13    -0.422457917411E+03    0.54405E-04   -0.21096E-04  4248   0.831E-02    0.122E+01
DAV:  14    -0.422457627700E+03    0.28971E-03   -0.17777E-05  2192   0.514E-02    0.121E+01
DAV:  15    -0.422458303023E+03   -0.67532E-03   -0.65721E-05  2960   0.101E-01    0.121E+01
DAV:  16    -0.422458719480E+03   -0.41646E-03   -0.11843E-03  3992   0.567E-01    0.108E+01
DAV:  17    -0.422458021053E+03    0.69843E-03   -0.27975E-03  4248   0.727E-01    0.911E+00
DAV:  18    -0.422455928649E+03    0.20924E-02   -0.81506E-03  4424   0.128E+00    0.642E+00
DAV:  19    -0.422455191195E+03    0.73745E-03   -0.88547E-03  4784   0.138E+00    0.358E+00
DAV:  20    -0.422455496219E+03   -0.30502E-03   -0.38453E-03  5312   0.697E-01    0.204E+00
DAV:  21    -0.422455715237E+03   -0.21902E-03   -0.20787E-03  5184   0.274E-01    0.148E+00
DAV:  22    -0.422455805557E+03   -0.90320E-04   -0.32947E-04  4504   0.208E-01    0.860E-01
DAV:  23    -0.422455596720E+03    0.20884E-03   -0.57202E-04  4712   0.270E-01    0.269E-01
DAV:  24    -0.422455601248E+03   -0.45272E-05   -0.32016E-04  4520   0.874E-02    0.200E-01
DAV:  25    -0.422455599007E+03    0.22406E-05   -0.24128E-05  2344   0.347E-02
   1 F= -.42245560E+03 E0= -.42245560E+03  d E =-.106643E-34
```

This is critic2's table, with the atoms in order of atomic number. Volumes are in bohr³, each of 0.14818 Å³. The last column has the valence electrons in each basin, and the columns cp, ncp and mult, which label the sites, aren't used. Nor are Pop and Lap, the sums of the whole density and its Laplacian, which the cusps spoil.

```
* Integrated atomic properties
# Integrable properties 1 to 4
# Id   cp   ncp   Name  Z   mult     Volume            Pop             Lap          electrons
  1    1    1      F    9   --   9.28384623E+01  9.71555752E+00  6.85528970E+00  7.75579147E+00
  2    2    2      F    9   --   9.86256474E+01  9.67174383E+00  6.02923971E-02  7.75135082E+00
  3    3    1      F    9   --   9.28384623E+01  9.71555752E+00  6.85528970E+00  7.75579147E+00
  4    4    3      F    9   --   1.03129344E+02  9.70894382E+00 -8.59281374E-01  7.75713154E+00
  5    5    1      F    9   --   9.28384623E+01  9.71555752E+00  6.85528970E+00  7.75579147E+00
  6    6    4      F    9   --   1.18145795E+02  9.74611009E+00  3.12510095E-01  7.74887581E+00
  7    7    3      F    9   --   1.03129344E+02  9.70894382E+00 -8.59281374E-01  7.75713154E+00
  8    8    1      F    9   --   9.28384623E+01  9.71555752E+00  6.85528970E+00  7.75579147E+00
  9    9    5      F    9   --   1.03396218E+02  9.80164364E+00  2.44060059E-01  7.77428754E+00
  10   10   6      F    9   --   9.70979621E+01  9.81010263E+00  2.76520697E-01  7.76326119E+00
  11   11   5      F    9   --   1.03396218E+02  9.80164364E+00  2.44060059E-01  7.77428754E+00
  12   12   6      F    9   --   9.70979621E+01  9.81010263E+00  2.76520697E-01  7.76326119E+00
  13   13   7      F    9   --   9.49165176E+01  9.72379590E+00 -2.74922593E+00  7.76372633E+00
  14   14   3      F    9   --   1.03129344E+02  9.70894382E+00 -8.59281373E-01  7.75713154E+00
  15   15   7      F    9   --   9.49165176E+01  9.72379590E+00 -2.74922593E+00  7.76372633E+00
  16   16   4      F    9   --   1.18145795E+02  9.74611009E+00  3.12510096E-01  7.74887581E+00
  17   17   7      F    9   --   9.49165176E+01  9.72379590E+00 -2.74922593E+00  7.76372633E+00
  18   18   3      F    9   --   1.03129344E+02  9.70894382E+00 -8.59281374E-01  7.75713154E+00
  19   19   4      F    9   --   1.18145795E+02  9.74611009E+00  3.12510097E-01  7.74887581E+00
  20   20   7      F    9   --   9.49165176E+01  9.72379590E+00 -2.74922594E+00  7.76372633E+00
  21   21   4      F    9   --   1.18145795E+02  9.74611009E+00  3.12510098E-01  7.74887581E+00
  22   22   5      F    9   --   1.03396218E+02  9.80164364E+00  2.44060061E-01  7.77428754E+00
  23   23   2      F    9   --   9.86256474E+01  9.67174383E+00  6.02923971E-02  7.75135082E+00
  24   24   5      F    9   --   1.03396218E+02  9.80164364E+00  2.44060060E-01  7.77428754E+00
  25   25   8      F    9   --   8.97926826E+01  9.73193646E+00  9.62891796E-01  7.76367030E+00
  26   26   9      F    9   --   1.01938049E+02  9.71437388E+00 -1.49901713E-01  7.75852105E+00
  27   27   9      F    9   --   1.01938049E+02  9.71437388E+00 -1.49901713E-01  7.75852105E+00
  28   28   8      F    9   --   8.97926826E+01  9.73193646E+00  9.62891796E-01  7.76367030E+00
  29   29   9      F    9   --   1.01938049E+02  9.71437388E+00 -1.49901714E-01  7.75852105E+00
  30   30   8      F    9   --   8.97926826E+01  9.73193646E+00  9.62891796E-01  7.76367030E+00
  31   31   8      F    9   --   8.97926826E+01  9.73193646E+00  9.62891796E-01  7.76367030E+00
  32   32   9      F    9   --   1.01938049E+02  9.71437388E+00 -1.49901714E-01  7.75852105E+00
  33   33   6      F    9   --   9.70979621E+01  9.81010263E+00  2.76520697E-01  7.76326119E+00
  34   34   2      F    9   --   9.86256474E+01  9.67174383E+00  6.02923972E-02  7.75135082E+00
  35   35   6      F    9   --   9.70979621E+01  9.81010263E+00  2.76520697E-01  7.76326119E+00
  36   36   2      F    9   --   9.86256474E+01  9.67174383E+00  6.02923972E-02  7.75135082E+00
  37   37   10     K    19  --   1.38673418E+02  1.86813420E+01  2.05398936E-02  8.07662665E+00
  38   38   10     K    19  --   1.38673418E+02  1.86813420E+01  2.05398937E-02  8.07662665E+00
  39   39   10     K    19  --   1.38673418E+02  1.86813420E+01  2.05398936E-02  8.07662665E+00
  40   40   10     K    19  --   1.38673418E+02  1.86813420E+01  2.05398937E-02  8.07662665E+00
  41   41   11     Ca   20  --   7.55463482E+01  1.92044777E+01 -4.74716333E-01  8.28326673E+00
  42   42   11     Ca   20  --   7.55463482E+01  1.92044777E+01 -4.74716333E-01  8.28326673E+00
  43   43   11     Ca   20  --   7.55463482E+01  1.92044777E+01 -4.74716333E-01  8.28326673E+00
  44   44   11     Ca   20  --   7.55463482E+01  1.92044777E+01 -4.74716333E-01  8.28326673E+00
  45   45   12     Ge   32  --   3.71218086E+01  3.09216083E+01 -1.99016245E-01  1.12015323E+01
  46   46   12     Ge   32  --   3.71218086E+01  3.09216083E+01 -1.99016245E-01  1.12015323E+01
  47   47   12     Ge   32  --   3.71218086E+01  3.09216083E+01 -1.99016245E-01  1.12015323E+01
  48   48   12     Ge   32  --   3.71218086E+01  3.09216083E+01 -1.99016245E-01  1.12015323E+01
  49   49   13     Ge   32  --   3.66844415E+01  8.56842303E+01 -8.59992608E+00  1.12039149E+01
  50   50   13     Ge   32  --   3.66844415E+01  8.56842303E+01 -8.59992608E+00  1.12039149E+01
------------------------------------------------------------------------------------------------
  Sum                            4.67825789E+03  7.97095004E+02 -2.62303956E-10  4.11999997E+02
```

critic2 took 9.7 s, reading the grids included, with 16 threads (AMD EPYC).

The basins hold 412.000 of the cell's 412 valence electrons, and fill 693.25 of its 693.25 Å³. An atom's charge is the valence count that the calculation gives it, less the electrons N in its basin. Its radius is that of a sphere of the basin's volume.

| Site | Atoms | Fractional position | Valence | N | Charge (e) | Volume (Å³) | Radius (Å) |
| --- | --- | --- | --- | --- | --- | --- | --- |
| K | 4 | 0.862 0.811 0.571 | 9 | 8.077 | +0.923 | 20.55 | 1.70 |
| Ca | 4 | 0.835 0.348 0.655 | 10 | 8.283 | +1.717 | 11.19 | 1.39 |
| Ge1 | 4 | 0.290 0.561 0.809 | 14 | 11.201 | +2.799 | 5.50 | 1.10 |
| Ge2 | 2 | 0.500 0.500 0.500 | 14 | 11.204 | +2.796 | 5.44 | 1.09 |
| F1 | 4 | 0.119 0.952 0.102 | 7 | 7.756 | -0.756 | 13.76 | 1.49 |
| F2 | 4 | 0.992 0.802 0.247 | 7 | 7.751 | -0.751 | 14.61 | 1.52 |
| F3 | 4 | 0.396 0.015 0.781 | 7 | 7.757 | -0.757 | 15.28 | 1.54 |
| F4 | 4 | 0.882 0.570 0.121 | 7 | 7.749 | -0.749 | 17.51 | 1.61 |
| F5 | 4 | 0.513 0.383 0.102 | 7 | 7.774 | -0.774 | 15.32 | 1.54 |
| F6 | 4 | 0.461 0.199 0.658 | 7 | 7.763 | -0.763 | 14.39 | 1.51 |
| F7 | 4 | 0.443 0.573 0.223 | 7 | 7.764 | -0.764 | 14.07 | 1.50 |
| F8 | 4 | 0.307 0.914 0.947 | 7 | 7.764 | -0.764 | 13.31 | 1.47 |
| F9 | 4 | 0.818 0.830 0.994 | 7 | 7.758 | -0.758 | 15.11 | 1.53 |

For an error bar the charges were found again in r²SCAN with lighter settings: 500 eV, a 2×1×1 mesh, a grid of 60×120×192 points and no rVV10.

```
* Integrated atomic properties
# Integrable properties 1 to 4
# Id   cp   ncp   Name  Z   mult     Volume            Pop             Lap          electrons
  1    1    1      F    9   --   9.27475788E+01  9.68693784E+00 -8.04672272E+00  7.75449450E+00
  2    2    2      F    9   --   9.87404934E+01  9.61125303E+00  1.26239015E-02  7.75170162E+00
  3    3    1      F    9   --   9.27475788E+01  9.68693784E+00 -8.04672272E+00  7.75449450E+00
  4    4    3      F    9   --   1.02392519E+02  9.81915355E+00  9.44796502E-01  7.75507923E+00
  5    5    1      F    9   --   9.27475788E+01  9.68693784E+00 -8.04672273E+00  7.75449450E+00
  6    6    4      F    9   --   1.18185392E+02  9.73029484E+00  1.09257840E-01  7.74880862E+00
  7    7    3      F    9   --   1.02392519E+02  9.81915355E+00  9.44796502E-01  7.75507923E+00
  8    8    1      F    9   --   9.27475788E+01  9.68693784E+00 -8.04672273E+00  7.75449450E+00
  9    9    5      F    9   --   1.03270511E+02  9.73409381E+00  2.79964980E-02  7.77401184E+00
  10   10   6      F    9   --   9.77456303E+01  9.69286433E+00  5.24494396E-02  7.76461983E+00
  11   11   5      F    9   --   1.03270511E+02  9.73409381E+00  2.79964985E-02  7.77401184E+00
  12   12   6      F    9   --   9.77456303E+01  9.69286433E+00  5.24494396E-02  7.76461983E+00
  13   13   7      F    9   --   9.44672086E+01  9.72010618E+00  2.36592009E+00  7.76343396E+00
  14   14   3      F    9   --   1.02392519E+02  9.81915355E+00  9.44796502E-01  7.75507923E+00
  15   15   7      F    9   --   9.44672086E+01  9.72010618E+00  2.36592009E+00  7.76343396E+00
  16   16   4      F    9   --   1.18185392E+02  9.73029484E+00  1.09257840E-01  7.74880862E+00
  17   17   7      F    9   --   9.44672086E+01  9.72010618E+00  2.36592008E+00  7.76343396E+00
  18   18   3      F    9   --   1.02392519E+02  9.81915355E+00  9.44796502E-01  7.75507923E+00
  19   19   4      F    9   --   1.18185392E+02  9.73029484E+00  1.09257841E-01  7.74880862E+00
  20   20   7      F    9   --   9.44672086E+01  9.72010618E+00  2.36592008E+00  7.76343396E+00
  21   21   4      F    9   --   1.18185392E+02  9.73029484E+00  1.09257841E-01  7.74880862E+00
  22   22   5      F    9   --   1.03270511E+02  9.73409381E+00  2.79964973E-02  7.77401184E+00
  23   23   2      F    9   --   9.87404934E+01  9.61125303E+00  1.26239015E-02  7.75170162E+00
  24   24   5      F    9   --   1.03270511E+02  9.73409381E+00  2.79964945E-02  7.77401184E+00
  25   25   8      F    9   --   8.96478448E+01  9.70280620E+00  1.18766093E+00  7.76342878E+00
  26   26   9      F    9   --   1.01877524E+02  9.84240651E+00  4.42502713E+00  7.75905239E+00
  27   27   9      F    9   --   1.01877524E+02  9.84240651E+00  4.42502713E+00  7.75905239E+00
  28   28   8      F    9   --   8.96478448E+01  9.70280620E+00  1.18766093E+00  7.76342878E+00
  29   29   9      F    9   --   1.01877524E+02  9.84240651E+00  4.42502713E+00  7.75905239E+00
  30   30   8      F    9   --   8.96478448E+01  9.70280620E+00  1.18766093E+00  7.76342878E+00
  31   31   8      F    9   --   8.96478448E+01  9.70280620E+00  1.18766092E+00  7.76342878E+00
  32   32   9      F    9   --   1.01877524E+02  9.84240651E+00  4.42502713E+00  7.75905239E+00
  33   33   6      F    9   --   9.77456303E+01  9.69286433E+00  5.24494396E-02  7.76461983E+00
  34   34   2      F    9   --   9.87404934E+01  9.61125303E+00  1.26239014E-02  7.75170162E+00
  35   35   6      F    9   --   9.77456303E+01  9.69286433E+00  5.24494396E-02  7.76461983E+00
  36   36   2      F    9   --   9.87404934E+01  9.61125303E+00  1.26239014E-02  7.75170162E+00
  37   37   10     K    19  --   1.38720626E+02  1.75354131E+01  1.18558534E-01  8.07691310E+00
  38   38   10     K    19  --   1.38720626E+02  1.75354131E+01  1.18558536E-01  8.07691310E+00
  39   39   10     K    19  --   1.38720626E+02  1.75354131E+01  1.18558534E-01  8.07691310E+00
  40   40   10     K    19  --   1.38720626E+02  1.75354131E+01  1.18558536E-01  8.07691310E+00
  41   41   11     Ca   20  --   7.60097029E+01  1.92110109E+01  2.43358647E-02  8.28405529E+00
  42   42   11     Ca   20  --   7.60097029E+01  1.92110109E+01  2.43358647E-02  8.28405529E+00
  43   43   11     Ca   20  --   7.60097029E+01  1.92110109E+01  2.43358647E-02  8.28405529E+00
  44   44   11     Ca   20  --   7.60097029E+01  1.92110109E+01  2.43358647E-02  8.28405529E+00
  45   45   12     Ge   32  --   3.71564325E+01  2.76320427E+01 -8.52132656E-01  1.12021128E+01
  46   46   12     Ge   32  --   3.71564325E+01  2.76320427E+01 -8.52132655E-01  1.12021128E+01
  47   47   12     Ge   32  --   3.71564325E+01  2.76320427E+01 -8.52132655E-01  1.12021128E+01
  48   48   12     Ge   32  --   3.71564325E+01  2.76320427E+01 -8.52132656E-01  1.12021128E+01
  49   49   13     Ge   32  --   3.66751369E+01  1.32180847E+02 -6.13772395E-01  1.12043134E+01
  50   50   13     Ge   32  --   3.66751369E+01  1.32180846E+02 -6.13772395E-01  1.12043134E+01
  51    --   --    ??   --  --   2.65442685E-01  1.25640812E-04 -6.28851459E-02  1.26568585E-04
  52    --   --    ??   --  --   2.65442684E-01  1.25640812E-04 -6.28851466E-02  1.26568585E-04
  53    --   --    ??   --  --   2.65442685E-01  1.25640812E-04 -6.28851460E-02  1.26568585E-04
  54    --   --    ??   --  --   2.65442684E-01  1.25640812E-04 -6.28851466E-02  1.26568585E-04
------------------------------------------------------------------------------------------------
  Sum                            4.67825789E+03  8.72035727E+02 -3.03358810E-10  4.11999981E+02
```

critic2 took 4.4 s, reading the grids included, with 16 threads (Intel(R) Xeon(R) Processor).

Then they were found with those settings in the hybrid HSE06.

```
       N       E                     dE             d eps       ncg     rms          rms(c)
DAV:   1    -0.349016752984E+03   -0.34902E+03   -0.41660E+00  1480   0.294E+01    0.560E+00
DAV:   2    -0.349122889891E+03   -0.10614E+00   -0.90277E-01  1448   0.420E+00    0.314E+00
DAV:   3    -0.349127538826E+03   -0.46489E-02   -0.42784E-02  1568   0.103E+00    0.226E+00
DAV:   4    -0.349125800903E+03    0.17379E-02   -0.17182E-03   552   0.374E-01    0.170E+00
DAV:   5    -0.349124847133E+03    0.95377E-03   -0.11575E-03   544   0.222E-01    0.127E+00
DAV:   6    -0.349124371412E+03    0.47572E-03   -0.85115E-04   528   0.197E-01    0.952E-01
DAV:   7    -0.349124128495E+03    0.24292E-03   -0.65985E-04   528   0.178E-01    0.708E-01
DAV:   8    -0.349124031258E+03    0.97238E-04   -0.58830E-04   480   0.165E-01    0.526E-01
DAV:   9    -0.349123997906E+03    0.33352E-04   -0.46335E-04   480   0.148E-01    0.389E-01
DAV:  10    -0.349123996878E+03    0.10280E-05   -0.35984E-04   480   0.133E-01    0.291E-01
DAV:  11    -0.349124009066E+03   -0.12188E-04   -0.28938E-04   480   0.118E-01    0.214E-01
DAV:  12    -0.349124025234E+03   -0.16168E-04   -0.22373E-04   480   0.105E-01    0.159E-01
DAV:  13    -0.349124040512E+03   -0.15279E-04   -0.17154E-04   480   0.916E-02    0.118E-01
DAV:  14    -0.349124053353E+03   -0.12840E-04   -0.12875E-04   480   0.799E-02
   1 F= -.34912405E+03 E0= -.34912405E+03  d E =-.246482E-13
```

```
* Integrated atomic properties
# Integrable properties 1 to 4
# Id   cp   ncp   Name  Z   mult     Volume            Pop             Lap          electrons
  1    1    1      F    9   --   9.27788362E+01  9.69241370E+00 -9.17865568E+00  7.75990522E+00
  2    2    2      F    9   --   9.88324244E+01  9.61738949E+00  1.11783892E-02  7.75780598E+00
  3    3    1      F    9   --   9.27788353E+01  9.69241365E+00 -9.17865174E+00  7.75990520E+00
  4    4    3      F    9   --   1.02582609E+02  9.82456741E+00  9.83182371E-01  7.76064260E+00
  5    5    1      F    9   --   9.27788369E+01  9.69241369E+00 -9.17865732E+00  7.75990522E+00
  6    6    4      F    9   --   1.18295061E+02  9.73519155E+00  3.30955111E-01  7.75338823E+00
  7    7    3      F    9   --   1.02582619E+02  9.82456763E+00  9.83175315E-01  7.76064301E+00
  8    8    1      F    9   --   9.27788361E+01  9.69241367E+00 -9.17864976E+00  7.75990521E+00
  9    9    5      F    9   --   1.03293032E+02  9.73994230E+00  2.90476563E-02  7.77951957E+00
  10   10   6      F    9   --   9.77439292E+01  9.69828039E+00  5.09158868E-02  7.76997995E+00
  11   11   5      F    9   --   1.03293026E+02  9.73994210E+00  2.90456985E-02  7.77951930E+00
  12   12   6      F    9   --   9.77439382E+01  9.69828069E+00  5.09154239E-02  7.76998034E+00
  13   13   7      F    9   --   9.45648184E+01  9.72550735E+00  2.66229296E+00  7.76882064E+00
  14   14   3      F    9   --   1.02582614E+02  9.82456756E+00  9.83176555E-01  7.76064283E+00
  15   15   7      F    9   --   9.45648235E+01  9.72550742E+00  2.66228320E+00  7.76882084E+00
  16   16   4      F    9   --   1.18295068E+02  9.73519152E+00  3.30957141E-01  7.75338843E+00
  17   17   7      F    9   --   9.45648128E+01  9.72550719E+00  2.66229338E+00  7.76882037E+00
  18   18   3      F    9   --   1.02582608E+02  9.82456741E+00  9.83182892E-01  7.76064251E+00
  19   19   4      F    9   --   1.18295056E+02  9.73519134E+00  3.30959939E-01  7.75338798E+00
  20   20   7      F    9   --   9.45648121E+01  9.72550717E+00  2.66228914E+00  7.76882039E+00
  21   21   4      F    9   --   1.18295055E+02  9.73519126E+00  3.30959513E-01  7.75338792E+00
  22   22   5      F    9   --   1.03293027E+02  9.73994208E+00  2.90437628E-02  7.77951932E+00
  23   23   2      F    9   --   9.88324322E+01  9.61738971E+00  1.11784167E-02  7.75780634E+00
  24   24   5      F    9   --   1.03293036E+02  9.73994238E+00  2.90439346E-02  7.77951974E+00
  25   25   8      F    9   --   8.96846760E+01  9.70798829E+00  1.35926793E+00  7.76852361E+00
  26   26   9      F    9   --   1.01918811E+02  9.84768638E+00  4.30778581E+00  7.76416418E+00
  27   27   9      F    9   --   1.01918811E+02  9.84768631E+00  4.30778642E+00  7.76416420E+00
  28   28   8      F    9   --   8.96846764E+01  9.70798830E+00  1.35927773E+00  7.76852362E+00
  29   29   9      F    9   --   1.01918811E+02  9.84768634E+00  4.30778349E+00  7.76416421E+00
  30   30   8      F    9   --   8.96846763E+01  9.70798825E+00  1.35926639E+00  7.76852361E+00
  31   31   8      F    9   --   8.96846761E+01  9.70798831E+00  1.35927853E+00  7.76852361E+00
  32   32   9      F    9   --   1.01918810E+02  9.84768634E+00  4.30778299E+00  7.76416418E+00
  33   33   6      F    9   --   9.77439280E+01  9.69828041E+00  5.09158419E-02  7.76997989E+00
  34   34   2      F    9   --   9.88324329E+01  9.61738975E+00  1.11784124E-02  7.75780645E+00
  35   35   6      F    9   --   9.77439334E+01  9.69828059E+00  5.09155011E-02  7.76998017E+00
  36   36   2      F    9   --   9.88324266E+01  9.61738948E+00  1.11784289E-02  7.75780607E+00
  37   37   10     K    19  --   1.38920221E+02  1.75317384E+01  1.04011364E-01  8.07327010E+00
  38   38   10     K    19  --   1.38920214E+02  1.75317363E+01  1.04011995E-01  8.07327005E+00
  39   39   10     K    19  --   1.38920218E+02  1.75317374E+01  1.04011726E-01  8.07327019E+00
  40   40   10     K    19  --   1.38920218E+02  1.75317370E+01  1.04011422E-01  8.07327019E+00
  41   41   11     Ca   20  --   7.57239019E+01  1.91938177E+01  2.45817969E-02  8.26733631E+00
  42   42   11     Ca   20  --   7.57239026E+01  1.91938181E+01  2.45817364E-02  8.26733624E+00
  43   43   11     Ca   20  --   7.57239020E+01  1.91938177E+01  2.45819298E-02  8.26733628E+00
  44   44   11     Ca   20  --   7.57239023E+01  1.91938183E+01  2.45817938E-02  8.26733626E+00
  45   45   12     Ge   32  --   3.68117602E+01  2.76133259E+01 -8.07406770E-01  1.11835357E+01
  46   46   12     Ge   32  --   3.68118181E+01  2.76133339E+01 -8.07420702E-01  1.11835383E+01
  47   47   12     Ge   32  --   3.68118180E+01  2.76133340E+01 -8.07419535E-01  1.11835382E+01
  48   48   12     Ge   32  --   3.68117732E+01  2.76133276E+01 -8.07410218E-01  1.11835364E+01
  49   49   13     Ge   32  --   3.63457919E+01  1.32159544E+02  3.62820379E-01  1.11859969E+01
  50   50   13     Ge   32  --   3.63457915E+01  1.32159544E+02  3.62825944E-01  1.11859968E+01
  51    --   --    ??   --  --   2.41462220E-01  1.02447105E-04 -5.85605894E-02  1.02975001E-04
  52    --   --    ??   --  --   2.41462379E-01  1.02447160E-04 -5.85606599E-02  1.02974850E-04
  53    --   --    ??   --  --   2.41462266E-01  1.02447100E-04 -5.85606319E-02  1.02974994E-04
  54    --   --    ??   --  --   2.41462353E-01  1.02447135E-04 -5.85606537E-02  1.02975164E-04
------------------------------------------------------------------------------------------------
  Sum                            4.67825789E+03  8.72030907E+02 -3.92486509E-10  4.11999981E+02
```

The error bar is the root of the sum of the squares of the two changes in each element's mean. It covers the settings and the choice between these two functionals, and not the choice of how to divide space.

| Element | First run (e) | Lighter settings (e) | HSE06 (e) | ± |
| --- | --- | --- | --- | --- |
| K | +0.923 | +0.923 | +0.927 | 0.004 |
| Ca | +1.717 | +1.716 | +1.733 | 0.017 |
| Ge | +2.798 | +2.797 | +2.816 | 0.019 |
| F | -0.760 | -0.759 | -0.765 | 0.005 |

Hirshfeld's rule divides space otherwise. It shares the density at each point among the atoms in proportion to their free, neutral densities, and usually gives smaller charges. Here it was applied to the smooth valence density of the first run.

```
* Integrated atomic properties
# Integrable properties 1 to 4
# Id   cp   ncp   Name  Z   mult     Volume            Pop             Lap          electrons
  1    1    1      F    9   --   6.21878130E+01  9.13756193E+00 -2.20043616E+00  7.18779716E+00
  2    2    2      F    9   --   6.48849382E+01  9.10190049E+00 -2.22045439E+00  7.19100126E+00
  3    3    1      F    9   --   6.21878130E+01  9.13756193E+00 -2.20043616E+00  7.18779716E+00
  4    4    3      F    9   --   6.46372609E+01  9.12727425E+00 -2.26824761E+00  7.18577209E+00
  5    5    1      F    9   --   6.21878130E+01  9.13756193E+00 -2.20043616E+00  7.18779716E+00
  6    6    4      F    9   --   7.32589347E+01  9.21288603E+00 -2.01964109E+00  7.22636377E+00
  7    7    3      F    9   --   6.46372609E+01  9.12727425E+00 -2.26824761E+00  7.18577209E+00
  8    8    1      F    9   --   6.21878130E+01  9.13756193E+00 -2.20043616E+00  7.18779716E+00
  9    9    5      F    9   --   6.57029370E+01  9.22679417E+00 -2.26375646E+00  7.20790577E+00
  10   10   6      F    9   --   6.20230473E+01  9.22458613E+00 -2.31758628E+00  7.18761980E+00
  11   11   5      F    9   --   6.57029370E+01  9.22679417E+00 -2.26375646E+00  7.20790577E+00
  12   12   6      F    9   --   6.20230473E+01  9.22458613E+00 -2.31758628E+00  7.18761980E+00
  13   13   7      F    9   --   6.23995835E+01  9.14856368E+00 -2.27867631E+00  7.19782199E+00
  14   14   3      F    9   --   6.46372609E+01  9.12727425E+00 -2.26824761E+00  7.18577209E+00
  15   15   7      F    9   --   6.23995835E+01  9.14856368E+00 -2.27867631E+00  7.19782199E+00
  16   16   4      F    9   --   7.32589347E+01  9.21288603E+00 -2.01964109E+00  7.22636377E+00
  17   17   7      F    9   --   6.23995835E+01  9.14856368E+00 -2.27867631E+00  7.19782199E+00
  18   18   3      F    9   --   6.46372609E+01  9.12727425E+00 -2.26824761E+00  7.18577209E+00
  19   19   4      F    9   --   7.32589347E+01  9.21288603E+00 -2.01964109E+00  7.22636377E+00
  20   20   7      F    9   --   6.23995835E+01  9.14856368E+00 -2.27867631E+00  7.19782199E+00
  21   21   4      F    9   --   7.32589347E+01  9.21288603E+00 -2.01964109E+00  7.22636377E+00
  22   22   5      F    9   --   6.57029370E+01  9.22679417E+00 -2.26375646E+00  7.20790577E+00
  23   23   2      F    9   --   6.48849382E+01  9.10190049E+00 -2.22045439E+00  7.19100126E+00
  24   24   5      F    9   --   6.57029370E+01  9.22679417E+00 -2.26375646E+00  7.20790577E+00
  25   25   8      F    9   --   6.01081484E+01  9.14753061E+00 -2.26990459E+00  7.18901792E+00
  26   26   9      F    9   --   6.59701684E+01  9.13873921E+00 -2.17384286E+00  7.19293278E+00
  27   27   9      F    9   --   6.59701684E+01  9.13873921E+00 -2.17384286E+00  7.19293278E+00
  28   28   8      F    9   --   6.01081484E+01  9.14753061E+00 -2.26990459E+00  7.18901792E+00
  29   29   9      F    9   --   6.59701684E+01  9.13873921E+00 -2.17384286E+00  7.19293278E+00
  30   30   8      F    9   --   6.01081484E+01  9.14753061E+00 -2.26990459E+00  7.18901792E+00
  31   31   8      F    9   --   6.01081484E+01  9.14753061E+00 -2.26990459E+00  7.18901792E+00
  32   32   9      F    9   --   6.59701684E+01  9.13873921E+00 -2.17384286E+00  7.19293278E+00
  33   33   6      F    9   --   6.20230473E+01  9.22458613E+00 -2.31758628E+00  7.18761980E+00
  34   34   2      F    9   --   6.48849382E+01  9.10190049E+00 -2.22045439E+00  7.19100126E+00
  35   35   6      F    9   --   6.20230473E+01  9.22458613E+00 -2.31758628E+00  7.18761980E+00
  36   36   2      F    9   --   6.48849382E+01  9.10190049E+00 -2.22045439E+00  7.19100126E+00
  37   37   10     K    19  --   2.18182768E+02  1.92754914E+01  2.86058563E+00  8.67365160E+00
  38   38   10     K    19  --   2.18182768E+02  1.92754914E+01  2.86058563E+00  8.67365160E+00
  39   39   10     K    19  --   2.18182768E+02  1.92754914E+01  2.86058563E+00  8.67365160E+00
  40   40   10     K    19  --   2.18182768E+02  1.92754914E+01  2.86058563E+00  8.67365160E+00
  41   41   11     Ca   20  --   1.84432034E+02  2.05606408E+01  6.20764814E+00  9.64381246E+00
  42   42   11     Ca   20  --   1.84432034E+02  2.05606408E+01  6.20764814E+00  9.64381246E+00
  43   43   11     Ca   20  --   1.84432034E+02  2.05606408E+01  6.20764814E+00  9.64381246E+00
  44   44   11     Ca   20  --   1.84432034E+02  2.05606408E+01  6.20764814E+00  9.64381246E+00
  45   45   12     Ge   32  --   1.26004724E+02  3.30599717E+01  7.46716757E+00  1.32772185E+01
  46   46   12     Ge   32  --   1.26004724E+02  3.30599717E+01  7.46716757E+00  1.32772185E+01
  47   47   12     Ge   32  --   1.26004724E+02  3.30599717E+01  7.46716757E+00  1.32772185E+01
  48   48   12     Ge   32  --   1.26004724E+02  3.30599717E+01  7.46716757E+00  1.32772185E+01
  49   49   13     Ge   32  --   1.19544233E+02  8.78236209E+01  6.95428881E+00  1.32781682E+01
  50   50   13     Ge   32  --   1.19544233E+02  8.78236209E+01  6.95428881E+00  1.32781682E+01
------------------------------------------------------------------------------------------------
  Sum                            4.67825789E+03  7.97095004E+02 -4.32911484E-10  4.11999997E+02
```

critic2 took 22.3 s, reading the grids included, with 16 threads (AMD EPYC).

| Element | Valence | Mean N | Hirshfeld charge (e) | Bader charge (e) |
| --- | --- | --- | --- | --- |
| K | 9 | 8.674 | +0.326 | +0.923 |
| Ca | 10 | 9.644 | +0.356 | +1.717 |
| Ge | 14 | 13.278 | +0.722 | +2.798 |
| F | 7 | 7.196 | -0.196 | -0.760 |

The nominal charges are oxidation states that were assumed with the composition, and not calculated, so they need not be this structure's. Against them the mean Bader charges are K +0.92 for +1 (92%), Ca +1.72 for +2 (86%), Ge +2.80 for +4 (70%) and F -0.76 for -1 (76%).

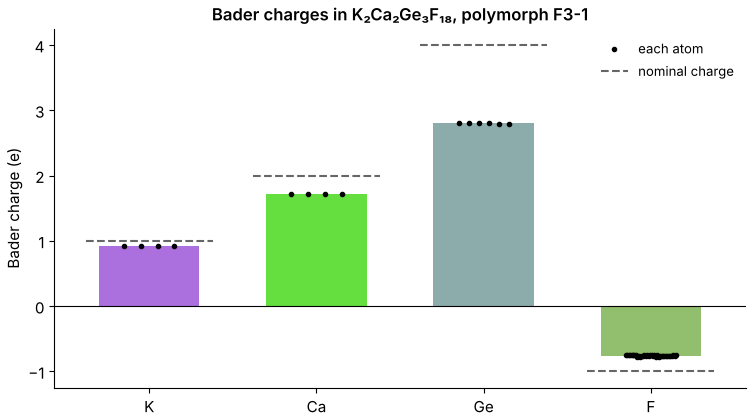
The Bader charge of each atom (dots) and each element's mean (bars), with the assumed nominal charges (dashed).

Neighbours are pairs with no third atom in the sphere that they span, and within 1.2 times either atom's nearest distance, with each distance scaled by the two covalent radii. A contact with under a fifth of the density of the densest one between the same elements is left out, as is one whose line dips twice. Along each pair's straight line the density of all electrons was interpolated, and its least value found. That lies close to the bond critical point of an unbent bond. It is low where closed shells touch, and higher where electrons are shared. Its place divides the distance into two radii.

| Pair | Distance (Å) | In the cell | Least density (e/Å³) | First radius (Å) | Second radius (Å) |
| --- | --- | --- | --- | --- | --- |
| Ge1–F4 | 1.776 | 4 | 0.931 | 0.85 | 0.92 |
| Ge1–F3 | 1.790 | 4 | 0.886 | 0.86 | 0.93 |
| Ge1–F6 | 1.800 | 4 | 0.861 | 0.86 | 0.94 |
| Ge2–F1 | 1.800 | 4 | 0.872 | 0.86 | 0.94 |
| Ge2–F9 | 1.800 | 4 | 0.876 | 0.86 | 0.94 |
| Ge2–F8 | 1.806 | 4 | 0.851 | 0.87 | 0.94 |
| Ge1–F2 | 1.811 | 4 | 0.851 | 0.87 | 0.94 |
| Ge1–F7 | 1.816 | 4 | 0.831 | 0.87 | 0.94 |
| Ge1–F5 | 1.845 | 4 | 0.782 | 0.89 | 0.96 |
| Ca–F6 | 2.263 | 4 | 0.260 | 1.15 | 1.11 |
| Ca–F2 | 2.281 | 4 | 0.268 | 1.16 | 1.12 |
| Ca–F3 | 2.309 | 4 | 0.233 | 1.18 | 1.13 |
| Ca–F1 | 2.314 | 4 | 0.243 | 1.18 | 1.13 |
| Ca–F8 | 2.317 | 4 | 0.224 | 1.18 | 1.14 |
| Ca–F7 | 2.331 | 4 | 0.221 | 1.19 | 1.14 |
| Ca–F5 | 2.413 | 4 | 0.190 | 1.23 | 1.18 |
| Ca–F9 | 2.526 | 4 | 0.140 | 1.26 | 1.26 |
| K–F4 | 2.614 | 4 | 0.116 | 1.36 | 1.25 |
| K–F7 | 2.678 | 4 | 0.106 | 1.39 | 1.29 |
| K–F1 | 2.708 | 4 | 0.097 | 1.41 | 1.30 |
| K–F9 | 2.730 | 4 | 0.088 | 1.42 | 1.31 |
| K–F5 | 2.795 | 4 | 0.077 | 1.45 | 1.34 |
| K–F8 | 2.869 | 4 | 0.068 | 1.49 | 1.38 |
| K–F4 | 2.922 | 4 | 0.061 | 1.52 | 1.40 |
| K–F5 | 2.967 | 4 | 0.054 | 1.54 | 1.42 |

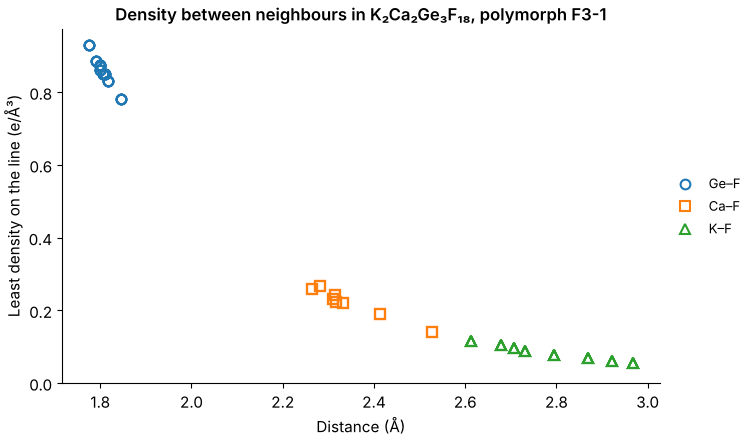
The least electron density on the straight line between each pair of neighbours, against their distance.

This is the density in e/Å³ along the densest contact of each pair of elements, against the share of the way from the first atom to the second.

| Share | Ge–F, 1.78 Å | Ca–F, 2.28 Å | K–F, 2.61 Å |
| --- | --- | --- | --- |
| 0.15 | 61.5 | 7.75 | 5.12 |
| 0.20 | 28.9 | 5.29 | 3.61 |
| 0.25 | 11.9 | 3.58 | 2.31 |
| 0.30 | 4.92 | 2.07 | 1.28 |
| 0.35 | 2.25 | 1.11 | 0.66 |
| 0.40 | 1.28 | 0.592 | 0.336 |
| 0.45 | 0.967 | 0.348 | 0.181 |
| 0.50 | 0.949 | 0.27 | 0.122 |
| 0.55 | 1.12 | 0.303 | 0.125 |
| 0.60 | 1.49 | 0.442 | 0.189 |
| 0.65 | 2.11 | 0.742 | 0.344 |
| 0.70 | 3.12 | 1.34 | 0.689 |
| 0.75 | 4.72 | 2.47 | 1.45 |
| 0.80 | 7.07 | 4.57 | 3.03 |
| 0.85 | 10.1 | 8.1 | 6.18 |

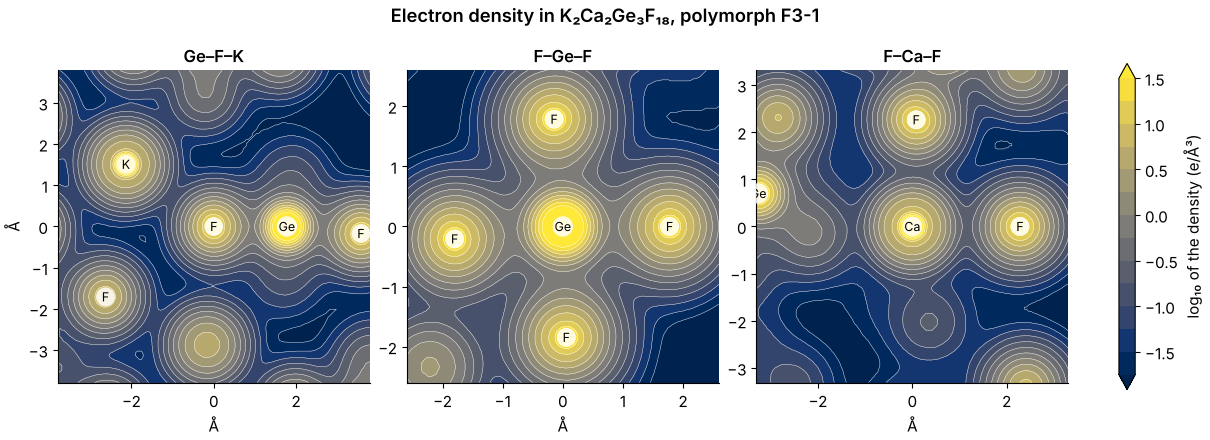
The density of all electrons in planes through Ge–F–K, F–Ge–F and F–Ca–F, with contours a quarter of a decade apart. Atoms within 0.35 Å of a plane are labelled.

The electron localisation function, ELF, is near 1 where electrons pair, 0.5 in a uniform gas, and near 0 between closed shells. It was found from the smooth valence orbitals on a grid of 30×56×96 points, so it is only qualitative near a nucleus, and means nothing inside the cores. These are its values along the same lines.

| Share | Ge–F | Ca–F | K–F |
| --- | --- | --- | --- |
| 0.25 | 0.04 | 0.86 | 0.88 |
| 0.30 | 0.09 | 0.85 | 0.86 |
| 0.35 | 0.14 | 0.75 | 0.78 |
| 0.40 | 0.19 | 0.43 | 0.51 |
| 0.45 | 0.25 | 0.12 | 0.15 |
| 0.50 | 0.37 | 0.05 | 0.03 |
| 0.55 | 0.55 | 0.13 | 0.04 |
| 0.60 | 0.71 | 0.41 | 0.19 |
| 0.65 | 0.79 | 0.70 | 0.52 |
| 0.70 | 0.80 | 0.82 | 0.74 |
| 0.75 | 0.77 | 0.85 | 0.82 |

| Pair | Mean ELF where the density is least |
| --- | --- |
| Ge–F | 0.29 |
| Ca–F | 0.05 |
| K–F | 0.02 |

Its maxima above 0.6 that lie over 0.45 Å from every nucleus mark bonding pairs, lone pairs, or the closed outer shell of an anion or a cation. One this close to a heavy atom can lie inside its core. In a void with almost no density the function is unreliable. Those over 0.5 Å beyond the nearest atom's covalent radius aren't listed. This is the highest beside each site.

| Nearest site | ELF | Fractional position | Distance (Å) | Next nearest | Its distance (Å) |
| --- | --- | --- | --- | --- | --- |
| K | 0.88 | 0.100 0.232 0.396 | 0.69 | F7 | 2.40 |
| Ca | 0.87 | 0.267 0.179 0.188 | 0.63 | F7 | 1.91 |
| F1 | 0.86 | 0.033 0.929 0.125 | 0.57 | Ge2 | 2.09 |
| F2 | 0.86 | 0.067 0.214 0.781 | 0.57 | Ge1 | 2.07 |
| F9 | 0.86 | 0.400 0.714 0.490 | 0.57 | Ge2 | 2.04 |
| F4 | 0.86 | 0.133 0.375 0.865 | 0.56 | Ge1 | 2.03 |
| F7 | 0.86 | 0.500 0.375 0.781 | 0.56 | Ge1 | 2.01 |
| F3 | 0.86 | 0.167 0.518 0.688 | 0.56 | Ge1 | 2.09 |
| F5 | 0.85 | 0.600 0.375 0.073 | 0.59 | Ge1 | 2.06 |
| F6 | 0.85 | 0.000 0.696 0.875 | 0.54 | Ge1 | 2.07 |
| F8 | 0.85 | 0.200 0.357 0.542 | 0.55 | Ge2 | 2.02 |

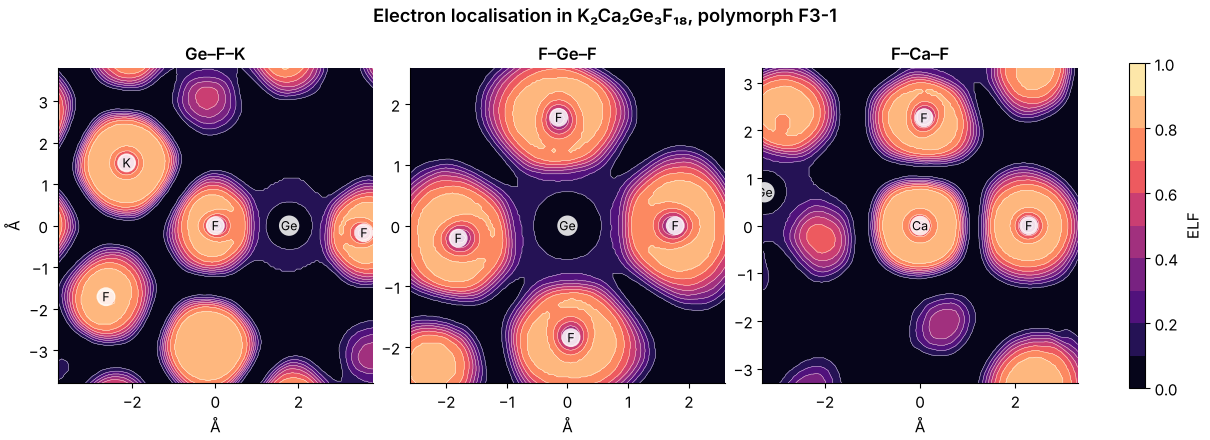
The electron localisation function of the valence electrons in planes through Ge–F–K, F–Ge–F and F–Ca–F. Atoms within 0.35 Å of a plane are labelled, and values inside their cores mean nothing. Any specks or ragged edges where the density is low are numerical noise.

VASP averages an electron's electrostatic energy in the smooth density over a small sphere round each nucleus. Between atoms of one element, a lower energy tends to bind the core electrons more tightly. It isn't a core level, which also feels exchange and correlation, and the true shape of the atom's own shells inside its sphere. So calculated core levels can split by more or less. These are VASP's values in eV, with the atoms in order of atomic number.

```
 average (electrostatic) potential at core
       1-121.0159       2-120.5558       3-121.0159       4-120.6533       5-121.0159
       6-120.3425       7-120.6533       8-121.0159       9-120.6060      10-120.6013
      11-120.6060      12-120.6013      13-120.7234      14-120.6533      15-120.7234
      16-120.3425      17-120.7234      18-120.6533      19-120.3425      20-120.7234
      21-120.3425      22-120.6060      23-120.5558      24-120.6060      25-120.8537
      26-120.7907      27-120.7907      28-120.8537      29-120.7907      30-120.8537
      31-120.8537      32-120.7907      33-120.6013      34-120.5558      35-120.6013
      36-120.5558      37 -83.1767      38 -83.1767      39 -83.1767      40 -83.1767
      41-100.7164      42-100.7164      43-100.7164      44-100.7164      45 -38.5409
      46 -38.5409      47 -38.5409      48 -38.5409      49 -38.8172      50 -38.8172
```

| Site | Energy at the core (eV) | Below the element's mean (eV) | Madelung potential of the Bader charges (V) | Of the nominal charges (V) |
| --- | --- | --- | --- | --- |
| K | -83.177 | 0.00 | -9.22 | -10.87 |
| Ca | -100.716 | 0.00 | -16.12 | -19.36 |
| Ge1 | -38.541 | -0.09 | -28.62 | -39.68 |
| Ge2 | -38.817 | +0.18 | -28.11 | -39.16 |
| F1 | -121.016 | +0.33 | +10.62 | +14.45 |
| F2 | -120.556 | -0.13 | +9.93 | +13.70 |
| F3 | -120.653 | -0.03 | +10.19 | +14.06 |
| F4 | -120.343 | -0.34 | +9.37 | +12.97 |
| F5 | -120.606 | -0.08 | +10.24 | +13.58 |
| F6 | -120.601 | -0.08 | +10.48 | +14.31 |
| F7 | -120.723 | +0.04 | +10.38 | +14.05 |
| F8 | -120.854 | +0.17 | +10.79 | +14.58 |
| F9 | -120.791 | +0.11 | +10.16 | +13.74 |

The Madelung potentials are Ewald sums over point charges at the other nuclei. A higher one binds electrons more tightly, but it leaves out the atom's own charge and the shapes of its neighbours, so it need not follow small shifts. Their energy, E = ½ Σ qV, is -9.03 eV per atom with the Bader charges and -16.48 with the nominal ones.

## Elastic constants of K2Ca2Ge3F18, polymorph F3-1

The elastic tensor says how hard the crystal is to deform in each way, and so whether it is mechanically stable, how stiff a polycrystal or a film of it would be, and how fast sound travels in it. It is found here by straining the cell a little, relaxing the atoms and reading the stress.

### The set-up

The calculations are in VASP, with the projector augmented-wave method, plane waves up to 600 eV and r²SCAN+rVV10. The cell has 50 atoms, and its k-mesh is 4×2×1, centred on Γ. There is no spin polarisation or spin–orbit coupling. Every distorted cell keeps that mesh and the same Fourier grids, of which the finer is 72×144×240, so that the errors of the grids cancel between cells. VASP calculates one fixed geometry at a time, which is called a point, and a quasi-Newton optimiser outside it moves the atoms between points, with a first guess at the curvatures that it corrects as it goes. The first point of a run starts from rough orbitals in PBE.

These settings move the minimum a little, so the cell was relaxed again, from where an earlier relaxation had ended, and then the atoms alone. The points' volumes were 693.25, 679.47, 692.97, 692.97, 692.97, 692.97, 692.97, 692.97, 692.97, 692.97, 692.97 and 692.97 Å³. The second is a deliberate change, which tests the stress against the energy. A soft crystal's stress depends strongly on where its atoms sit, so the limit on forces is 3 meV/Å, or 6 after eight points. VASP's input for the last of these points was:

```
ENCUT = 600
PREC = Normal
LASPH = True
GGA_COMPAT = False
LMAXMIX = 6
LREAL = False
ISIF = 2
ALGO = Normal
EDIFF = 2.5e-06
NELM = 100
NELMIN = 14
NBANDS = 251
ISMEAR = 0
SIGMA = 0.03
NGXF = 72
NGYF = 144
NGZF = 240
NGX = 30
NGY = 60
NGZ = 100
AMIX = 0.4
AMIX_MAG = 0.6
BMIX_MAG = 0.3
AMIN = 0.1
METAGGA = R2SCAN
LUSE_VDW = True
IVDW_NL = 2
BPARAM = 11.95
CPARAM = 0.0093
```

At the first point the electrons settled in these cycles, whose columns are the step, the energy in eV, its change, the change of the band energy, the number of evaluations, and the residuals of the orbitals and of the density:

```
DAV:   1    -0.422414245694E+03   -0.42241E+03   -0.97857E+00  4216   0.220E+01    0.276E+00
DAV:   2    -0.422440540681E+03   -0.26295E-01   -0.14145E+00  5240   0.112E+01    0.512E+00
DAV:   3    -0.422461186656E+03   -0.20646E-01   -0.22034E-01  4984   0.231E+00    0.432E+00
DAV:   4    -0.422458449703E+03    0.27370E-02   -0.16190E-02  5424   0.714E-01    0.404E+00
DAV:   5    -0.422452718362E+03    0.57313E-02   -0.50543E-02  4528   0.117E+00    0.242E+00
DAV:   6    -0.422453200997E+03   -0.48263E-03   -0.54243E-03  5336   0.465E-01    0.188E+00
DAV:   7    -0.422452907792E+03    0.29320E-03   -0.15510E-03  4872   0.373E-01    0.115E+00
DAV:   8    -0.422452793826E+03    0.11397E-03   -0.20052E-04  5256   0.194E-01    0.795E-01
DAV:   9    -0.422452740231E+03    0.53595E-04   -0.81168E-05  4424   0.133E-01    0.642E-01
DAV:  10    -0.422452624314E+03    0.11592E-03   -0.48337E-05  4024   0.946E-02    0.363E-01
DAV:  11    -0.422452589440E+03    0.34873E-04   -0.35993E-05  4352   0.419E-02    0.280E-01
DAV:  12    -0.422452581274E+03    0.81660E-05   -0.63493E-06  2744   0.151E-02    0.254E-01
DAV:  13    -0.422452581131E+03    0.14283E-06   -0.18531E-06  2192   0.862E-03
```

For each point the next listing has VASP's last cycle, its energy in eV and its stress, and then the largest force. The stress is in kbar, in the order xx, yy, zz, xy, yz, zx, and is positive in compression. Below, stresses are multiplied by −0.1, to be in GPa and positive in tension, and are put in the order xx, yy, zz, yz, xz, xy.

```
point 1
DAV:  13    -0.422452581131E+03    0.14283E-06   -0.18531E-06  2192   0.862E-03
   1 F= -.42245258E+03 E0= -.42245258E+03  d E =-.390932E-12
  in kB      -4.10975    -4.28131    -4.02428     0.00000     0.00000    -0.06000
  largest force 10.7 meV/Å
point 2
DAV:  12    -0.422413012392E+03    0.74804E-06   -0.10266E-05  2952   0.263E-02
   1 F= -.42241301E+03 E0= -.42241301E+03  d E =-.131287E-22
  in kB       4.47804     4.08855     4.63284     0.00000     0.00000    -0.14727
  largest force 18.8 meV/Å
point 3
DAV:  11    -0.422452806617E+03   -0.22787E-06   -0.39485E-06  2488   0.127E-02
   1 F= -.42245281E+03 E0= -.42245281E+03  d E =-.347746E-37
  in kB      -3.81205    -3.74074    -3.88078     0.00000     0.00000     0.03943
  largest force 4.3 meV/Å
point 4
DAV:   5    -0.422452806567E+03   -0.94878E-07   -0.55248E-07  1864   0.635E-03
   1 F= -.42245281E+03 E0= -.42245281E+03  d E =-.843359E-37
  in kB      -3.47914    -3.41895    -3.55468     0.00000    -0.00000     0.03711
  largest force 4.7 meV/Å
point 5
DAV:   8    -0.422452882565E+03   -0.58804E-06   -0.45638E-06  2320   0.140E-02
   1 F= -.42245288E+03 E0= -.42245288E+03  d E =-.193564E-34
  in kB      -3.53639    -3.67565    -3.44821    -0.00000    -0.00000    -0.08595
  largest force 4.7 meV/Å
point 6
DAV:  16    -0.422344325390E+03   -0.31512E-07   -0.11938E-06  1904   0.711E-03
   1 F= -.42234433E+03 E0= -.42234433E+03  d E =-.963142E-27
  in kB      -9.88852   -12.11890    -4.73617    -0.00000    -0.00000    -2.20828
  largest force 135.5 meV/Å
point 7
DAV:  19    -0.422452574307E+03    0.21740E-05   -0.16906E-06  1872   0.747E-03
   1 F= -.42245257E+03 E0= -.42245257E+03  d E =-.183101E-36
  in kB      -3.87763    -4.11314    -3.67699    -0.00000    -0.00000    -0.14202
  largest force 8.5 meV/Å
point 8
DAV:  14    -0.422452801704E+03   -0.23283E-08   -0.11860E-07  1728   0.289E-03
   1 F= -.42245280E+03 E0= -.42245280E+03  d E =-.282501E-37
  in kB      -3.71011    -3.81821    -3.51453    -0.00000    -0.00000    -0.09420
  largest force 4.0 meV/Å
point 9
DAV:  14    -0.422452846384E+03   -0.65484E-09   -0.42171E-08  1632   0.110E-03
   1 F= -.42245285E+03 E0= -.42245285E+03  d E =-.342054E-37
  in kB      -3.70665    -3.85176    -3.56727    -0.00000    -0.00000    -0.10216
  largest force 2.5 meV/Å
point 10
DAV:  14    -0.422452905393E+03   -0.86337E-07   -0.49595E-07  1632   0.607E-03
   1 F= -.42245291E+03 E0= -.42245291E+03  d E =-.106773E-10
  in kB      -3.65518    -3.74457    -3.52073    -0.00000    -0.00000    -0.05948
  largest force 2.9 meV/Å
point 11
DAV:  14    -0.422452896412E+03   -0.28856E-07   -0.18827E-07  1608   0.383E-03
   1 F= -.42245290E+03 E0= -.42245290E+03  d E =-.970052E-11
  in kB      -3.63059    -3.77096    -3.59307    -0.00000    -0.00000    -0.07203
  largest force 1.2 meV/Å
point 12
DAV:  14    -0.422452896404E+03   -0.18335E-08   -0.15225E-09  1572   0.197E-04
   1 F= -.42245290E+03 E0= -.42245290E+03  d E =-.979358E-11
  in kB      -3.61609    -3.75781    -3.58089    -0.00000    -0.00000    -0.07255
  largest force 1.6 meV/Å
```

The last point's cell, and its atoms' positions in Å and forces in eV/Å, follow. The atoms are in the order 36 F, 4 K, 4 Ca and 6 Ge.

```
  volume of cell :      692.97
      direct lattice vectors                 reciprocal lattice vectors
     4.832611680  0.000000000  0.000854460     0.206931179  0.000000000 -0.021103446
    -0.000000000  9.208707020  0.000000000     0.000000000  0.108592878 -0.000000000
     1.588067195  0.000000000 15.571893993    -0.000011355 -0.000000000  0.064219422

 POSITION                                       TOTAL-FORCE (eV/Angst)
 -----------------------------------------------------------------------------------
      0.73740      8.76989      1.58233         0.000287     -0.000572     -0.000300
      5.18474      7.38542      3.85281         0.000357      0.000025      0.000044
      5.68327      0.43882     13.99041        -0.000287      0.000572      0.000300
      3.14943      0.13644     12.16042        -0.000650     -0.000726     -0.000603
      2.47294      4.16554      6.20404        -0.000287     -0.000572      0.000300
      4.45713      5.24996      1.89361        -0.000537     -0.001394     -0.000687
      1.64898      4.74079     11.19785         0.000650     -0.000726      0.000603
      3.94774      5.04317      9.36871         0.000287      0.000572     -0.000300
      2.64638      3.52570      1.58255         0.000140     -0.000585      0.000490
      3.27714      1.83365     10.25649        -0.000354      0.000060      0.000494
      5.39657      8.13005      6.20468        -0.000140     -0.000585     -0.000490
      1.52126      6.43801     13.10178         0.000354      0.000060     -0.000494
      2.49373      5.27262      3.48277         0.000011     -0.000332     -0.000912
      4.77170      4.46792      4.37490        -0.000650      0.000726     -0.000603
      3.92695      3.93608     12.08997        -0.000011      0.000332      0.000912
      1.96354      3.95875     13.67914         0.000537      0.001394      0.000687
      0.71661      0.66827      4.30360        -0.000011     -0.000332      0.000912
      3.27125      9.07227      3.41233         0.000650      0.000726      0.000603
      2.83486      8.56310      9.67913        -0.000537      0.001394     -0.000687
      5.70407      8.54044     11.26915         0.000011      0.000332     -0.000912
      3.58582      0.64560      5.89362         0.000537     -0.001394      0.000687
      1.02411      1.07866      9.36807         0.000140      0.000585      0.000490
      2.85821      2.78106      3.93442        -0.000357      0.000025     -0.000044
      3.77429      5.68301     13.99020        -0.000140      0.000585     -0.000490
      2.98409      8.40713     14.75407        -0.000937     -0.000241     -0.000531
      5.52358      7.65124     15.48845        -0.000581      0.000647     -0.000113
      0.89710      1.55746      0.08430         0.000581     -0.000647      0.000113
      3.43659      0.80158      0.81868         0.000937      0.000241      0.000531
      4.10744      3.04689      7.87068         0.000581      0.000647      0.000113
      1.81432      3.80278      8.60420         0.000937     -0.000241      0.000531
      4.60636      5.40593      6.96855        -0.000937      0.000241     -0.000531
      2.31324      6.16182      7.70207        -0.000581     -0.000647     -0.000113
      3.14353      7.37506      5.31626         0.000354     -0.000060     -0.000494
      3.56247      6.42764     11.63833         0.000357     -0.000025      0.000044
      4.89942      2.77070      2.47097        -0.000354     -0.000060      0.000494
      1.23594      1.82329     11.71994        -0.000357     -0.000025     -0.000044
      5.07306      7.46429      8.90292        -0.000358      0.000272     -0.000562
      1.86272      6.34877      1.11655        -0.000358     -0.000272     -0.000562
      1.34762      1.74441      6.66983         0.000358     -0.000272      0.000562
      4.55795      2.85994     14.45620         0.000358      0.000272      0.000562
      5.07710      3.20396     10.19961         0.000076     -0.000018     -0.000043
      1.86676      1.40039      2.41324         0.000076      0.000018     -0.000043
      4.55392      7.80831     13.15951        -0.000076     -0.000018      0.000043
      1.34358      6.00475      5.37314        -0.000076      0.000018      0.000043
      2.68640      5.16330     12.59358         0.001015     -0.000198     -0.000415
      4.30867      8.64976      4.80806         0.001015      0.000198     -0.000415
      2.11201      0.55895     10.76469        -0.001015     -0.000198      0.000415
      3.73428      4.04541      2.97917        -0.001015      0.000198      0.000415
      3.21034      4.60435      7.78637         0.000000      0.000000     -0.000000
      0.00000      0.00000      0.00000         0.000000      0.000000     -0.000000
 -----------------------------------------------------------------------------------
    total drift:                                0.000000      0.000000      0.000000
```

This is the unstrained structure of polymorph F3-1. Reduced by its symmetry, with the conventional cell in Å and degrees and one atom of each site, it is:

```
P21/c; a 4.833, b 9.209, c 15.905, α 90.0, β 101.8, γ 90.0
K 4e 0.434 0.311 0.072
Ca 4e 0.490 0.848 0.155
Ge 4e 0.099 0.061 0.309
Ge 2a 0.000 0.000 0.000
F 4e 0.221 0.452 0.602
F 4e 0.239 0.302 0.747
F 4e 0.176 0.515 0.281
F 4e 0.004 0.070 0.622
F 4e 0.616 0.883 0.602
F 4e 0.120 0.699 0.159
F 4e 0.666 0.073 0.724
F 4e 0.254 0.413 0.447
F 4e 0.811 0.331 0.495
K has 8 F at 2.61–2.97 Å; Ca has 8 F at 2.26–2.53 Å; Ge has 6 F at 1.78–1.85 Å.
```

Tensors and directions refer to the frame that has x along a and y along b. In it the conventional cell's vectors, in Å, are:

```
a = 4.8326 0.0000 0.0009
b = 0.0000 9.2087 0.0000
c = -3.2445 0.0000 15.5710
```

### The strained cells

Hooke's law in Voigt's notation is σ = C ε, where the indices 1 to 6 stand for xx, yy, zz, yz, xz and xy, and a shear is the engineering strain, twice the tensor's entry. The symmetry of this cell leaves 13 independent constants. Each strain gives six stresses, and 4 strains fix them all. Each is taken with both signs, and half the difference of the two stresses is used, which cancels the stress at rest and the term of second order. In each run the first point has the atoms carried along by the strain, and the later ones relax them at a fixed cell. The last geometry is calculated again, from its own orbitals, since the stress settles later than the energy. The forces' change between such repeats is their noise, and can take them a little over the limit.

Strain 1 is ε₁ = 1%.

```
point 1
DAV:  22    -0.422418526360E+03    0.10515E-05   -0.37858E-06  2080   0.139E-02
   1 F= -.42241853E+03 E0= -.42241853E+03  d E =-.347693E-30
  in kB     -19.35213   -11.68019   -10.26295     0.00000     0.00000     0.96793
  largest force 173.4 meV/Å
point 2
DAV:  21    -0.422432444906E+03    0.14514E-05   -0.51144E-06  1960   0.183E-02
   1 F= -.42243244E+03 E0= -.42243244E+03  d E =-.692444E-27
  in kB     -10.44415    -6.06536    -5.97566     0.00000     0.00000     0.45003
  largest force 18.3 meV/Å
point 3
DAV:  12    -0.422432174715E+03   -0.86920E-06   -0.20186E-05  3960   0.230E-02
   1 F= -.42243217E+03 E0= -.42243217E+03  d E =-.452220E-24
  in kB     -11.23221    -6.44086    -6.22371     0.00000     0.00000     0.51296
  largest force 33.4 meV/Å
point 4
DAV:  16    -0.422433755359E+03    0.12379E-05   -0.11299E-06  2104   0.895E-03
   1 F= -.42243376E+03 E0= -.42243376E+03  d E =-.153115E-25
  in kB      -8.51693    -3.80716    -3.59914     0.00000     0.00000     0.41418
  largest force 5.6 meV/Å
point 5
DAV:  14    -0.422433472519E+03    0.17491E-07   -0.11735E-07  1728   0.230E-03
   1 F= -.42243347E+03 E0= -.42243347E+03  d E =-.509180E-25
  in kB     -11.60924    -6.93225    -6.56925     0.00000     0.00000     0.42606
  largest force 8.0 meV/Å
point 6
DAV:  14    -0.422433687083E+03   -0.81556E-07   -0.45368E-07  1632   0.346E-03
   1 F= -.42243369E+03 E0= -.42243369E+03  d E =-.735962E-25
  in kB     -11.52642    -6.83738    -6.55882     0.00000     0.00000     0.43940
  largest force 4.3 meV/Å
point 7
DAV:  14    -0.422433684242E+03   -0.31272E-07   -0.34400E-07  1680   0.357E-03
   1 F= -.42243368E+03 E0= -.42243368E+03  d E =-.210309E-24
  in kB     -11.64407    -7.01046    -6.67504     0.00000     0.00000     0.44835
  largest force 6.7 meV/Å
point 8
DAV:  14    -0.422433795056E+03    0.77220E-07   -0.28356E-07  1592   0.351E-03
   1 F= -.42243380E+03 E0= -.42243380E+03  d E =-.193762E-24
  in kB     -11.52488    -6.80824    -6.51064     0.00000     0.00000     0.44951
  largest force 5.8 meV/Å
point 9
DAV:  14    -0.422433852235E+03   -0.22876E-07   -0.29373E-07  1656   0.323E-03
   1 F= -.42243385E+03 E0= -.42243385E+03  d E =-.579822E-24
  in kB     -11.55823    -6.92321    -6.60599     0.00000     0.00000     0.40871
  largest force 3.6 meV/Å
point 10
DAV:  14    -0.422433852270E+03    0.30559E-09   -0.25367E-09  1568   0.392E-04
   1 F= -.42243385E+03 E0= -.42243385E+03  d E =-.646662E-24
  in kB     -11.58073    -6.94543    -6.62811     0.00000     0.00000     0.40867
  largest force 3.9 meV/Å
```

The last point's cell, positions and forces are:

```
  volume of cell :      699.90
      direct lattice vectors                 reciprocal lattice vectors
     4.880937800  0.000000000  0.000854500     0.204882355  0.000000000 -0.021103446
    -0.000000000  9.208707000  0.000000000     0.000000000  0.108592878  0.000000000
     1.603947900  0.000000000 15.571894000    -0.000011243 -0.000000000  0.064219422

 POSITION                                       TOTAL-FORCE (eV/Angst)
 -----------------------------------------------------------------------------------
      0.74109      8.76434      1.58072        -0.000297      0.000883      0.000268
      5.20789      7.36630      3.86186         0.001702      0.001041      0.000005
      5.74379      0.44436     13.99203         0.000297     -0.000883     -0.000268
      3.17222      0.12968     12.16562         0.000201     -0.000774     -0.001510
      2.50135      4.15999      6.20565         0.000297      0.000883     -0.000268
      4.48640      5.26181      1.90075         0.000973     -0.002286     -0.002355
      1.67417      4.73404     11.19265        -0.000201     -0.000774      0.001510
      3.98354      5.04872      9.36709        -0.000297     -0.000883      0.000268
      2.69840      3.51445      1.58111        -0.002257     -0.000767     -0.000633
      3.33626      1.81187     10.25849        -0.002425      0.003016     -0.000001
      5.42498      8.11880      6.20611         0.002257     -0.000767      0.000633
      1.51013      6.41623     13.09978         0.002425      0.003016      0.000001
      2.51870      5.25061      3.49054         0.000769      0.001298     -0.000891
      4.81072      4.47467      4.38010         0.000201      0.000774     -0.001510
      3.96619      3.95810     12.08221        -0.000769     -0.001298      0.000891
      1.99849      3.94690     13.67200        -0.000973      0.002286      0.002355
      0.72374      0.64625      4.29584        -0.000769      0.001298      0.000891
      3.31266      9.07902      3.40713        -0.000201      0.000774      0.001510
      2.84790      8.55125      9.68627         0.000973      0.002286     -0.002355
      5.76114      8.56245     11.27691         0.000769     -0.001298     -0.000891
      3.63698      0.65746      5.88648        -0.000973     -0.002286      0.002355
      1.05991      1.08991      9.36663        -0.002257      0.000767     -0.000633
      2.91549      2.76195      3.92537        -0.001702      0.001041     -0.000005
      3.78648      5.69426     13.99163         0.002257      0.000767      0.000633
      2.99249      8.39304     14.75091         0.000386      0.000848     -0.000054
      5.56592      7.66258     15.48887         0.001704     -0.000618     -0.000005
      0.91896      1.54612      0.08388        -0.001704      0.000618      0.000005
      3.49240      0.81566      0.82184        -0.000386     -0.000848      0.000054
      4.16141      3.05823      7.87025        -0.001704     -0.000618      0.000005
      1.85390      3.78869      8.60736        -0.000386      0.000848      0.000054
      4.63098      5.42002      6.96539         0.000386     -0.000848     -0.000054
      2.32348      6.15048      7.70250         0.001704      0.000618     -0.000005
      3.14862      7.39683      5.31426         0.002425     -0.003016      0.000001
      3.56939      6.44676     11.64738         0.001702     -0.001041      0.000005
      4.97476      2.79248      2.47297        -0.002425     -0.003016     -0.000001
      1.27700      1.84241     11.71089        -0.001702     -0.001041     -0.000005
      5.11590      7.47233      8.91246        -0.000518      0.000161     -0.001142
      1.87346      6.34073      1.12609        -0.000518     -0.000161     -0.001142
      1.36898      1.73638      6.66029         0.000518     -0.000161      0.001142
      4.61143      2.86797     14.44666         0.000518      0.000161      0.001142
      5.12799      3.20815     10.19492        -0.000367     -0.000718      0.000495
      1.88554      1.39620      2.40854        -0.000367      0.000718      0.000495
      4.59934      7.81250     13.16420         0.000367     -0.000718     -0.000495
      1.35690      6.00056      5.37783         0.000367      0.000718     -0.000495
      2.70514      5.16658     12.59190         0.001010      0.000136      0.000528
      4.34364      8.64648      4.80638         0.001010     -0.000136      0.000528
      2.14125      0.56222     10.76637        -0.001010      0.000136     -0.000528
      3.77974      4.04213      2.98085        -0.001010     -0.000136     -0.000528
      3.24244      4.60435      7.78637        -0.000000      0.000000      0.000000
      0.00000      0.00000      0.00000        -0.000000      0.000000      0.000000
 -----------------------------------------------------------------------------------
    total drift:                                0.000000      0.000000      0.000000
```

Strain 1 reversed is ε₁ = −1%.

```
point 1
DAV:  11    -0.422416716957E+03    0.18105E-06   -0.38172E-06  2520   0.152E-02
   1 F= -.42241672E+03 E0= -.42241672E+03  d E =-.357029E-23
  in kB      14.21881     6.15907     5.01165     0.00000     0.00000    -1.27053
  largest force 182.0 meV/Å
point 2
DAV:   5    -0.422431998490E+03    0.18052E-07   -0.14512E-07  2064   0.404E-03
   1 F= -.42243200E+03 E0= -.42243200E+03  d E =-.112913E-24
  in kB       2.53456    -1.58819    -0.51181     0.00000     0.00000    -0.39793
  largest force 23.1 meV/Å
point 3
DAV:  13    -0.422433955848E+03    0.15988E-05   -0.22093E-06  1944   0.282E-02
   1 F= -.42243396E+03 E0= -.42243396E+03  d E =-.841910E-19
  in kB       3.90645    -0.40819    -1.03853     0.00000     0.00000    -0.76308
  largest force 15.8 meV/Å
point 4
DAV:  12    -0.422431418170E+03    0.71773E-06   -0.12150E-05  3424   0.181E-02
   1 F= -.42243142E+03 E0= -.42243142E+03  d E =-.141079E-15
  in kB       5.91712     0.58909    -0.28453     0.00000     0.00000    -0.90810
  largest force 11.5 meV/Å
point 5
DAV:  14    -0.422434200830E+03   -0.17259E-05   -0.18934E-06  2016   0.931E-03
   1 F= -.42243420E+03 E0= -.42243420E+03  d E =-.338200E-14
  in kB       8.37929     3.46726     2.95320     0.00000     0.00000    -0.78458
  largest force 8.0 meV/Å
point 6
DAV:  14    -0.422434099907E+03   -0.29715E-07   -0.28960E-07  1728   0.331E-03
   1 F= -.42243410E+03 E0= -.42243410E+03  d E =-.230824E-13
  in kB       5.64243     0.35436     0.15281     0.00000     0.00000    -0.73376
  largest force 16.6 meV/Å
point 7
DAV:  14    -0.422434689723E+03   -0.21426E-06   -0.16289E-06  1840   0.709E-03
   1 F= -.42243469E+03 E0= -.42243469E+03  d E =-.246556E-13
  in kB       5.07641     0.12173    -0.18612     0.00000     0.00000    -0.72088
  largest force 5.8 meV/Å
point 8
DAV:  14    -0.422434863347E+03   -0.37377E-07   -0.70915E-07  1752   0.640E-03
   1 F= -.42243486E+03 E0= -.42243486E+03  d E =-.334049E-13
  in kB       4.68117    -0.08111    -0.31219     0.00000     0.00000    -0.68080
  largest force 3.0 meV/Å
point 9
DAV:  14    -0.422434740758E+03    0.10744E-05   -0.22933E-06  1728   0.163E-02
   1 F= -.42243474E+03 E0= -.42243474E+03  d E =-.218126E-12
  in kB       3.97497    -0.31082    -0.24076     0.00000     0.00000    -0.61126
  largest force 10.8 meV/Å
point 10
DAV:  19    -0.422421131089E+03    0.85162E-06   -0.23568E-06  1728   0.139E-02
   1 F= -.42242113E+03 E0= -.42242113E+03  d E =-.309215E-43
  in kB       0.71230    -1.69536    -0.35955     0.00000     0.00000    -0.09044
  largest force 61.6 meV/Å
point 11
DAV:  17    -0.422434528884E+03    0.14144E-05   -0.84784E-06  2560   0.160E-02
   1 F= -.42243453E+03 E0= -.42243453E+03  d E =-.406686E-12
  in kB       3.66800    -0.51307    -0.44753     0.00000     0.00000    -0.56727
  largest force 5.9 meV/Å
point 12
DAV:  14    -0.422434531529E+03   -0.29391E-06   -0.24786E-08  1664   0.231E-03
   1 F= -.42243453E+03 E0= -.42243453E+03  d E =-.412796E-12
  in kB       3.68519    -0.48021    -0.41544     0.00000     0.00000    -0.56540
  largest force 6.5 meV/Å
```

The last point's cell, positions and forces are:

```
  volume of cell :      686.04
      direct lattice vectors                 reciprocal lattice vectors
     4.784285600 -0.000000000  0.000854500     0.209021391  0.000000000 -0.021103445
     0.000000000  9.208707000  0.000000000     0.000000000  0.108592878  0.000000000
     1.572186500 -0.000000000 15.571894000    -0.000011470  0.000000000  0.064219422

 POSITION                                       TOTAL-FORCE (eV/Angst)
 -----------------------------------------------------------------------------------
      0.73413      8.77314      1.58325        -0.000971      0.000113     -0.001472
      5.17066      7.40776      3.84193        -0.005084     -0.000310      0.003425
      5.62234      0.43556     13.98950         0.000971     -0.000113      0.001472
      3.13103      0.15054     12.14757        -0.005707     -0.000892     -0.003068
      2.44410      4.16879      6.20312         0.000971      0.000113      0.001472
      4.43114      5.22371      1.87766        -0.005433      0.000207      0.001364
      1.61940      4.75489     11.21070         0.005707     -0.000892      0.003068
      3.91237      5.03992      9.36962        -0.000971     -0.000113     -0.001472
      2.58425      3.53528      1.58513         0.005402     -0.001589      0.000519
      3.20400      1.87119     10.25320        -0.000813     -0.005440      0.000363
      5.37827      8.13964      6.20210        -0.005402     -0.001589     -0.000519
      1.54642      6.47555     13.10507         0.000813     -0.005440     -0.000363
      2.47521      5.29819      3.47082         0.001223     -0.005624     -0.001632
      4.73708      4.45382      4.36205        -0.005707      0.000892     -0.003068
      3.88126      3.91051     12.10193        -0.001223      0.005624      0.001632
      1.92533      3.98500     13.69509         0.005433     -0.000207     -0.001364
      0.70302      0.69384      4.31556        -0.001223     -0.005624      0.001632
      3.22545      9.05817      3.42518         0.005707      0.000892      0.003068
      2.82509      8.58935      9.66318        -0.005433     -0.000207      0.001364
      5.65345      8.51487     11.25719         0.001223      0.005624     -0.001632
      3.53138      0.61936      5.90957         0.005433      0.000207     -0.001364
      0.97821      1.06907      9.37064         0.005402      0.001589      0.000519
      2.79186      2.80340      3.94530         0.005084     -0.000310     -0.003425
      3.77222      5.67342     13.98762        -0.005402      0.001589     -0.000519
      2.97627      8.42500     14.75515        -0.004468     -0.000992      0.001091
      5.48220      7.63971     15.48599         0.000176      0.002350      0.000013
      0.87428      1.56900      0.08676        -0.000176     -0.002350     -0.000013
      3.38020      0.78371      0.81760         0.004468      0.000992     -0.001091
      4.05251      3.03536      7.87313        -0.000176      0.002350     -0.000013
      1.77415      3.82065      8.60312         0.004468     -0.000992     -0.001091
      4.58232      5.38806      6.96963        -0.004468      0.000992      0.001091
      2.30396      6.17335      7.69962         0.000176     -0.002350      0.000013
      3.15247      7.33751      5.31955         0.000813      0.005440     -0.000363
      3.56461      6.40530     11.62745        -0.005084      0.000310      0.003425
      4.81005      2.73316      2.46768        -0.000813      0.005440      0.000363
      1.18581      1.80095     11.73082         0.005084      0.000310     -0.003425
      5.02829      7.45782      8.89028         0.000963     -0.000240     -0.002362
      1.85005      6.35524      1.10391         0.000963      0.000240     -0.002362
      1.32818      1.75089      6.68247        -0.000963      0.000240      0.002362
      4.50642      2.85347     14.46884        -0.000963     -0.000240      0.002362
      5.02570      3.20338     10.20767        -0.000176     -0.001485     -0.000035
      1.84747      1.40097      2.42130        -0.000176      0.001485     -0.000035
      4.50900      7.80773     13.15145         0.000176     -0.001485      0.000035
      1.33077      6.00533      5.36508         0.000176      0.001485      0.000035
      2.67031      5.16513     12.59883        -0.002705      0.001285     -0.000612
      4.27636      8.64793      4.81331        -0.002705     -0.001285     -0.000612
      2.08011      0.56078     10.75944         0.002705      0.001285      0.000612
      3.68616      4.04358      2.97392         0.002705     -0.001285      0.000612
      3.17824      4.60435      7.78637        -0.000000     -0.000000      0.000000
      0.00000      0.00000      0.00000        -0.000000     -0.000000      0.000000
 -----------------------------------------------------------------------------------
    total drift:                                0.000000     -0.000000      0.000000
```

Strain 2 is ε₂ = 1%.

```
point 1
DAV:  16    -0.422416119787E+03   -0.10899E-05   -0.84955E-07  1912   0.683E-03
   1 F= -.42241612E+03 E0= -.42241612E+03  d E =-.102396E-36
  in kB     -11.53054   -20.41335   -10.17270     0.00000     0.00000     0.21650
  largest force 257.3 meV/Å
point 2
DAV:  14    -0.422436108895E+03    0.13426E-05   -0.30729E-06  2088   0.275E-02
   1 F= -.42243611E+03 E0= -.42243611E+03  d E =-.465957E-33
  in kB      -6.54276    -8.02280    -7.06426     0.00000     0.00000     0.09827
  largest force 23.3 meV/Å
point 3
DAV:  17    -0.422416847502E+03   -0.22505E-07   -0.34879E-06  2256   0.130E-02
   1 F= -.42241685E+03 E0= -.42241685E+03  d E =-.173556E-36
  in kB      -5.27892    -3.83341    -6.11060     0.00000     0.00000     0.27617
  largest force 63.7 meV/Å
point 4
DAV:  29    -0.422436668375E+03   -0.16565E-05   -0.91182E-06  2488   0.254E-02
   1 F= -.42243667E+03 E0= -.42243667E+03  d E =-.122244E-32
  in kB      -5.11049    -6.20678    -5.49557     0.00000     0.00000     0.16156
  largest force 27.7 meV/Å
point 5
DAV:  14    -0.422436730974E+03   -0.96844E-06   -0.28141E-06  2016   0.700E-03
   1 F= -.42243673E+03 E0= -.42243673E+03  d E =-.117282E-30
  in kB      -5.38864    -6.46838    -5.67955     0.00000     0.00000     0.17634
  largest force 49.9 meV/Å
point 6
DAV:  14    -0.422438849799E+03    0.34655E-07   -0.35502E-07  1728   0.385E-03
   1 F= -.42243885E+03 E0= -.42243885E+03  d E =-.235695E-30
  in kB      -6.07584    -7.38665    -6.16769     0.00000     0.00000     0.17209
  largest force 12.1 meV/Å
point 7
DAV:  23    -0.422440440908E+03    0.85290E-06   -0.27548E-06  1744   0.208E-02
   1 F= -.42244044E+03 E0= -.42244044E+03  d E =-.114375E-28
  in kB      -6.50955    -8.35223    -6.62060     0.00000     0.00000     0.08724
  largest force 8.5 meV/Å
point 8
DAV:  14    -0.422440583324E+03   -0.73731E-06   -0.12366E-06  1848   0.804E-03
   1 F= -.42244058E+03 E0= -.42244058E+03  d E =-.122440E-27
  in kB      -6.55991    -8.35504    -6.43068     0.00000     0.00000     0.13137
  largest force 2.8 meV/Å
point 9
DAV:  15    -0.422440295398E+03   -0.11316E-05   -0.29836E-06  2016   0.278E-02
   1 F= -.42244030E+03 E0= -.42244030E+03  d E =-.313595E-26
  in kB      -6.20377    -7.93255    -5.88623     0.00000     0.00000     0.11544
  largest force 3.7 meV/Å
point 10
DAV:  14    -0.422440545494E+03   -0.85653E-07   -0.32588E-07  1728   0.424E-03
   1 F= -.42244055E+03 E0= -.42244055E+03  d E =-.907274E-27
  in kB      -6.51109    -8.27631    -6.33492     0.00000     0.00000     0.11344
  largest force 2.6 meV/Å
point 11
DAV:  14    -0.422440545381E+03   -0.63301E-09   -0.38368E-09  1560   0.363E-04
   1 F= -.42244055E+03 E0= -.42244055E+03  d E =-.112796E-26
  in kB      -6.68420    -8.45175    -6.50708     0.00000     0.00000     0.11529
  largest force 2.7 meV/Å
point 12
DAV:  14    -0.422440545323E+03   -0.23283E-09   -0.68019E-10  1548   0.115E-04
   1 F= -.42244055E+03 E0= -.42244055E+03  d E =-.127069E-26
  in kB      -6.68402    -8.45155    -6.50686     0.00000     0.00000     0.11527
  largest force 2.7 meV/Å
```

The last point's cell, positions and forces are:

```
  volume of cell :      699.90
      direct lattice vectors                 reciprocal lattice vectors
     4.832611700  0.000000000  0.000854500     0.206931178  0.000000000 -0.021103446
     0.000000000  9.300794100  0.000000000     0.000000000  0.107517701  0.000000000
     1.588067200  0.000000000 15.571894000    -0.000011355  0.000000000  0.064219422

 POSITION                                       TOTAL-FORCE (eV/Angst)
 -----------------------------------------------------------------------------------
      0.74244      8.85557      1.57930         0.000957     -0.000732     -0.000593
      5.18619      7.43413      3.84161         0.000156     -0.000875     -0.000338
      5.67824      0.44523     13.99345        -0.000957      0.000732      0.000593
      3.14141      0.16296     12.16662        -0.000153     -0.001164      0.000303
      2.46790      4.20517      6.20708        -0.000957     -0.000732      0.000593
      4.46147      5.24759      1.89582        -0.000910      0.000008     -0.001650
      1.65699      4.81336     11.19165         0.000153     -0.001164     -0.000303
      3.95278      5.09562      9.36567         0.000957      0.000732     -0.000593
      2.65591      3.51456      1.58815        -0.000888     -0.001073     -0.000550
      3.28510      1.88106     10.28273         0.000826      0.000557     -0.000372
      5.38704      8.16496      6.19908         0.000888     -0.001073      0.000550
      1.51331      6.53146     13.07553        -0.000826      0.000557      0.000372
      2.48842      5.27618      3.47601        -0.001499     -0.000628     -0.000358
      4.76369      4.48744      4.38110        -0.000153      0.001164      0.000303
      3.93226      4.02461     12.09674         0.001499      0.000628      0.000358
      1.95921      4.05320     13.67693         0.000910     -0.000008      0.001650
      0.72192      0.62578      4.31037         0.001499     -0.000628      0.000358
      3.27926      9.13783      3.40613         0.000153      0.001164     -0.000303
      2.83920      8.70360      9.68134        -0.000910     -0.000008     -0.001650
      5.69876      8.67501     11.26238        -0.001499      0.000628     -0.000358
      3.58148      0.59720      5.89141         0.000910      0.000008      0.001650
      1.03364      1.13584      9.37367        -0.000888      0.001073     -0.000550
      2.85676      2.78374      3.94562        -0.000156     -0.000875      0.000338
      3.76477      5.78623     13.98460         0.000888      0.001073      0.000550
      2.98000      8.49909     14.74808        -0.001474     -0.002023     -0.001052
      5.52116      7.74373     15.48649        -0.001501      0.000493      0.000753
      0.89952      1.55707      0.08626         0.001501     -0.000493     -0.000753
      3.44068      0.80170      0.82467         0.001474      0.002023      0.001052
      4.10986      3.09333      7.87263         0.001501      0.000493     -0.000753
      1.81841      3.84869      8.61019         0.001474     -0.002023      0.001052
      4.60227      5.45210      6.96256        -0.001474      0.002023     -0.001052
      2.31082      6.20747      7.70012        -0.001501     -0.000493      0.000753
      3.13558      7.41974      5.29001        -0.000826     -0.000557      0.000372
      3.56392      6.51706     11.62713         0.000156      0.000875     -0.000338
      4.90737      2.76934      2.49721         0.000826     -0.000557     -0.000372
      1.23449      1.86666     11.73114        -0.000156      0.000875      0.000338
      5.06814      7.53609      8.91605        -0.000539      0.000849     -0.000096
      1.85780      6.41510      1.12967        -0.000539     -0.000849     -0.000096
      1.35254      1.76471      6.65670         0.000539     -0.000849      0.000096
      4.56288      2.88569     14.44308         0.000539      0.000849      0.000096
      5.08166      3.26023     10.20970         0.000211      0.000310      0.000065
      1.87132      1.39017      2.42332         0.000211     -0.000310      0.000065
      4.54935      7.91063     13.14943        -0.000211      0.000310     -0.000065
      1.33902      6.04056      5.36305        -0.000211     -0.000310     -0.000065
      2.68692      5.25455     12.58847        -0.000966      0.000096     -0.001347
      4.30919      8.69664      4.80295        -0.000966     -0.000096     -0.001347
      2.11149      0.60415     10.76980         0.000966      0.000096      0.001347
      3.73376      4.04625      2.98428         0.000966     -0.000096      0.001347
      3.21034      4.65040      7.78637         0.000000      0.000000     -0.000000
      0.00000      0.00000      0.00000         0.000000      0.000000     -0.000000
 -----------------------------------------------------------------------------------
    total drift:                               -0.000000      0.000000     -0.000000
```

Strain 2 reversed is ε₂ = −1%.

```
point 1
DAV:  11    -0.422414165176E+03   -0.40827E-06   -0.57554E-06  2656   0.123E-02
   1 F= -.42241417E+03 E0= -.42241417E+03  d E =-.211037E-32
  in kB       3.53477    12.47376     2.02593     0.00000     0.00000    -0.47374
  largest force 278.4 meV/Å
point 2
DAV:  20    -0.422437823349E+03    0.13975E-05   -0.20085E-06  1888   0.122E-02
   1 F= -.42243782E+03 E0= -.42243782E+03  d E =-.513857E-20
  in kB      -0.81808     1.55374    -0.07886     0.00000     0.00000    -0.08797
  largest force 27.2 meV/Å
point 3
DAV:  18    -0.422433784813E+03   -0.86958E-06   -0.26759E-06  1904   0.234E-02
   1 F= -.42243378E+03 E0= -.42243378E+03  d E =-.106048E-12
  in kB       0.12913     1.34471    -0.41802     0.00000     0.00000     0.35845
  largest force 55.7 meV/Å
point 4
DAV:  13    -0.422439107846E+03    0.63673E-06   -0.21646E-06  2096   0.159E-02
   1 F= -.42243911E+03 E0= -.42243911E+03  d E =-.767213E-42
  in kB      -0.09688     2.68239    -0.13619     0.00000     0.00000     0.16389
  largest force 8.5 meV/Å
point 5
DAV:  14    -0.422439237656E+03   -0.47694E-07   -0.24744E-07  1728   0.422E-03
   1 F= -.42243924E+03 E0= -.42243924E+03  d E =-.307399E-41
  in kB      -0.57131     1.97702    -0.43364     0.00000     0.00000     0.11191
  largest force 3.5 meV/Å
point 6
DAV:  14    -0.422439222489E+03   -0.20344E-07   -0.33452E-07  1704   0.355E-03
   1 F= -.42243922E+03 E0= -.42243922E+03  d E =-.614727E-41
  in kB      -0.16646     2.12049    -0.19438     0.00000     0.00000     0.05217
  largest force 5.5 meV/Å
point 7
DAV:  14    -0.422439273065E+03   -0.46195E-07   -0.13924E-07  1608   0.203E-03
   1 F= -.42243927E+03 E0= -.42243927E+03  d E =-.196550E-41
  in kB      -0.16525     2.32516    -0.10778     0.00000     0.00000     0.11805
  largest force 1.3 meV/Å
point 8
DAV:  14    -0.422439273102E+03    0.16953E-08   -0.27424E-09  1572   0.299E-04
   1 F= -.42243927E+03 E0= -.42243927E+03  d E =-.200645E-41
  in kB      -0.17685     2.31256    -0.12004     0.00000     0.00000     0.11870
  largest force 1.1 meV/Å
```

The last point's cell, positions and forces are:

```
  volume of cell :      686.04
      direct lattice vectors                 reciprocal lattice vectors
     4.832611700 -0.000000000  0.000854500     0.206931178  0.000000000 -0.021103446
    -0.000000000  9.116619900 -0.000000000     0.000000000  0.109689777  0.000000000
     1.588067200 -0.000000000 15.571894000    -0.000011355  0.000000000  0.064219422

 POSITION                                       TOTAL-FORCE (eV/Angst)
 -----------------------------------------------------------------------------------
      0.72949      8.67426      1.58416        -0.000340     -0.000432     -0.000324
      5.18930      7.31302      3.85293         0.000222      0.000118      0.000294
      5.69119      0.44236     13.98859         0.000340      0.000432      0.000324
      3.15951      0.14203     12.16099        -0.000838     -0.000323      0.000366
      2.48085      4.11595      6.20222         0.000340     -0.000432      0.000324
      4.46198      5.21573      1.89665        -0.000694      0.000079      0.000410
      1.63889      4.70034     11.19728         0.000838     -0.000323     -0.000366
      3.93983      5.00067      9.37053        -0.000340      0.000432     -0.000324
      2.63675      3.50967      1.58465         0.000358      0.000003     -0.000239
      3.26313      1.82297     10.24279         0.000164     -0.000711      0.000389
      5.40620      8.06798      6.20258        -0.000358      0.000003      0.000239
      1.53527      6.38128     13.11548        -0.000164     -0.000711     -0.000389
      2.50375      5.24485      3.48911        -0.000541     -0.000106     -0.000381
      4.78179      4.41628      4.37547        -0.000838      0.000323      0.000366
      3.91693      3.87177     12.08364         0.000541      0.000106      0.000381
      1.95870      3.90089     13.67610         0.000694     -0.000079     -0.000410
      0.70659      0.68654      4.29726         0.000541     -0.000106      0.000381
      3.26117      8.97459      3.41176         0.000838      0.000323     -0.000366
      2.83971      8.45920      9.68217        -0.000694     -0.000079      0.000410
      5.71409      8.43008     11.27549        -0.000541      0.000106     -0.000381
      3.58097      0.65742      5.89058         0.000694      0.000079     -0.000410
      1.01448      1.04864      9.37017         0.000358     -0.000003     -0.000239
      2.85366      2.75471      3.93430        -0.000222      0.000118     -0.000294
      3.78393      5.60695     13.98810        -0.000358     -0.000003      0.000239
      2.99008      8.32206     14.75942         0.000076      0.000504      0.000033
      5.52621      7.55932     15.48294         0.000030      0.000375     -0.000872
      0.89447      1.55730      0.08981        -0.000030     -0.000375      0.000872
      3.43060      0.79456      0.81332        -0.000076     -0.000504     -0.000033
      4.10481      3.00101      7.87619        -0.000030      0.000375      0.000872
      1.80832      3.76375      8.59884        -0.000076      0.000504     -0.000033
      4.61235      5.35287      6.97390         0.000076     -0.000504      0.000033
      2.31587      6.11561      7.69656         0.000030     -0.000375     -0.000872
      3.15755      7.29365      5.32996        -0.000164      0.000711     -0.000389
      3.56702      6.36191     11.63845         0.000222     -0.000118      0.000294
      4.88540      2.73534      2.45727         0.000164      0.000711      0.000389
      1.23138      1.80360     11.71982        -0.000222     -0.000118     -0.000294
      5.08062      7.39780      8.89614        -0.000303      0.000598     -0.000879
      1.87028      6.27713      1.10977        -0.000303     -0.000598     -0.000879
      1.34006      1.71882      6.67660         0.000303     -0.000598      0.000879
      4.55040      2.83949     14.46298         0.000303      0.000598      0.000879
      5.07480      3.16914     10.19416         0.000037      0.000059      0.000035
      1.86446      1.38917      2.40779         0.000037     -0.000059      0.000035
      4.55621      7.72745     13.16496        -0.000037      0.000059     -0.000035
      1.34587      5.94748      5.37858        -0.000037     -0.000059     -0.000035
      2.68515      5.10259     12.59137        -0.000014     -0.000428     -0.000113
      4.30743      8.57234      4.80585        -0.000014      0.000428     -0.000113
      2.11325      0.54428     10.76690         0.000014     -0.000428      0.000113
      3.73553      4.01403      2.98138         0.000014      0.000428      0.000113
      3.21034      4.55831      7.78637         0.000000      0.000000     -0.000000
      0.00000      0.00000      0.00000         0.000000     -0.000000     -0.000000
 -----------------------------------------------------------------------------------
    total drift:                                0.000000     -0.000000      0.000000
```

Strain 3 is ε₃ = 1%, ε₄ = 1.5%.

```
point 1
DAV:  13    -0.422387589715E+03   -0.25079E-06   -0.40490E-06  2272   0.171E-02
   1 F= -.42238759E+03 E0= -.42238759E+03  d E =-.195788E-15
  in kB     -10.21714   -10.23671   -20.26249     1.04780    -9.16441    -1.30244
  largest force 355.9 meV/Å
point 2
DAV:  16    -0.422427522848E+03    0.48101E-07   -0.33792E-06  2136   0.230E-02
   1 F= -.42242752E+03 E0= -.42242752E+03  d E =-.119897E-28
  in kB      -6.32580    -6.51741    -8.64174    -0.12729    -2.92372     0.25749
  largest force 35.8 meV/Å
point 3
DAV:  26    -0.422428485427E+03   -0.17135E-07   -0.11618E-05  3216   0.176E-02
   1 F= -.42242849E+03 E0= -.42242849E+03  d E =-.496095E-25
  in kB      -6.44036    -6.59088    -9.10404    -0.21307    -3.33399     0.36312
  largest force 11.7 meV/Å
point 4
DAV:   8    -0.422428647629E+03   -0.12453E-05   -0.17434E-05  3400   0.221E-02
   1 F= -.42242865E+03 E0= -.42242865E+03  d E =-.187724E-24
  in kB      -9.80576   -10.08787   -12.74172    -0.19497    -3.42790     0.36233
  largest force 8.2 meV/Å
point 5
DAV:  15    -0.422425263626E+03   -0.36842E-06   -0.69906E-06  2536   0.157E-02
   1 F= -.42242526E+03 E0= -.42242526E+03  d E =-.816762E-28
  in kB      -7.56899    -8.23997   -11.71068    -0.08790    -3.81157     0.20291
  largest force 62.2 meV/Å
point 6
DAV:  17    -0.422428586364E+03   -0.14013E-05   -0.12189E-06  1984   0.689E-03
   1 F= -.42242859E+03 E0= -.42242859E+03  d E =-.289121E-24
  in kB      -6.11471    -6.35770    -9.15829    -0.19950    -3.44677     0.32675
  largest force 31.8 meV/Å
point 7
DAV:  14    -0.422428613074E+03   -0.58390E-07   -0.28195E-07  1728   0.515E-03
   1 F= -.42242861E+03 E0= -.42242861E+03  d E =-.476413E-24
  in kB      -6.84926    -7.13936    -9.89314    -0.15526    -3.45577     0.31029
  largest force 18.9 meV/Å
point 8
DAV:  14    -0.422428617817E+03   -0.52205E-07   -0.24712E-07  1728   0.501E-03
   1 F= -.42242862E+03 E0= -.42242862E+03  d E =-.121815E-23
  in kB      -6.74276    -6.84464    -9.37895    -0.21721    -3.37212     0.34150
  largest force 17.7 meV/Å
point 9
DAV:  14    -0.422428713371E+03   -0.79352E-07   -0.87244E-08  1656   0.212E-03
   1 F= -.42242871E+03 E0= -.42242871E+03  d E =-.131964E-23
  in kB      -6.75272    -6.93490    -9.52798    -0.21169    -3.38612     0.32411
  largest force 3.6 meV/Å
point 10
DAV:  14    -0.422428713610E+03   -0.66939E-09   -0.22211E-09  1572   0.296E-04
   1 F= -.42242871E+03 E0= -.42242871E+03  d E =-.137164E-23
  in kB      -6.75347    -6.93556    -9.52895    -0.21156    -3.38609     0.32408
  largest force 3.4 meV/Å
```

The last point's cell, positions and forces are:

```
  volume of cell :      699.86
      direct lattice vectors                 reciprocal lattice vectors
     4.832611700  0.000006400  0.000863000     0.206931178  0.000156717 -0.020895664
    -0.000000000  9.208707000  0.069065300     0.000000000  0.108598927 -0.000806428
     1.588067200  0.116789200 15.727612900    -0.000011355 -0.000476903  0.063587128

 POSITION                                       TOTAL-FORCE (eV/Angst)
 -----------------------------------------------------------------------------------
      0.74417      8.77255      1.65064        -0.000172     -0.000196     -0.000044
      5.18258      7.42375      3.95627         0.000153     -0.000327     -0.000129
      5.67651      0.55296     14.14690         0.000172      0.000196      0.000044
      3.13883      0.20605     12.27966        -0.000752     -0.000829      0.001109
      2.47145      4.20238      6.31858        -0.000101     -0.000391     -0.000370
      4.45536      5.26904      1.96785        -0.000016      0.000423      0.000325
      1.65371      4.84662     11.35059         0.000560     -0.000665     -0.000213
      3.94923      5.12312      9.47897         0.000101      0.000391      0.000370
      2.64530      3.54572      1.64038         0.000883     -0.000244     -0.001171
      3.28732      1.91633     10.39238         0.000847     -0.000575      0.000956
      5.38691      8.15369      6.31515        -0.000717     -0.000111      0.000580
      1.52834      6.53989     13.27010        -0.001104     -0.000778      0.000032
      2.49028      5.28886      3.55583        -0.000786     -0.000402     -0.000441
      4.76697      4.47889      4.44695        -0.000560      0.000665      0.000213
      3.93040      4.03664     12.24172         0.000786      0.000402      0.000441
      1.96531      4.05646     13.82969         0.000016     -0.000423     -0.000325
      0.72222      0.70021      4.35391         0.000577     -0.000307      0.000369
      3.28185      9.11946      3.51788         0.000752      0.000829     -0.001109
      2.83953      8.64960      9.85654        -0.000186     -0.000380     -0.000008
      5.69846      8.62529     11.44364        -0.000577      0.000307     -0.000369
      3.58115      0.67590      5.94100         0.000186      0.000380      0.000008
      1.03377      1.17181      9.48239         0.000717      0.000111     -0.000580
      2.84492      2.79572      3.99047         0.000056     -0.000701     -0.000533
      3.77538      5.77978     14.15716        -0.000883      0.000244      0.001171
      2.98761      8.53388     14.96903         0.000374      0.000055      0.000278
      5.53462      7.76055     15.70350         0.000269     -0.000401     -0.000272
      0.88606      1.56495      0.09404        -0.000269      0.000401      0.000272
      3.43307      0.79162      0.82851        -0.000374     -0.000055     -0.000278
      4.10865      3.10811      7.99954         0.000049     -0.000220      0.000207
      1.81616      3.87613      8.73247         0.000104     -0.000323     -0.000059
      4.60452      5.44937      7.06508        -0.000104      0.000323      0.000059
      2.31203      6.21739      7.79800        -0.000049      0.000220     -0.000207
      3.13336      7.40917      5.40516        -0.000847      0.000575     -0.000956
      3.57576      6.52978     11.80707        -0.000056      0.000701      0.000533
      4.89234      2.78561      2.52744         0.001104      0.000778     -0.000032
      1.23810      1.90175     11.84127        -0.000153      0.000327      0.000129
      5.08708      7.53458      9.05587        -0.000051      0.000236     -0.000111
      1.86366      6.34497      1.16343        -0.000205     -0.000263      0.000189
      1.33360      1.79092      6.74167         0.000051     -0.000236      0.000111
      4.55702      2.98054     14.63411         0.000205      0.000263     -0.000189
      5.08145      3.29693     10.33945         0.000180      0.000084     -0.000260
      1.86153      1.41264      2.44153        -0.000007     -0.000049      0.000220
      4.55915      7.91286     13.35601         0.000007      0.000049     -0.000220
      1.33923      6.02857      5.45809        -0.000180     -0.000084      0.000260
      2.69110      5.26493     12.75002         0.003363     -0.000211      0.000350
      4.30775      8.68502      4.91939        -0.000969      0.000188      0.000213
      2.11293      0.64048     10.87815         0.000969     -0.000188     -0.000213
      3.72958      4.06057      3.04752        -0.003363      0.000211     -0.000350
      3.21034      4.66275      7.89877        -0.000000     -0.000000      0.000000
      0.00000      0.00000      0.00000        -0.000000     -0.000000     -0.000000
 -----------------------------------------------------------------------------------
    total drift:                                0.000000      0.000000      0.000000
```

Strain 3 reversed is ε₃ = −1%, ε₄ = −1.5%.

```
point 1
DAV:  11    -0.422381743556E+03   -0.75815E-06   -0.50488E-06  2560   0.114E-02
   1 F= -.42238174E+03 E0= -.42238174E+03  d E =-.101561E-13
  in kB       3.22118     2.88647    13.88752    -1.12564     9.76611     1.33467
  largest force 394.7 meV/Å
point 2
DAV:  27    -0.422424703027E+03   -0.18250E-05   -0.15435E-06  1912   0.167E-02
   1 F= -.42242470E+03 E0= -.42242470E+03  d E =-.397713E-12
  in kB      -0.01668     0.04162     2.67662    -0.05036     3.25227    -0.45676
  largest force 18.6 meV/Å
point 3
DAV:  14    -0.422426352030E+03   -0.60085E-07   -0.15862E-06  1968   0.835E-03
   1 F= -.42242635E+03 E0= -.42242635E+03  d E =-.146819E-12
  in kB      -0.27559     0.28727     2.65826     0.28167     3.29170    -0.43348
  largest force 54.2 meV/Å
point 4
DAV:  11    -0.422426149144E+03    0.12465E-05   -0.18681E-05  4144   0.291E-02
   1 F= -.42242615E+03 E0= -.42242615E+03  d E =-.106301E-11
  in kB      -0.44807    -0.45000     2.37867     0.17230     3.48575    -0.62455
  largest force 6.6 meV/Å
point 5
DAV:  14    -0.422427089852E+03    0.38887E-06   -0.33272E-06  1888   0.221E-02
   1 F= -.42242709E+03 E0= -.42242709E+03  d E =-.659111E-12
  in kB      -0.47420    -0.12980     2.78954     0.13421     3.48112    -0.36559
  largest force 7.6 meV/Å
point 6
DAV:  14    -0.422427147725E+03    0.66138E-07   -0.35948E-07  1728   0.767E-03
   1 F= -.42242715E+03 E0= -.42242715E+03  d E =-.187726E-11
  in kB      -0.23280     0.01499     2.88765     0.27416     3.58029    -0.46064
  largest force 3.4 meV/Å
point 7
DAV:  14    -0.422427207036E+03   -0.25917E-07   -0.10287E-07  1656   0.210E-03
   1 F= -.42242721E+03 E0= -.42242721E+03  d E =-.276651E-11
  in kB      -0.22558     0.02970     2.93122     0.20067     3.54543    -0.44502
  largest force 2.4 meV/Å
point 8
DAV:  14    -0.422427207133E+03   -0.52896E-08   -0.15850E-09  1572   0.329E-04
   1 F= -.42242721E+03 E0= -.42242721E+03  d E =-.350614E-11
  in kB      -0.22674     0.02835     2.93007     0.20071     3.54535    -0.44480
  largest force 2.6 meV/Å
```

The last point's cell, positions and forces are:

```
  volume of cell :      686.00
      direct lattice vectors                 reciprocal lattice vectors
     4.832611700 -0.000006400  0.000846000     0.206931178 -0.000159884 -0.021317823
    -0.000000000  9.208707000 -0.069065300    -0.000000000  0.108599049  0.000822720
     1.588067200 -0.116789200 15.416175100    -0.000011356  0.000486538  0.064871789

 POSITION                                       TOTAL-FORCE (eV/Angst)
 -----------------------------------------------------------------------------------
      0.73416      8.76488      1.51196        -0.000514      0.000338      0.000455
      5.19705      7.34981      3.74661        -0.000931      0.000144      0.000177
      5.68652      0.32703     13.83599         0.000514     -0.000338     -0.000455
      3.16000      0.07237     12.03737         0.000325      0.000198     -0.000671
      2.47199      4.12246      6.09213        -0.000265      0.000567     -0.000152
      4.46111      5.22890      1.80784        -0.000903      0.000061     -0.000602
      1.63703      4.63539     11.05583         0.000320     -0.001167     -0.000079
      3.94869      4.96945      9.25582         0.000265     -0.000567      0.000152
      2.65156      3.50043      1.52004        -0.001639      0.000832      0.000842
      3.25513      1.76344     10.12350         0.000250     -0.001162     -0.002253
      5.41474      8.10345      6.09180         0.000144      0.001329      0.000319
      1.50429      6.33552     12.94299         0.001038     -0.000267     -0.000491
      2.50299      5.25077      3.40396         0.000105      0.000803      0.000355
      4.78365      4.45652      4.29213        -0.000320      0.001167      0.000079
      3.91769      3.84114     11.94400        -0.000105     -0.000803     -0.000355
      1.95956      3.86301     13.54011         0.000903     -0.000061      0.000602
      0.70811      0.63968      4.25612        -0.000784      0.000502     -0.000187
      3.26068      9.01955      3.31058        -0.000325     -0.000198      0.000671
      2.83137      8.48877      9.49530        -0.000631     -0.000935      0.000161
      5.71257      8.45224     11.09184         0.000784     -0.000502      0.000187
      3.58930      0.60314      5.85266         0.000631      0.000935     -0.000161
      1.00594      0.98846      9.25616        -0.000144     -0.001329     -0.000319
      2.88479      2.76173      3.87222        -0.001060      0.000912      0.001272
      3.76912      5.59148     13.82792         0.001639     -0.000832     -0.000842
      2.97580      8.27817     14.53471        -0.000010     -0.001528     -0.000017
      5.50801      7.54532     15.27616        -0.001036      0.000157      0.000360
      0.91267      1.54659      0.07180         0.001036     -0.000157     -0.000360
      3.44488      0.81374      0.81324         0.000010      0.001528      0.000017
      4.10452      2.98512      7.74852         0.000172     -0.000055     -0.001857
      1.81213      3.73687      8.48217         0.000187     -0.000236     -0.000504
      4.60855      5.35504      6.86579        -0.000187      0.000236      0.000504
      2.31616      6.10679      7.59944        -0.000172      0.000055      0.001857
      3.16555      7.32847      5.22445        -0.000250      0.001162      0.002253
      3.53589      6.33018     11.47573         0.001060     -0.000912     -0.001272
      4.91639      2.75639      2.40497        -0.001038      0.000267      0.000491
      1.22363      1.74211     11.60134         0.000931     -0.000144     -0.000177
      5.05890      7.39752      8.74614         0.000308      0.000077     -0.000567
      1.86360      6.35353      1.07027         0.000733      0.000538      0.000683
      1.36178      1.69440      6.60182        -0.000308     -0.000077      0.000567
      4.55708      2.73838     14.27769        -0.000733     -0.000538     -0.000683
      5.06798      3.11525     10.06424         0.000051      0.000999     -0.000223
      1.87433      1.38420      2.38671        -0.000148     -0.000743      0.000670
      4.54635      7.70771     12.96124         0.000148      0.000743     -0.000670
      1.35269      5.97666      5.28372        -0.000051     -0.000999      0.000223
      2.67455      5.06462     12.44716        -0.001018      0.001759     -0.000720
      4.31347      8.61042      4.69786         0.001178     -0.000115     -0.000422
      2.10721      0.48150     10.65009        -0.001178      0.000115      0.000422
      3.74613      4.02729      2.90080         0.001018     -0.001759      0.000720
      3.21034      4.54596      7.67398        -0.000000      0.000000      0.000000
      0.00000      0.00000      0.00000        -0.000000      0.000000      0.000000
 -----------------------------------------------------------------------------------
    total drift:                                0.000000     -0.000000      0.000000
```

Strain 4 is ε₅ = 1.5%, ε₆ = 1.5%.

```
point 1
DAV:  14    -0.422376035859E+03   -0.38800E-06   -0.14810E-06  2016   0.115E-02
   1 F= -.42237604E+03 E0= -.42237604E+03  d E =-.419193E-12
  in kB      -1.56688    -2.91811    -5.27548   -12.84864     1.29410   -10.87020
  largest force 273.5 meV/Å
point 2
DAV:  18    -0.422423633247E+03   -0.13566E-05   -0.16170E-06  1952   0.811E-03
   1 F= -.42242363E+03 E0= -.42242363E+03  d E =-.290528E-38
  in kB      -2.64942    -3.35841    -2.90653    -4.72321     0.08980    -3.24105
  largest force 24.2 meV/Å
point 3
DAV:  13    -0.422422943713E+03   -0.21454E-06   -0.12510E-06  2040   0.760E-03
   1 F= -.42242294E+03 E0= -.42242294E+03  d E =-.356284E-35
  in kB      -2.91415    -4.36076    -3.03969    -4.83000    -0.33866    -3.37413
  largest force 21.8 meV/Å
point 4
DAV:  22    -0.422424804158E+03   -0.17386E-05   -0.25804E-06  1776   0.969E-03
   1 F= -.42242480E+03 E0= -.42242480E+03  d E =-.963964E-35
  in kB      -2.68757    -3.59636    -2.90149    -4.84106    -0.09984    -3.47555
  largest force 8.7 meV/Å
point 5
DAV:  14    -0.422424854237E+03    0.72978E-08   -0.13140E-06  1736   0.534E-03
   1 F= -.42242485E+03 E0= -.42242485E+03  d E =-.405271E-34
  in kB      -2.42679    -3.54301    -2.74349    -4.81219    -0.13346    -3.30507
  largest force 10.7 meV/Å
point 6
DAV:  14    -0.422425094830E+03    0.14435E-06   -0.91223E-07  1728   0.111E-02
   1 F= -.42242509E+03 E0= -.42242509E+03  d E =-.955413E-34
  in kB      -2.60035    -3.68235    -2.83957    -4.89511    -0.25673    -3.51176
  largest force 11.3 meV/Å
point 7
DAV:  14    -0.422425127851E+03   -0.27401E-07   -0.34893E-07  1728   0.442E-03
   1 F= -.42242513E+03 E0= -.42242513E+03  d E =-.562736E-34
  in kB      -2.53671    -3.57493    -2.83329    -4.87686    -0.14771    -3.44662
  largest force 6.6 meV/Å
point 8
DAV:  14    -0.422425163040E+03    0.20249E-07   -0.86691E-08  1680   0.267E-03
   1 F= -.42242516E+03 E0= -.42242516E+03  d E =-.735449E-34
  in kB      -2.60772    -3.62999    -2.83804    -4.90111    -0.16198    -3.45434
  largest force 1.7 meV/Å
point 9
DAV:  14    -0.422425163149E+03   -0.12369E-09   -0.15710E-09  1572   0.229E-04
   1 F= -.42242516E+03 E0= -.42242516E+03  d E =-.752651E-34
  in kB      -2.61536    -3.63800    -2.84591    -4.90083    -0.16172    -3.45447
  largest force 1.4 meV/Å
```

The last point's cell, positions and forces are:

```
  volume of cell :      692.89
      direct lattice vectors                 reciprocal lattice vectors
     4.832618100  0.036244600  0.037099100     0.207112755 -0.001553346 -0.022656791
     0.069065300  9.208707000  0.000000000    -0.000814539  0.108598987  0.000006109
     1.704856400  0.011910500 15.583804500    -0.000493057  0.000003698  0.064223120

 POSITION                                       TOTAL-FORCE (eV/Angst)
 -----------------------------------------------------------------------------------
      0.81413      8.80127      1.58911        -0.000267      0.000286     -0.000451
      5.28920      7.41847      3.88291        -0.000265     -0.000321     -0.000046
      5.79241      0.45559     14.03179         0.000267     -0.000286      0.000451
      3.22941      0.15151     12.17705         0.000052      0.000111      0.000163
      2.57272      4.17512      6.22841         0.000038      0.000110     -0.000291
      4.51316      5.25483      1.89830        -0.000315     -0.000308      0.000484
      1.77527      4.76138     11.23856         0.000453     -0.000161     -0.000272
      4.03382      5.08174      9.39249        -0.000038     -0.000110      0.000291
      2.67969      3.54891      1.60704         0.000254     -0.000141      0.000269
      3.37180      1.86780     10.29252         0.000174     -0.000381     -0.000024
      5.48022      8.14471      6.24480        -0.000322      0.000036     -0.000029
      1.68084      6.48179     13.12808         0.000111     -0.000125      0.000107
      2.55552      5.30805      3.48947        -0.000485     -0.000201     -0.000001
      4.83127      4.49548      4.38234        -0.000453      0.000161      0.000272
      4.05102      3.94881     12.13143         0.000485      0.000201      0.000001
      2.09338      4.00204     13.72260         0.000315      0.000308     -0.000484
      0.74475      0.66064      4.32178        -0.000343     -0.000216     -0.000008
      3.37713      9.10535      3.44386        -0.000052     -0.000111     -0.000163
      3.00171      8.59627      9.68906        -0.000204     -0.000431      0.000745
      5.86179      8.59623     11.29912         0.000343      0.000216      0.000008
      3.60483      0.66059      5.93184         0.000204      0.000431     -0.000745
      1.12632      1.11215      9.37610         0.000322     -0.000036      0.000029
      2.89066      2.81470      3.95608        -0.000297     -0.000201     -0.000169
      3.92685      5.70795     14.01387        -0.000254      0.000141     -0.000269
      3.17261      8.41110     14.78137        -0.000245     -0.000255     -0.000206
      5.71522      7.69684     15.56687         0.000280      0.000365      0.000167
      0.89132      1.56002      0.05403        -0.000280     -0.000365     -0.000167
      3.43393      0.84576      0.83953         0.000245      0.000255      0.000206
      4.19953      3.07373      7.91650         0.000404      0.000195     -0.000249
      1.90126      3.83771      8.62657         0.000235     -0.000600     -0.000204
      4.70528      5.41915      6.99434        -0.000235      0.000600      0.000204
      2.40701      6.18313      7.70441        -0.000404     -0.000195      0.000249
      3.23474      7.38907      5.32839        -0.000174      0.000381      0.000024
      3.71588      6.44216     11.66483         0.000297      0.000201      0.000169
      4.92570      2.77507      2.49283        -0.000111      0.000125     -0.000107
      1.31734      1.83840     11.73800         0.000265      0.000321      0.000046
      5.22184      7.49112      8.95519         0.000013     -0.000176      0.000147
      1.90623      6.36137      1.12209        -0.000287     -0.000153     -0.000063
      1.38470      1.76574      6.66571        -0.000013      0.000176     -0.000147
      4.70031      2.89549     14.49882         0.000287      0.000153      0.000063
      5.17757      3.25696     10.24585        -0.000071     -0.000252     -0.000024
      1.89841      1.41057      2.43799         0.000173      0.000063      0.000280
      4.70813      7.84630     13.18291        -0.000173     -0.000063     -0.000280
      1.42897      5.99990      5.37505         0.000071      0.000252      0.000024
      2.82493      5.19014     12.62633        -0.000477      0.000696      0.001106
      4.40287      8.67137      4.84424        -0.000549     -0.000279      0.000521
      2.20367      0.58550     10.77666         0.000549      0.000279     -0.000521
      3.78161      4.06673      2.99457         0.000477     -0.000696     -0.001106
      3.30327      4.62843      7.81045        -0.000000     -0.000000      0.000000
      0.00000      0.00000      0.00000        -0.000000     -0.000000      0.000000
 -----------------------------------------------------------------------------------
    total drift:                                0.000000      0.000000      0.000000
```

Strain 4 reversed is ε₅ = −1.5%, ε₆ = −1.5%.

```
point 1
DAV:  14    -0.422377329684E+03    0.75150E-06   -0.12301E-06  1992   0.115E-02
   1 F= -.42237733E+03 E0= -.42237733E+03  d E =-.633819E-11
  in kB      -4.79422    -3.80109    -1.18128    12.61763    -0.87007    10.66419
  largest force 256.3 meV/Å
point 2
DAV:  16    -0.422423538816E+03   -0.17266E-05   -0.20380E-06  2152   0.906E-03
   1 F= -.42242354E+03 E0= -.42242354E+03  d E =-.954426E-34
  in kB      -4.64589    -4.21832    -4.59033     4.25633     0.12460     3.00558
  largest force 25.7 meV/Å
point 3
DAV:  12    -0.422423697551E+03   -0.44536E-07   -0.20583E-05  3896   0.244E-02
   1 F= -.42242370E+03 E0= -.42242370E+03  d E =-.253053E-36
  in kB      -5.17046    -3.68771    -4.59104     4.64537     0.51999     3.14447
  largest force 24.5 meV/Å
point 4
DAV:  12    -0.422421702488E+03    0.82378E-07   -0.87046E-07  1904   0.107E-02
   1 F= -.42242170E+03 E0= -.42242170E+03  d E =-.256418E-37
  in kB      -4.86822    -3.03057    -3.91528     5.07365     0.43814     3.66192
  largest force 17.6 meV/Å
point 5
DAV:  14    -0.422424241983E+03    0.13549E-06   -0.21726E-06  1728   0.122E-02
   1 F= -.42242424E+03 E0= -.42242424E+03  d E =-.238258E-36
  in kB      -4.83242    -3.34457    -4.00270     5.25520     0.33634     3.77702
  largest force 16.1 meV/Å
point 6
DAV:  14    -0.422424675905E+03    0.31359E-07   -0.26087E-07  1728   0.470E-03
   1 F= -.42242468E+03 E0= -.42242468E+03  d E =-.507899E-36
  in kB      -4.81217    -3.40021    -3.98563     5.47594     0.23165     4.02125
  largest force 31.6 meV/Å
point 7
DAV:  14    -0.422425432863E+03    0.11940E-07   -0.64125E-07  1872   0.678E-03
   1 F= -.42242543E+03 E0= -.42242543E+03  d E =-.119515E-35
  in kB      -4.63229    -3.36540    -4.12325     4.99075     0.32375     3.58202
  largest force 12.9 meV/Å
point 8
DAV:  14    -0.422425899291E+03   -0.25861E-06   -0.10781E-06  1848   0.537E-03
   1 F= -.42242590E+03 E0= -.42242590E+03  d E =-.960249E-35
  in kB      -4.46708    -3.40999    -4.17807     4.66890     0.38526     3.25222
  largest force 8.4 meV/Å
point 9
DAV:  14    -0.422425971452E+03   -0.82713E-07   -0.19562E-07  1728   0.384E-03
   1 F= -.42242597E+03 E0= -.42242597E+03  d E =-.364824E-34
  in kB      -4.38364    -3.32465    -4.11320     4.74161     0.35951     3.30047
  largest force 4.2 meV/Å
point 10
DAV:  14    -0.422425971892E+03   -0.10376E-07   -0.27975E-09  1584   0.932E-04
   1 F= -.42242597E+03 E0= -.42242597E+03  d E =-.525782E-34
  in kB      -4.39725    -3.33875    -4.12691     4.74172     0.35933     3.30097
  largest force 4.1 meV/Å
```

The last point's cell, positions and forces are:

```
  volume of cell :      692.89
      direct lattice vectors                 reciprocal lattice vectors
     4.832605300 -0.036244600 -0.035390100     0.206796167  0.001550971 -0.019552474
    -0.069065300  9.208707000  0.000000000     0.000814538  0.108598987  0.000006109
     1.471278000 -0.011910500 15.559983500     0.000470343  0.000003528  0.064222950

 POSITION                                       TOTAL-FORCE (eV/Angst)
 -----------------------------------------------------------------------------------
      0.66495      8.74079      1.57504        -0.000475      0.000288     -0.000611
      5.08051      7.35359      3.83235         0.001967     -0.000335     -0.002566
      5.56987      0.41976     13.94956         0.000475     -0.000288      0.000611
      3.06474      0.11503     12.12563        -0.001041     -0.000723     -0.000732
      2.37296      4.15306      6.18128         0.001046     -0.000304      0.000311
      4.41260      5.23087      1.88425        -0.000748      0.000030     -0.000954
      1.51289      4.72795     11.15974         0.001233     -0.000080      0.001933
      3.86186      5.00749      9.34331        -0.001046      0.000304     -0.000311
      2.60843      3.50184      1.56456         0.000108      0.000282      0.000099
      3.17901      1.79864     10.20801         0.000486     -0.000503     -0.000062
      5.31958      8.10880      6.17591        -0.000380     -0.000256     -0.000416
      1.37209      6.41098     13.07124        -0.001127     -0.000111      0.000981
      2.44591      5.24554      3.47482        -0.001326      0.001254     -0.000837
      4.72193      4.43260      4.36485        -0.001233      0.000080     -0.001933
      3.78891      3.91502     12.04978         0.001326     -0.001254      0.000837
      1.82222      3.92968     13.64034         0.000748     -0.000030      0.000954
      0.69471      0.67328      4.30101        -0.000290     -0.000646     -0.000490
      3.17007      9.04552      3.39896         0.001041      0.000723      0.000732
      2.65752      8.53210      9.64859         0.001264     -0.001134     -0.000778
      5.54011      8.48727     11.22359         0.000290      0.000646      0.000490
      3.57730      0.62845      5.87600        -0.001264      0.001134      0.000778
      0.91524      1.05175      9.34869         0.000380      0.000256      0.000416
      2.82058      2.75414      3.92083        -0.000234      0.000707     -0.000943
      3.62639      5.65871     13.96003        -0.000108     -0.000282     -0.000099
      2.79606      8.40682     14.72439         0.001435     -0.000672     -0.000424
      5.33594      7.60442     15.41436         0.000533      0.000145     -0.000183
      0.89888      1.55613      0.11023        -0.000533     -0.000145      0.000183
      3.43876      0.75373      0.80021        -0.001435      0.000672      0.000424
      4.01342      3.02002      7.82867         0.000754     -0.000066     -0.000146
      1.72678      3.77223      8.58467         0.000471      0.000913      0.000021
      4.50804      5.38833      6.93993        -0.000471     -0.000913     -0.000021
      2.22139      6.14053      7.69593        -0.000754      0.000066      0.000146
      3.05581      7.36192      5.31658        -0.000486      0.000503      0.000062
      3.41424      6.40642     11.60376         0.000234     -0.000707      0.000943
      4.86273      2.74957      2.45335         0.001127      0.000111     -0.000981
      1.15431      1.80696     11.69225        -0.001967      0.000335      0.002566
      4.91253      7.43840      8.84441        -0.000170      0.000327     -0.000396
      1.82244      6.33516      1.10625        -0.000485      0.000038     -0.000324
      1.32229      1.72215      6.68018         0.000170     -0.000327      0.000396
      4.41238      2.82540     14.41834         0.000485     -0.000038      0.000324
      4.97230      3.15251     10.15076        -0.000180      0.000624     -0.000110
      1.83772      1.38683      2.40077        -0.000289     -0.000622      0.000231
      4.39710      7.77372     13.12383         0.000289      0.000622     -0.000231
      1.26252      6.00805      5.37383         0.000180     -0.000624      0.000110
      2.54489      5.13948     12.55949        -0.000234      0.001021     -0.003396
      4.21914      8.62747      4.78815         0.003142     -0.002574     -0.000438
      2.01568      0.53308     10.73644        -0.003142      0.002574      0.000438
      3.68992      4.02107      2.96511         0.000234     -0.001021      0.003396
      3.11741      4.58028      7.76230         0.000000      0.000000      0.000000
      0.00000      0.00000      0.00000         0.000000     -0.000000      0.000000
 -----------------------------------------------------------------------------------
    total drift:                                0.000000      0.000000      0.000000
```

### From the stresses to their changes

With a finite basis, VASP's normal stresses carry an offset, which its energies don't, and which falls as one over the volume. It can be read from any strain that changes the volume, provided that both its cells settled and stayed in the same state. Between the two signs, Simpson's rule gives the work per volume as (σ₊ + 4σ₀ + σ₋)·ε/3, and the excess of that over the rise in energy per volume, divided by the change in relative volume, is the offset.

| strain | work (MPa) | rise in energy (MPa) | change in relative volume | offset (GPa) |
| --- | --- | --- | --- | --- |
| 1 | 7.45 | 0.16 | 0.020 | 0.365 |
| 2 | 7.06 | -0.29 | 0.020 | 0.368 |
| 3 | 6.89 | -0.35 | 0.020 | 0.362 |

Their median, 0.365 GPa, times the unstrained volume over the cell's own, is taken off every normal stress from here on. The values span 0.005 GPa. That leaves the unstrained cell with a stress of -0.003 0.011 -0.007 0.000 0.007 0.000 GPa.

Strain 1. Less the offset, the relaxed stress is 0.797 0.333 0.302 0.000 -0.041 0.000 GPa, and the opposite strain's -0.737 -0.320 -0.327 0.000 0.057 0.000. Half their difference is 0.767 0.327 0.314 0.000 -0.049 0.000 GPa. From the first points, with the atoms clamped, it is 1.682 0.896 0.767 0.000 -0.112 0.000 GPa. The atoms relaxed away from where the strain put them. Taking half the difference between the two signs, the root mean square and the largest shift of each element are, in mÅ: F 28.9 and 44.7; K 14.9 and 14.9; Ca 6.8 and 6.8; Ge 8.2 and 10.1.

Strain 2. Less the offset, the relaxed stress is 0.307 0.484 0.289 0.000 -0.012 0.000 GPa, and the opposite strain's -0.351 -0.600 -0.356 0.000 -0.012 0.000. Half their difference is 0.329 0.542 0.323 0.000 0.000 0.000 GPa. From the first points, with the atoms clamped, it is 0.757 1.648 0.614 0.000 -0.035 0.000 GPa. The atoms relaxed away from where the strain put them. Taking half the difference between the two signs, the root mean square and the largest shift of each element are, in mÅ: F 24.5 and 38.4; K 13.0 and 13.0; Ca 16.0 and 16.0; Ge 19.9 and 24.4.

Strain 3. Less the offset, the relaxed stress is 0.314 0.332 0.592 0.339 -0.032 0.021 GPa, and the opposite strain's -0.346 -0.371 -0.662 -0.355 0.044 -0.020. Half their difference is 0.330 0.352 0.627 0.347 -0.038 0.021 GPa. From the first points, with the atoms clamped, it is 0.676 0.660 1.711 0.947 0.132 -0.109 GPa. The atoms relaxed away from where the strain put them. Taking half the difference between the two signs, the root mean square and the largest shift of each element are, in mÅ: F 20.3 and 27.9; K 17.4 and 17.6; Ca 15.7 and 19.6; Ge 9.8 and 16.6.

Strain 4. Less the offset, the relaxed stress is -0.103 -0.001 -0.080 0.016 0.345 0.490 GPa, and the opposite strain's 0.075 -0.031 0.048 -0.036 -0.330 -0.474. Half their difference is -0.089 0.015 -0.064 0.026 0.338 0.482 GPa. From the first points, with the atoms clamped, it is -0.161 -0.044 0.205 -0.108 1.077 1.273 GPa. The atoms relaxed away from where the strain put them. Taking half the difference between the two signs, the root mean square and the largest shift of each element are, in mÅ: F 25.8 and 38.7; K 29.1 and 38.1; Ca 12.7 and 17.2; Ge 12.4 and 15.8.

### Checks

The energies give a second estimate of each strain's stiffness, ε·Cε/|ε|², which owes nothing to the stresses. It can be much noisier, since the number of plane waves changes in steps with the cell, and so is only a check against gross errors. The sag is the work done on a cell, by the trapezoid rule, less its rise in energy, as a mean over the two signs. It is near zero if the response is linear, and large if the atoms or electrons fell into another state.

| strain | stiffness from the stresses (GPa) | from the energies (GPa) | mean sag (meV/atom) | largest shift of an atom (mÅ) | largest stress that the fit misses (GPa) |
| --- | --- | --- | --- | --- | --- |
| 1 | 76.7 | 86.5 | -0.042 | 55.2 | 0.008 |
| 2 | 54.2 | 60.1 | -0.025 | 55.1 | 0.014 |
| 3 | 35.3 | 35.5 | -0.003 | 29.1 | 0.014 |
| 4 | 27.3 | 28.1 | -0.015 | 44.7 | 0.005 |

To test the k-mesh, strain 1's relaxed cells were calculated again on a 5×3×2 mesh, without relaxing further. Less the offset, the stress came out, in GPa, as:

```
strain 1          0.8000 0.3383 0.3071 0.0000 -0.0405 0.0000
strain 1 reversed -0.7217 -0.3037 -0.3127 0.0000 0.0560 0.0000
```

Divided by the strain's smallest component, 1%, the change in half their difference moves a constant by at most 0.61 GPa.

To test the strain's size, strain 4 was repeated at half of it.

For ε₅ = 0.75%, ε₆ = 0.75%, the points were:

```
point 1
DAV:  14    -0.422433380853E+03    0.20609E-05   -0.64083E-06  2696   0.198E-02
   1 F= -.42243338E+03 E0= -.42243338E+03  d E =-.272238E-11
  in kB      -3.33865    -4.06245    -5.15262    -6.38865     0.59117    -5.46866
  largest force 134.0 meV/Å
point 2
DAV:  13    -0.422445094691E+03    0.15963E-06   -0.19007E-06  1984   0.951E-03
   1 F= -.42244509E+03 E0= -.42244509E+03  d E =-.266230E-37
  in kB      -3.21849    -3.53271    -3.27160    -2.34680     0.01957    -1.62817
  largest force 14.8 meV/Å
point 3
DAV:  14    -0.422444805365E+03    0.69326E-06   -0.36226E-06  1928   0.188E-02
   1 F= -.42244481E+03 E0= -.42244481E+03  d E =-.632639E-34
  in kB      -3.04225    -4.10093    -3.31025    -2.44528    -0.23727    -1.76616
  largest force 19.6 meV/Å
point 4
DAV:  12    -0.422445487211E+03    0.20266E-05   -0.18424E-06  1912   0.246E-02
   1 F= -.42244549E+03 E0= -.42244549E+03  d E =-.325531E-34
  in kB      -3.20298    -3.73784    -3.24925    -2.53078    -0.09772    -1.83253
  largest force 3.5 meV/Å
point 5
DAV:  14    -0.422445453482E+03   -0.62922E-07   -0.37274E-07  1728   0.402E-03
   1 F= -.42244545E+03 E0= -.42244545E+03  d E =-.154463E-33
  in kB      -3.26071    -3.71736    -3.17999    -2.51961    -0.14878    -1.79423
  largest force 3.0 meV/Å
point 6
DAV:  14    -0.422445513482E+03   -0.74593E-07   -0.39911E-07  1632   0.504E-03
   1 F= -.42244551E+03 E0= -.42244551E+03  d E =-.220218E-33
  in kB      -3.20339    -3.69037    -3.26774    -2.45388    -0.11572    -1.76465
  largest force 4.0 meV/Å
point 7
DAV:  14    -0.422445502043E+03   -0.94369E-08   -0.76567E-08  1728   0.174E-03
   1 F= -.42244550E+03 E0= -.42244550E+03  d E =-.196158E-33
  in kB      -3.21693    -3.66735    -3.24208    -2.49841    -0.11461    -1.74690
  largest force 2.0 meV/Å
point 8
DAV:  14    -0.422445519002E+03   -0.25655E-07   -0.33091E-07  1632   0.260E-03
   1 F= -.42244552E+03 E0= -.42244552E+03  d E =-.393828E-33
  in kB      -3.24265    -3.72957    -3.26423    -2.49238    -0.12387    -1.77110
  largest force 1.7 meV/Å
point 9
DAV:  14    -0.422445518995E+03    0.79526E-08   -0.29440E-09  1572   0.113E-03
   1 F= -.42244552E+03 E0= -.42244552E+03  d E =-.415763E-33
  in kB      -3.23496    -3.72185    -3.25614    -2.49218    -0.12402    -1.77144
  largest force 1.3 meV/Å
```

For ε₅ = −0.75%, ε₆ = −0.75%, the points were:

```
point 1
DAV:  14    -0.422434265940E+03   -0.33750E-06   -0.20047E-06  2008   0.879E-03
   1 F= -.42243427E+03 E0= -.42243427E+03  d E =-.542046E-37
  in kB      -3.53318    -3.09312    -1.66695     6.34397    -0.49098     5.28495
  largest force 131.5 meV/Å
point 2
DAV:   5    -0.422445918416E+03    0.14254E-07   -0.14594E-07  2088   0.514E-03
   1 F= -.42244592E+03 E0= -.42244592E+03  d E =-.350175E-40
  in kB      -3.86616    -3.59371    -3.73530     2.26438     0.03388     1.52953
  largest force 14.3 meV/Å
point 3
DAV:  10    -0.422446064583E+03    0.18161E-05   -0.24122E-05  3632   0.291E-02
   1 F= -.42244606E+03 E0= -.42244606E+03  d E =-.130367E-33
  in kB      -4.06566    -3.46605    -3.82723     2.41287     0.20297     1.63791
  largest force 6.9 meV/Å
point 4
DAV:   8    -0.422446308604E+03   -0.90325E-06   -0.71505E-06  2784   0.128E-02
   1 F= -.42244631E+03 E0= -.42244631E+03  d E =-.238861E-32
  in kB      -4.04827    -3.58442    -3.87108     2.50596     0.14947     1.70465
  largest force 6.2 meV/Å
point 5
DAV:  25    -0.422390136806E+03    0.46419E-06   -0.14357E-06  1952   0.129E-02
   1 F= -.42239014E+03 E0= -.42239014E+03  d E =-.267135E-29
  in kB      -6.46959    -7.40437    -7.27649     2.52967    -0.05122     1.97830
  largest force 138.2 meV/Å
point 6
DAV:  31    -0.422445868662E+03    0.16508E-05   -0.14235E-05  1928   0.198E-02
   1 F= -.42244587E+03 E0= -.42244587E+03  d E =-.386486E-12
  in kB      -4.12866    -3.94265    -4.23861     2.46843     0.11102     1.64992
  largest force 8.8 meV/Å
point 7
DAV:  14    -0.422446264279E+03   -0.64014E-07   -0.61383E-07  1752   0.747E-03
   1 F= -.42244626E+03 E0= -.42244626E+03  d E =-.227838E-39
  in kB      -4.01631    -3.61102    -3.89630     2.47791     0.13804     1.66951
  largest force 2.4 meV/Å
point 8
DAV:  14    -0.422446264485E+03   -0.42128E-08   -0.39166E-09  1696   0.688E-04
   1 F= -.42244626E+03 E0= -.42244626E+03  d E =-.834422E-11
  in kB      -3.99155    -3.58681    -3.87091     2.47804     0.13804     1.67026
  largest force 2.0 meV/Å
```

Less the offset, the relaxed stress is -0.041 0.007 -0.039 0.012 0.177 0.249 GPa, and the opposite strain's 0.034 -0.006 0.022 -0.014 -0.167 -0.248. Half their difference is -0.038 0.007 -0.031 0.013 0.172 0.249 GPa. Doubled, that is -0.076 0.014 -0.061 0.026 0.344 0.497 GPa, against the whole strain's -0.089 0.015 -0.064 0.026 0.338 0.482. The difference has a part of 0.0048 GPa that is common to the three normal stresses, and at most 0.0149 GPa besides. The first is read as noise in the pressure, which any strain would have, and over a normal strain of 1% it is 0.48 GPa in a constant. The second holds noise as well as any curvature, and over the whole strain's smallest component, 1.5%, it is 0.99 GPa.

### The tensor

A least-squares fit of a tensor with the crystal's symmetry to all these stresses has 7 to spare. It leaves at most 1.44 GPa unexplained in a constant, and a standard deviation of 0.99 GPa. With the atoms relaxed it is, in GPa:

```
    76.7     32.8     32.2      0.0     -5.6      0.0
    32.8     54.2     33.7      0.0      0.7      0.0
    32.2     33.7     62.7      0.0     -4.1      0.0
     0.0      0.0      0.0     23.1      0.0      1.6
    -5.6      0.7     -4.1      0.0     22.5      0.0
     0.0      0.0      0.0      1.6      0.0     32.1
```

With the atoms clamped it is:

```
   168.2     82.6     72.1      0.0    -10.9      0.0
    82.6    164.8     63.7      0.0     -3.1      0.0
    72.1     63.7    171.1      0.0     13.5      0.0
     0.0      0.0      0.0     63.1      0.0     -7.2
   -10.9     -3.1     13.5      0.0     71.8      0.0
     0.0      0.0      0.0     -7.2      0.0     84.9
```

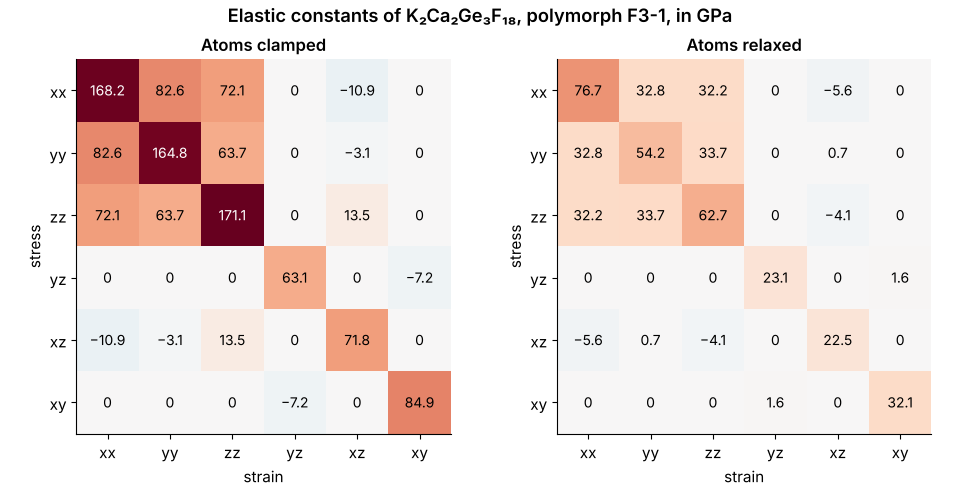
The elastic constants of polymorph F3-1 in GPa, with the atoms carried along by the strain (left) and after they relax (right). The atoms' own relaxation lowers the six diagonal constants by 54 to 69%.

The error bar of a constant is taken as the root of the summed squares of the fit's scatter, the change with the mesh and the change with the size of the strain, which is √(0.99² + 0.61² + 0.99²) = 1.53 GPa. A constant with an index of 1, 2 or 3 also has the noise in the pressure, which makes √(1.53² + 0.48²) = 1.60 GPa. It covers those alone, as far as the runs here test them. It leaves out the cutoff, the Fourier grids, the limit on forces, the stress left in the unstrained cell, the functional's error and the effect of temperature.

A crystal is mechanically stable if every strain costs energy, which needs all six eigenvalues to be positive in Kelvin's form, where each shear's row and column is multiplied by √2. They are 22.6, 37.6, 45.7, 46.5, 64.8 and 131.8 GPa. It is mechanically stable, since the tensor's least eigenvalue is 22.6 GPa, for a strain in the proportions ε₁ = −0.24, ε₂ = 1, ε₃ = −0.7, ε₅ = −0.44. This tests uniform strains only. The atoms relax within each strained cell's own size and symmetry, so an unstable vibration need not show.

### A polycrystal's moduli

The compliance is the tensor's inverse. In 1/TPa it is:

```
   19.05    -8.51    -4.94     0.00     4.10     0.00
   -8.51    31.86   -13.15     0.00    -5.52     0.00
   -4.94   -13.15    25.84     0.00     3.92     0.00
    0.00     0.00     0.00    43.42     0.00    -2.10
    4.10    -5.52     3.92     0.00    46.32     0.00
    0.00     0.00     0.00    -2.10     0.00    31.21
```

Voigt's bound gives every grain the same strain. With A = C₁₁ + C₂₂ + C₃₃ = 193.5, B = C₁₂ + C₁₃ + C₂₃ = 98.8 and D = C₄₄ + C₅₅ + C₆₆ = 77.8 GPa, the bulk modulus is (A + 2B)/9 = 43.4 GPa and the shear modulus (A − B + 3D)/15 = 21.9 GPa. Reuss's bound gives every grain the same stress. The same sums of the compliance are A′ = 76.76, B′ = -26.60 and D′ = 120.96 per TPa, so the bulk modulus is 1/(A′ + 2B′) = 42.4 GPa and the shear modulus 15/(4A′ − 4B′ + 3D′) = 19.3 GPa.

Hill's means of the two bounds are K = 42.9 GPa and G = 20.6 GPa. Young's modulus is then 9KG/(3K + G) = 53.3 GPa, and Poisson's ratio (3K − 2G)/(6K + 2G) = 0.293. The universal index of anisotropy comes from the ratios of the bounds, as 5 × 21.872/19.323 + 43.449/42.449 − 6 = 0.68, where an isotropic solid has 0.

Pugh's ratio K/G is 2.09. The larger it is, the more easily the crystal shears for its resistance to compression.

### How it depends on direction

Written with four indices, C_ijkl is the entry of Voigt's matrix, and S_ijkl is that of the compliance above, halved for each of its two pairs of indices that is a shear. Along a unit vector n, Young's modulus is 1/(S_ijkl n_i n_j n_k n_l), and the linear compressibility, by which a pressure shortens that direction, is S_ijkk n_i n_j. The shear modulus and Poisson's ratio also depend on a second direction at right angles, so the table has their ranges. The squares of the three sound speeds are the eigenvalues of C_ijkl n_j n_l over the density. The directions are those of the conventional cell.

| direction | Young's modulus (GPa) | linear compressibility (1/TPa) | shear modulus (GPa) | Poisson's ratio | sound speeds (km/s) |
| --- | --- | --- | --- | --- | --- |
| [1 0 0] | 52.5 | 5.60 | 21.6 to 32.0 | 0.26 to 0.45 | 2.52, 3.06, 4.74 |
| [0 1 0] | 31.4 | 10.21 | 22.8 to 32.4 | 0.23 to 0.45 | 2.58, 3.07, 3.97 |
| [0 0 1] | 42.3 | 7.16 | 21.0 to 22.9 | 0.20 to 0.50 | 2.50, 2.58, 4.45 |
| [1 1 0] | 43.7 | 9.21 | 17.7 to 23.0 | 0.09 to 0.51 | 2.32, 2.59, 4.59 |
| [1 0 1] | 37.8 | 7.98 | 21.4 to 23.3 | 0.18 to 0.52 | 2.52, 2.61, 4.23 |
| [1 0 −1] | 50.6 | 6.27 | 19.3 to 23.5 | 0.18 to 0.50 | 2.39, 2.63, 4.71 |
| [0 1 1] | 52.5 | 7.92 | 13.6 to 24.9 | 0.25 to 0.33 | 2.09, 2.72, 4.55 |
| [1 1 1] | 50.8 | 8.55 | 13.1 to 23.9 | 0.24 to 0.32 | 2.03, 2.69, 4.46 |
| [1 1 −1] | 57.2 | 7.12 | 15.0 to 23.2 | 0.28 to 0.31 | 2.25, 2.60, 4.73 |

Over all directions, given as Cartesian unit vectors, Young's modulus runs from 31.4 GPa along (0.00, 1.00, 0.00) to 67.9 GPa along (0.79, -0.44, -0.42), and the linear compressibility runs from 5.03 per TPa along (0.91, 0.00, -0.42) to 10.21 per TPa along (0.00, 1.00, 0.00). The shear modulus runs from 11.5 to 32.4 GPa, and Poisson's ratio from -0.04 to 0.57.

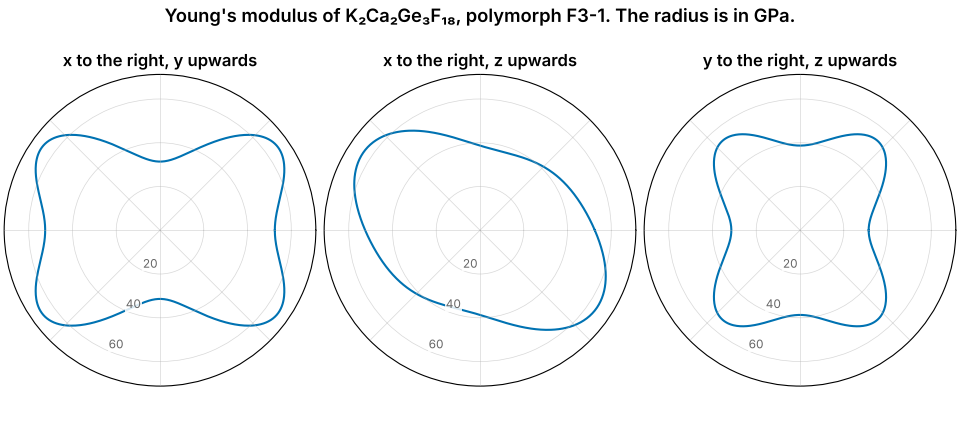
Young's modulus of polymorph F3-1 along each direction in the three Cartesian planes. An isotropic solid would give three equal circles. Over all directions, in these planes or not, it runs from 31.4 to 67.9 GPa.

### Sound and the Debye temperature

With the standard atomic masses, the cell's 1436.43 u in 692.97 Å³ make a density ρ of 3.442 g/cm³. In a polycrystal the longitudinal speed is √((K + 4G/3)/ρ) = 4.523 km/s and the transverse √(G/ρ) = 2.446 km/s. With these as v_l and v_t, Debye's mean speed is v = [(2/v_t³ + 1/v_l³)/3]^(−1/3) = 2.730 km/s. Averaging the single crystal's own 1/v³ over directions gives 2.702 km/s instead. With 50 atoms in the cell, Debye's wave number is k_D = (6π² N/V)^(1/3) = 1.6227 per Å, and the Debye temperature is ħ k_D v/k_B = 338 K. It governs the lattice's heat capacity at low temperatures, and ignores the optical branches.

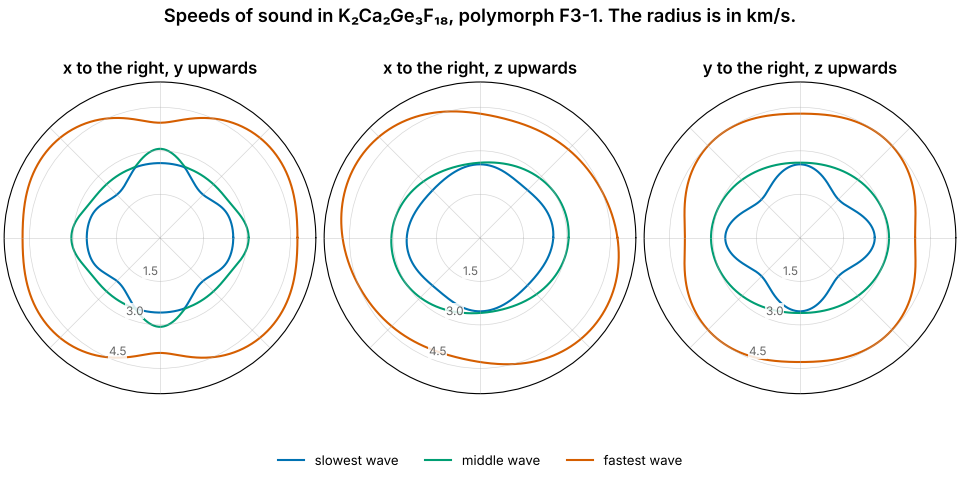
The phase speeds of the three sound waves of polymorph F3-1 along each direction in the three Cartesian planes. In these planes the slowest falls to 1.87 km/s, and the fastest reaches 4.97 km/s.

For error bars, the working above was repeated on 1,000 tensors. In each, every independent constant was shifted by a Gaussian draw with a standard deviation of 1.53 GPa. The noise in the pressure, 0.48 GPa, was drawn once for all the constants whose indices are both at most 3, and separately for each that has one such index. Half the range that holds the middle 68% of the results gives K = 42.9 ± 0.8 GPa, G = 20.6 ± 0.6 GPa, a Young's modulus of 53.3 ± 1.3 GPa, a Poisson's ratio of 0.293 ± 0.007, a longitudinal speed of 4.52 ± 0.03 km/s, a transverse speed of 2.45 ± 0.04 km/s and a Debye temperature of 338 ± 5 K. These leave out the uncertainty of Hill's mean itself, which the bounds put within ±0.5 GPa for K and ±1.3 GPa for G.

### Films

A film that is held to a substrate has an equal strain e in its plane and no stress on its faces. Its energy per volume is M e², where M is the plane's biaxial modulus, and its strain along the normal is proportional to e. The tensor gives these for the low-index planes:

| plane | biaxial modulus (GPa) | normal strain over e | energy at a misfit of 2% (meV/atom) |
| --- | --- | --- | --- |
| (1 0 0) | 64.6 | -0.90 | 2.2 |
| (0 1 0) | 61.0 | -1.23 | 2.1 |
| (0 0 1) | 63.5 | -1.05 | 2.2 |
| (1 1 0) | 78.0 | -0.71 | 2.7 |
| (1 0 1) | 67.2 | -0.94 | 2.3 |
| (1 0 −1) | 65.2 | -0.82 | 2.3 |
| (0 1 1) | 75.5 | -0.96 | 2.6 |
| (1 1 1) | 79.0 | -0.77 | 2.7 |
| (1 1 −1) | 77.2 | -0.67 | 2.7 |

### How far to trust it

These are the constants of a perfect crystal at 0 K without vibrations. Warming usually softens a crystal, and pores soften a polycrystal much more. No error bar here covers the functional's own error.

A later test found these runs' Fourier grids rather coarse: on finer ones the unstrained cell's forces change by several times the relaxation's limit. So the values may be off by more than their error bars or ranges.

## Compression and biaxial strain of K2Ca2Ge3F18, polymorph F3-1

The elastic constants hold for small strains. These calculations go further, to see how the crystal stiffens under pressure, which of its bonds give way, and what it would cost to hold it to a substrate. They also follow its gap.

### The set-up

The settings and the unstrained structure are those of the elastic constants: VASP with plane waves up to 600 eV and r²SCAN+rVV10, in a cell of 50 atoms with a 4×2×1 k-mesh. There is no spin polarisation or spin–orbit coupling. Normal stresses first have the finite basis's offset taken off, which the strained cells put at 0.365 GPa, with tension positive, times the unstrained volume over the cell's own. The unstrained cell keeps a stress of -0.003 0.011 -0.007 0.000 0.007 0.000 GPa, with tension positive and in the order xx, yy, zz, yz, xz, xy. All pressures, stresses and energies here are counted from the unstrained cell's. A gap is the least over the k-mesh and the two k-points at which an earlier k-mesh had its band edges, so an edge that moved elsewhere, or to another k-point that was equivalent before the strain, would be missed. The k-points are in the calculated cell's reciprocal vectors. A relaxation starts from a guess in the open learned potential PET-OMat, as far as that stays near the start, and DFT takes it to forces under 10 meV/Å, or 20 after eight points. One that doesn't get there may end by repeating its best geometry. For each point the listings have VASP's last cycle, its energy in eV and its stress, and then the largest force. The stress is in kbar, in the order xx, yy, zz, xy, yz, zx, and is positive in compression, so a tenth of the mean of the first three is a pressure in GPa. The unstrained cell's last point was:

```
DAV:  14    -0.422452896404E+03   -0.18335E-08   -0.15225E-09  1572   0.197E-04
   1 F= -.42245290E+03 E0= -.42245290E+03  d E =-.979358E-11
  in kB      -3.61609    -3.75781    -3.58089    -0.00000    -0.00000    -0.07255
```

The levels, in eV, are:

```
on the mesh  k = 0.0000 0.0000 0.0000  highest filled -1.7839  lowest empty 5.2774
at an edge   k = 0.0000 0.0000 0.0000  highest filled -1.7838  lowest empty 5.2774
```

The gap is 5.2774 − (-1.7838) = 7.0612 eV.

### Under pressure

At each pressure the cell and the atoms relax to the least enthalpy, E + PV. The cell keeps its atoms and whatever symmetry it has, so a transition that needs a larger or less symmetric one would not show. Space groups are those found within 0.01 Å.

At a target of 1.50 GPa the points were:

```
point 1
DAV:  11    -0.421755811435E+03    0.23039E-05   -0.88991E-06  2944   0.174E-02
   1 F= -.42175581E+03 E0= -.42175581E+03  d E =-.620846E-19
  in kB       8.02318     5.33482     6.33757     0.00000     0.00000    -0.52788
  largest force 185.3 meV/Å
point 2
DAV:  15    -0.421974599110E+03    0.10295E-05   -0.70128E-06  2472   0.129E-02
   1 F= -.42197460E+03 E0= -.42197460E+03  d E =-.754128E-11
  in kB      10.64550     8.62249     7.09440     0.00000     0.00000    -0.33931
  largest force 144.3 meV/Å
point 3
DAV:  14    -0.422117108210E+03    0.24788E-06   -0.21211E-06  2072   0.130E-02
   1 F= -.42211711E+03 E0= -.42211711E+03  d E =-.568646E-11
  in kB      10.21151     7.61643     6.19150     0.00000     0.00000     0.05799
  largest force 224.1 meV/Å
point 4
DAV:  15    -0.422220555648E+03   -0.48384E-06   -0.27294E-06  1952   0.111E-02
   1 F= -.42222056E+03 E0= -.42222056E+03  d E =-.479443E-40
  in kB      12.43811    10.76226    10.07646     0.00000     0.00000    -0.45884
  largest force 84.6 meV/Å
point 5
DAV:  23    -0.422305222981E+03    0.62748E-07   -0.38010E-06  1984   0.139E-02
   1 F= -.42230522E+03 E0= -.42230522E+03  d E =-.457876E-35
  in kB       8.82562     7.32475     8.31682     0.00000     0.00000     1.16075
  largest force 150.7 meV/Å
point 6
DAV:  24    -0.422332078179E+03    0.16639E-06   -0.50021E-06  2128   0.185E-02
   1 F= -.42233208E+03 E0= -.42233208E+03  d E =-.123365E-31
  in kB       8.22507     9.93768     9.54615     0.00000     0.00000     0.17184
  largest force 158.2 meV/Å
point 7
DAV:  15    -0.422317228267E+03    0.12089E-05   -0.34207E-06  2184   0.147E-02
   1 F= -.42231723E+03 E0= -.42231723E+03  d E =-.341710E-27
  in kB      11.00282    11.45201    14.18023     0.00000     0.00000     1.01446
  largest force 117.7 meV/Å
point 8
DAV:  12    -0.422335162751E+03    0.87536E-06   -0.11998E-06  2128   0.129E-02
   1 F= -.42233516E+03 E0= -.42233516E+03  d E =-.122116E-34
  in kB      12.27725    11.06073    10.94685     0.00000     0.00000    -0.01517
  largest force 52.4 meV/Å
point 9
DAV:  11    -0.422342101222E+03    0.16270E-05   -0.96570E-06  2768   0.353E-02
   1 F= -.42234210E+03 E0= -.42234210E+03  d E =-.496201E-31
  in kB      11.09365    11.35217    11.42341     0.00000     0.00000    -0.05150
  largest force 43.4 meV/Å
point 10
DAV:  12    -0.422351566713E+03    0.26669E-06   -0.27326E-06  2136   0.941E-03
   1 F= -.42235157E+03 E0= -.42235157E+03  d E =-.386873E-29
  in kB       9.60919    10.00582    11.23150     0.00000     0.00000     0.41904
  largest force 53.1 meV/Å
point 11
DAV:  11    -0.422350401219E+03    0.45071E-06   -0.72080E-06  2512   0.153E-02
   1 F= -.42235040E+03 E0= -.42235040E+03  d E =-.344365E-31
  in kB      11.29426    11.33923    11.72865     0.00000     0.00000     0.05694
  largest force 34.6 meV/Å
point 12
DAV:  11    -0.422347106957E+03   -0.93065E-06   -0.11840E-05  2600   0.144E-02
   1 F= -.42234711E+03 E0= -.42234711E+03  d E =-.330209E-31
  in kB      11.49752    10.61594    11.21202     0.00000     0.00000     0.11740
  largest force 32.1 meV/Å
point 13
DAV:   9    -0.422350646220E+03    0.20054E-05   -0.31827E-06  1968   0.150E-02
   1 F= -.42235065E+03 E0= -.42235065E+03  d E =-.108063E-30
  in kB      11.06773    10.96228    11.02633     0.00000     0.00000    -0.17341
  largest force 14.3 meV/Å
```

The last point's cell, positions and forces are:

```
  volume of cell :      670.71
      direct lattice vectors                 reciprocal lattice vectors
     4.791991778  0.000000000 -0.008029610     0.208646419  0.000000000 -0.020931763
    -0.000000000  9.085818064  0.000000000    -0.000000000  0.110061636  0.000000000
     1.545170341  0.000000000 15.402154815     0.000108774  0.000000000  0.064915068

 POSITION                                       TOTAL-FORCE (eV/Angst)
 -----------------------------------------------------------------------------------
      0.72434      8.65759      1.58530        -0.001188     -0.000948      0.001403
      5.15269      7.32210      3.79288         0.006315     -0.007740      0.001886
      5.61282      0.42823     13.80882         0.001188      0.000948     -0.001403
      3.13784      0.13896     12.00890        -0.003023      0.003270     -0.004456
      2.44424      4.11468      6.11176         0.001188     -0.000948     -0.001403
      4.42329      5.20714      1.82879         0.004827     -0.000574     -0.001555
      1.57591      4.68187     11.09032         0.003023      0.003270      0.004456
      3.89292      4.97114      9.28236        -0.001188      0.000948      0.001403
      2.56686      3.53235      1.54620        -0.000036     -0.001067      0.000171
      3.17866      1.82402     10.09080        -0.005746     -0.004537      0.000791
      5.39371      8.07526      6.14283         0.000036     -0.001067     -0.000171
      1.53509      6.36693     13.00842         0.005746     -0.004537     -0.000791
      2.49038      5.27498      3.44076        -0.001356     -0.004740     -0.000130
      4.76125      4.40395      4.30380        -0.003023     -0.003270     -0.004456
      3.84678      3.81083     11.95337         0.001356      0.004740      0.000130
      1.91387      3.87868     13.56533        -0.004827      0.000574      0.001555
      0.67820      0.73208      4.25630         0.001356     -0.004740      0.000130
      3.19932      8.94686      3.38523         0.003023     -0.003270      0.004456
      2.79988      8.42159      9.53388         0.004827      0.000574     -0.001555
      5.65896      8.35374     11.13782        -0.001356      0.004740     -0.000130
      3.53728      0.66423      5.86024        -0.004827     -0.000574      0.001555
      0.94345      1.01056      9.25129        -0.000036      0.001067      0.000171
      2.80788      2.77919      3.89615        -0.006315     -0.007740     -0.001886
      3.77030      5.55347     13.84792         0.000036      0.001067     -0.000171
      2.95391      8.29913     14.59990         0.010698     -0.009052     -0.002757
      5.46080      7.52014     15.31693        -0.008966     -0.003690     -0.003659
      0.87637      1.56568      0.07719         0.008966      0.003690      0.003659
      3.38325      0.78669      0.79423        -0.010698      0.009052      0.002757
      4.04495      2.97723      7.77426         0.008966     -0.003690      0.003659
      1.75984      3.75622      8.49932        -0.010698     -0.009052      0.002757
      4.57732      5.32959      6.89481         0.010698      0.009052     -0.002757
      2.29221      6.10859      7.61987        -0.008966      0.003690     -0.003659
      3.15850      7.26180      5.30333         0.005746      0.004537     -0.000791
      3.52928      6.30663     11.49797         0.006315      0.007740      0.001886
      4.80207      2.71889      2.38571        -0.005746      0.004537      0.000791
      1.18447      1.76372     11.60124        -0.006315      0.007740     -0.001886
      5.01698      7.35679      8.77640        -0.004860      0.001243     -0.003924
      1.84840      6.27194      1.07934        -0.004860     -0.001243     -0.003924
      1.32018      1.72903      6.61773         0.004860     -0.001243      0.003924
      4.48877      2.81388     14.31479         0.004860      0.001243      0.003924
      5.00951      3.13387     10.07580        -0.000712     -0.005025     -0.002651
      1.84093      1.40904      2.37873        -0.000712      0.005025     -0.002651
      4.49623      7.67678     13.01539         0.000712     -0.005025      0.002651
      1.32765      5.95195      5.31833         0.000712      0.005025      0.002651
      2.64551      5.06317     12.46925        -0.001035      0.003580     -0.004321
      4.26892      8.56555      4.76415        -0.001035     -0.003580     -0.004321
      2.06824      0.52026     10.62997         0.001035      0.003580      0.004321
      3.69165      4.02264      2.92488         0.001035     -0.003580      0.004321
      3.16858      4.54291      7.69706         0.000000     -0.000000      0.000000
      0.00000      0.00000      0.00000         0.000000     -0.000000      0.000000
 -----------------------------------------------------------------------------------
    total drift:                                0.000000     -0.000000      0.000000
```

The levels, in eV, are:

```
on the mesh  k = 0.0000 0.0000 0.0000  highest filled -1.5893  lowest empty 5.5904
at an edge   k = 0.0000 0.0000 0.0000  highest filled -1.5893  lowest empty 5.5904
```

The gap is 5.5904 − (-1.5893) = 7.1797 eV.

At a target of 4.00 GPa the points were:

```
point 1
DAV:  14    -0.421341295874E+03   -0.19740E-05   -0.53721E-06  2344   0.184E-02
   1 F= -.42134130E+03 E0= -.42134130E+03  d E =-.112643E-10
  in kB      25.15733    18.97625    24.51816     0.00000     0.00000     3.55923
  largest force 313.7 meV/Å
point 2
DAV:  21    -0.421477142981E+03   -0.30689E-06   -0.66294E-07  1848   0.124E-02
   1 F= -.42147714E+03 E0= -.42147714E+03  d E =-.472429E-39
  in kB      34.36609    32.24230    31.85542     0.00000     0.00000    -0.37968
  largest force 136.3 meV/Å
point 3
DAV:  13    -0.421581151840E+03   -0.70087E-06   -0.27538E-06  2400   0.915E-03
   1 F= -.42158115E+03 E0= -.42158115E+03  d E =-.138695E-16
  in kB      34.44899    32.48104    31.43981     0.00000     0.00000     0.19727
  largest force 246.8 meV/Å
point 4
DAV:  13    -0.421661759609E+03   -0.57084E-06   -0.25318E-06  2168   0.252E-02
   1 F= -.42166176E+03 E0= -.42166176E+03  d E =-.511852E-17
  in kB      39.34368    35.98542    35.84066     0.00000     0.00000     1.75951
  largest force 145.0 meV/Å
point 5
DAV:  14    -0.421803616913E+03    0.20642E-06   -0.34126E-06  2376   0.305E-02
   1 F= -.42180362E+03 E0= -.42180362E+03  d E =-.542932E-39
  in kB      35.54665    34.21824    33.97010     0.00000     0.00000     1.27234
  largest force 136.5 meV/Å
point 6
DAV:  12    -0.421795914914E+03   -0.48056E-06   -0.34132E-06  2224   0.225E-02
   1 F= -.42179591E+03 E0= -.42179591E+03  d E =-.312386E-35
  in kB      38.47571    40.57859    40.72992     0.00000     0.00000    -0.57180
  largest force 241.0 meV/Å
point 7
DAV:  14    -0.421810440080E+03    0.24688E-05   -0.69466E-06  2448   0.218E-02
   1 F= -.42181044E+03 E0= -.42181044E+03  d E =-.128084E-40
  in kB      33.96538    32.72131    33.88198     0.00000     0.00000     0.19514
  largest force 53.5 meV/Å
point 8
DAV:  12    -0.421745908560E+03   -0.70167E-06   -0.12035E-06  2024   0.837E-03
   1 F= -.42174591E+03 E0= -.42174591E+03  d E =-.343939E-13
  in kB      38.52014    37.66515    37.39650     0.00000     0.00000     0.04200
  largest force 93.3 meV/Å
point 9
DAV:  12    -0.421790942953E+03   -0.14758E-05   -0.59417E-06  2384   0.101E-02
   1 F= -.42179094E+03 E0= -.42179094E+03  d E =-.172129E-42
  in kB      37.55799    36.78920    36.87171     0.00000     0.00000    -0.03435
  largest force 19.8 meV/Å
point 10
DAV:   9    -0.421795089971E+03    0.12645E-05   -0.21784E-06  2224   0.100E-02
   1 F= -.42179509E+03 E0= -.42179509E+03  d E =-.674069E-42
  in kB      36.53598    36.66704    36.11435     0.00000     0.00000    -0.18856
  largest force 37.3 meV/Å
point 11
DAV:  12    -0.421795057552E+03   -0.72534E-07   -0.48244E-06  2216   0.184E-02
   1 F= -.42179506E+03 E0= -.42179506E+03  d E =-.379716E-41
  in kB      37.51438    38.60046    37.53946     0.00000     0.00000    -0.35685
  largest force 64.4 meV/Å
point 12
DAV:  13    -0.421807610276E+03    0.12492E-05   -0.12449E-05  3136   0.386E-02
   1 F= -.42180761E+03 E0= -.42180761E+03  d E =-.353218E-40
  in kB      36.53376    36.44525    36.69163     0.00000     0.00000    -0.16395
  largest force 47.1 meV/Å
point 13
DAV:   7    -0.421815082749E+03    0.11256E-05   -0.11028E-05  2872   0.235E-02
   1 F= -.42181508E+03 E0= -.42181508E+03  d E =-.829710E-40
  in kB      35.93936    35.99492    36.38571     0.00000     0.00000    -0.12270
  largest force 19.8 meV/Å
```

The last point's cell, positions and forces are:

```
  volume of cell :      639.37
      direct lattice vectors                 reciprocal lattice vectors
     4.698282264  0.000000000 -0.022040247     0.212747519  0.000000000 -0.020512640
    -0.000000000  8.945496095  0.000000000    -0.000000000  0.111788099  0.000000000
     1.466109109  0.000000000 15.205798553     0.000308370  0.000000000  0.065734653

 POSITION                                       TOTAL-FORCE (eV/Angst)
 -----------------------------------------------------------------------------------
      0.70411      8.53176      1.58794        -0.002097      0.004608     -0.004447
      0.40893      7.26275      3.72015         0.003585     -0.004337      0.000081
      5.46028      0.41374     13.59582         0.002097     -0.004608      0.004447
      3.09100      0.16748     11.82301        -0.000942      0.000499     -0.002642
      2.37808      4.05901      6.00394         0.002097      0.004608      0.004447
      4.35239      5.10379      1.73815        -0.003655      0.014285     -0.005998
      1.45731      4.64023     10.97466         0.000942      0.000499      0.002642
      3.78631      4.88649      9.17982        -0.002097     -0.004608     -0.004447
      2.40355      3.53961      1.51611        -0.002833     -0.000923      0.007404
      2.96087      1.87034      9.91121         0.000716     -0.005447      0.010317
      0.67864      8.01236      6.07577         0.002833     -0.000923     -0.007404
      1.58743      6.34308     12.88647        -0.000716     -0.005447     -0.010317
      2.46543      5.29368      3.37880        -0.002822      0.000101      0.004948
      4.70708      4.30526      4.20909        -0.000942     -0.000499     -0.002642
      3.69897      3.65182     11.80496         0.002822     -0.000101     -0.004948
      1.81200      3.84171     13.44561         0.003655     -0.014285      0.005998
      0.61677      0.82093      4.21308         0.002822      0.000101     -0.004948
      3.07339      8.77801      3.36074         0.000942     -0.000499      0.002642
      2.73631      8.31446      9.35207        -0.003655     -0.014285     -0.005998
      5.54762      8.12457     10.97068        -0.002822     -0.000101      0.004948
      3.42808      0.63104      5.83169         0.003655      0.014285      0.005998
      5.48575      0.93314      9.10799        -0.002833      0.000923      0.007404
      2.67327      2.79000      3.87173        -0.003585     -0.004337     -0.000081
      3.76084      5.40588     13.66765         0.002833      0.000923     -0.007404
      2.90465      8.21028     14.42135        -0.000459     -0.001540      0.006985
      5.34499      7.35273     15.10612        -0.001123      0.007255      0.002964
      0.81940      1.59277      0.07764         0.001123     -0.007255     -0.002964
      3.25974      0.73521      0.76241         0.000459      0.001540     -0.006985
      3.90159      2.87998      7.66952         0.001123      0.007255     -0.002964
      1.64365      3.73754      8.37633         0.000459     -0.001540     -0.006985
      4.52074      5.20796      6.80743        -0.000459      0.001540      0.006985
      2.26280      6.06552      7.51424        -0.001123     -0.007255      0.002964
      3.20352      7.07516      5.27255        -0.000716      0.005447     -0.010317
      3.49113      6.15549     11.31203         0.003585      0.004337      0.000081
      4.57696      2.60241      2.29729         0.000716      0.005447      0.010317
      5.75546      1.68274     11.46361        -0.003585      0.004337     -0.000081
      4.88697      7.22865      8.61165         0.008192      0.002594     -0.001944
      1.80478      6.18960      1.01977         0.008192     -0.002594     -0.001944
      1.27742      1.71685      6.57211        -0.008192     -0.002594      0.001944
      4.35961      2.75590     14.16399        -0.008192      0.002594      0.001944
      4.87104      3.05370      9.93802         0.005017      0.003760      0.002559
      1.78884      1.41905      2.34614         0.005017     -0.003760      0.002559
      4.37555      7.52645     12.83762        -0.005017      0.003760     -0.002559
      1.29335      5.89179      5.24574        -0.005017     -0.003760     -0.002559
      2.58024      4.96447     12.31789        -0.011305      0.016251     -0.000103
      4.19633      8.45378      4.70397        -0.011305     -0.016251     -0.000103
      1.96806      0.49172     10.47978         0.011305      0.016251      0.000103
      3.58415      3.98103      2.86586         0.011305     -0.016251      0.000103
      3.08220      4.47275      7.59188         0.000000     -0.000000      0.000000
      0.00000      0.00000      0.00000         0.000000     -0.000000      0.000000
 -----------------------------------------------------------------------------------
    total drift:                                0.000000     -0.000000      0.000000
```

The levels, in eV, are:

```
on the mesh  k = 0.0000 0.0000 0.0000  highest filled -1.2875  lowest empty 6.0760
at an edge   k = 0.0000 0.0000 0.0000  highest filled -1.2877  lowest empty 6.0760
```

The gap is 6.0760 − (-1.2875) = 7.3635 eV.

At a target of 7.00 GPa the points were:

```
point 1
DAV:  11    -0.420460500877E+03   -0.23795E-05   -0.16284E-05  3336   0.222E-02
   1 F= -.42046050E+03 E0= -.42046050E+03  d E =-.512807E-43
  in kB      53.44645    52.55177    51.78822     0.00000     0.00000    -0.72320
  largest force 157.5 meV/Å
point 2
DAV:  17    -0.420415771823E+03   -0.59533E-06   -0.21219E-05  3648   0.227E-02
   1 F= -.42041577E+03 E0= -.42041577E+03  d E =-.476661E-34
  in kB      66.14610    64.22708    63.85297     0.00000     0.00000    -0.51759
  largest force 146.2 meV/Å
point 3
DAV:  26    -0.420631235858E+03    0.34387E-06   -0.12701E-05  2824   0.133E-02
   1 F= -.42063124E+03 E0= -.42063124E+03  d E =-.641146E-12
  in kB      64.71531    62.60370    61.57309     0.00000     0.00000     0.62384
  largest force 340.5 meV/Å
point 4
DAV:  12    -0.420847521568E+03    0.22390E-06   -0.36971E-06  2104   0.131E-02
   1 F= -.42084752E+03 E0= -.42084752E+03  d E =-.368009E-11
  in kB      60.21420    60.04145    61.22066     0.00000     0.00000     0.62672
  largest force 122.2 meV/Å
point 5
DAV:  17    -0.420835208063E+03    0.54989E-06   -0.29112E-06  1920   0.803E-03
   1 F= -.42083521E+03 E0= -.42083521E+03  d E =-.201825E-41
  in kB      66.08694    65.27332    66.63095     0.00000     0.00000     0.12113
  largest force 102.7 meV/Å
point 6
DAV:  10    -0.420830630378E+03    0.52940E-06   -0.69203E-06  2592   0.316E-02
   1 F= -.42083063E+03 E0= -.42083063E+03  d E =-.333071E-12
  in kB      65.72342    65.60751    65.90386     0.00000     0.00000    -0.35204
  largest force 26.4 meV/Å
point 7
DAV:  11    -0.420812103095E+03   -0.22279E-07   -0.43551E-06  2232   0.108E-02
   1 F= -.42081210E+03 E0= -.42081210E+03  d E =-.133123E-10
  in kB      66.30145    65.67869    66.69164     0.00000     0.00000     0.06323
  largest force 31.5 meV/Å
point 8
DAV:   9    -0.420829631311E+03    0.85866E-06   -0.33251E-06  2200   0.154E-02
   1 F= -.42082963E+03 E0= -.42082963E+03  d E =-.716922E-11
  in kB      65.78103    65.40671    65.98363     0.00000     0.00000    -0.11919
  largest force 6.8 meV/Å
point 9
DAV:   7    -0.420820316863E+03    0.18809E-06   -0.51458E-06  2528   0.197E-02
   1 F= -.42082032E+03 E0= -.42082032E+03  d E =-.645075E-11
  in kB      66.43292    66.14381    66.39854     0.00000     0.00000    -0.06668
  largest force 7.4 meV/Å
```

The last point's cell, positions and forces are:

```
  volume of cell :      610.30
      direct lattice vectors                 reciprocal lattice vectors
     4.606754848  0.000000000 -0.044940720     0.216879505  0.000000000 -0.019788069
    -0.000000000  8.852141315 -0.000000000    -0.000000000  0.112967017  0.000000000
     1.364259853  0.000000000 14.952444317     0.000651848  0.000000000  0.066819223

 POSITION                                       TOTAL-FORCE (eV/Angst)
 -----------------------------------------------------------------------------------
      0.70213      8.46146      1.58301         0.001280     -0.003293     -0.000070
      0.38813      7.23652      3.63318         0.000114     -0.002039     -0.000635
      5.26888      0.39068     13.32450        -0.001280      0.003293      0.000070
      3.05388      0.17830     11.57075         0.004344     -0.001870      0.000051
      2.28338      4.03539      5.87075        -0.001280     -0.003293      0.000070
      4.25540      5.05524      1.61047         0.001538      0.005619     -0.003929
      1.29588      4.60437     10.83545        -0.004344     -0.001870     -0.000051
      3.68764      4.81675      9.03676         0.001280      0.003293     -0.000070
      2.24795      3.57338      1.47886        -0.006613     -0.001003     -0.003253
      2.76663      1.87400      9.66705         0.000384     -0.002762     -0.001208
      0.73756      7.99945      5.97489         0.006613     -0.001003      0.003253
      1.58314      6.30007     12.73914        -0.000384     -0.002762      0.001208
      2.45336      5.33311      3.31462        -0.001236      0.003513      0.000525
      4.67513      4.24777      4.07206         0.004344      0.001870      0.000051
      3.51765      3.51903     11.59289         0.001236     -0.003513     -0.000525
      1.71561      3.79690     13.29703        -0.001538     -0.005619      0.003929
      0.53214      0.90704      4.13914         0.001236      0.003513     -0.000525
      2.91713      8.67385      3.33676        -0.004344      0.001870     -0.000051
      2.63415      8.22297      9.10916         0.001538     -0.005619     -0.003929
      5.43887      7.94510     10.76837        -0.001236     -0.003513      0.000525
      3.33686      0.62917      5.79834        -0.001538      0.005619      0.003929
      5.23346      0.85270      8.93261        -0.006613      0.001003     -0.003253
      2.59738      2.81045      3.82057        -0.000114     -0.002039      0.000635
      3.72307      5.27877     13.42865         0.006613      0.001003      0.003253
      2.81358      8.15467     14.16927         0.003462     -0.000903     -0.002689
      5.19468      7.24154     14.84967        -0.000184      0.000187      0.001072
      0.77633      1.61060      0.05783         0.000184     -0.000187     -0.001072
      3.15743      0.69748      0.73824        -0.003462      0.000903      0.002689
      3.76184      2.81547      7.51158         0.000184      0.000187     -0.001072
      1.53618      3.72859      8.23693        -0.003462     -0.000903      0.002689
      4.43483      5.12355      6.67057         0.003462      0.000903     -0.002689
      2.20917      6.03667      7.39592        -0.000184     -0.000187      0.001072
      3.20439      6.97814      5.24045        -0.000384      0.002762      0.001208
      3.37363      6.04169     11.08694         0.000114      0.002039     -0.000635
      4.38788      2.55207      2.16836         0.000384      0.002762     -0.001208
      5.58289      1.61562     11.27432        -0.000114      0.002039      0.000635
      4.74449      7.12959      8.41435        -0.001097      0.003009     -0.002120
      1.75898      6.14862      0.96059        -0.001097     -0.003009     -0.002120
      1.22653      1.72255      6.49316         0.001097     -0.003009      0.002120
      4.21203      2.70352     13.94691         0.001097      0.003009      0.002120
      4.72407      2.97222      9.75605         0.001872     -0.001641      0.000870
      1.73856      1.45385      2.30230         0.001872      0.001641      0.000870
      4.23245      7.39829     12.60520        -0.001872     -0.001641     -0.000870
      1.24695      5.87992      5.15145        -0.001872      0.001641     -0.000870
      2.47688      4.87514     12.13008        -0.001327      0.005163     -0.003472
      4.09813      8.40308      4.63139        -0.001327     -0.005163     -0.003472
      1.87289      0.44907     10.27611         0.001327      0.005163      0.003472
      3.49413      3.97701      2.77742         0.001327     -0.005163      0.003472
      2.98551      4.42607      7.45375         0.000000      0.000000     -0.000000
      0.00000      0.00000      0.00000         0.000000      0.000000     -0.000000
 -----------------------------------------------------------------------------------
    total drift:                                0.000000      0.000000      0.000000
```

The levels, in eV, are:

```
on the mesh  k = 0.0000 0.5000 0.0000  highest filled -0.9279  lowest empty 7.1661
on the mesh  k = 0.0000 0.0000 0.0000  highest filled -0.9553  lowest empty 6.5759
at an edge   k = 0.0000 0.0000 0.0000  highest filled -0.9552  lowest empty 6.5759
```

The gap is 6.5759 − (-0.9279) = 7.5038 eV.

Together, the points are:

| pressure (GPa) | volume (Å³/atom) | energy (meV/atom) | a, b, c (Å) | space group | gap (eV) | Ca–F (Å) | Ge–F (Å) | K–F (Å) |
| --- | --- | --- | --- | --- | --- | --- | --- | --- |
| 0.000 | 13.859 | 0.00 | 4.8326, 9.2087, 15.9055 | P21/c | 7.061 | 2.3440 | 1.8047 | 2.7841 |
| 1.479 | 13.414 | 2.05 | 4.7920, 9.0858, 15.7485 | P21/c | 7.180 | 2.3247 | 1.8012 | 2.7368 |
| 4.006 | 12.787 | 12.76 | 4.6983, 8.9455, 15.5671 | P21/c | 7.364 | 2.3005 | 1.7961 | 2.6854 |
| 7.047 | 12.206 | 32.65 | 4.6070, 8.8521, 15.3439 | P21/c | 7.504 | 2.2799 | 1.7908 | 2.6378 |

By 7.05 GPa the crystal's lengths have changed by -4.15% on average, and its mean bond lengths by -2.74% for Ca–F, -0.77% for Ge–F and -5.26% for K–F. The columns of bonds follow the same pairs of atoms at every pressure, those that at rest are within 1.2 times an atom's nearest distance and under 1 Å longer than the sum of the covalent radii, or else under 1.1 times that sum, counting only a cation's distances to anions.

The Birch–Murnaghan equation of third order is P = (3K/2)(x⁷ − x⁵)[1 + (3/4)(K′ − 4)(x² − 1)], with x = (V₀/V)^(1/3). With V₀ held at 13.859 Å³/atom, a fit to 4 points gives K = 41.6 ± 0.5 GPa and K′ = 4.49 ± 0.20, where the error bars are the standard errors of the fit. It returns the pressures 0.000 1.463 4.018 7.044 GPa, and misses none by more than 0.016. A single crystal under pressure has the same stress everywhere, so K should equal Reuss's bound from the elastic tensor, which is 42.4 GPa.

The parabola through the three points nearest to zero pressure gives the gap a slope of +82.8 ± 8.1 meV/GPa. Against the logarithm of the volume the slope, which is the gap's deformation potential, is -3.54 ± 0.53 eV. The error bar is the largest change as further points join the fit.

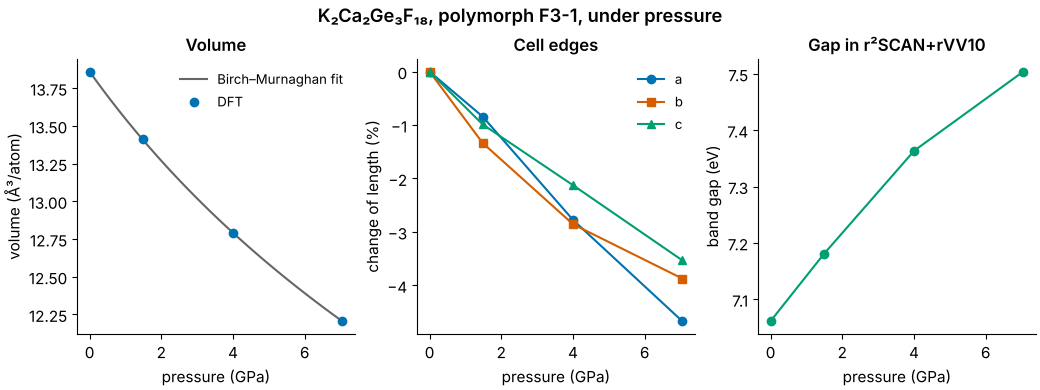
The volume of polymorph F3-1 against pressure (left), and the change in its cell's edges (middle) and its gap in DFT (right). That is the conventional P21/c cell of these runs, whose a, b and c at rest are 4.83, 9.21 and 15.91 Å. At 7.05 GPa the volume is 11.9% smaller than at rest.

### As a strained film

The (0 0 1) planes are the lattice's most widely spaced, with the normal (0.00, 0.00, 1.00), and are the one orientation tried for a film. That plane is stretched or squeezed equally in all directions, as a substrate would hold it, with a positive misfit for a stretch, while the atoms, the thickness and the tilt of the cell's third axis relax. The cell is bulk crystal, with no surface or interface.

At a misfit of -2.0% the points were:

```
point 1
DAV:   5    -0.421997513253E+03    0.57982E-07   -0.29328E-07  2040   0.466E-03
   1 F= -.42199751E+03 E0= -.42199751E+03  d E =-.374166E-19
  in kB      49.88061    52.49646    26.76486     0.00000     0.00000    -3.75948
  largest force 833.6 meV/Å
point 2
DAV:  11    -0.422293949891E+03   -0.84620E-06   -0.67451E-06  2608   0.148E-02
   1 F= -.42229395E+03 E0= -.42229395E+03  d E =-.117224E-41
  in kB      22.92273    17.88370     3.81098     0.00000     0.00000    -0.67520
  largest force 74.4 meV/Å
point 3
DAV:  12    -0.422324573405E+03   -0.24208E-05   -0.72414E-06  2520   0.164E-02
   1 F= -.42232457E+03 E0= -.42232457E+03  d E =-.516012E-23
  in kB       8.47275     4.20316    -2.91906     0.00000     0.00000     1.04453
  largest force 88.7 meV/Å
point 4
DAV:  13    -0.422311575317E+03    0.17467E-05   -0.19275E-05  4120   0.238E-02
   1 F= -.42231158E+03 E0= -.42231158E+03  d E =-.121666E-18
  in kB       6.33521     3.00226    -7.45686     0.00000     0.00000     0.62146
  largest force 84.1 meV/Å
point 5
DAV:  13    -0.422338634536E+03    0.11175E-05   -0.18910E-05  3968   0.426E-02
   1 F= -.42233863E+03 E0= -.42233863E+03  d E =-.690632E-18
  in kB      11.02483     7.23708    -2.92864     0.00000     0.00000    -0.05284
  largest force 17.1 meV/Å
point 6
DAV:  10    -0.422339222142E+03    0.25365E-06   -0.69637E-06  2624   0.157E-02
   1 F= -.42233922E+03 E0= -.42233922E+03  d E =-.728339E-17
  in kB      10.46959     6.32226    -4.18376     0.00000     0.00000    -0.02617
  largest force 11.6 meV/Å
point 7
DAV:  10    -0.422340120340E+03   -0.16024E-05   -0.73112E-06  2520   0.126E-02
   1 F= -.42234012E+03 E0= -.42234012E+03  d E =-.347291E-17
  in kB      10.68431     6.54887    -3.90930     0.00000     0.00000    -0.06816
  largest force 13.3 meV/Å
point 8
DAV:   7    -0.422340167907E+03   -0.61178E-06   -0.45055E-06  2384   0.136E-02
   1 F= -.42234017E+03 E0= -.42234017E+03  d E =-.273738E-17
  in kB      10.55317     6.66352    -3.76110     0.00000     0.00000    -0.02885
  largest force 8.2 meV/Å
point 9
DAV:  21    -0.422247145843E+03    0.47193E-06   -0.96390E-07  1744   0.916E-03
   1 F= -.42224715E+03 E0= -.42224715E+03  d E =-.781792E-16
  in kB       4.38223     5.75105    -4.18673     0.00000     0.00000    -0.52738
  largest force 244.1 meV/Å
point 10
DAV:  14    -0.422339917345E+03   -0.92203E-06   -0.11766E-05  3208   0.236E-02
   1 F= -.42233992E+03 E0= -.42233992E+03  d E =-.741407E-18
  in kB      10.22045     6.77779    -3.64956     0.00000     0.00000     0.00319
  largest force 14.4 meV/Å
```

The last point's cell, positions and forces are:

```
  volume of cell :      679.83
      direct lattice vectors                 reciprocal lattice vectors
     4.735959602  0.000000000  0.000262740     0.211151594  0.000000000 -0.020632798
     0.000000000  9.024532900  0.000000000     0.000000000  0.110809059  0.000000000
     1.554302197  0.000000000 15.906392399    -0.000003488  0.000000000  0.062868147

 POSITION                                       TOTAL-FORCE (eV/Angst)
 -----------------------------------------------------------------------------------
      0.72296      8.56716      1.58533         0.000499      0.001758      0.004267
      0.43822      7.29149      3.93421         0.004074     -0.005165      0.000251
      5.56730      0.45738     14.32132        -0.000499     -0.001758     -0.004267
      3.09484      0.14781     12.39212        -0.001476     -0.006197      0.000175
      2.42217      4.05489      6.36799        -0.000499      0.001758     -0.004267
      4.40248      5.14809      1.94774        -0.006890      0.003900     -0.003124
      1.60459      4.66008     11.46760         0.001476     -0.006197     -0.000175
      3.86809      4.96964      9.53866         0.000499     -0.001758      0.004267
      2.51950      3.50346      1.64716         0.003252     -0.001532     -0.003165
      3.11454      1.86490     10.47890         0.006690      0.000637     -0.001870
      0.62563      8.01572      6.30617        -0.003252     -0.001532      0.003165
      1.58489      6.37717     13.38082        -0.006690      0.000637      0.001870
      2.44561      5.26387      3.53597        -0.005627      0.003264     -0.001736
      4.68567      4.36446      4.43906        -0.001476      0.006197      0.000175
      3.84465      3.76066     12.37068         0.005627     -0.003264      0.001736
      1.88779      3.87644     13.95892         0.006890     -0.003900      0.003124
      0.69952      0.75161      4.41736         0.005627      0.003264      0.001736
      3.19542      8.87672      3.51453         0.001476      0.006197     -0.000175
      2.81165      8.38871      9.90080        -0.006890     -0.003900     -0.003124
      5.59074      8.27293     11.48930        -0.005627     -0.003264     -0.001736
      3.47861      0.63583      6.00585         0.006890      0.003900      0.003124
      5.66464      1.00881      9.60049         0.003252      0.001532     -0.003165
      2.70692      2.77922      4.01912        -0.004074     -0.005165     -0.000251
      3.77076      5.52107     14.25949        -0.003252      0.001532      0.003165
      2.97652      8.29330     15.07531         0.005791     -0.003840      0.002871
      5.45290      7.44092     15.77726         0.005156     -0.003548      0.001172
      0.83736      1.58361      0.12940        -0.005156      0.003548     -0.001172
      3.31374      0.73123      0.83134        -0.005791      0.003840     -0.002871
      3.98249      2.92865      8.08272        -0.005156     -0.003548     -0.001172
      1.72291      3.78104      8.78441        -0.005791     -0.003840     -0.002871
      4.56735      5.24350      7.12225         0.005791      0.003840      0.002871
      2.30777      6.09588      7.82393         0.005156      0.003548      0.001172
      3.17572      7.15963      5.42775        -0.006690     -0.000637      0.001870
      3.58335      6.24531     11.88754         0.004074      0.005165      0.000251
      4.70537      2.64736      2.52584         0.006690     -0.000637     -0.001870
      5.85205      1.73305     11.97244        -0.004074      0.005165     -0.000251
      5.00621      7.33158      9.04044        -0.002625     -0.000032      0.000717
      1.86108      6.20522      1.08711        -0.002625      0.000032      0.000717
      1.28405      1.69295      6.86621         0.002625      0.000032     -0.000717
      4.42919      2.81932     14.81954         0.002625     -0.000032     -0.000717
      4.96627      3.14726     10.42899         0.000372      0.001647     -0.003121
      1.82114      1.36501      2.47567         0.000372     -0.001647     -0.003121
      4.46912      7.65952     13.43099        -0.000372      0.001647      0.003121
      1.32399      5.87728      5.47766        -0.000372     -0.001647      0.003121
      2.66177      5.03458     12.86101         0.000373      0.003105     -0.014105
      4.25260      8.50222      4.90795         0.000373     -0.003105     -0.014105
      2.03766      0.52232     10.99871        -0.000373      0.003105      0.014105
      3.62849      3.98995      3.04564        -0.000373     -0.003105      0.014105
      3.14513      4.51227      7.95333        -0.000000     -0.000000     -0.000000
      0.00000      0.00000      0.00000        -0.000000     -0.000000      0.000000
 -----------------------------------------------------------------------------------
    total drift:                               -0.000000      0.000000     -0.000000
```

The levels, in eV, are:

```
on the mesh  k = 0.0000 0.0000 0.0000  highest filled -1.6792  lowest empty 5.4676
at an edge   k = 0.0000 0.0000 0.0000  highest filled -1.6791  lowest empty 5.4676
```

The gap is 5.4676 − (-1.6791) = 7.1467 eV.

At a misfit of +2.0% the points were:

```
point 1
DAV:  23    -0.422050184666E+03    0.11154E-05   -0.45190E-07  1816   0.819E-03
   1 F= -.42205018E+03 E0= -.42205018E+03  d E =-.221957E-34
  in kB     -47.32472   -48.99548   -27.97843     0.00000     0.00000     2.13995
  largest force 674.3 meV/Å
point 2
DAV:  11    -0.422301983330E+03    0.19080E-05   -0.24974E-05  4128   0.593E-02
   1 F= -.42230198E+03 E0= -.42230198E+03  d E =-.387633E-33
  in kB     -26.15119   -21.32251    -8.97615     0.00000     0.00000     0.01322
  largest force 34.6 meV/Å
point 3
DAV:  21    -0.422337474762E+03   -0.24145E-05   -0.71422E-07  1728   0.658E-03
   1 F= -.42233747E+03 E0= -.42233747E+03  d E =-.166037E-16
  in kB     -20.77977   -15.98527    -3.33875     0.00000     0.00000     0.05270
  largest force 22.6 meV/Å
point 4
DAV:  13    -0.422339427990E+03   -0.19153E-06   -0.36160E-06  2032   0.173E-02
   1 F= -.42233943E+03 E0= -.42233943E+03  d E =-.205727E-20
  in kB     -19.37738   -13.66427    -3.11490     0.00000     0.00000    -0.07486
  largest force 16.4 meV/Å
point 5
DAV:  10    -0.422339878115E+03    0.50711E-06   -0.22088E-06  1856   0.111E-02
   1 F= -.42233988E+03 E0= -.42233988E+03  d E =-.920774E-19
  in kB     -19.27101   -13.78493    -3.46976     0.00000     0.00000    -0.08685
  largest force 5.7 meV/Å
```

The last point's cell, positions and forces are:

```
  volume of cell :      706.46
      direct lattice vectors                 reciprocal lattice vectors
     4.929262694 -0.000000000  0.007692572     0.202904156  0.000000000 -0.021824784
    -0.000000000  9.392881100  0.000000000     0.000000000  0.106463607  0.000000000
     1.641486149 -0.000000000 15.260831960    -0.000102278 -0.000000000  0.065538228

 POSITION                                       TOTAL-FORCE (eV/Angst)
 -----------------------------------------------------------------------------------
      0.75299      8.96042      1.57612        -0.000680      0.001080     -0.001717
      5.22643      7.48153      3.77189         0.002030      0.001038      0.000771
      5.81776      0.43246     13.69240         0.000680     -0.001080      0.001717
      3.22552      0.15161     11.92541        -0.000333     -0.001748      0.001178
      2.53238      4.26398      6.05814         0.000680      0.001080      0.001717
      4.53510      5.28775      1.81848        -0.001118      0.000767      0.001855
      1.70134      4.84805     10.96968         0.000333     -0.001748     -0.001178
      4.03837      5.12890      9.21039        -0.000680     -0.001080     -0.001717
      2.76018      3.51470      1.52922        -0.000978      0.000170      0.001182
      3.41679      1.86623     10.06337         0.001052      0.002103     -0.000477
      5.45446      8.21114      6.11274         0.000978      0.000170     -0.001182
      1.51007      6.56267     12.83172        -0.001052      0.002103      0.000477
      2.56404      5.27847      3.40897        -0.000449      0.001974     -0.001163
      4.86941      4.54483      4.29884        -0.000333      0.001748      0.001178
      4.00671      4.11441     11.85956         0.000449     -0.001974      0.001163
      2.03565      4.10513     13.45005         0.001118     -0.000767     -0.001855
      0.72133      0.58203      4.22530         0.000449      0.001974      0.001163
      3.34523      9.24128      3.34312         0.000333      0.001748     -0.001178
      2.89121      8.80157      9.44505        -0.001118     -0.000767      0.001855
      5.84942      8.81086     11.04323        -0.000449     -0.001974     -0.001163
      3.67953      0.59131      5.82348         0.001118      0.000767     -0.001855
      1.11629      1.18174      9.15579        -0.000978     -0.000170      0.001182
      2.98820      2.78509      3.87007        -0.002030      0.001038     -0.000771
      3.81057      5.87818     13.73931         0.000978     -0.000170     -0.001182
      3.01273      8.53984     14.44754         0.000394      0.000086      0.000537
      5.62116      7.86171     15.21509        -0.000030     -0.001158     -0.000069
      0.94959      1.53117      0.05343         0.000030      0.001158      0.000069
      3.55802      0.85304      0.82098        -0.000394     -0.000086     -0.000537
      4.23496      3.16527      7.68770         0.000030     -0.001158      0.000069
      1.91413      3.84340      8.44755        -0.000394      0.000086     -0.000537
      4.65662      5.54948      6.82097         0.000394     -0.000086      0.000537
      2.33578      6.22761      7.58083        -0.000030      0.001158     -0.000069
      3.15395      7.52665      5.20516        -0.001052     -0.002103      0.000477
      3.58255      6.60780     11.39846         0.002030     -0.001038      0.000771
      5.06068      2.83021      2.43680         0.001052     -0.002103     -0.000477
      1.34431      1.91136     11.49664        -0.002030     -0.001038     -0.000771
      5.14589      7.59591      8.76959        -0.001864      0.000663     -0.000907
      1.86052      6.49342      1.13533        -0.001864     -0.000663     -0.000907
      1.42486      1.79698      6.49893         0.001864     -0.000663      0.000907
      4.71023      2.89946     14.13319         0.001864      0.000663      0.000907
      5.20124      3.28668     10.00912        -0.000078     -0.000551     -0.000303
      1.91586      1.40976      2.37485        -0.000078      0.000551     -0.000303
      4.65488      7.98312     12.89367         0.000078     -0.000551      0.000303
      1.36951      6.10620      5.25941         0.000078      0.000551      0.000303
      2.73077      5.32100     12.35772        -0.003298     -0.002146      0.004115
      4.37466      8.76832      4.73115        -0.003298      0.002146      0.004115
      2.19609      0.62456     10.53737         0.003298     -0.002146     -0.004115
      3.83998      4.07188      2.91081         0.003298      0.002146     -0.004115
      3.28537      4.69644      7.63426         0.000000      0.000000     -0.000000
      0.00000      0.00000      0.00000         0.000000      0.000000      0.000000
 -----------------------------------------------------------------------------------
    total drift:                               -0.000000     -0.000000      0.000000
```

The levels, in eV, are:

```
on the mesh  k = 0.0000 0.0000 0.0000  highest filled -1.8921  lowest empty 5.0861
at an edge   k = 0.0000 0.0000 0.0000  highest filled -1.8921  lowest empty 5.0861
```

The gap is 5.0861 − (-1.8921) = 6.9782 eV.

The stress that the unstrained cell keeps does work on any strain, which would favour one sign. So the strain energy is the energy less V₀ σ₀:ε, where ε is the whole strain of the relaxed cell. Together, the points are:

| misfit (%) | energy (meV/atom) | strain energy (meV/atom) | from the elastic tensor (meV/atom) | mean tension in the plane (GPa) | strain along the normal (%) | space group | gap (eV) |
| --- | --- | --- | --- | --- | --- | --- | --- |
| -2.0 | 2.26 | 2.29 | 2.20 | -1.226 | 2.15 | P21/c | 7.147 |
| 0.0 | 0.00 | 0.00 | 0.00 | 0.000 | 0.00 | P21/c | 7.061 |
| 2.0 | 2.26 | 2.23 | 2.20 | 1.291 | -2.01 | P21/c | 6.978 |

The elastic tensor gives this plane a biaxial modulus M of 63.5 GPa, an energy of M e² per volume, and a strain along the normal of -1.05 e. The strain energies depart from that as the response stops being linear.

A strain can split a band edge or change which band it is, so the gap's slope is given for each side, from the unstrained point and the nearest other. For each 1% by which the misfit rises it is -43 meV when squeezed and -42 meV when stretched.

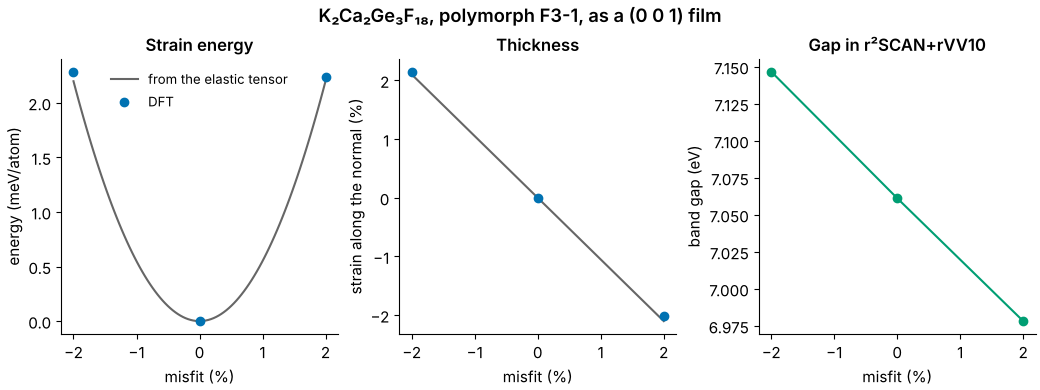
The strain energy of polymorph F3-1 when its (0 0 1) plane is stretched or squeezed equally in all directions (left), and its strain along the normal (middle) and its gap in DFT (right). The grey lines are what the elastic tensor predicts.

### How far to trust it

The error bars are those of the fits, and leave out the functional's error and the effect of temperature. These runs follow this polymorph alone, in its own cell and symmetry, so they would miss most transitions. These gaps are those of r²SCAN+rVV10, which are usually too small, so their changes mean more than their sizes.

A later test found these runs' Fourier grids rather coarse: on finer ones the unstrained cell's forces change by several times the relaxation's limit. So the values may be off by more than their error bars or ranges.

## Ideal strength of K2Ca2Ge3F18, polymorph F3-1

The ideal strength is the highest stress that a perfect crystal bears before it gives way. A real one fails at its flaws far sooner, but the ideal strength sets the limit, and shows which bonds go first and whether shear or tension is the easier way to fail.

The settings and the unstrained structure are those of the elastic constants: VASP with plane waves up to 600 eV and r²SCAN+rVV10, in a cell of 50 atoms with a 4×2×1 k-mesh. There is no spin polarisation or spin–orbit coupling. A load is applied in steps, each to the last one's relaxed cell. One strain is imposed, and the other five and the atoms relax until those stresses match the unstrained cell's, to forces under 10 meV/Å, or 20 after eight points. A relaxation starts from a guess in the open learned potential PET-OMat, where that stays near the start. That guess could break a bond too soon, so where the stress falls by over 3% straight after its highest, the step is done again without it. A load ends once its stress has fallen by about 2% from its highest, or after twelve steps, or at a step that doesn't settle. So only the first peak is found, which may be a slip or a change of structure rather than a fracture. The first pull is across the most widely spaced planes. The shear slides the most widely spaced planes along their shortest repeat, in one sense only. The cell keeps whatever symmetry the load leaves it, so a weaker way of failing that breaks that symmetry, or needs a larger cell, would be missed. The numbers of k-points and of points in the Fourier grids stay as they were, so along a stretch the k-mesh gets finer and the grids coarser.

For each point the listings have VASP's last cycle, its energy in eV and its stress, and then the largest force. The stress is in kbar, in the order xx, yy, zz, xy, yz, zx, and is positive in compression. In the tables it is multiplied by −0.1 and resolved on the load. It is the true stress, and the strain is the engineering one. Normal stresses first have the finite basis's offset taken off, which is 0.365 GPa, with tension positive, times the unstrained volume over the cell's own. The unstrained cell keeps a stress of -0.003 0.011 -0.007 0.000 0.007 0.000 GPa, with tension positive and in the order xx, yy, zz, yz, xz, xy. Indices are the conventional cell's, and Cartesian directions refer to the frame that has x along a and y along b. The unstrained cell's last point was:

```
DAV:  14    -0.422452896404E+03   -0.18335E-08   -0.15225E-09  1572   0.197E-04
   1 F= -.42245290E+03 E0= -.42245290E+03  d E =-.979358E-11
  in kB      -3.61609    -3.75781    -3.58089    -0.00000    -0.00000    -0.07255
```

Gaps are followed on the k-mesh alone, whose points are in the calculated cell's reciprocal vectors, so the true one may be smaller.

The levels, in eV, are:

```
on the mesh  k = 0.0000 0.0000 0.0000  highest filled -1.7839  lowest empty 5.2774
```

The gap is 5.2774 − (-1.7839) = 7.0613 eV.

### The pull across (0 0 1)

In Cartesian axes the pull is along (0.00, 0.00, 1.00). Each step adds a strain of 4% to the last cell.

Step 1:

```
point 1
DAV:  15    -0.421904153156E+03    0.19006E-06   -0.25731E-06  2152   0.147E-02
   1 F= -.42190415E+03 E0= -.42190415E+03  d E =-.586858E-41
  in kB     -27.54915   -27.73344   -64.96090     0.00000     0.00000    -3.58676
  largest force 856.4 meV/Å
point 2
DAV:  17    -0.422304888596E+03   -0.27633E-06   -0.23242E-06  2072   0.892E-03
   1 F= -.42230489E+03 E0= -.42230489E+03  d E =-.521854E-18
  in kB      -4.03383    -5.81967   -20.06309     0.00000     0.00000     1.07763
  largest force 72.7 meV/Å
point 3
DAV:  16    -0.422320647731E+03   -0.27576E-06   -0.14824E-05  3048   0.186E-02
   1 F= -.42232065E+03 E0= -.42232065E+03  d E =-.435977E-20
  in kB      -5.17282    -5.63275   -19.76416     0.00000     0.00000    -0.18472
  largest force 30.6 meV/Å
point 4
DAV:  10    -0.422320597633E+03    0.59710E-06   -0.69268E-06  2536   0.152E-02
   1 F= -.42232060E+03 E0= -.42232060E+03  d E =-.573158E-23
  in kB      -2.54776    -2.54413   -17.99830     0.00000     0.00000    -0.34123
  largest force 13.7 meV/Å
point 5
DAV:   9    -0.422321212515E+03    0.83864E-06   -0.26250E-06  1944   0.133E-02
   1 F= -.42232121E+03 E0= -.42232121E+03  d E =-.123268E-21
  in kB      -3.14432    -3.31582   -18.32229     0.00000     0.00000    -0.08568
  largest force 4.7 meV/Å
point 6
DAV:   8    -0.422321418843E+03    0.24807E-05   -0.13054E-05  3088   0.285E-02
   1 F= -.42232142E+03 E0= -.42232142E+03  d E =-.448862E-20
  in kB      -4.18387    -4.37902   -18.98322    -0.00000     0.00000     0.01310
  largest force 12.5 meV/Å
point 7
DAV:   7    -0.422321846906E+03   -0.21659E-05   -0.16419E-05  3584   0.326E-02
   1 F= -.42232185E+03 E0= -.42232185E+03  d E =-.174008E-20
  in kB      -3.71624    -3.96527   -18.60875     0.00000     0.00000    -0.06509
  largest force 13.4 meV/Å
point 8
DAV:   7    -0.422321878520E+03    0.51913E-06   -0.14610E-05  3832   0.206E-02
   1 F= -.42232188E+03 E0= -.42232188E+03  d E =-.139897E-20
  in kB      -3.70413    -3.87575   -18.66472     0.00000     0.00000    -0.10820
  largest force 5.3 meV/Å
point 9
DAV:  18    -0.422214667118E+03   -0.22293E-05   -0.14216E-06  2184   0.108E-02
   1 F= -.42221467E+03 E0= -.42221467E+03  d E =-.202998E-18
  in kB      -1.32133     2.38950   -17.82452     0.00000     0.00000    -0.82948
  largest force 551.8 meV/Å
point 10
DAV:  21    -0.422321827278E+03    0.20910E-05   -0.85754E-06  2456   0.196E-02
   1 F= -.42232183E+03 E0= -.42232183E+03  d E =-.171410E-20
  in kB      -3.33875    -3.38576   -18.37047     0.00000     0.00000    -0.15589
  largest force 21.8 meV/Å
point 11
DAV:  11    -0.422322099300E+03    0.29786E-06   -0.74546E-06  2576   0.126E-02
   1 F= -.42232210E+03 E0= -.42232210E+03  d E =-.955831E-21
  in kB      -3.50589    -3.61566   -18.54860     0.00000     0.00000    -0.10647
  largest force 3.3 meV/Å
```

The last point's cell, positions and forces are:

```
  volume of cell :      702.53
      direct lattice vectors                 reciprocal lattice vectors
     4.794440633  0.000000000  0.020461653     0.208665113  0.000000000 -0.021136946
     0.000000000  9.048292953  0.000000000    -0.000000000  0.110518084  0.000000000
     1.641119568 -0.000000000 16.201224492    -0.000263538  0.000000000  0.061750425

 POSITION                                       TOTAL-FORCE (eV/Angst)
 -----------------------------------------------------------------------------------
      0.73677      8.58035      1.58463         0.000093     -0.001073     -0.000797
      0.42087      7.25381      4.02736         0.000515     -0.000666      0.000403
      5.69879      0.46794     14.63706        -0.000093      0.001073      0.000797
      3.15603      0.15303     12.63611         0.000551      0.001881     -0.000387
      2.48101      4.05620      6.52621        -0.000093     -0.001073      0.000797
      4.45990      5.15859      2.04958         0.001248     -0.000089     -0.001541
      1.70287      4.67718     11.67595        -0.000551      0.001881      0.000387
      3.95455      4.99209      9.69547         0.000093      0.001073     -0.000797
      2.62529      3.46396      1.71659        -0.000958     -0.000520     -0.000419
      3.26593      1.85539     10.71574        -0.000473      0.003120     -0.000948
      5.38693      7.98810      6.41471         0.000958     -0.000520      0.000419
      1.59297      6.37954     13.59633         0.000473      0.003120      0.000948
      2.48017      5.20967      3.62451         0.000189      0.000425      0.000665
      4.73269      4.37111      4.54573         0.000551     -0.001881     -0.000387
      3.95539      3.83862     12.59718        -0.000189     -0.000425     -0.000665
      1.97566      3.88970     14.17210        -0.001248      0.000089      0.001541
      0.73761      0.68553      4.48634        -0.000189      0.000425     -0.000665
      3.27954      8.89526      3.58557        -0.000551     -0.001881      0.000387
      2.88324      8.41385     10.13996         0.001248      0.000089     -0.001541
      5.69795      8.36276     11.73535         0.000189     -0.000425      0.000665
      3.55232      0.63444      6.08172        -0.001248     -0.000089      0.001541
      1.04863      1.06019      9.80698        -0.000958      0.000520     -0.000419
      2.79691      2.72967      4.08348        -0.000515     -0.000666     -0.000403
      3.81027      5.58434     14.50509         0.000958      0.000520      0.000419
      3.05729      8.31430     15.35359         0.000584     -0.000919     -0.000749
      5.58136      7.47390     16.08634        -0.001328     -0.001503     -0.001004
      0.85420      1.57439      0.13534         0.001328      0.001503      0.001004
      3.37827      0.73399      0.86810        -0.000584      0.000919      0.000749
      4.07198      2.94975      8.24619         0.001328     -0.001503      0.001004
      1.80161      3.79016      8.95848        -0.000584     -0.000919      0.000749
      4.63395      5.25814      7.26321         0.000584      0.000919     -0.000749
      2.36358      6.09854      7.97550        -0.001328      0.001503     -0.001004
      3.16963      7.19290      5.50595         0.000473     -0.003120      0.000948
      3.63865      6.31863     12.13820         0.000515      0.000666      0.000403
      4.84259      2.66875      2.62535        -0.000473     -0.003120     -0.000948
      6.01469      1.79448     12.19433        -0.000515      0.000666     -0.000403
      5.12150      7.36501      9.26982         0.000423      0.001012      0.000683
      1.90372      6.20743      1.15898         0.000423     -0.001012      0.000683
      1.31406      1.68328      6.95186        -0.000423     -0.001012     -0.000683
      4.53184      2.84086     15.06271        -0.000423      0.001012     -0.000683
      5.08039      3.19406     10.64169        -0.000134      0.000753     -0.000053
      1.86261      1.33008      2.53085        -0.000134     -0.000753     -0.000053
      4.57295      7.71821     13.69084         0.000134      0.000753      0.000053
      1.35517      5.85423      5.57999         0.000134     -0.000753      0.000053
      2.73013      5.07972     13.09040         0.000246     -0.002300     -0.001984
      4.30680      8.49271      5.00002         0.000246      0.002300     -0.001984
      2.12876      0.55558     11.22167        -0.000246     -0.002300      0.001984
      3.70543      3.96857      3.13128        -0.000246      0.002300      0.001984
      3.21778      4.52415      8.11084        -0.000000      0.000000     -0.000000
      0.00000      0.00000      0.00000        -0.000000      0.000000      0.000000
 -----------------------------------------------------------------------------------
    total drift:                               -0.000000      0.000000     -0.000000
```

The levels, in eV, are:

```
on the mesh  k = 0.0000 0.0000 0.0000  highest filled -1.8663  lowest empty 5.1597
```

The gap is 5.1597 − (-1.8663) = 7.0260 eV.

Step 2:

```
point 1
DAV:  13    -0.421535710564E+03   -0.31771E-06   -0.19054E-06  2192   0.787E-03
   1 F= -.42153571E+03 E0= -.42153571E+03  d E =-.472398E-33
  in kB     -26.77108   -26.10961   -75.07624     0.00000     0.00000    -3.15055
  largest force 821.5 meV/Å
point 2
DAV:  22    -0.421955626615E+03    0.22972E-05   -0.10240E-06  1768   0.104E-02
   1 F= -.42195563E+03 E0= -.42195563E+03  d E =-.395229E-41
  in kB      -3.26975    -5.02234   -28.58211     0.00000     0.00000     1.34342
  largest force 95.3 meV/Å
point 3
DAV:  15    -0.421977342018E+03   -0.12339E-05   -0.18079E-05  3840   0.291E-02
   1 F= -.42197734E+03 E0= -.42197734E+03  d E =-.160986E-12
  in kB      -3.99454    -4.31539   -26.87802     0.00000     0.00000    -0.55696
  largest force 28.7 meV/Å
point 4
DAV:  12    -0.421978735979E+03   -0.10828E-05   -0.83842E-07  1888   0.108E-02
   1 F= -.42197874E+03 E0= -.42197874E+03  d E =-.104390E-14
  in kB      -2.93856    -2.84318   -26.13891    -0.00000     0.00000    -0.29922
  largest force 29.3 meV/Å
point 5
DAV:   9    -0.421979300172E+03    0.10164E-05   -0.11768E-05  3136   0.219E-02
   1 F= -.42197930E+03 E0= -.42197930E+03  d E =-.392697E-13
  in kB      -3.29497    -3.28606   -26.32013     0.00000     0.00000     0.00556
  largest force 22.4 meV/Å
point 6
DAV:  10    -0.421980003140E+03   -0.20886E-05   -0.23384E-06  2264   0.134E-02
   1 F= -.42198000E+03 E0= -.42198000E+03  d E =-.178739E-11
  in kB      -3.63863    -3.84071   -26.01352     0.00000     0.00000    -0.01789
  largest force 9.6 meV/Å
point 7
DAV:  11    -0.421980843524E+03    0.20103E-05   -0.26305E-06  2160   0.198E-02
   1 F= -.42198084E+03 E0= -.42198084E+03  d E =-.755001E-11
  in kB      -3.62626    -3.82678   -25.67218     0.00000     0.00000    -0.09748
  largest force 11.1 meV/Å
point 8
DAV:  14    -0.421981653388E+03    0.21431E-05   -0.15945E-06  2208   0.829E-03
   1 F= -.42198165E+03 E0= -.42198165E+03  d E =-.120023E-10
  in kB      -3.98145    -3.88552   -25.16073     0.00000     0.00000    -0.32857
  largest force 35.6 meV/Å
point 9
DAV:  18    -0.421978186273E+03    0.11700E-05   -0.17232E-06  2128   0.655E-03
   1 F= -.42197819E+03 E0= -.42197819E+03  d E =-.233898E-11
  in kB      -4.28679    -3.93929   -23.93814     0.00000     0.00000    -0.41855
  largest force 67.4 meV/Å
point 10
DAV:  14    -0.421982035757E+03   -0.24137E-05   -0.13477E-05  3328   0.148E-02
   1 F= -.42198204E+03 E0= -.42198204E+03  d E =-.385824E-11
  in kB      -3.80361    -3.73716   -24.85925     0.00000     0.00000    -0.31213
  largest force 17.9 meV/Å
```

The last point's cell, positions and forces are:

```
  volume of cell :      716.79
      direct lattice vectors                 reciprocal lattice vectors
     4.755140750 -0.000000000  0.058272672     0.210567691  0.000000000 -0.021948671
     0.000000000  8.951045053  0.000000000     0.000000000  0.111718799  0.000000000
     1.757620426 -0.000000000 16.861981009    -0.000727693  0.000000000  0.059380864

 POSITION                                       TOTAL-FORCE (eV/Angst)
 -----------------------------------------------------------------------------------
      0.74217      8.53295      1.60663        -0.003532      0.001554     -0.005991
      0.46842      7.13447      4.16763        -0.002609      0.000379     -0.002103
      5.77059      0.41810     15.31363         0.003532     -0.001554      0.005991
      3.27562      0.25060     13.19917        -0.005233      0.004575     -0.006017
      2.51421      4.05742      6.85350         0.003532      0.001554      0.005991
      4.51133      5.10465      2.32739         0.000588     -0.000208      0.001992
      1.73838      4.72612     12.12294         0.005233      0.004575      0.006017
      3.99855      4.89362     10.06675        -0.003532     -0.001554     -0.005991
      2.61269      3.48071      1.95819        -0.001416     -0.001041      0.001609
      3.29825      1.89462     11.18949        -0.001759     -0.002721      0.001803
      5.39883      7.95623      6.56021         0.001416     -0.001041     -0.001609
      1.71575      6.37014     14.13262         0.001759     -0.002721     -0.001803
      2.53610      5.15844      3.91108         0.002811     -0.003924      0.004523
      4.77438      4.22492      4.79732        -0.005233     -0.004575     -0.006017
      3.97666      3.79260     13.00917        -0.002811      0.003924     -0.004523
      2.00143      3.84639     14.59286        -0.000588      0.000208     -0.001992
      0.72028      0.68292      4.54905        -0.002811     -0.003924     -0.004523
      3.23714      8.70044      3.72108         0.005233     -0.004575      0.006017
      3.01257      8.32191     10.72924         0.000588      0.000208      0.001992
      5.79248      8.26812     12.37121         0.002811      0.003924      0.004523
      3.50019      0.62913      6.19101        -0.000588     -0.000208     -0.001992
      1.11393      0.99481     10.36004        -0.001416      0.001041      0.001609
      2.78796      2.65894      4.29250         0.002609      0.000379      0.002103
      3.90007      5.47033     14.96206         0.001416      0.001041     -0.001609
      3.18324      8.22995     16.01651        -0.001604      0.000069      0.002150
      5.69248      7.36098     16.82795        -0.000391      0.000735      0.000194
      0.82028      1.59007      0.09230         0.000391     -0.000735     -0.000194
      3.32952      0.72109      0.90374         0.001604     -0.000069     -0.002150
      4.07667      2.88545      8.55243         0.000391      0.000735     -0.000194
      1.83076      3.75443      9.30559         0.001604      0.000069     -0.002150
      4.68200      5.19662      7.61466        -0.001604     -0.000069      0.002150
      2.43610      6.06559      8.36783        -0.000391     -0.000735      0.000194
      3.21451      7.05643      5.73076         0.001759      0.002721     -0.001803
      3.72481      6.29210     12.62776        -0.002609     -0.000379     -0.002103
      4.79701      2.58090      2.78764        -0.001759      0.002721      0.001803
      6.04434      1.81658     12.75262         0.002609     -0.000379      0.002103
      5.25896      7.21596      9.93535        -0.001935     -0.003249     -0.004270
      2.00258      6.21061      1.47522        -0.001935      0.003249     -0.004270
      1.25380      1.73509      6.98491         0.001935      0.003249      0.004270
      4.51018      2.74043     15.44503         0.001935     -0.003249      0.004270
      5.16159      3.15908     11.08999        -0.000271      0.000251     -0.002271
      1.90521      1.31645      2.62986        -0.000271     -0.000251     -0.002271
      4.60755      7.63460     14.29039         0.000271      0.000251      0.002271
      1.35117      5.79197      5.83026         0.000271     -0.000251      0.002271
      2.78982      5.04575     13.54882         0.007957     -0.014496      0.006991
      4.28858      8.38082      5.14697         0.007957      0.014496      0.006991
      2.22418      0.57023     11.77329        -0.007957     -0.014496     -0.006991
      3.72294      3.90530      3.37143        -0.007957      0.014496     -0.006991
      3.25638      4.47552      8.46013        -0.000000      0.000000     -0.000000
      0.00000      0.00000      0.00000         0.000000      0.000000     -0.000000
 -----------------------------------------------------------------------------------
    total drift:                               -0.000000      0.000000     -0.000000
```

The levels, in eV, are:

```
on the mesh  k = 0.0000 0.0000 0.0000  highest filled -1.9885  lowest empty 5.0021
```

The gap is 5.0021 − (-1.9885) = 6.9906 eV.

Step 3:

```
point 1
DAV:  20    -0.421097722365E+03    0.17513E-05   -0.14869E-06  1904   0.849E-03
   1 F= -.42109772E+03 E0= -.42109772E+03  d E =-.101812E-22
  in kB     -26.32721   -25.31556   -77.08413     0.00000     0.00000    -2.78618
  largest force 767.9 meV/Å
point 2
DAV:  23    -0.421552778573E+03    0.10809E-05   -0.72445E-08  1728   0.174E-03
   1 F= -.42155278E+03 E0= -.42155278E+03  d E =-.134518E-12
  in kB      -2.93311    -4.21639   -28.24205     0.00000     0.00000     1.80178
  largest force 100.5 meV/Å
point 3
DAV:  19    -0.421589556247E+03   -0.20986E-05   -0.54013E-06  2552   0.203E-02
   1 F= -.42158956E+03 E0= -.42158956E+03  d E =-.128735E-21
  in kB      -3.62246    -4.09859   -25.79826     0.00000     0.00000    -0.39591
  largest force 59.1 meV/Å
point 4
DAV:  16    -0.421597688879E+03    0.37068E-06   -0.10252E-06  2104   0.804E-03
   1 F= -.42159769E+03 E0= -.42159769E+03  d E =-.307604E-22
  in kB      -4.22245    -4.14388   -26.38541     0.00000     0.00000    -0.65922
  largest force 73.5 meV/Å
point 5
DAV:  16    -0.421600513888E+03   -0.22049E-05   -0.64788E-07  1976   0.496E-03
   1 F= -.42160051E+03 E0= -.42160051E+03  d E =-.562287E-20
  in kB      -3.40408    -2.96908   -25.69045     0.00000     0.00000    -0.25044
  largest force 28.1 meV/Å
point 6
DAV:  13    -0.421600595191E+03   -0.24451E-05   -0.67908E-07  2080   0.103E-02
   1 F= -.42160060E+03 E0= -.42160060E+03  d E =-.194650E-19
  in kB      -3.39134    -3.59382   -25.46384     0.00000     0.00000    -0.17888
  largest force 5.1 meV/Å
```

The last point's cell, positions and forces are:

```
  volume of cell :      736.10
      direct lattice vectors                 reciprocal lattice vectors
     4.709484308 -0.000000000  0.128957055     0.212999203  0.000000000 -0.024166215
    -0.000000000  8.927881110  0.000000000     0.000000000  0.112008660  0.000000000
     1.992507671 -0.000000000 17.561812754    -0.001564061 -0.000000000  0.057119183

 POSITION                                       TOTAL-FORCE (eV/Angst)
 -----------------------------------------------------------------------------------
      0.79486      8.63579      1.62422         0.000176     -0.000224     -0.000784
      0.53882      7.07439      4.30814        -0.000346     -0.001756     -0.002474
      5.90713      0.29210     16.06655        -0.000176      0.000224      0.000784
      3.47598      0.35129     13.76236         0.002392     -0.001706      0.002972
      2.55614      4.17184      7.22117        -0.000176     -0.000224      0.000784
      4.57459      5.05384      2.60180         0.001503      0.002304     -0.002911
      1.86753      4.81523     12.64484        -0.002392     -0.001706     -0.002972
      4.14585      4.75604     10.46960         0.000176      0.000224     -0.000784
      2.61273      3.49646      2.23014        -0.000563      0.000184     -0.000361
      3.41489      1.96187     11.69053         0.000141     -0.002398     -0.000027
      5.44775      7.96040      6.74420         0.000563      0.000184      0.000361
      1.92861      6.42581     14.71667        -0.000141     -0.002398      0.000027
      2.61720      5.12412      4.20366        -0.000262      0.000912     -0.003648
      4.83447      4.11265      5.04593         0.002392      0.001706      0.002972
      4.08479      3.80376     13.48711         0.000262     -0.000912      0.003648
      2.12740      3.87405     15.08897        -0.001503     -0.002304      0.002911
      0.73380      0.66018      4.64172         0.000262      0.000912      0.003648
      3.22601      8.57659      3.92841        -0.002392      0.001706     -0.002972
      3.21610      8.33799     11.31822         0.001503     -0.002304     -0.002911
      5.96819      8.26770     13.04905        -0.000262     -0.000912     -0.003648
      3.48589      0.58989      6.37255        -0.001503      0.002304      0.002911
      1.25424      0.96748     10.94657        -0.000563     -0.000184     -0.000361
      2.81217      2.61045      4.53725         0.000346     -0.001756      0.002474
      4.08927      5.43142     15.46063         0.000563     -0.000184      0.000361
      3.39990      8.16966     16.71203         0.000445     -0.000576      0.000187
      3.93030      7.32868      0.21472        -0.000372     -0.001789     -0.004736
      2.77169      1.59920     17.47605         0.000372      0.001789      0.004736
      3.30209      0.75823      0.97874        -0.000445      0.000576     -0.000187
      4.13018      2.86474      8.75962         0.000372     -0.001789      0.004736
      1.94360      3.70571      9.69517        -0.000445     -0.000576     -0.000187
      4.75839      5.22217      7.99560         0.000445      0.000576      0.000187
      2.57181      6.06314      8.93115        -0.000372      0.001789     -0.004736
      3.28710      6.96602      6.00024        -0.000141      0.002398      0.000027
      3.88982      6.31743     13.15352        -0.000346      0.001756     -0.002474
      4.77338      2.50207      2.97410         0.000141      0.002398     -0.000027
      6.16317      1.85349     13.38263         0.000346      0.001756      0.002474
      5.42028      7.09152     10.68130         0.001805      0.004425      0.001547
      2.06928      6.30030      1.83592         0.001805     -0.004425      0.001547
      1.28172      1.83636      7.00947        -0.001805     -0.004425     -0.001547
      4.63271      2.62758     15.85485        -0.001805      0.004425     -0.001547
      5.34291      3.16358     11.63685         0.003092      0.000214     -0.001514
      1.99192      1.30036      2.79147         0.003092     -0.000214     -0.001514
      4.71008      7.62752     14.89930        -0.003092      0.000214      0.001514
      1.35908      5.76430      6.05392        -0.003092     -0.000214      0.001514
      2.94120      5.07363     14.07457         0.004023     -0.000908     -0.000375
      4.29969      8.31819      5.35814         0.004023      0.000908     -0.000375
      2.40230      0.60969     12.33263        -0.004023     -0.000908      0.000375
      3.76079      3.85425      3.61620        -0.004023      0.000908      0.000375
      3.35100      4.46394      8.84538        -0.000000      0.000000      0.000000
      0.00000      0.00000      0.00000        -0.000000      0.000000      0.000000
 -----------------------------------------------------------------------------------
    total drift:                               -0.000000     -0.000000      0.000000
```

The levels, in eV, are:

```
on the mesh  k = 0.0000 0.5000 0.0000  highest filled -2.2274  lowest empty 5.4188
on the mesh  k = 0.0000 0.0000 0.0000  highest filled -2.2355  lowest empty 4.8239
```

The gap is 4.8239 − (-2.2274) = 7.0513 eV.

Step 4:

```
point 1
DAV:  19    -0.420707267224E+03   -0.14715E-05   -0.13996E-06  2024   0.156E-02
   1 F= -.42070727E+03 E0= -.42070727E+03  d E =-.139957E-19
  in kB     -25.54076   -24.36156   -74.72864     0.00000     0.00000    -2.14840
  largest force 716.8 meV/Å
point 2
DAV:  16    -0.421158454935E+03   -0.17293E-05   -0.21642E-06  2160   0.126E-02
   1 F= -.42115845E+03 E0= -.42115845E+03  d E =-.947846E-33
  in kB      -2.91390    -2.73973   -26.63358     0.00000     0.00000     1.18057
  largest force 127.8 meV/Å
point 3
DAV:  18    -0.421160777108E+03   -0.13432E-05   -0.15800E-06  1984   0.128E-02
   1 F= -.42116078E+03 E0= -.42116078E+03  d E =-.713884E-33
  in kB      -2.87858    -2.64130   -28.95223     0.00000     0.00000    -0.35074
  largest force 51.1 meV/Å
point 4
DAV:  14    -0.421164412068E+03   -0.73413E-06   -0.72282E-07  2064   0.625E-03
   1 F= -.42116441E+03 E0= -.42116441E+03  d E =-.581915E-30
  in kB      -3.53815    -3.58814   -30.08849     0.00000     0.00000    -0.50239
  largest force 54.6 meV/Å
point 5
DAV:  16    -0.421168225922E+03    0.67781E-06   -0.28801E-07  2008   0.402E-03
   1 F= -.42116823E+03 E0= -.42116823E+03  d E =-.716815E-26
  in kB      -3.32442    -3.40585   -28.44363     0.00000     0.00000     0.04667
  largest force 28.1 meV/Å
point 6
DAV:  14    -0.421168635377E+03    0.18470E-05   -0.58045E-07  1864   0.384E-03
   1 F= -.42116864E+03 E0= -.42116864E+03  d E =-.226041E-23
  in kB      -3.04387    -3.33821   -28.23683     0.00000     0.00000    -0.16928
  largest force 12.3 meV/Å
point 7
DAV:  14    -0.421168745644E+03   -0.32629E-06   -0.80265E-07  1944   0.726E-03
   1 F= -.42116875E+03 E0= -.42116875E+03  d E =-.193355E-23
  in kB      -3.51792    -3.57010   -28.60293     0.00000     0.00000    -0.20336
  largest force 8.6 meV/Å
```

The last point's cell, positions and forces are:

```
  volume of cell :      754.03
      direct lattice vectors                 reciprocal lattice vectors
     4.678396150 -0.000000000  0.170407447     0.214655100  0.000000000 -0.024890898
     0.000000000  8.854409660  0.000000000     0.000000000  0.112938077  0.000000000
     2.119669448 -0.000000000 18.279688588    -0.002001064  0.000000000  0.054937566

 POSITION                                       TOTAL-FORCE (eV/Angst)
 -----------------------------------------------------------------------------------
      0.84158      8.61128      1.62255        -0.001612     -0.000451     -0.003943
      0.56772      6.97229      4.50263        -0.000748      0.002079      0.003577
      5.95649      0.24313     16.82755         0.001612      0.000451      0.003943
      3.58289      0.40550     14.32847        -0.005113      0.000052     -0.006875
      2.55745      4.18408      7.60250         0.001612     -0.000451      0.003943
      4.59832      5.02357      2.84353        -0.001115     -0.001617      0.006325
      1.93581      4.83270     13.17627         0.005113      0.000052      0.006875
      4.24061      4.67033     10.84760        -0.001612      0.000451     -0.003943
      2.61235      3.50290      2.45820         0.002651     -0.000141      0.003734
      3.48855      1.96231     12.18710        -0.000490     -0.003040      0.000817
      0.78668      7.93011      6.76685        -0.002651     -0.000141     -0.003734
      2.03015      6.38952     15.31764         0.000490     -0.003040     -0.000817
      2.65779      5.07329      4.47285        -0.000565     -0.002193     -0.004134
      4.86226      4.02171      5.27383        -0.005113     -0.000052     -0.006875
      4.14028      3.78112     13.97724         0.000565      0.002193      0.004134
      2.19974      3.83084     15.60656         0.001115      0.001617     -0.006325
      0.74125      0.64609      4.75220         0.000565     -0.002193      0.004134
      3.21517      8.44891      4.12163         0.005113     -0.000052      0.006875
      3.31896      8.25805     11.89817        -0.001115      0.001617      0.006325
      6.05682      8.20832     13.69790        -0.000565      0.002193     -0.004134
      3.47911      0.59636      6.55192         0.001115     -0.001617     -0.006325
      6.01139      0.92430     11.68325         0.002651      0.000141      0.003734
      2.83131      2.54508      4.72241         0.000748      0.002079     -0.003577
      4.18571      5.35151     15.99189        -0.002651      0.000141     -0.003734
      3.48983      8.06469     17.39485        -0.000461      0.000574      0.000949
      3.90108      7.26598      0.34580         0.001191      0.002468     -0.002061
      2.89699      1.58843     18.10429        -0.001191     -0.002468      0.002061
      3.30824      0.78972      1.05525         0.000461     -0.000574     -0.000949
      4.17635      2.83877      9.04965        -0.001191      0.002468      0.002061
      2.02887      3.63749     10.10989         0.000461      0.000574     -0.000949
      4.76919      5.21692      8.34021        -0.000461     -0.000574      0.000949
      2.62171      6.01564      9.40044         0.001191     -0.002468     -0.002061
      3.30951      6.89210      6.26300         0.000490      0.003040     -0.000817
      3.96675      6.30933     13.72768        -0.000748     -0.002079      0.003577
      4.76792      2.46489      3.13246        -0.000490      0.003040      0.000817
      6.23034      1.88212     13.94746         0.000748     -0.002079     -0.003577
      5.52589      6.99911     11.31296        -0.000337     -0.000250      0.000904
      2.12686      6.28251      2.08792        -0.000337      0.000250      0.000904
      1.27217      1.85530      7.13713         0.000337      0.000250     -0.000904
      4.67121      2.57190     16.36218         0.000337     -0.000250     -0.000904
      5.43386      3.15044     12.13974        -0.001484      0.000895      0.000682
      2.03483      1.27677      2.91470        -0.001484     -0.000895      0.000682
      4.76323      7.57764     15.53540         0.001484      0.000895     -0.000682
      1.36420      5.70397      6.31035         0.001484     -0.000895     -0.000682
      3.01760      5.04371     14.61435         0.000914      0.000401     -0.005369
      4.29696      8.23790      5.55971         0.000914     -0.000401     -0.005369
      2.50110      0.61651     12.89039        -0.000914      0.000401      0.005369
      3.78047      3.81070      3.83575        -0.000914     -0.000401      0.005369
      3.39903      4.42720      9.22505         0.000000     -0.000000      0.000000
      0.00000      0.00000      0.00000         0.000000     -0.000000      0.000000
 -----------------------------------------------------------------------------------
    total drift:                               -0.000000      0.000000     -0.000000
```

The levels, in eV, are:

```
on the mesh  k = 0.5000 0.0000 0.0000  highest filled -2.2925  lowest empty 5.8554
on the mesh  k = 0.0000 0.0000 0.0000  highest filled -2.2947  lowest empty 4.6501
```

The gap is 4.6501 − (-2.2925) = 6.9426 eV.

Step 5:

```
point 1
DAV:  16    -0.420203157308E+03    0.13801E-05   -0.13265E-06  2248   0.859E-03
   1 F= -.42020316E+03 E0= -.42020316E+03  d E =-.158390E-19
  in kB     -25.40370   -24.22364   -77.06203     0.00000     0.00000    -1.83700
  largest force 713.3 meV/Å
point 2
DAV:  22    -0.420582144312E+03    0.68057E-06   -0.14819E-06  2112   0.753E-03
   1 F= -.42058214E+03 E0= -.42058214E+03  d E =-.173585E-26
  in kB      -2.92305    -3.63694   -36.97301     0.00000     0.00000     1.02873
  largest force 143.8 meV/Å
point 3
DAV:  25    -0.420573755079E+03   -0.14165E-06   -0.13036E-06  2240   0.876E-03
   1 F= -.42057376E+03 E0= -.42057376E+03  d E =-.555618E-24
  in kB      -2.23794    -2.65690   -37.95559     0.00000     0.00000    -0.29662
  largest force 145.8 meV/Å
point 4
DAV:  28    -0.420595091473E+03   -0.24725E-05   -0.30266E-06  1984   0.111E-02
   1 F= -.42059509E+03 E0= -.42059509E+03  d E =-.483352E-22
  in kB      -4.06024    -4.08405   -40.34491     0.00000     0.00000    -0.24393
  largest force 44.7 meV/Å
point 5
DAV:  16    -0.420596473783E+03    0.17449E-05   -0.94008E-07  1936   0.688E-03
   1 F= -.42059647E+03 E0= -.42059647E+03  d E =-.352755E-24
  in kB      -3.09668    -3.14954   -39.50169     0.00000     0.00000    -0.14366
  largest force 21.2 meV/Å
point 6
DAV:  18    -0.420602697560E+03   -0.71130E-07   -0.13266E-06  2380   0.800E-03
   1 F= -.42060270E+03 E0= -.42060270E+03  d E =-.219149E-23
  in kB      -3.64074    -3.65404   -39.05068     0.00000     0.00000     0.02960
  largest force 28.4 meV/Å
point 7
DAV:  20    -0.420603194604E+03   -0.12087E-05   -0.35945E-07  1968   0.442E-03
   1 F= -.42060319E+03 E0= -.42060319E+03  d E =-.869201E-21
  in kB      -3.68472    -3.78200   -38.14732     0.00000     0.00000    -0.02504
  largest force 37.9 meV/Å
point 8
DAV:  21    -0.420599962606E+03    0.24775E-05   -0.24489E-07  1936   0.395E-03
   1 F= -.42059996E+03 E0= -.42059996E+03  d E =-.970858E-16
  in kB      -4.22504    -4.59504   -35.92442     0.00000     0.00000    -0.58511
  largest force 78.2 meV/Å
point 9
DAV:  23    -0.420603898273E+03    0.16058E-05   -0.77516E-07  2208   0.660E-03
   1 F= -.42060390E+03 E0= -.42060390E+03  d E =-.450833E-17
  in kB      -2.96182    -3.20252   -36.72907     0.00000     0.00000    -0.37847
  largest force 72.1 meV/Å
point 10
DAV:  18    -0.420602917539E+03   -0.34492E-06   -0.81720E-07  2040   0.657E-03
   1 F= -.42060292E+03 E0= -.42060292E+03  d E =-.455159E-16
  in kB      -2.86410    -3.29606   -36.32889     0.00000     0.00000    -0.39280
  largest force 30.5 meV/Å
point 11
DAV:  23    -0.420599145715E+03   -0.30096E-06   -0.55739E-07  1936   0.630E-03
   1 F= -.42059915E+03 E0= -.42059915E+03  d E =-.359193E-17
  in kB      -3.96898    -4.24295   -36.73251     0.00000     0.00000     0.11376
  largest force 90.7 meV/Å
point 12
DAV:  13    -0.420606669677E+03   -0.21017E-05   -0.54558E-07  2080   0.666E-03
   1 F= -.42060667E+03 E0= -.42060667E+03  d E =-.369675E-18
  in kB      -2.82687    -3.02794   -36.20801     0.00000     0.00000    -0.07932
  largest force 30.1 meV/Å
point 13
DAV:  17    -0.420606297007E+03   -0.39818E-06   -0.22096E-07  1688   0.316E-03
   1 F= -.42060630E+03 E0= -.42060630E+03  d E =-.273509E-17
  in kB      -4.21093    -4.14235   -36.97509     0.00000     0.00000     0.04260
  largest force 32.3 meV/Å
point 14
DAV:   8    -0.420607883229E+03   -0.15925E-05   -0.35181E-06  2368   0.133E-02
   1 F= -.42060788E+03 E0= -.42060788E+03  d E =-.207312E-17
  in kB      -3.41486    -3.53873   -36.38985     0.00000     0.00000    -0.15680
  largest force 4.1 meV/Å
```

The last point's cell, positions and forces are:

```
  volume of cell :      775.96
      direct lattice vectors                 reciprocal lattice vectors
     4.649871201 -0.000000000  0.203845219     0.216162864  0.000000000 -0.025163591
    -0.000000000  8.817399453 -0.000000000     0.000000000  0.113412124  0.000000000
     2.214470876 -0.000000000 19.022975082    -0.002316345  0.000000000  0.052837659

 POSITION                                       TOTAL-FORCE (eV/Angst)
 -----------------------------------------------------------------------------------
      0.93124      8.64650      1.59273         0.001095     -0.001141      0.000932
      0.61790      6.91919      4.72478         0.000137     -0.001054      0.000930
      5.93310      0.17090     17.63409        -0.001095      0.001141     -0.000932
      3.59655      0.40687     14.92778        -0.000293      0.000594     -0.000274
      2.50093      4.23780      8.02068        -0.001095     -0.001141     -0.000932
      4.59593      5.02102      3.07936         0.000701      0.001248      0.000047
      2.05009      4.81557     13.70860         0.000293      0.000594      0.000274
      4.36341      4.57959     11.20614         0.001095      0.001141      0.000932
      2.64747      3.48944      2.62640         0.000270      0.000630     -0.000981
      3.57083      1.95053     12.76522         0.001066      0.000095     -0.001852
      5.43457      7.89814      7.19086        -0.000270      0.000630      0.000981
      2.07581      6.35923     15.87117        -0.001066      0.000095      0.001852
      2.62519      5.03300      4.67907         0.000068     -0.000007     -0.000714
      4.81425      4.00183      5.51822        -0.000293     -0.000594     -0.000274
      4.23916      3.78440     14.54775        -0.000068      0.000007      0.000714
      2.26841      3.79638     16.14746        -0.000701     -0.001248     -0.000047
      0.80698      0.62430      4.93434        -0.000068     -0.000007      0.000714
      3.26779      8.41053      4.29904         0.000293     -0.000594      0.000274
      3.37823      8.20508     12.48892         0.000701     -0.001248      0.000047
      6.05736      8.19310     14.29248         0.000068      0.000007     -0.000714
      3.48611      0.61232      6.73790        -0.000701      0.001248     -0.000047
      1.42977      0.91926     12.03596         0.000270     -0.000630     -0.000981
      2.81427      2.51049      4.88863        -0.000137     -0.001054     -0.000930
      4.21687      5.32796     16.60042        -0.000270     -0.000630      0.000981
      3.49626      7.92483     18.10099        -0.001850      0.000035      0.001031
      3.84310      7.27409      0.54768         0.001644      0.000412     -0.003735
      3.02124      1.54331     18.67914        -0.001644     -0.000412      0.003735
      3.36808      0.89257      1.12583         0.001850     -0.000035     -0.001031
      4.23894      2.86539      9.26958        -0.001644      0.000412      0.003735
      2.15038      3.51613     10.53539         0.001850      0.000035     -0.001031
      4.71396      5.30127      8.69143        -0.001850     -0.000035      0.001031
      2.62540      5.95201      9.95724         0.001644     -0.000412     -0.003735
      3.29351      6.86686      6.46160        -0.001066     -0.000095      0.001852
      4.05007      6.30691     14.33819         0.000137      0.001054      0.000930
      4.78853      2.45816      3.35566         0.001066     -0.000095     -0.001852
      6.24644      1.89821     14.50204        -0.000137      0.001054     -0.000930
      5.55794      6.96479     11.89048         0.000226      0.000385     -0.000941
      2.12576      6.26131      2.27707         0.000226     -0.000385     -0.000941
      1.30641      1.85261      7.33634        -0.000226     -0.000385      0.000941
      4.73858      2.55609     16.94975        -0.000226      0.000385      0.000941
      5.51262      3.15140     12.65288        -0.000545      0.000089     -0.000024
      2.08045      1.25730      3.03947        -0.000545     -0.000089     -0.000024
      4.78390      7.56010     16.18735         0.000545      0.000089      0.000024
      1.35172      5.66600      6.57394         0.000545     -0.000089      0.000024
      3.09254      5.02410     15.18140         0.000336      0.002493      0.000319
      4.31024      8.20200      5.77184         0.000336     -0.002493      0.000319
      2.55410      0.61540     13.45498        -0.000336      0.002493     -0.000319
      3.77180      3.79330      4.04542        -0.000336     -0.002493     -0.000319
      3.43217      4.40870      9.61341        -0.000000     -0.000000     -0.000000
      0.00000      0.00000      0.00000        -0.000000     -0.000000     -0.000000
 -----------------------------------------------------------------------------------
    total drift:                                0.000000      0.000000      0.000000
```

The levels, in eV, are:

```
on the mesh  k = 0.0000 0.5000 0.0000  highest filled -2.3703  lowest empty 5.0369
on the mesh  k = 0.0000 0.0000 0.0000  highest filled -2.3708  lowest empty 4.4398
```

The gap is 4.4398 − (-2.3703) = 6.8101 eV.

Step 6:

```
point 1
DAV:  27    -0.419471702924E+03   -0.37779E-06   -0.37849E-07  1888   0.453E-03
   1 F= -.41947170E+03 E0= -.41947170E+03  d E =-.743797E-39
  in kB     -23.93031   -23.16645   -82.15000     0.00000     0.00000    -2.02631
  largest force 692.9 meV/Å
point 2
DAV:  29    -0.419850853858E+03   -0.19067E-05   -0.35157E-07  1896   0.486E-03
   1 F= -.41985085E+03 E0= -.41985085E+03  d E =-.960745E-11
  in kB      -3.15554    -4.03740   -45.76712     0.00000     0.00000     0.47641
  largest force 132.4 meV/Å
point 3
DAV:  29    -0.419808067077E+03   -0.18958E-05   -0.57917E-06  2328   0.123E-02
   1 F= -.41980807E+03 E0= -.41980807E+03  d E =-.920336E-13
  in kB       0.05401     0.01580   -41.50126     0.00000     0.00000     0.42496
  largest force 196.0 meV/Å
point 4
DAV:  41    -0.419875068293E+03    0.11076E-05   -0.26662E-07  1640   0.349E-03
   1 F= -.41987507E+03 E0= -.41987507E+03  d E =-.116382E-13
  in kB      -2.93470    -2.50038   -45.23028     0.00000     0.00000    -0.56351
  largest force 125.6 meV/Å
point 5
DAV:  21    -0.419866425130E+03   -0.21175E-05   -0.53753E-07  1984   0.592E-03
   1 F= -.41986643E+03 E0= -.41986643E+03  d E =-.576134E-20
  in kB      -7.43786    -6.93041   -48.07100     0.00000     0.00000     0.26524
  largest force 299.1 meV/Å
point 6
DAV:  20    -0.419895207633E+03    0.32566E-06   -0.23578E-05  3244   0.397E-02
   1 F= -.41989521E+03 E0= -.41989521E+03  d E =-.109075E-15
  in kB      -2.55627    -2.74387   -43.71316     0.00000     0.00000    -0.00073
  largest force 109.1 meV/Å
point 7
DAV:  21    -0.419907596885E+03    0.63469E-06   -0.63786E-07  1976   0.668E-03
   1 F= -.41990760E+03 E0= -.41990760E+03  d E =-.695522E-15
  in kB      -6.43250    -6.81605   -45.27759     0.00000     0.00000     0.47667
  largest force 105.9 meV/Å
point 8
DAV:  21    -0.419885798168E+03   -0.21245E-05   -0.86145E-07  2056   0.669E-03
   1 F= -.41988580E+03 E0= -.41988580E+03  d E =-.158181E-29
  in kB      -2.17205    -2.43614   -42.14580     0.00000     0.00000     0.78568
  largest force 321.8 meV/Å
point 9
DAV:  20    -0.419913537344E+03    0.17754E-05   -0.21378E-07  1824   0.327E-03
   1 F= -.41991354E+03 E0= -.41991354E+03  d E =-.114444E-17
  in kB      -2.67430    -2.92271   -42.81141     0.00000     0.00000    -0.44001
  largest force 34.8 meV/Å
point 10
DAV:  21    -0.419909668472E+03    0.58035E-06   -0.33377E-07  1888   0.496E-03
   1 F= -.41990967E+03 E0= -.41990967E+03  d E =-.153474E-17
  in kB      -3.51193    -3.85239   -43.77146     0.00000     0.00000    -0.50697
  largest force 77.9 meV/Å
point 11
DAV:  25    -0.419914649948E+03    0.59904E-06   -0.60832E-07  1864   0.454E-03
   1 F= -.41991465E+03 E0= -.41991465E+03  d E =-.108389E-17
  in kB      -3.29635    -3.52633   -43.16607     0.00000     0.00000    -0.29740
  largest force 16.0 meV/Å
```

The last point's cell, positions and forces are:

```
  volume of cell :      792.60
      direct lattice vectors                 reciprocal lattice vectors
     4.598762174  0.000000000  0.225514621     0.218667503  0.000000000 -0.024831396
    -0.000000000  8.757589430  0.000000000     0.000000000  0.114186673  0.000000000
     2.247348272  0.000000000 19.790350693    -0.002491756 -0.000000000  0.050812634

 POSITION                                       TOTAL-FORCE (eV/Angst)
 -----------------------------------------------------------------------------------
      0.93972      8.58751      1.60497        -0.003894     -0.002834     -0.000297
      0.64381      6.77971      4.92648         0.000110      0.002735      0.006799
      5.90639      0.17008     18.41090         0.003894      0.002834      0.000297
      3.62947      0.51806     15.55207        -0.001566      0.002862      0.001660
      2.48334      4.20872      8.40296         0.003894     -0.002834      0.000297
      4.54778      4.96846      3.35808         0.004097     -0.001677     -0.003359
      2.04094      4.89686     14.24621         0.001566      0.002862     -0.001660
      4.36277      4.54887     11.61290        -0.003894      0.002834     -0.000297
      2.58319      3.49659      2.88965         0.003510      0.001115      0.001541
      3.53683      1.97714     13.30013        -0.002027     -0.002202     -0.002859
      0.83986      7.87538      7.11828        -0.003510      0.001115     -0.001541
      2.13358      6.35593     16.49815         0.002027     -0.002202      0.002859
      2.62482      4.93502      5.03552        -0.001778      0.001965      0.002599
      4.80517      3.86073      5.76966        -0.001566     -0.002862      0.001660
      4.22129      3.82257     14.98034         0.001778     -0.001965     -0.002599
      2.29833      3.78913     16.65779        -0.004097      0.001677      0.003359
      0.79824      0.55623      4.97241         0.001778      0.001965     -0.002599
      3.21664      8.23953      4.46379         0.001566     -0.002862     -0.001660
      3.37207      8.16793     13.14050         0.004097      0.001677     -0.003359
      6.04787      8.20136     15.04345        -0.001778     -0.001965      0.002599
      3.47404      0.58966      6.87537        -0.004097     -0.001677      0.003359
      6.00625      0.88221     12.89758         0.003510     -0.001115      0.001541
      2.77924      2.40092      5.08145        -0.000110      0.002735     -0.006799
      4.26292      5.26100     17.12622        -0.003510     -0.001115     -0.001541
      3.48872      7.82148     18.84960         0.000826      0.000026     -0.005727
      3.75701      7.24180      0.60073        -0.000874      0.004105     -0.015399
      3.08910      1.51579     19.41514         0.000874     -0.004105      0.015399
      3.35739      0.93611      1.16627        -0.000826     -0.000026      0.005727
      4.26481      2.86301      9.63272         0.000874      0.004105      0.015399
      2.18169      3.44269     10.94868        -0.000826      0.000026      0.005727
      4.66442      5.31490      9.06718         0.000826     -0.000026     -0.005727
      2.58130      5.89458     10.38315        -0.000874     -0.004105     -0.015399
      3.30928      6.78045      6.71574         0.002027      0.002202      0.002859
      4.06687      6.35667     14.93442         0.000110     -0.002735      0.006799
      4.71253      2.40166      3.51771        -0.002027      0.002202     -0.002859
      6.20230      1.97788     15.08938        -0.000110     -0.002735     -0.006799
      5.56894      6.93092     12.51521         0.001349     -0.004414      0.007521
      2.14588      6.20546      2.50728         0.001349      0.004414      0.007521
      1.27717      1.82667      7.50065        -0.001349      0.004414     -0.007521
      4.70023      2.55213     17.50859        -0.001349     -0.004414     -0.007521
      5.51169      3.14408     13.13007        -0.001432     -0.001362     -0.002292
      2.08863      1.23471      3.12214        -0.001432      0.001362     -0.002292
      4.75748      7.52288     16.89373         0.001432     -0.001362      0.002292
      1.33442      5.61351      6.88580         0.001432      0.001362      0.002292
      3.10973      5.03816     15.70547         0.002044      0.001766      0.008428
      4.28543      8.09822      5.92305         0.002044     -0.001766      0.008428
      2.56068      0.65936     14.09281        -0.002044      0.001766     -0.008428
      3.73638      3.71943      4.31039        -0.002044     -0.001766     -0.008428
      3.42306      4.37879     10.00793        -0.000000     -0.000000     -0.000000
      0.00000      0.00000      0.00000        -0.000000     -0.000000     -0.000000
 -----------------------------------------------------------------------------------
    total drift:                                0.000000     -0.000000     -0.000000
```

The levels, in eV, are:

```
on the mesh  k = 0.0000 0.5000 0.0000  highest filled -2.4075  lowest empty 4.8649
on the mesh  k = 0.0000 0.0000 0.0000  highest filled -2.4080  lowest empty 4.2767
```

The gap is 4.2767 − (-2.4075) = 6.6842 eV.

Step 7:

```
point 1
DAV:  28    -0.418718761086E+03    0.13054E-05   -0.22538E-07  1904   0.339E-03
   1 F= -.41871876E+03 E0= -.41871876E+03  d E =-.101589E-38
  in kB     -22.69473   -22.66549   -84.95393     0.00000     0.00000    -1.64145
  largest force 712.9 meV/Å
point 2
DAV:  24    -0.418977002296E+03    0.27687E-06   -0.30382E-07  2032   0.454E-03
   1 F= -.41897700E+03 E0= -.41897700E+03  d E =-.239080E-22
  in kB      -2.87846    -4.14632   -54.43710     0.00000     0.00000     0.50434
  largest force 224.8 meV/Å
point 3
DAV:  33    -0.418859710788E+03    0.13007E-05   -0.67616E-08  1664   0.200E-03
   1 F= -.41885971E+03 E0= -.41885971E+03  d E =-.372788E-25
  in kB       1.43737     1.32330   -55.09022     0.00000     0.00000     0.72618
  largest force 270.2 meV/Å
point 4
DAV:  30    -0.418845398661E+03    0.44203E-06   -0.84763E-08  1856   0.220E-03
   1 F= -.41884540E+03 E0= -.41884540E+03  d E =-.448610E-17
  in kB      -0.04495    -0.47012   -62.70818     0.00000     0.00000    -0.29316
  largest force 275.7 meV/Å
point 5
DAV:  28    -0.418920538083E+03   -0.21487E-05   -0.67974E-08  1808   0.189E-03
   1 F= -.41892054E+03 E0= -.41892054E+03  d E =-.292609E-14
  in kB      -3.38323    -3.06073   -60.93025     0.00000     0.00000     0.54660
  largest force 106.1 meV/Å
point 6
DAV:  38    -0.418959393966E+03   -0.91873E-06   -0.51192E-06  2108   0.110E-02
   1 F= -.41895939E+03 E0= -.41895939E+03  d E =-.203995E-44
  in kB      -4.32808    -4.67997   -61.95913     0.00000     0.00000     0.17729
  largest force 153.1 meV/Å
point 7
DAV:  48    -0.418946489601E+03    0.15282E-05   -0.34438E-07  1816   0.444E-03
   1 F= -.41894649E+03 E0= -.41894649E+03  d E =-.463965E-43
  in kB      -5.20697    -6.08136   -64.00792     0.00000     0.00000    -0.39666
  largest force 276.4 meV/Å
point 8
DAV:  19    -0.418989282810E+03    0.13722E-05   -0.76730E-07  1912   0.631E-03
   1 F= -.41898928E+03 E0= -.41898928E+03  d E =-.185919E-44
  in kB      -2.95887    -3.36104   -59.50547     0.00000     0.00000    -0.66281
  largest force 155.3 meV/Å
point 9
DAV:  28    -0.419015282134E+03    0.64619E-06   -0.19641E-07  1824   0.319E-03
   1 F= -.41901528E+03 E0= -.41901528E+03  d E =-.152116E-44
  in kB      -2.49281    -2.91136   -58.20139     0.00000     0.00000    -0.64078
  largest force 100.0 meV/Å
point 10
DAV:  29    -0.419016268099E+03   -0.75068E-06   -0.39879E-07  1920   0.699E-03
   1 F= -.41901627E+03 E0= -.41901627E+03  d E =-.720333E-17
  in kB      -2.27163    -2.61700   -57.45281     0.00000     0.00000    -1.48380
  largest force 198.8 meV/Å
point 11
DAV:  27    -0.419029232150E+03   -0.24378E-05   -0.27754E-07  1816   0.450E-03
   1 F= -.41902923E+03 E0= -.41902923E+03  d E =-.803119E-13
  in kB      -3.00988    -3.37681   -58.70615     0.00000     0.00000    -0.04340
  largest force 33.5 meV/Å
point 12
DAV:  14    -0.419032404537E+03    0.81929E-06   -0.15488E-05  2520   0.168E-02
   1 F= -.41903240E+03 E0= -.41903240E+03  d E =-.260143E-16
  in kB      -3.10012    -3.36065   -58.37601     0.00000     0.00000    -0.35268
  largest force 49.8 meV/Å
point 13
DAV:  20    -0.419030434444E+03   -0.19118E-05   -0.24253E-07  1864   0.401E-03
   1 F= -.41903043E+03 E0= -.41903043E+03  d E =-.419183E-15
  in kB      -3.18518    -3.33269   -58.89080     0.00000     0.00000    -0.04011
  largest force 26.3 meV/Å
point 14
DAV:  22    -0.419031515250E+03    0.10866E-06   -0.15275E-07  1760   0.229E-03
   1 F= -.41903152E+03 E0= -.41903152E+03  d E =-.672241E-15
  in kB      -3.05276    -3.18011   -58.92483     0.00000     0.00000    -0.10147
  largest force 12.1 meV/Å
```

The last point's cell, positions and forces are:

```
  volume of cell :      806.77
      direct lattice vectors                 reciprocal lattice vectors
     4.565480775  0.000000000  0.237474670     0.220284243  0.000000000 -0.024017207
     0.000000000  8.634038819  0.000000000     0.000000000  0.115820651  0.000000000
     2.244172823  0.000000000 20.583405751    -0.002541461  0.000000000  0.048859916

 POSITION                                       TOTAL-FORCE (eV/Angst)
 -----------------------------------------------------------------------------------
      0.93325      8.46697      1.63535         0.000831     -0.000915      0.003877
      0.65739      6.67815      5.15438         0.000982     -0.000957      0.007004
      5.87641      0.16707     19.18553        -0.000831      0.000915     -0.003877
      3.60186      0.51022     16.15320         0.000841      0.000008     -0.012061
      2.47158      4.14995      8.77509        -0.000831     -0.000915     -0.003877
      4.52273      4.91559      3.52708         0.001625      0.002568     -0.002066
      2.04714      4.82724     14.84064        -0.000841      0.000008      0.012061
      4.33807      4.48409     12.04579         0.000831      0.000915      0.003877
      2.57280      3.45697      3.04751        -0.000900      0.001055     -0.002601
      3.51804      1.96103     13.87315         0.001257      0.000794     -0.000636
      0.83203      7.77399      7.36293         0.000900      0.001055      0.002601
      2.13096      6.27805     17.12070        -0.001257      0.000794      0.000636
      2.60162      4.88734      5.23478        -0.000824     -0.002539      0.008945
      4.76252      3.80680      5.98024         0.000841     -0.000008     -0.012061
      4.20803      3.74669     15.58610         0.000824      0.002539     -0.008945
      2.28693      3.71844     17.29380        -0.001625     -0.002568      0.002066
      0.80320      0.57032      5.17566         0.000824     -0.002539     -0.008945
      3.20779      8.12382      4.66768        -0.000841     -0.000008      0.012061
      3.36207      8.03546     13.70005         0.001625     -0.002568     -0.002066
      6.00645      8.06371     15.64522        -0.000824      0.002539      0.008945
      3.44758      0.59858      7.12083        -0.001625      0.002568      0.002066
      5.97763      0.86005     13.45795        -0.000900     -0.001055     -0.002601
      2.74744      2.36113      5.25606        -0.000982     -0.000957     -0.007004
      4.23685      5.17707     17.77337         0.000900     -0.001055      0.002601
      3.47538      7.70531     19.61434        -0.000375     -0.001104      0.006495
      3.72819      7.11904      0.61594        -0.001268     -0.000782      0.000543
      3.08146      1.51500     20.20494         0.001268      0.000782     -0.000543
      3.33427      0.92873      1.20654         0.000375      0.001104     -0.006495
      4.24212      2.80202     10.03197         0.001268     -0.000782     -0.000543
      2.17362      3.38829     11.37950         0.000375     -0.001104     -0.006495
      4.63604      5.24575      9.44138        -0.000375      0.001104      0.006495
      2.56754      5.83202     10.78891        -0.001268      0.000782      0.000543
      3.29161      6.67301      6.94773        -0.001257     -0.000794      0.000636
      4.06222      6.27291     15.56482         0.000982      0.000957      0.007004
      4.67870      2.35599      3.70018         0.001257     -0.000794     -0.000636
      6.15227      1.95589     15.66650        -0.000982      0.000957     -0.007004
      5.55985      6.83502     13.02200         0.000262     -0.000224      0.000804
      2.15503      6.11604      2.61156         0.000262      0.000224      0.000804
      1.24980      1.79902      7.79888        -0.000262      0.000224     -0.000804
      4.65463      2.51800     18.20932        -0.000262     -0.000224     -0.000804
      5.48992      3.11030     13.65695         0.000673     -0.000017      0.000649
      2.08509      1.20672      3.24651         0.000673      0.000017      0.000649
      4.72456      7.42732     17.57437        -0.000673     -0.000017     -0.000649
      1.31973      5.52374      7.16393        -0.000673      0.000017     -0.000649
      3.10180      4.95460     16.31991        -0.004518     -0.006248     -0.006440
      4.26246      7.99646      6.14694        -0.004518      0.006248     -0.006440
      2.54720      0.63758     14.67394         0.004518     -0.006248      0.006440
      3.70785      3.67944      4.50098         0.004518      0.006248      0.006440
      3.40483      4.31702     10.41044        -0.000000      0.000000     -0.000000
      0.00000      0.00000      0.00000        -0.000000      0.000000     -0.000000
 -----------------------------------------------------------------------------------
    total drift:                               -0.000000     -0.000000     -0.000000
```

The levels, in eV, are:

```
on the mesh  k = 0.0000 0.5000 0.0000  highest filled -2.4024  lowest empty 4.6722
on the mesh  k = 0.0000 0.0000 0.0000  highest filled -2.4031  lowest empty 4.0843
```

The gap is 4.0843 − (-2.4024) = 6.4867 eV.

Step 8:

```
point 1
DAV:  38    -0.417592675906E+03   -0.16668E-05   -0.30476E-07  1840   0.410E-03
   1 F= -.41759268E+03 E0= -.41759268E+03  d E =-.230758E-20
  in kB     -20.97851   -21.25451   -96.05593     0.00000     0.00000    -1.11975
  largest force 649.7 meV/Å
point 2
DAV:  21    -0.417698225441E+03   -0.10482E-05   -0.41706E-07  1904   0.524E-03
   1 F= -.41769823E+03 E0= -.41769823E+03  d E =-.172418E-35
  in kB      -3.00971    -3.83347   -74.65262     0.00000     0.00000     0.30089
  largest force 362.0 meV/Å
point 3
DAV:  27    -0.417850298910E+03   -0.11229E-05   -0.77305E-06  2312   0.158E-02
   1 F= -.41785030E+03 E0= -.41785030E+03  d E =-.130095E-36
  in kB       5.16294     3.75357   -65.97425     0.00000     0.00000     1.54893
  largest force 330.8 meV/Å
point 4
DAV:  41    -0.417591777522E+03    0.48910E-06   -0.37279E-06  2044   0.129E-02
   1 F= -.41759178E+03 E0= -.41759178E+03  d E =-.377174E-24
  in kB       3.25084     3.18915   -69.80857     0.00000     0.00000     3.84052
  largest force 589.5 meV/Å
point 5
DAV:  19    -0.417945189168E+03   -0.12784E-05   -0.16545E-06  2000   0.867E-03
   1 F= -.41794519E+03 E0= -.41794519E+03  d E =-.468628E-25
  in kB      -3.48358    -3.51249   -67.95425     0.00000     0.00000    -0.97021
  largest force 278.8 meV/Å
point 6
DAV:  15    -0.417988475193E+03   -0.19186E-05   -0.80202E-06  2512   0.132E-02
   1 F= -.41798848E+03 E0= -.41798848E+03  d E =-.150649E-18
  in kB      -4.55603    -4.50390   -61.04848     0.00000     0.00000    -0.48918
  largest force 239.8 meV/Å
point 7
DAV:  22    -0.417761314760E+03   -0.10139E-05   -0.17817E-06  1968   0.974E-03
   1 F= -.41776131E+03 E0= -.41776131E+03  d E =-.140606E-14
  in kB      -1.79533    -2.44341   -61.76661     0.00000     0.00000     2.19152
  largest force 489.9 meV/Å
point 8
DAV:  38    -0.417999330344E+03    0.12944E-05   -0.12969E-05  2328   0.112E-02
   1 F= -.41799933E+03 E0= -.41799933E+03  d E =-.525815E-17
  in kB      -2.07250    -1.83316   -62.38113     0.00000     0.00000    -0.43287
  largest force 206.9 meV/Å
point 9
DAV:  21    -0.418001776480E+03   -0.22156E-05   -0.11151E-06  1872   0.714E-03
   1 F= -.41800178E+03 E0= -.41800178E+03  d E =-.265998E-18
  in kB      -2.92517    -2.81889   -62.63567     0.00000     0.00000    -0.28402
  largest force 128.3 meV/Å
point 10
DAV:  41    -0.417965272752E+03    0.33418E-05   -0.34122E-06  1784   0.168E-02
   1 F= -.41796527E+03 E0= -.41796527E+03  d E =-.132831E-15
  in kB      -6.05286    -6.54413   -62.69200     0.00000     0.00000    -0.02539
  largest force 329.3 meV/Å
point 11
DAV:  23    -0.418002103738E+03    0.14584E-06   -0.26043E-06  2320   0.103E-02
   1 F= -.41800210E+03 E0= -.41800210E+03  d E =-.118982E-27
  in kB      -2.97417    -2.86412   -62.67331     0.00000     0.00000    -0.28307
  largest force 128.8 meV/Å
point 12
DAV:  32    -0.417764588392E+03    0.27876E-06   -0.13085E-07  1720   0.238E-03
   1 F= -.41776459E+03 E0= -.41776459E+03  d E =-.217387E-27
  in kB      -5.02548    -4.49724   -68.86507     0.00000     0.00000     0.83248
  largest force 430.2 meV/Å
point 13
DAV:  36    -0.418011370704E+03    0.55801E-06   -0.32574E-07  1776   0.406E-03
   1 F= -.41801137E+03 E0= -.41801137E+03  d E =-.244493E-19
  in kB      -2.94110    -2.86947   -61.92479     0.00000     0.00000    -0.32037
  largest force 223.5 meV/Å
point 14
DAV:  29    -0.417943115952E+03    0.20749E-05   -0.23332E-08  1608   0.121E-03
   1 F= -.41794312E+03 E0= -.41794312E+03  d E =-.301035E-17
  in kB      -3.33065    -3.70647   -62.54398     0.00000     0.00000     0.20754
  largest force 338.5 meV/Å
point 15
DAV:  26    -0.418019489489E+03    0.19250E-05   -0.13743E-06  1880   0.636E-03
   1 F= -.41801949E+03 E0= -.41801949E+03  d E =-.152404E-15
  in kB      -3.11207    -3.04580   -61.84523     0.00000     0.00000    -0.36358
  largest force 56.5 meV/Å
point 16
DAV:  20    -0.418021805379E+03   -0.20117E-05   -0.12837E-06  1944   0.701E-03
   1 F= -.41802181E+03 E0= -.41802181E+03  d E =-.580701E-16
  in kB      -3.33634    -3.28923   -61.63102     0.00000     0.00000    -0.24863
  largest force 95.5 meV/Å
point 17
DAV:  36    -0.418002187220E+03   -0.97427E-06   -0.48618E-08  1556   0.168E-03
   1 F= -.41800219E+03 E0= -.41800219E+03  d E =-.184330E-17
  in kB      -3.31470    -3.26354   -61.41469     0.00000     0.00000     0.44590
  largest force 215.3 meV/Å
point 18
DAV:  27    -0.418023987129E+03   -0.24773E-05   -0.17807E-07  1736   0.367E-03
   1 F= -.41802399E+03 E0= -.41802399E+03  d E =-.197190E-16
  in kB      -3.24209    -3.20308   -61.94088     0.00000     0.00000     0.35547
  largest force 34.6 meV/Å
point 19
DAV:  14    -0.418026463805E+03    0.16604E-05   -0.21597E-05  2608   0.192E-02
   1 F= -.41802646E+03 E0= -.41802646E+03  d E =-.160178E-16
  in kB      -3.18316    -3.03788   -61.54187     0.00000     0.00000     0.06751
  largest force 27.9 meV/Å
```

The last point's cell, positions and forces are:

```
  volume of cell :      824.51
      direct lattice vectors                 reciprocal lattice vectors
     4.553522653 -0.000000000  0.270698497     0.221051227  0.000000000 -0.024240137
     0.000000000  8.509543326  0.000000000     0.000000000  0.117515119  0.000000000
     2.348687580 -0.000000000 21.418206635    -0.002793802  0.000000000  0.046995614

 POSITION                                       TOTAL-FORCE (eV/Angst)
 -----------------------------------------------------------------------------------
      1.00025      8.31348      1.57523         0.002058      0.001629      0.011024
      0.66585      6.51079      5.34792        -0.004055     -0.002143      0.026296
      5.90196      0.19606     20.11367        -0.002058     -0.001629     -0.011024
      3.67857      0.55148     16.79599         0.001588      0.005161      0.006800
      2.45085      4.05871      9.26922        -0.002058      0.001629     -0.011024
      4.52142      4.78307      3.69837        -0.001622     -0.006765      0.015363
      2.12123      4.80625     15.46667        -0.001588      0.005161     -0.006800
      4.45136      4.45084     12.41969         0.002058     -0.001629      0.011024
      2.52801      3.36590      3.32519        -0.000789     -0.005212     -0.010090
      3.55004      2.01062     14.45572        -0.001801      0.004250     -0.027570
      0.92309      7.62067      7.51926         0.000789     -0.005212      0.010090
      2.24975      6.26539     17.80694         0.001801      0.004250      0.027570
      2.63105      4.79332      5.46834         0.000748     -0.003899     -0.002749
      4.78098      3.70329      6.22224         0.001588     -0.005161      0.006800
      4.27116      3.71622     16.22057        -0.000748      0.003899      0.002749
      2.38079      3.72647     17.99054         0.001622      0.006765     -0.015363
      0.82006      0.53855      5.37612        -0.000748     -0.003899      0.002749
      3.22364      7.95806      4.89291        -0.001588     -0.005161     -0.006800
      3.41901      7.98124     14.27212        -0.001622      0.006765      0.015363
      6.08215      7.97099     16.31279         0.000748      0.003899     -0.002749
      3.48321      0.52830      7.41678         0.001622     -0.006765     -0.015363
      5.97912      0.88887     14.16965        -0.000789      0.005212     -0.010090
      2.78526      2.25602      5.49653         0.004055     -0.002143     -0.026296
      4.37420      5.14365     18.36371         0.000789      0.005212      0.010090
      3.53054      7.56753     20.39852        -0.001394     -0.000816     -0.001155
      3.70864      6.99582      0.66391         0.000447      0.004048      0.000056
      3.19357      1.51372     21.02499        -0.000447     -0.004048     -0.000056
      3.37167      0.94201      1.29039         0.001394      0.000816      0.001155
      4.29598      2.74105     10.45124        -0.000447      0.004048     -0.000056
      2.26925      3.31276     11.86414         0.001394     -0.000816      0.001155
      4.63296      5.19678      9.82476        -0.001394      0.000816     -0.001155
      2.60623      5.76850     11.23766         0.000447     -0.004048      0.000056
      3.35217      6.49892      7.23318         0.001801     -0.004250      0.027570
      4.11695      6.25353     16.19237        -0.004055      0.002143      0.026296
      4.65246      2.24415      3.88197        -0.001801     -0.004250     -0.027570
      6.23636      1.99876     16.34099         0.004055      0.002143     -0.026296
      5.62051      6.82067     13.50406        -0.001724      0.006148      0.003149
      2.16940      5.94365      2.65960        -0.001724     -0.006148      0.003149
      1.28170      1.68888      8.18485         0.001724     -0.006148     -0.003149
      4.73281      2.56590     19.02930         0.001724      0.006148     -0.003149
      5.55513      3.11658     14.24851        -0.000467      0.003373      0.000392
      2.10402      1.13820      3.40406        -0.000467     -0.003373      0.000392
      4.79819      7.37135     18.28485         0.000467      0.003373     -0.000392
      1.34708      5.39297      7.44040         0.000467     -0.003373     -0.000392
      3.17697      4.93012     16.95071        -0.009044     -0.004647      0.002829
      4.27939      7.83420      6.37696        -0.009044      0.004647      0.002829
      2.62282      0.67535     15.31195         0.009044     -0.004647     -0.002829
      3.72524      3.57943      4.73819         0.009044      0.004647     -0.002829
      3.45111      4.25477     10.84445         0.000000     -0.000000      0.000000
      0.00000      0.00000      0.00000        -0.000000     -0.000000      0.000000
 -----------------------------------------------------------------------------------
    total drift:                                0.000000      0.000000     -0.000000
```

The levels, in eV, are:

```
on the mesh  k = 0.0000 0.5000 0.0000  highest filled -2.3004  lowest empty 4.5172
on the mesh  k = 0.0000 0.0000 0.0000  highest filled -2.3008  lowest empty 3.8879
```

The gap is 3.8879 − (-2.3004) = 6.1883 eV.

Step 9:

```
point 1
DAV:  86    -0.416599012600E+03   -0.12746E-05   -0.59523E-07  1796   0.551E-03
   1 F= -.41659901E+03 E0= -.41659901E+03  d E =-.164966E-19
  in kB     -19.78868   -20.49094   -96.14182     0.00000     0.00000    -1.18986
  largest force 666.5 meV/Å
point 2
DAV:  80    -0.416472624603E+03   -0.66303E-06   -0.43164E-07  1848   0.455E-03
   1 F= -.41647262E+03 E0= -.41647262E+03  d E =-.124454E-10
  in kB      -2.99681    -4.67775   -72.40309     0.00000     0.00000    -0.45631
  largest force 746.6 meV/Å
point 3
DAV:  24    -0.416763547716E+03    0.94657E-06   -0.54002E-07  1920   0.539E-03
   1 F= -.41676355E+03 E0= -.41676355E+03  d E =-.905701E-14
  in kB      -7.51704    -8.51767   -81.96676     0.00000     0.00000    -1.36481
  largest force 251.8 meV/Å
point 4
DAV:  20    -0.416722634466E+03   -0.23243E-05   -0.33713E-07  2080   0.442E-03
   1 F= -.41672263E+03 E0= -.41672263E+03  d E =-.118733E-10
  in kB      -1.63984    -3.08545   -78.55589     0.00000     0.00000    -1.22085
  largest force 637.0 meV/Å
point 5
DAV:  18    -0.416786509580E+03    0.85303E-06   -0.60885E-07  1944   0.621E-03
   1 F= -.41678651E+03 E0= -.41678651E+03  d E =-.625202E-11
  in kB      -6.18944    -7.60521   -80.66342     0.00000     0.00000    -1.27841
  largest force 103.0 meV/Å
point 6
DAV:  12    -0.416799848014E+03   -0.81794E-06   -0.92624E-06  2440   0.204E-02
   1 F= -.41679985E+03 E0= -.41679985E+03  d E =-.277409E-12
  in kB      -5.13603    -6.67715   -79.97640     0.00000     0.00000    -1.16185
  largest force 51.0 meV/Å
point 7
DAV:  35    -0.416805456121E+03   -0.16547E-05   -0.21750E-05  2640   0.206E-02
   1 F= -.41680546E+03 E0= -.41680546E+03  d E =-.419472E-14
  in kB      -4.22635    -5.80245   -79.76207     0.00000     0.00000    -0.95930
  largest force 45.0 meV/Å
point 8
DAV:  41    -0.416819858004E+03   -0.22243E-06   -0.44752E-08  1708   0.144E-03
   1 F= -.41681986E+03 E0= -.41681986E+03  d E =-.103397E-17
  in kB      -2.63612    -4.06205   -78.29148     0.00000     0.00000    -0.32901
  largest force 104.9 meV/Å
point 9
DAV:  38    -0.416808833045E+03   -0.77469E-06   -0.29831E-07  1656   0.398E-03
   1 F= -.41680883E+03 E0= -.41680883E+03  d E =-.248490E-27
  in kB      -2.14451    -2.77338   -77.30436     0.00000     0.00000    -0.26672
  largest force 244.7 meV/Å
point 10
DAV:  28    -0.416788308874E+03   -0.17903E-05   -0.83541E-07  1904   0.800E-03
   1 F= -.41678831E+03 E0= -.41678831E+03  d E =-.734456E-11
  in kB      -1.94098    -1.39949   -73.92871     0.00000     0.00000    -0.30547
  largest force 381.9 meV/Å
point 11
DAV:  28    -0.416843143608E+03    0.10408E-05   -0.94890E-08  1704   0.234E-03
   1 F= -.41684314E+03 E0= -.41684314E+03  d E =-.627309E-20
  in kB      -2.43046    -3.41571   -76.33469     0.00000     0.00000    -0.55107
  largest force 129.0 meV/Å
point 12
DAV:  23    -0.416784273956E+03   -0.16252E-05   -0.18756E-06  2256   0.755E-03
   1 F= -.41678427E+03 E0= -.41678427E+03  d E =-.687962E-18
  in kB      -2.37116    -3.41239   -76.43449     0.00000     0.00000    -0.56092
  largest force 601.3 meV/Å
point 13
DAV:  17    -0.416850449724E+03   -0.19507E-05   -0.49704E-06  2304   0.144E-02
   1 F= -.41685045E+03 E0= -.41685045E+03  d E =-.896665E-23
  in kB      -2.81572    -3.75367   -75.87948     0.00000     0.00000    -0.80099
  largest force 57.3 meV/Å
point 14
DAV:  41    -0.416859278882E+03    0.15800E-05   -0.11246E-08  1572   0.814E-04
   1 F= -.41685928E+03 E0= -.41685928E+03  d E =-.393629E-20
  in kB      -2.51084    -3.44443   -75.21300     0.00000     0.00000    -0.63257
  largest force 39.8 meV/Å
point 15
DAV:  18    -0.416867371242E+03    0.19082E-05   -0.28080E-06  2240   0.110E-02
   1 F= -.41686737E+03 E0= -.41686737E+03  d E =-.846437E-17
  in kB      -2.39076    -3.39512   -74.61415     0.00000     0.00000    -0.20379
  largest force 144.9 meV/Å
point 16
DAV:  17    -0.416888737042E+03   -0.19771E-05   -0.47552E-06  2336   0.114E-02
   1 F= -.41688874E+03 E0= -.41688874E+03  d E =-.162906E-15
  in kB      -2.28612    -3.40761   -73.31949     0.00000     0.00000    -0.44221
  largest force 46.5 meV/Å
point 17
DAV:  15    -0.416896638786E+03    0.22993E-05   -0.17507E-06  2136   0.114E-02
   1 F= -.41689664E+03 E0= -.41689664E+03  d E =-.452144E-14
  in kB      -2.37775    -3.21481   -71.58121     0.00000     0.00000    -0.60002
  largest force 102.9 meV/Å
point 18
DAV:  25    -0.416941718844E+03   -0.15097E-05   -0.23653E-07  1848   0.408E-03
   1 F= -.41694172E+03 E0= -.41694172E+03  d E =-.114701E-11
  in kB      -2.29115    -3.16926   -68.81044     0.00000     0.00000    -0.79967
  largest force 127.7 meV/Å
```

The last point's cell, positions and forces are:

```
  volume of cell :      836.17
      direct lattice vectors                 reciprocal lattice vectors
     4.556207270 -0.000000000  0.170391548     0.220151526  0.000000000 -0.017935053
    -0.000000000  8.285537483 -0.000000000     0.000000000  0.120692231  0.000000000
     1.809983799 -0.000000000 22.217424654    -0.001688403 -0.000000000  0.045147266

 POSITION                                       TOTAL-FORCE (eV/Angst)
 -----------------------------------------------------------------------------------
      1.01967      8.10219      1.59563        -0.003542      0.013947      0.034628
      0.48698      6.34785      5.56259        -0.002692      0.007464      0.018622
      5.34652      0.18335     20.79218         0.003542     -0.013947     -0.034628
      3.28077      0.50040     17.37172         0.001943     -0.001254     -0.083727
      2.16343      3.95942      9.59828         0.003542      0.013947     -0.034628
      4.35824      4.71582      3.73915         0.004900      0.008617     -0.111526
      1.71231      4.64317     16.03962        -0.001943     -0.001254      0.083727
      4.20276      4.32611     12.78954        -0.003542     -0.013947      0.034628
      2.38405      3.27559      3.41275         0.003198      0.008273      0.020026
      3.14319      1.94314     14.95987        -0.017090     -0.008321      0.004151
      0.79904      7.41836      7.78116        -0.003198      0.008273     -0.020026
      1.84989      6.08591     18.45147         0.017090     -0.008321     -0.004151
      2.50764      4.70883      5.60645        -0.010402      0.019613      0.125752
      4.65388      3.64237      6.34820         0.001943      0.001254     -0.083727
      3.85855      3.57671     16.78136         0.010402     -0.019613     -0.125752
      2.00795      3.56972     18.64866        -0.004900     -0.008617      0.111526
      0.67545      0.56606      5.58746         0.010402      0.019613     -0.125752
      3.08542      7.78513      5.01610        -0.001943      0.001254      0.083727
      2.98513      7.71249     14.76267         0.004900     -0.008617     -0.111526
      5.69074      7.71948     16.80036        -0.010402     -0.019613      0.125752
      3.38107      0.57305      7.62515        -0.004900      0.008617      0.111526
      5.56715      0.86718     14.60665         0.003198     -0.008273      0.020026
      2.69612      2.20508      5.63132         0.002692      0.007464     -0.018622
      3.98214      5.00995     18.97507        -0.003198     -0.008273     -0.020026
      2.98114      7.39828     21.15987        -0.004987     -0.005430     -0.019805
      3.77117      6.73246      0.58636         0.005742     -0.023326      0.063860
      2.59502      1.55308     21.80145        -0.005742      0.023326     -0.063860
      3.38505      0.88726      1.22795         0.004987      0.005430      0.019805
      3.96813      2.58969     10.77794        -0.005742     -0.023326     -0.063860
      2.01194      3.25551     12.25147         0.004987     -0.005430      0.019805
      4.35425      5.03003     10.13635        -0.004987      0.005430     -0.019805
      2.39806      5.69585     11.60988         0.005742      0.023326      0.063860
      3.22301      6.34240      7.42795         0.017090      0.008321     -0.004151
      3.67007      6.08046     16.75650        -0.002692     -0.007464      0.018622
      4.51630      2.19963      3.93635        -0.017090      0.008321      0.004151
      5.87922      1.93769     16.82523         0.002692     -0.007464     -0.018622
      5.19449      6.75279     13.52544        -0.036985      0.008684     -0.028755
      2.01139      5.67552      2.33153        -0.036985     -0.008684     -0.028755
      1.17170      1.53275      8.86238         0.036985     -0.008684      0.028755
      4.35480      2.61002     20.05628         0.036985      0.008684      0.028755
      5.12278      3.08050     14.81281        -0.016342     -0.013956      0.002610
      1.93969      1.06227      3.61890        -0.016342      0.013956      0.002610
      4.42650      7.22327     18.76891         0.016342     -0.013956     -0.002610
      1.24341      5.20504      7.57500         0.016342      0.013956     -0.002610
      2.76534      4.75793     17.55483         0.001241      0.006944      0.019653
      4.13846      7.67037      6.53131         0.001241     -0.006944      0.019653
      2.22774      0.61517     15.85650        -0.001241      0.006944     -0.019653
      3.60085      3.52760      4.83299        -0.001241     -0.006944     -0.019653
      3.18310      4.14277     11.19391         0.000000     -0.000000     -0.000000
      0.00000      0.00000      0.00000         0.000000     -0.000000     -0.000000
 -----------------------------------------------------------------------------------
    total drift:                                0.000000     -0.000000      0.000000
```

The levels, in eV, are:

```
on the mesh  k = 0.0000 0.5000 0.0000  highest filled -2.1053  lowest empty 4.3345
on the mesh  k = 0.0000 0.0000 0.0000  highest filled -2.1056  lowest empty 3.6761
```

The gap is 3.6761 − (-2.1053) = 5.7814 eV.

The table follows the longest of each kind of bond that the unstrained crystal has, which are the contacts within 1.2 times an atom's nearest distance and under 1 Å longer than the sum of the covalent radii, or else under 1.1 times that sum, counting only a cation's distances to anions. Together, the steps are:

| strain (%) | stress (GPa) | energy (meV/atom) | volume (Å³/atom) | space group | gap on the mesh (eV) | longest Ca–F (Å) | longest Ge–F (Å) | longest K–F (Å) |
| --- | --- | --- | --- | --- | --- | --- | --- | --- |
| 0.00 | -0.007 | 0.00 | 13.859 | P21/c | 7.061 | 2.528 | 1.845 | 2.967 |
| 4.00 | 1.495 | 2.62 | 14.051 | P21/c | 7.026 | 2.611 | 1.850 | 2.950 |
| 8.16 | 2.133 | 9.42 | 14.336 | P21/c | 6.991 | 2.773 | 1.847 | 3.458 |
| 12.51 | 2.203 | 17.05 | 14.722 | P21/c | 7.051 | 3.137 | 1.835 | 4.032 |
| 17.03 | 2.525 | 25.68 | 15.081 | P21/c | 6.943 | 3.351 | 1.844 | 4.474 |
| 21.73 | 3.313 | 36.90 | 15.519 | P21/c | 6.810 | 3.626 | 1.853 | 4.793 |
| 26.61 | 3.998 | 50.76 | 15.852 | P21/c | 6.684 | 3.724 | 1.868 | 5.259 |
| 31.68 | 5.579 | 68.43 | 16.135 | P21/c | 6.487 | 3.846 | 1.890 | 5.505 |
| 36.97 | 5.848 | 88.53 | 16.490 | P21/c | 6.188 | 4.018 | 1.876 | 5.772 |
| 42.32 | 6.579 | 110.22 | 16.723 | P21/c | 5.781 | 4.225 | 1.902 | 5.616 |

At step 9 the atoms were still moving when the relaxation stopped, with a force of 128 meV/Å, so that row is no relaxed state. In the relaxed steps the other five stresses stay within 0.031 GPa of the unstrained cell's. The first step's rise in stress over its strain is 37.5 GPa, where the elastic tensor, calculated separately, gives 38.7 for a very small one. The work of a step is the mean of stress times volume at its two ends, times its logarithmic strain, summed over the components. Up to step 8 that comes to 91.8 meV per atom, against a rise in energy of 88.5.

The stress was at its highest in the last relaxed step, and the next step did not settle, so that stress, 5.85 GPa at a strain of 37.0%, is only a lower bound on this path's strength.

### The shear on (0 0 −1) along [1 0 0]

In Cartesian axes the plane's normal is (0.00, 0.00, -1.00), and the side that it faces slides along (1.00, 0.00, 0.00). Each step adds a strain of 5.3% to the last cell. Step 4, where the stress falls, started without a guess.

Step 1:

```
point 1
DAV:  12    -0.422305864581E+03    0.28555E-06   -0.12285E-05  3008   0.178E-02
   1 F= -.42230586E+03 E0= -.42230586E+03  d E =-.681666E-35
  in kB      -1.50505    -2.33386    -2.10842     0.00000     0.00000    11.22230
  largest force 55.0 meV/Å
point 2
DAV:  17    -0.422311522982E+03    0.23340E-05   -0.15976E-05  3280   0.217E-02
   1 F= -.42231152E+03 E0= -.42231152E+03  d E =-.272629E-20
  in kB      -7.21707    -6.63944    -5.86585     0.00000     0.00000    11.36018
  largest force 64.6 meV/Å
point 3
DAV:  36    -0.422315522619E+03   -0.16570E-05   -0.25663E-06  1704   0.112E-02
   1 F= -.42231552E+03 E0= -.42231552E+03  d E =-.311781E-18
  in kB      -4.25218    -4.49799    -4.48080     0.00000     0.00000    11.15201
  largest force 18.6 meV/Å
point 4
DAV:  12    -0.422320185461E+03    0.95159E-06   -0.42977E-06  2368   0.178E-02
   1 F= -.42232019E+03 E0= -.42232019E+03  d E =-.391795E-22
  in kB       0.24208     0.37473     0.67279     0.00000     0.00000    11.22719
  largest force 13.1 meV/Å
point 5
DAV:  17    -0.422317895072E+03   -0.17664E-05   -0.66013E-06  2736   0.138E-02
   1 F= -.42231790E+03 E0= -.42231790E+03  d E =-.649628E-22
  in kB      -5.86216    -5.56813    -4.98170     0.00000     0.00000    11.17449
  largest force 47.5 meV/Å
point 6
DAV:  13    -0.422320209403E+03    0.24021E-05   -0.13852E-05  3576   0.226E-02
   1 F= -.42232021E+03 E0= -.42232021E+03  d E =-.248141E-20
  in kB      -6.82780    -6.83391    -6.57923     0.00000     0.00000    11.13799
  largest force 43.6 meV/Å
point 7
DAV:  11    -0.422317479000E+03   -0.13709E-05   -0.80703E-06  2496   0.155E-02
   1 F= -.42231748E+03 E0= -.42231748E+03  d E =-.571943E-17
  in kB      -5.50461    -5.77474    -5.69584     0.00000     0.00000    11.03466
  largest force 15.5 meV/Å
point 8
DAV:  10    -0.422319280896E+03   -0.87339E-06   -0.18359E-06  2024   0.147E-02
   1 F= -.42231928E+03 E0= -.42231928E+03  d E =-.874427E-19
  in kB      -4.23446    -4.50882    -4.50154     0.00000     0.00000    11.17686
  largest force 19.9 meV/Å
point 9
DAV:   9    -0.422319997015E+03   -0.23507E-05   -0.31930E-06  2392   0.312E-02
   1 F= -.42232000E+03 E0= -.42232000E+03  d E =-.512675E-23
  in kB      -2.77069    -2.87165    -2.76778     0.00000     0.00000    11.25719
  largest force 16.2 meV/Å
point 10
DAV:  10    -0.422320248754E+03   -0.15210E-06   -0.13884E-06  1992   0.790E-03
   1 F= -.42232025E+03 E0= -.42232025E+03  d E =-.849870E-24
  in kB      -3.17816    -3.27302    -3.07068     0.00000     0.00000    11.13829
  largest force 13.9 meV/Å
```

The last point's cell, positions and forces are:

```
  volume of cell :      691.36
      direct lattice vectors                 reciprocal lattice vectors
     4.804814168  0.000000000  0.000849536     0.208126382  0.000000000 -0.010107401
    -0.000000000  9.277390504  0.000000000     0.000000000  0.107788930  0.000000000
     0.753218582  0.000000000 15.509887786    -0.000011400 -0.000000000  0.064475553

 POSITION                                       TOTAL-FORCE (eV/Angst)
 -----------------------------------------------------------------------------------
      0.70979      8.82127      1.58561        -0.000059     -0.003092      0.002601
      4.90704      7.45586      3.83975        -0.002197      0.003044     -0.001236
      4.84824      0.45612     13.92513         0.000059      0.003092     -0.002601
      2.52518      0.13182     12.13336        -0.004423      0.004133     -0.002374
      2.06922      4.18258      6.16976         0.000059     -0.003092     -0.002601
      4.27376      5.30547      1.89349         0.001090     -0.001863      0.001631
      1.00706      4.77052     11.13190         0.004423      0.004133      0.002374
      3.48881      5.09481      9.34098        -0.000059      0.003092      0.002601
      2.48045      3.56565      1.55715         0.003489      0.002450      0.002648
      2.69894      1.80882     10.21595        -0.007811     -0.000494      0.003727
      5.10338      8.20434      6.19907        -0.003489      0.002450     -0.002648
      0.83329      6.44751     13.04930         0.007811     -0.000494     -0.003727
      2.28736      5.31046      3.46813         0.003932     -0.000697      0.000888
      4.55098      4.50687      4.37884        -0.004423     -0.004133     -0.002374
      3.27067      3.96693     12.04261        -0.003932      0.000697     -0.000888
      1.28427      3.97192     13.61725        -0.001090      0.001863     -0.001631
      0.49166      0.67176      4.28724        -0.003932     -0.000697     -0.000888
      3.03286      9.14557      3.37738         0.004423     -0.004133      0.002374
      2.24797      8.61062      9.64800         0.001090      0.001863      0.001631
      5.06638      8.60563     11.22349         0.003932      0.000697      0.000888
      3.31007      0.66677      5.86273        -0.001090     -0.001863     -0.001631
      0.45465      1.07305      9.31166         0.003489     -0.002450      0.002648
      2.67679      2.81716      3.91647         0.002197      0.003044      0.001236
      3.07759      5.71174     13.95359        -0.003489     -0.002450     -0.002648
      2.15464      8.48245     14.68991         0.002354     -0.001369     -0.000570
      4.67319      7.70936     15.40584        -0.000884     -0.001983      0.000268
      0.88484      1.56803      0.10489         0.000884      0.001983     -0.000268
      3.40339      0.79494      0.82083        -0.002354      0.001369      0.000570
      3.66386      3.07067      7.86026         0.000884     -0.001983     -0.000268
      1.37759      3.84376      8.57535        -0.002354     -0.001369      0.000570
      4.18044      5.43363      6.93539         0.002354      0.001369     -0.000570
      1.89417      6.20673      7.65047        -0.000884      0.001983      0.000268
      2.85909      7.46857      5.29478         0.007811      0.000494     -0.003727
      2.88124      6.46023     11.59427        -0.002197     -0.003044     -0.001236
      4.72474      2.82988      2.46143        -0.007811      0.000494      0.003727
      0.65099      1.82153     11.67099         0.002197     -0.003044      0.001236
      4.52180      7.52908      8.82850         0.001283      0.000299     -0.000086
      1.74279      6.38701      1.07313         0.001283     -0.000299     -0.000086
      1.03623      1.74831      6.68224        -0.001283     -0.000299      0.000086
      3.81525      2.89038     14.43760        -0.001283      0.000299      0.000086
      4.49629      3.19776     10.15473        -0.002292     -0.001385      0.000662
      1.71728      1.44094      2.39936        -0.002292      0.001385      0.000662
      3.84075      7.83645     13.11138         0.002292     -0.001385     -0.000662
      1.06174      6.07963      5.35601         0.002292      0.001385     -0.000662
      2.01751      5.18364     12.54333         0.003244      0.009630      0.009432
      4.04331      8.73244      4.78882         0.003244     -0.009630      0.009432
      1.51472      0.54495     10.72192        -0.003244      0.009630     -0.009432
      3.54052      4.09375      2.96740        -0.003244     -0.009630     -0.009432
      2.77902      4.63870      7.75537         0.000000      0.000000     -0.000000
      0.00000      0.00000      0.00000         0.000000      0.000000     -0.000000
 -----------------------------------------------------------------------------------
    total drift:                                0.000000      0.000000      0.000000
```

The levels, in eV, are:

```
on the mesh  k = 0.0000 0.0000 0.0000  highest filled -1.7574  lowest empty 5.2857
```

The gap is 5.2857 − (-1.7574) = 7.0431 eV.

Step 2:

```
point 1
DAV:  24    -0.421826166206E+03   -0.20133E-05   -0.11975E-06  1824   0.716E-03
   1 F= -.42182617E+03 E0= -.42182617E+03  d E =-.404907E-34
  in kB      -1.98966    -2.52515    -2.76571     0.00000     0.00000    18.64719
  largest force 73.2 meV/Å
point 2
DAV:  18    -0.421932009023E+03    0.39273E-06   -0.15705E-05  3296   0.205E-02
   1 F= -.42193201E+03 E0= -.42193201E+03  d E =-.445126E-29
  in kB      -6.73183    -6.69446    -6.10146     0.00000     0.00000    18.47829
  largest force 108.5 meV/Å
point 3
DAV:  18    -0.421955428723E+03   -0.87049E-06   -0.19860E-06  1976   0.177E-02
   1 F= -.42195543E+03 E0= -.42195543E+03  d E =-.104295E-27
  in kB      -8.16933    -6.79766    -6.36149     0.00000     0.00000    18.79835
  largest force 102.9 meV/Å
point 4
DAV:   9    -0.421960003124E+03    0.22430E-06   -0.13803E-06  2144   0.104E-02
   1 F= -.42196000E+03 E0= -.42196000E+03  d E =-.156682E-30
  in kB      -3.26693    -2.97930    -2.78853     0.00000     0.00000    19.28691
  largest force 19.5 meV/Å
point 5
DAV:   8    -0.421960861218E+03   -0.11338E-05   -0.27714E-06  2304   0.109E-02
   1 F= -.42196086E+03 E0= -.42196086E+03  d E =-.318357E-30
  in kB      -3.68298    -3.91087    -3.79642     0.00000     0.00000    19.13225
  largest force 24.5 meV/Å
point 6
DAV:  24    -0.421915983548E+03   -0.10949E-05   -0.75713E-07  1728   0.499E-03
   1 F= -.42191598E+03 E0= -.42191598E+03  d E =-.840542E-36
  in kB      -4.89092    -5.72725    -5.01085     0.00000     0.00000    18.38264
  largest force 167.4 meV/Å
point 7
DAV:  14    -0.421958627898E+03    0.14249E-06   -0.49044E-06  2096   0.116E-02
   1 F= -.42195863E+03 E0= -.42195863E+03  d E =-.206712E-30
  in kB      -3.71679    -3.97176    -3.41650     0.00000     0.00000    19.41105
  largest force 18.3 meV/Å
point 8
DAV:  10    -0.421960135633E+03    0.22141E-05   -0.61751E-06  2272   0.159E-02
   1 F= -.42196014E+03 E0= -.42196014E+03  d E =-.207089E-30
  in kB      -3.41668    -3.58972    -3.53128     0.00000     0.00000    19.15623
  largest force 10.8 meV/Å
point 9
DAV:  16    -0.421958825129E+03    0.38806E-06   -0.10078E-05  2920   0.217E-02
   1 F= -.42195883E+03 E0= -.42195883E+03  d E =-.340472E-30
  in kB      -3.75387    -3.56199    -3.64376     0.00000     0.00000    18.98489
  largest force 32.5 meV/Å
point 10
DAV:  12    -0.421960913705E+03    0.23500E-06   -0.21498E-05  3792   0.241E-02
   1 F= -.42196091E+03 E0= -.42196091E+03  d E =-.246239E-30
  in kB      -3.66939    -3.82120    -3.74467     0.00000     0.00000    19.23124
  largest force 9.7 meV/Å
```

The last point's cell, positions and forces are:

```
  volume of cell :      692.23
      direct lattice vectors                 reciprocal lattice vectors
     4.779624516 -0.000000000  0.000845054     0.209221280 -0.000000000  0.000992439
     0.000000000  9.334679936  0.000000000     0.000000000  0.107127401  0.000000000
    -0.073595864  0.000000000 15.515126461    -0.000011396  0.000000000  0.064453175

 POSITION                                       TOTAL-FORCE (eV/Angst)
 -----------------------------------------------------------------------------------
      0.70141      8.87201      1.58563         0.001848     -0.000660     -0.001248
      4.65688      7.57067      3.84481         0.005072      0.002912     -0.001741
      4.00461      0.46267     13.93034        -0.001848      0.000660      0.001248
      1.90989      0.07767     12.11481         0.006403      0.001399     -0.004375
      1.65160      4.20467      6.17235        -0.001848     -0.000660      0.001248
      4.08029      5.36714      1.86513         0.005090     -0.003042     -0.004394
      0.36953      4.74501     11.15830        -0.006403      0.001399      0.004375
      3.05443      5.13001      9.34362         0.001848      0.000660     -0.001248
      2.28057      3.63031      1.54417        -0.006550      0.001302      0.000908
      2.08609      1.77183     10.20402        -0.008279      0.004689     -0.001708
      0.07245      8.29765      6.21382         0.006550      0.001302     -0.000908
      0.19333      6.43917     13.06909         0.008279      0.004689      0.001708
      2.08629      5.39800      3.44430         0.004008      0.004622      0.000420
      4.33650      4.58967      4.35767         0.006403     -0.001399     -0.004375
      2.61973      3.93668     12.07168        -0.004008     -0.004622     -0.000420
      0.62574      3.96754     13.65084        -0.005090      0.003042      0.004394
      0.26672      0.73066      4.31369        -0.004008      0.004622     -0.000420
      2.79614      9.25701      3.40116        -0.006403     -0.001399      0.004375
      1.65368      8.63488      9.62227         0.005090      0.003042     -0.004394
      4.43931      8.60402     11.20228         0.004008     -0.004622      0.000420
      3.05235      0.69980      5.89370        -0.005090     -0.003042      0.004394
      4.63358      1.03703      9.30215        -0.006550     -0.001302      0.000908
      2.47576      2.90333      3.91402        -0.005072      0.002912      0.001741
      2.42546      5.70437     13.97180         0.006550     -0.001302     -0.000908
      1.32744      8.55357     14.68076         0.004090      0.005065      0.000187
      3.84127      7.75024     15.39849         0.002778     -0.002495     -0.002267
      0.86476      1.58444      0.11748        -0.002778      0.002495      0.002267
      3.37859      0.78111      0.83521        -0.004090     -0.005065     -0.000187
      3.21777      3.08290      7.87547        -0.002778     -0.002495      0.002267
      0.95198      3.88623      8.59235        -0.004090      0.005065     -0.000187
      3.75405      5.44845      6.92362         0.004090     -0.005065      0.000187
      1.48826      6.25178      7.64051         0.002778      0.002495     -0.002267
      2.61994      7.56285      5.31195         0.008279     -0.004689      0.001708
      2.23027      6.43135     11.60195         0.005072     -0.002912     -0.001741
      4.51270      2.89551      2.44688        -0.008279     -0.004689     -0.001708
      0.04915      1.76401     11.67116        -0.005072     -0.002912      0.001741
      3.95733      7.59063      8.74162        -0.001757      0.000177     -0.000199
      1.60432      6.41139      0.98363        -0.001757     -0.000177     -0.000199
      0.74869      1.74405      6.77435         0.001757     -0.000177      0.000199
      3.10171      2.92329     14.53234         0.001757      0.000177      0.000199
      3.88964      3.16329     10.17668        -0.000665      0.001430      0.000816
      1.53663      1.50405      2.41870        -0.000665     -0.001430      0.000816
      3.16940      7.83063     13.09727         0.000665      0.001430     -0.000816
      0.81638      6.17139      5.33929         0.000665     -0.001430     -0.000816
      1.37309      5.16259     12.56548        -0.000538      0.001291     -0.003916
      3.79970      8.83943      4.80834        -0.000538     -0.001291     -0.003916
      0.90633      0.49525     10.70763         0.000538      0.001291      0.003916
      3.33294      4.17209      2.95049         0.000538     -0.001291      0.003916
      2.35301      4.66734      7.75799         0.000000     -0.000000     -0.000000
      0.00000      0.00000      0.00000         0.000000     -0.000000     -0.000000
 -----------------------------------------------------------------------------------
    total drift:                                0.000000     -0.000000      0.000000
```

The levels, in eV, are:

```
on the mesh  k = 0.0000 0.0000 0.0000  highest filled -1.7823  lowest empty 5.2652
```

The gap is 5.2652 − (-1.7823) = 7.0475 eV.

Step 3:

```
point 1
DAV:  12    -0.421094479543E+03   -0.10099E-05   -0.17879E-06  2160   0.126E-02
   1 F= -.42109448E+03 E0= -.42109448E+03  d E =-.853334E-23
  in kB      -8.04347    -1.30604    11.03984     0.00000     0.00000    56.00850
  largest force 800.9 meV/Å
point 2
DAV:  19    -0.421468932651E+03   -0.19616E-05   -0.15249E-05  2872   0.197E-02
   1 F= -.42146893E+03 E0= -.42146893E+03  d E =-.176094E-29
  in kB      -2.70698    -3.33076    -0.66707     0.00000     0.00000    20.01791
  largest force 84.9 meV/Å
point 3
DAV:  18    -0.421480026330E+03   -0.13280E-05   -0.32269E-06  1944   0.251E-02
   1 F= -.42148003E+03 E0= -.42148003E+03  d E =-.311122E-36
  in kB      -2.77158    -4.14915    -4.29161     0.00000     0.00000    20.66004
  largest force 56.8 meV/Å
point 4
DAV:  11    -0.421484620232E+03   -0.11752E-05   -0.12271E-05  3072   0.158E-02
   1 F= -.42148462E+03 E0= -.42148462E+03  d E =-.858852E-33
  in kB      -3.60854    -3.58327    -3.53199     0.00000     0.00000    20.30795
  largest force 32.8 meV/Å
point 5
DAV:   8    -0.421485061433E+03    0.77918E-06   -0.36565E-06  2408   0.148E-02
   1 F= -.42148506E+03 E0= -.42148506E+03  d E =-.612546E-31
  in kB      -4.21179    -4.34619    -4.04448     0.00000     0.00000    20.09695
  largest force 7.4 meV/Å
point 6
DAV:   9    -0.421484642658E+03    0.91647E-06   -0.36382E-06  2232   0.171E-02
   1 F= -.42148464E+03 E0= -.42148464E+03  d E =-.949771E-31
  in kB      -3.58548    -3.73557    -3.51479     0.00000     0.00000    20.03574
  largest force 17.4 meV/Å
point 7
DAV:   7    -0.421485117183E+03   -0.10318E-05   -0.16367E-05  3448   0.297E-02
   1 F= -.42148512E+03 E0= -.42148512E+03  d E =-.476400E-31
  in kB      -3.35595    -3.49939    -3.35058     0.00000     0.00000    19.98690
  largest force 10.9 meV/Å
point 8
DAV:   9    -0.421485006981E+03    0.12063E-05   -0.28017E-06  2040   0.132E-02
   1 F= -.42148501E+03 E0= -.42148501E+03  d E =-.879957E-30
  in kB      -3.55162    -3.71993    -3.55014     0.00000     0.00000    20.05305
  largest force 17.0 meV/Å
point 9
DAV:   7    -0.421485105413E+03    0.19748E-05   -0.42481E-06  2256   0.204E-02
   1 F= -.42148511E+03 E0= -.42148511E+03  d E =-.203187E-29
  in kB      -3.74109    -3.85595    -3.66325     0.00000     0.00000    19.97590
  largest force 3.8 meV/Å
```

The last point's cell, positions and forces are:

```
  volume of cell :      697.17
      direct lattice vectors                 reciprocal lattice vectors
     4.800064319  0.000000000  0.000848714     0.208328392  0.000000000  0.012157884
    -0.000000000  9.366773122  0.000000000    -0.000000000  0.106760352  0.000000000
    -0.904910035 -0.000000000 15.505861014    -0.000011403 -0.000000000  0.064491077

 POSITION                                       TOTAL-FORCE (eV/Angst)
 -----------------------------------------------------------------------------------
      0.71426      8.88404      1.57762        -0.001023      0.000405     -0.000535
      4.45369      7.68221      3.84405        -0.001199      0.001606      0.000744
      3.18090      0.48274     13.92909         0.001023     -0.000405      0.000535
      1.26952      9.31743     12.05873        -0.000460      0.002034     -0.002536
      1.23332      4.20065      6.17574         0.001023      0.000405      0.000535
      3.87493      5.41613      1.78986        -0.001719     -0.001658      0.001098
     -0.22685      4.63404     11.20049         0.000460      0.002034      0.002536
      2.66184      5.16612      9.33097        -0.001023     -0.000405     -0.000535
      2.08603      3.66174      1.52984        -0.000355      0.002422      0.000933
      1.48059      1.69995     10.18998        -0.000999     -0.000853      0.000109
     -0.13845      8.34513      6.22351         0.000355      0.002422     -0.000933
     -0.43793      6.38334     13.06924         0.000999     -0.000853     -0.000109
      1.87164      5.48170      3.37567         0.000999      0.000516     -0.000933
      4.12200      4.73273      4.30622        -0.000460     -0.002034     -0.002536
      2.02352      3.88508     12.13104        -0.000999     -0.000516      0.000933
      0.02023      3.95064     13.71685         0.001719      0.001658     -0.001098
      0.07594      0.79831      4.37768        -0.000999      0.000516      0.000933
      2.62564      0.04935      3.44798         0.000460     -0.002034      0.002536
      1.02244      8.63403      9.54237        -0.001719      0.001658      0.001098
      3.81922      8.56846     11.12903         0.000999     -0.000516     -0.000933
      2.87271      0.73274      5.96434         0.001719     -0.001658     -0.001098
      4.03361      1.02165      9.28319        -0.000355     -0.002422      0.000933
      2.29395      2.99882      3.91016         0.001199      0.001606     -0.000744
      1.80912      5.70503     13.97687         0.000355     -0.002422     -0.000933
      0.47101      8.59397     14.63972        -0.003387      0.000234      0.001640
      3.02685      7.77872     15.36641         0.001401     -0.000537     -0.000323
      0.86831      1.58805      0.14030        -0.001401      0.000537      0.000323
      3.42415      0.77280      0.86699         0.003387     -0.000234     -0.001640
      2.81588      3.09533      7.89365        -0.001401     -0.000537      0.000323
      0.57166      3.91058      8.61949         0.003387      0.000234     -0.001640
      3.32349      5.45619      6.88722        -0.003387     -0.000234      0.001640
      1.07927      6.27144      7.61306         0.001401      0.000537     -0.000323
      2.41456      7.66682      5.31673         0.000999      0.000853     -0.000109
      1.60120      6.36795     11.59655        -0.001199     -0.001606      0.000744
      4.33308      2.98344      2.43747        -0.000999      0.000853      0.000109
     -0.55854      1.68456     11.66266         0.001199     -0.001606     -0.000744
      3.38936      7.66134      8.58210        -0.000826     -0.000154      0.000065
      1.44179      6.38882      0.82874        -0.000826      0.000154      0.000065
      0.50579      1.70543      6.92461         0.000826      0.000154     -0.000065
      2.45337      2.97796     14.67797         0.000826     -0.000154     -0.000065
      3.24531      3.12123     10.22880         0.000264     -0.000029     -0.000852
      1.29774      1.56216      2.47545         0.000264      0.000029     -0.000852
      2.59742      7.80461     13.03126        -0.000264     -0.000029      0.000852
      0.64984      6.24554      5.27791        -0.000264      0.000029      0.000852
      0.76401      5.11337     12.59062         0.001252     -0.001498      0.002696
      3.61650      8.93679      4.83811         0.001252      0.001498      0.002696
      0.27865      0.42999     10.66860        -0.001252     -0.001498     -0.002696
      3.13114      4.25340      2.91609        -0.001252      0.001498     -0.002696
      1.94758      4.68339      7.75335        -0.000000      0.000000      0.000000
      0.00000      0.00000      0.00000        -0.000000      0.000000     -0.000000
 -----------------------------------------------------------------------------------
    total drift:                               -0.000000      0.000000      0.000000
```

The levels, in eV, are:

```
on the mesh  k = 0.0000 0.0000 0.0000  highest filled -1.8322  lowest empty 5.2098
```

The gap is 5.2098 − (-1.8322) = 7.0420 eV.

Step 4:

```
point 1
DAV:  12    -0.420605136323E+03   -0.13607E-05   -0.14685E-06  2072   0.989E-03
   1 F= -.42060514E+03 E0= -.42060514E+03  d E =-.111715E-34
  in kB      -7.53382    -1.02701    10.23144     0.00000     0.00000    55.77252
  largest force 779.6 meV/Å
point 2
DAV:  18    -0.421024021182E+03    0.22607E-05   -0.53669E-06  2672   0.144E-02
   1 F= -.42102402E+03 E0= -.42102402E+03  d E =-.640403E-30
  in kB      -1.26628    -2.81973    -1.05230     0.00000     0.00000    19.30612
  largest force 85.9 meV/Å
point 3
DAV:  15    -0.421058333895E+03    0.31585E-07   -0.12915E-05  2904   0.182E-02
   1 F= -.42105833E+03 E0= -.42105833E+03  d E =-.203292E-27
  in kB      -5.81858    -4.47400    -5.92148     0.00000     0.00000    16.16971
  largest force 126.2 meV/Å
point 4
DAV:  12    -0.421072742292E+03   -0.21651E-05   -0.10621E-05  3008   0.163E-02
   1 F= -.42107274E+03 E0= -.42107274E+03  d E =-.648482E-26
  in kB      -6.41225    -5.23502    -6.47687     0.00000     0.00000    14.87243
  largest force 98.8 meV/Å
point 5
DAV:  13    -0.421083808545E+03    0.25949E-06   -0.15827E-06  1960   0.103E-02
   1 F= -.42108381E+03 E0= -.42108381E+03  d E =-.331186E-32
  in kB      -5.73270    -4.79050    -5.11894     0.00000     0.00000    13.46567
  largest force 159.2 meV/Å
point 6
DAV:  13    -0.421091040012E+03    0.12210E-05   -0.34687E-06  2280   0.149E-02
   1 F= -.42109104E+03 E0= -.42109104E+03  d E =-.151254E-11
  in kB      -5.77889    -5.77897    -4.71376     0.00000     0.00000    12.14139
  largest force 143.9 meV/Å
point 7
DAV:  17    -0.421079929590E+03   -0.20008E-05   -0.86487E-06  2920   0.547E-02
   1 F= -.42107993E+03 E0= -.42107993E+03  d E =-.225629E-22
  in kB       0.54547    -2.67179     0.81444     0.00000     0.00000    10.43800
  largest force 261.0 meV/Å
point 8
DAV:  13    -0.421097589315E+03   -0.87717E-06   -0.13049E-05  3040   0.215E-02
   1 F= -.42109759E+03 E0= -.42109759E+03  d E =-.135227E-14
  in kB      -2.89076    -2.97335    -2.49799     0.00000     0.00000    11.20612
  largest force 38.5 meV/Å
point 9
DAV:  16    -0.421094259354E+03    0.15682E-05   -0.21351E-05  3744   0.331E-02
   1 F= -.42109426E+03 E0= -.42109426E+03  d E =-.259522E-14
  in kB      -1.73780    -2.16322    -2.04736     0.00000     0.00000    11.27181
  largest force 135.9 meV/Å
point 10
DAV:  20    -0.421097507936E+03   -0.15817E-05   -0.55526E-06  2080   0.165E-02
   1 F= -.42109751E+03 E0= -.42109751E+03  d E =-.809882E-13
  in kB      -3.47584    -3.82969    -4.01419     0.00000     0.00000    11.88073
  largest force 40.9 meV/Å
point 11
DAV:  11    -0.421098564255E+03    0.15654E-05   -0.92329E-06  2872   0.344E-02
   1 F= -.42109856E+03 E0= -.42109856E+03  d E =-.760236E-12
  in kB      -3.70154    -3.83291    -3.50648     0.00000     0.00000    12.26263
  largest force 23.1 meV/Å
point 12
DAV:   8    -0.421098923382E+03    0.21834E-06   -0.82452E-06  2752   0.345E-02
   1 F= -.42109892E+03 E0= -.42109892E+03  d E =-.390333E-12
  in kB      -3.69946    -3.79526    -3.41525     0.00000     0.00000    11.55954
  largest force 10.8 meV/Å
point 13
DAV:  20    -0.421004573140E+03    0.45131E-06   -0.14792E-06  2160   0.883E-03
   1 F= -.42100457E+03 E0= -.42100457E+03  d E =-.940635E-36
  in kB      -6.57579    -7.09050    -6.31906     0.00000     0.00000     4.90681
  largest force 264.6 meV/Å
point 14
DAV:  19    -0.421097589309E+03    0.13770E-06   -0.25304E-06  1976   0.997E-03
   1 F= -.42109759E+03 E0= -.42109759E+03  d E =-.723590E-13
  in kB      -6.79537    -7.06649    -7.05761     0.00000     0.00000    11.32697
  largest force 28.3 meV/Å
point 15
DAV:  17    -0.421078090038E+03   -0.62546E-06   -0.19857E-06  1904   0.925E-03
   1 F= -.42107809E+03 E0= -.42107809E+03  d E =-.413911E-17
  in kB      -2.37946    -3.12043    -4.07728     0.00000     0.00000    10.76564
  largest force 124.5 meV/Å
point 16
DAV:  12    -0.421096540580E+03    0.13293E-05   -0.74876E-06  2440   0.216E-02
   1 F= -.42109654E+03 E0= -.42109654E+03  d E =-.208697E-14
  in kB      -2.35980    -2.38700    -2.60548     0.00000     0.00000    11.18624
  largest force 31.8 meV/Å
point 17
DAV:   8    -0.421098212511E+03    0.73929E-06   -0.13449E-05  3568   0.265E-02
   1 F= -.42109821E+03 E0= -.42109821E+03  d E =-.343737E-14
  in kB      -2.94171    -2.89077    -2.93197     0.00000     0.00000    11.44257
  largest force 21.9 meV/Å
point 18
DAV:  11    -0.421098155406E+03   -0.91126E-06   -0.73867E-06  2536   0.169E-02
   1 F= -.42109816E+03 E0= -.42109816E+03  d E =-.821019E-14
  in kB      -2.63878    -3.18150    -2.72441     0.00000     0.00000    12.36755
  largest force 30.0 meV/Å
```

The last point's cell, positions and forces are:

```
  volume of cell :      695.71
      direct lattice vectors                 reciprocal lattice vectors
     4.791393187  0.000000000  0.000847167     0.208703394 -0.000000000  0.023582696
     0.000000000  9.490589506  0.000000000    -0.000000000  0.105367533  0.000000000
    -1.728737615 -0.000000000 15.299073630    -0.000011557  0.000000000  0.065362129

 POSITION                                       TOTAL-FORCE (eV/Angst)
 -----------------------------------------------------------------------------------
      0.87793      8.91353      1.45658         0.015099     -0.008722      0.011763
      4.24796      7.84345      3.78475         0.000896      0.007243      0.001363
      2.18472      0.57706     13.84334        -0.015099      0.008722     -0.011763
      0.56967      9.28038     11.84926        -0.003879     -0.001710     -0.005342
      0.65339      4.16823      6.19338        -0.015099     -0.008722     -0.011763
      3.60361      5.45850      1.64322         0.002741      0.005957     -0.002073
     -0.76708      4.53508     11.09977         0.003879     -0.001710      0.005342
      2.40926      5.32236      9.10654         0.015099      0.008722      0.011763
      1.88711      3.64359      1.46900        -0.005637     -0.005881     -0.004255
      0.90975      1.61928     10.09585        -0.002518     -0.011363      0.002319
     -0.35578      8.38889      6.18096         0.005637     -0.005881      0.004255
     -1.10716      6.36457     12.85319         0.002518     -0.011363     -0.002319
      1.58515      5.54987      3.21966        -0.003149      0.003311     -0.000812
      3.82974      4.95551      4.20015        -0.003879      0.001710     -0.005342
      1.47750      3.94072     12.08026         0.003149     -0.003311      0.000812
     -0.54095      4.03209     13.65670        -0.002741     -0.005957      0.002073
     -0.05383      0.80458      4.43030         0.003149      0.003311      0.000812
      2.49298      0.21021      3.45066         0.003879      0.001710      0.005342
      0.34354      8.77738      9.29233         0.002741     -0.005957     -0.002073
      3.11648      8.68601     10.86962        -0.003149     -0.003311     -0.000812
      2.71911      0.71320      6.00759        -0.002741      0.005957      0.002073
      3.41844      1.10170      9.11896        -0.005637      0.005881     -0.004255
      2.07476      3.09816      3.86606        -0.000896      0.007243     -0.001363
      1.17555      5.84700     13.83092         0.005637      0.005881      0.004255
     -0.60802      8.61042     14.20009        -0.000603      0.004794      0.011615
      2.04242      7.99115     15.23725         0.003252      0.011707      0.001429
      1.02023      1.49944      0.06267        -0.003252     -0.011707     -0.001429
      3.67067      0.88017      1.09984         0.000603     -0.004794     -0.011615
      2.55156      3.24585      7.71263        -0.003252      0.011707     -0.001429
      0.41061      3.86512      8.74895         0.000603      0.004794     -0.011615
      2.65205      5.62547      6.55097        -0.000603     -0.004794      0.011615
      0.51110      6.24474      7.58729         0.003252     -0.011707      0.001429
      2.15291      7.87131      5.20407         0.002518      0.011363     -0.002319
      0.98789      6.39243     11.43386         0.000896     -0.007243      0.001363
      4.16981      3.12602      2.44673        -0.002518      0.011363      0.002319
     -1.18530      1.64713     11.51517        -0.000896     -0.007243     -0.001363
      2.74747      7.85850      8.28925         0.000306     -0.002865     -0.004055
      1.21615      6.37739      0.63929         0.000306      0.002865     -0.004055
      0.31518      1.63209      7.01067        -0.000306      0.002865      0.004055
      1.84651      3.11320     14.66063        -0.000306     -0.002865      0.004055
      2.54416      3.16962     10.13536        -0.003162     -0.005539      0.003960
      1.01284      1.57568      2.48540        -0.003162      0.005539      0.003960
      2.04982      7.91491     12.81452         0.003162     -0.005539     -0.003960
      0.51849      6.32097      5.16456         0.003162      0.005539     -0.003960
      0.17765      5.15373     12.46426        -0.001218      0.007752      0.028959
      3.43772      9.08215      4.81514        -0.001218     -0.007752      0.028959
     -0.37506      0.40844     10.48478         0.001218      0.007752     -0.028959
      2.88500      4.33686      2.83566         0.001218     -0.007752     -0.028959
      1.53133      4.74529      7.64996         0.000000      0.000000      0.000000
      0.00000      0.00000      0.00000         0.000000      0.000000      0.000000
 -----------------------------------------------------------------------------------
    total drift:                               -0.000000      0.000000      0.000000
```

The levels, in eV, are:

```
on the mesh  k = 0.0000 0.0000 0.0000  highest filled -1.8728  lowest empty 5.2519
```

The gap is 5.2519 − (-1.8728) = 7.1247 eV.

The table follows the longest of each kind of bond that the unstrained crystal has, which are the contacts within 1.2 times an atom's nearest distance and under 1 Å longer than the sum of the covalent radii, or else under 1.1 times that sum, counting only a cation's distances to anions. Together, the steps are:

| strain (%) | stress (GPa) | energy (meV/atom) | volume (Å³/atom) | space group | gap on the mesh (eV) | longest Ca–F (Å) | longest Ge–F (Å) | longest K–F (Å) |
| --- | --- | --- | --- | --- | --- | --- | --- | --- |
| 0.00 | -0.007 | 0.00 | 13.859 | P21/c | 7.061 | 2.528 | 1.845 | 2.967 |
| 5.30 | 1.114 | 2.65 | 13.827 | P21/c | 7.043 | 2.444 | 1.842 | 2.956 |
| 10.56 | 1.923 | 9.84 | 13.845 | P21/c | 7.048 | 2.534 | 1.838 | 2.916 |
| 15.94 | 1.998 | 19.36 | 13.943 | P21/c | 7.042 | 2.781 | 1.834 | 3.012 |
| 21.21 | 1.237 | 27.09 | 13.914 | P21/c | 7.125 | 3.077 | 1.829 | 3.102 |

In the relaxed steps the other five stresses stay within 0.097 GPa of the unstrained cell's. The first step's rise in stress over its strain is 21.1 GPa, where the elastic tensor, calculated separately, gives 21.6 for a very small one. The work of a step is the mean of stress times volume at its two ends, times its logarithmic strain, summed over the components. Up to step 3 that comes to 18.6 meV per atom, against a rise in energy of 19.4.

The highest stress is 2.00 GPa, at step 3, so the peak lies at a strain between 10.6 and 21.2%. If the curve bends downwards, no step rises by more than the one before it, so the peak is at most 2 × 1.923 − 1.114 = 2.73 GPa. The strength is then 2.00 to 2.73 GPa. At step 4 the bond that has stretched most in proportion, which need not be the longest, is Ca–F, from 2.32 Å at rest to 3.08. By the last relaxed step a new bond has formed, K–F, from 3.28 Å at rest to 2.85, so the structure is rearranging and not only stretching. A contact that was no bond at rest counts as a new one once it comes from beyond 1.25 to within 1.15 times its atom's nearest distance at rest, or from beyond 1.5 to within 1.2, if it is then under 1 Å longer than the sum of the covalent radii.

### All the loads

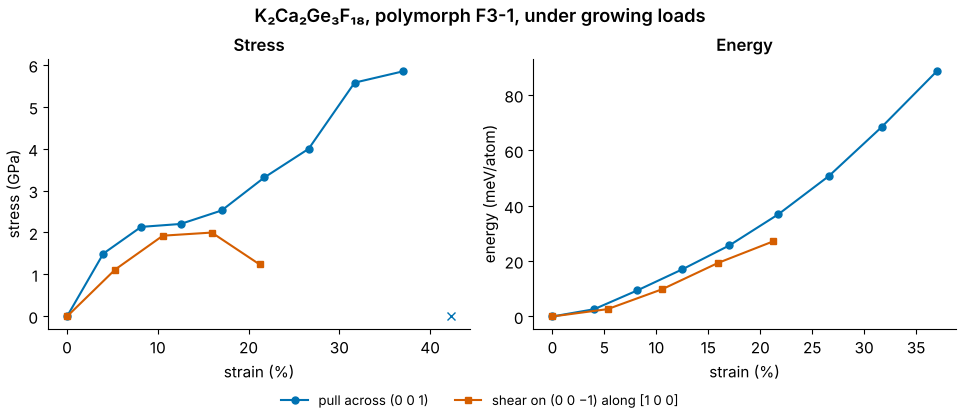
The stress (left) and the energy (right) of polymorph F3-1 along each load, with the other strains and the atoms relaxed at every step. A curve's peak, which lies near its highest point, is its ideal strength. A curve that ends without a peak gives only a lower bound on its strength. A cross at zero stress marks the strain of a further step, which isn't drawn since its atoms didn't settle.

In the pull across (0 0 1), step 8 stopped short of the limits, with a force of 28 meV/Å. In the pull across (0 0 1), the atoms were still moving when the last step stopped, with a force of 128 meV/Å. In the shear on (0 0 −1) along [1 0 0], step 4 stopped short of the limits, with a force of 30 meV/Å. These strengths are for a perfect crystal at 0 K, with its symmetry kept, and along these loads alone. The weakest direction may be another, and vibrations and flaws would lower them all. Their ranges come from the steps' size alone, and leave out the k-mesh and the functional's error.

A later test found these runs' Fourier grids rather coarse: on finer ones the unstrained cell's forces change by several times the relaxation's limit. So the values may be off by more than their error bars or ranges.

## Vibrations at the zone centre, in DFT: polymorph F3-1 of K2Ca2Ge3F18

### The relaxed cell

Frequencies are curvatures of the energy at its minimum, and a low one moves a lot with a small error in the structure. So the cell and the atoms were relaxed again with the settings that give the forces: r²SCAN+rVV10 in our DFT code, with projector-augmented waves up to 500 eV and a mesh of 5×3×2 k-points through Γ. All the runs here are without spin polarisation or spin–orbit coupling. Our DFT code's steps follow, between which the energy can also shift slightly as the basis follows the cell. The aim was forces under 0.004 eV/Å and stresses under 0.01 GPa.

| Step | Energy above the lowest (meV/atom) | Largest force component (eV/Å) | Pressure (GPa) |
| --- | --- | --- | --- |
| 1 | 0.100 | 0.0694 | -0.281 |
| 2 | 0.005 | 0.0089 | -0.026 |
| 3 | 0.000 | 0.0053 | -0.003 |
| 4 | 0.000 | 0.0012 | -0.001 |

The volume went from 13.865 to 13.858 Å³ per atom. The total energy at rest is -1369.1033 eV per atom, which compares only with runs of the same build and settings. The space group is P2_1/c and the point group 2/m. The gap on this mesh is 7.13 eV. The primitive cell that it returned, averaged over that symmetry, has these vectors, as rows in Å. They fix the Cartesian axes x, y and z of every tensor below:

```
 4.8315   0.0000  -0.0003
 0.0000   9.2127   0.0000
 1.5907   0.0000  15.5662
```

The conventional cell, to whose axes a, b and c the modes' labels refer, is:

```
 4.8315   0.0000  -0.0003
 0.0000   9.2127   0.0000
-3.2408   0.0000  15.5665
```

| Atom | Fractional coordinates in the primitive cell |
| --- | --- |
| F1 | 0.30485 0.73415 0.87054 |
| F2 | 0.09368 0.58142 0.09541 |
| F3 | 0.92429 0.63199 0.69154 |
| F4 | 0.89474 0.86801 0.48808 |
| F5 | 0.42429 0.36801 0.19154 |
| F6 | 0.39474 0.13199 0.98808 |
| F7 | 0.29046 0.29822 0.48844 |
| F8 | 0.80485 0.26585 0.37054 |
| F9 | 0.40071 0.05154 0.83711 |
| F10 | 0.90071 0.94846 0.33711 |
| F11 | 0.02856 0.79822 0.19118 |
| F12 | 0.10417 0.33675 0.64248 |
| F13 | 0.46589 0.32144 0.86631 |
| F14 | 0.02645 0.31851 0.96819 |
| F15 | 0.71486 0.16325 0.53714 |
| F16 | 0.22535 0.08142 0.58421 |
| F17 | 0.21486 0.83675 0.03714 |
| F18 | 0.79046 0.70178 0.98844 |
| F19 | 0.96589 0.67856 0.36631 |
| F20 | 0.52645 0.68149 0.46819 |
| F21 | 0.72535 0.91858 0.08421 |
| F22 | 0.51418 0.76585 0.30908 |
| F23 | 0.01418 0.23415 0.80908 |
| F24 | 0.52856 0.20178 0.69118 |
| F25 | 0.37099 0.54997 0.74865 |
| F26 | 0.91831 0.55154 0.84251 |
| F27 | 0.29257 0.81851 0.71142 |
| F28 | 0.85314 0.82144 0.81331 |
| F29 | 0.35314 0.17856 0.31331 |
| F30 | 0.41831 0.44846 0.34251 |
| F31 | 0.79257 0.18149 0.21142 |
| F32 | 0.87099 0.45003 0.24865 |
| F33 | 0.60417 0.66325 0.14248 |
| F34 | 0.59368 0.41858 0.59541 |
| F35 | 0.94804 0.04997 0.93097 |
| F36 | 0.44804 0.95003 0.43097 |
| K1 | 0.27178 0.06089 0.16149 |
| K2 | 0.77178 0.93911 0.66149 |
| K3 | 0.04724 0.56089 0.51813 |
| K4 | 0.54724 0.43911 0.01813 |
| Ca1 | 0.24493 0.59873 0.24490 |
| Ca2 | 0.74493 0.40127 0.74490 |
| Ca3 | 0.07410 0.09873 0.43472 |
| Ca4 | 0.57410 0.90127 0.93472 |
| Ge1 | 0.40951 0.25000 0.58981 |
| Ge2 | 0.90951 0.75000 0.08981 |
| Ge3 | 0.69909 0.81173 0.39853 |
| Ge4 | 0.19909 0.18827 0.89853 |
| Ge5 | 0.61993 0.31173 0.28109 |
| Ge6 | 0.11993 0.68827 0.78109 |

### Displaced cells and force constants

Each atom that symmetry doesn't relate to an earlier one was moved by 0.015 Å, in as many directions as its site's symmetry needs, and in both senses unless symmetry turns one into the other. That takes 75 cells, where there would be 300 without symmetry. Our DFT code returned these energies in eV (at zero smearing) and forces along x, y and z in eV/Å, with the shifts in Å:

```
at rest; energy -68455.166399
F1 0.00001 0.00010 0.00001
F2 0.00015 0.00009 0.00000
F3 -0.00034 -0.00023 -0.00032
F4 0.00034 0.00023 0.00032
F5 -0.00034 0.00023 -0.00032
F6 0.00034 -0.00023 0.00032
F7 0.00013 -0.00001 0.00043
F8 0.00001 -0.00010 0.00001
F9 0.00006 -0.00012 0.00006
F10 0.00006 0.00012 0.00006
F11 -0.00013 -0.00001 -0.00043
F12 0.00004 -0.00006 -0.00030
F13 0.00001 -0.00006 0.00022
F14 0.00013 0.00012 -0.00016
F15 -0.00004 0.00006 0.00030
F16 -0.00015 0.00009 0.00000
F17 -0.00004 -0.00006 0.00030
F18 0.00013 0.00001 0.00043
F19 0.00001 0.00006 0.00022
F20 0.00013 -0.00012 -0.00016
F21 -0.00015 -0.00009 0.00000
F22 -0.00001 -0.00010 -0.00001
F23 -0.00001 0.00010 -0.00001
F24 -0.00013 0.00001 -0.00043
F25 0.00025 -0.00045 -0.00029
F26 -0.00006 -0.00012 -0.00006
F27 -0.00013 0.00012 0.00016
F28 -0.00001 -0.00006 -0.00022
F29 -0.00001 0.00006 -0.00022
F30 -0.00006 0.00012 -0.00006
F31 -0.00013 -0.00012 0.00016
F32 0.00025 0.00045 -0.00029
F33 0.00004 0.00006 -0.00030
F34 0.00015 -0.00009 0.00000
F35 -0.00025 -0.00045 0.00029
F36 -0.00025 0.00045 0.00029
K1 0.00001 0.00009 0.00015
K2 0.00001 -0.00009 0.00015
K3 -0.00001 0.00009 -0.00015
K4 -0.00001 -0.00009 -0.00015
Ca1 -0.00001 -0.00013 0.00110
Ca2 -0.00001 0.00013 0.00110
Ca3 0.00001 -0.00013 -0.00110
Ca4 0.00001 0.00013 -0.00110
Ge1 0.00000 0.00000 0.00000
Ge2 0.00000 0.00000 0.00000
Ge3 -0.00018 -0.00055 -0.00071
Ge4 -0.00018 0.00055 -0.00071
Ge5 0.00018 -0.00055 0.00071
Ge6 0.00018 0.00055 0.00071

F1 moved by 0.01500 0.00000 0.00000; energy -68455.165313
F1 -0.14424 -0.04854 -0.11383
F2 0.00025 -0.00068 0.00069
F3 0.00094 0.00058 0.00223
F4 0.00052 0.00026 0.00122
F5 -0.00021 0.00011 0.00026
F6 -0.00062 0.00188 -0.00018
F7 0.00033 0.00004 0.00121
F8 0.00027 -0.00028 0.00077
F9 -0.00101 0.00230 -0.00187
F10 0.00000 0.00008 0.00077
F11 0.00014 -0.00024 0.00088
F12 -0.00028 0.00034 0.00011
F13 0.00078 0.00130 -0.00133
F14 -0.00010 0.00083 -0.00106
F15 -0.00022 0.00013 0.00081
F16 -0.00021 -0.00016 0.00047
F17 -0.00250 -0.00009 0.00256
F18 0.00499 -0.00084 -0.00026
F19 -0.00017 0.00020 0.00100
F20 0.00000 -0.00033 0.00061
F21 0.00016 -0.00028 0.00139
F22 0.00030 0.00009 0.00090
F23 -0.00104 0.00161 -0.00168
F24 0.00002 0.00036 -0.00052
F25 -0.00616 0.00003 -0.00151
F26 0.02070 0.02030 0.00504
F27 -0.00387 -0.00234 0.00495
F28 0.04249 -0.01321 0.00481
F29 -0.00016 -0.00005 0.00044
F30 -0.00009 0.00012 0.00055
F31 -0.00025 0.00013 0.00074
F32 0.00013 0.00026 0.00016
F33 -0.00024 -0.00037 0.00035
F34 0.00032 0.00033 0.00057
F35 0.00207 0.00161 -0.00129
F36 -0.00033 0.00053 0.00081
K1 0.00007 -0.00042 -0.00077
K2 -0.00027 0.00078 -0.00029
K3 0.00001 0.00002 -0.00120
K4 -0.00063 0.00115 0.00004
Ca1 -0.00006 0.00024 -0.00072
Ca2 -0.00143 -0.00321 0.00061
Ca3 -0.00002 -0.00011 -0.00271
Ca4 0.00675 0.01040 0.01186
Ge1 0.00012 -0.00047 -0.00135
Ge2 0.00117 0.00211 -0.00292
Ge3 -0.00023 -0.00063 -0.00347
Ge4 0.00118 -0.00418 0.00369
Ge5 0.00020 -0.00044 -0.00145
Ge6 0.08039 0.02874 0.08791

F1 moved by -0.01500 0.00000 0.00000; energy -68455.165296
F1 0.14755 0.04986 0.11988
F2 0.00007 0.00086 -0.00069
F3 -0.00158 -0.00102 -0.00288
F4 0.00016 0.00020 -0.00058
F5 -0.00047 0.00031 -0.00088
F6 0.00127 -0.00231 0.00081
F7 -0.00007 -0.00006 -0.00032
F8 -0.00026 0.00007 -0.00075
F9 0.00110 -0.00255 0.00197
F10 0.00011 0.00016 -0.00064
F11 -0.00040 0.00021 -0.00175
F12 0.00035 -0.00044 -0.00070
F13 -0.00076 -0.00140 0.00175
F14 0.00037 -0.00057 0.00073
F15 0.00015 -0.00002 -0.00021
F16 -0.00010 0.00034 -0.00046
F17 0.00241 -0.00006 -0.00202
F18 -0.00469 0.00083 0.00129
F19 0.00019 -0.00008 -0.00056
F20 0.00027 0.00008 -0.00092
F21 -0.00046 0.00010 -0.00135
F22 -0.00031 -0.00029 -0.00090
F23 0.00101 -0.00139 0.00165
F24 -0.00028 -0.00034 -0.00036
F25 0.00663 -0.00068 0.00114
F26 -0.02120 -0.02116 -0.00531
F27 0.00372 0.00251 -0.00442
F28 -0.04311 0.01365 -0.00587
F29 0.00013 0.00016 -0.00088
F30 -0.00003 0.00011 -0.00066
F31 -0.00002 -0.00037 -0.00041
F32 0.00037 0.00063 -0.00075
F33 0.00029 0.00044 -0.00092
F34 -0.00002 -0.00050 -0.00056
F35 -0.00252 -0.00247 0.00187
F36 -0.00018 0.00037 -0.00021
K1 -0.00004 0.00060 0.00106
K2 0.00030 -0.00095 0.00061
K3 -0.00003 0.00016 0.00089
K4 0.00061 -0.00133 -0.00034
Ca1 0.00004 -0.00050 0.00290
Ca2 0.00147 0.00346 0.00165
Ca3 0.00004 -0.00013 0.00048
Ca4 -0.00619 -0.00938 -0.01351
Ge1 -0.00011 0.00046 0.00134
Ge2 -0.00124 -0.00210 0.00287
Ge3 -0.00014 -0.00047 0.00201
Ge4 -0.00155 0.00524 -0.00504
Ge5 0.00016 -0.00065 0.00284
Ge6 -0.08304 -0.02960 -0.09289

F1 moved by 0.00000 0.01500 0.00000; energy -68455.165767
F1 -0.04946 -0.08453 -0.05861
F2 0.00048 -0.00131 -0.00016
F3 0.00035 -0.00332 0.00167
F4 0.00038 0.00012 0.00058
F5 -0.00031 0.00032 -0.00020
F6 -0.00020 0.00296 0.00080
F7 0.00037 0.00041 0.00126
F8 0.00019 -0.00014 0.00056
F9 -0.00062 0.00965 -0.00065
F10 0.00002 0.00010 0.00052
F11 0.00004 -0.00064 0.00084
F12 -0.00055 0.00133 0.00085
F13 0.00177 0.00486 -0.00160
F14 -0.00013 0.00278 -0.00055
F15 -0.00028 0.00066 0.00068
F16 0.00003 0.00090 0.00009
F17 -0.00222 -0.00150 0.00630
F18 0.00079 -0.00348 -0.00003
F19 -0.00006 0.00000 0.00074
F20 -0.00001 -0.00051 0.00041
F21 0.00030 -0.00102 0.00171
F22 0.00018 -0.00007 0.00060
F23 -0.00152 0.00371 -0.00216
F24 0.00000 0.00175 -0.00057
F25 -0.00237 0.01560 0.02296
F26 0.02003 0.01275 0.00619
F27 -0.00190 -0.00468 -0.00955
F28 -0.00443 -0.00680 -0.00803
F29 -0.00007 0.00013 0.00026
F30 -0.00009 0.00013 0.00035
F31 -0.00028 0.00028 0.00067
F32 0.00019 0.00039 -0.00006
F33 -0.00019 -0.00072 0.00003
F34 0.00031 0.00117 0.00139
F35 0.00175 0.00449 -0.00030
F36 -0.00031 0.00049 0.00057
K1 0.00005 -0.00053 -0.00093
K2 -0.00020 -0.00005 0.00179
K3 0.00001 0.00044 -0.00132
K4 0.00034 -0.00128 0.00239
Ca1 -0.00005 0.00045 0.00013
Ca2 0.00164 -0.00806 -0.00157
Ca3 -0.00001 -0.00053 -0.00209
Ca4 0.01286 0.01834 0.00768
Ge1 0.00018 -0.00368 -0.00178
Ge2 0.00157 0.00571 -0.00229
Ge3 -0.00011 -0.00017 -0.00235
Ge4 0.00058 -0.01495 0.00140
Ge5 0.00028 -0.00094 -0.00070
Ge6 0.02068 0.04899 0.03209

F1 moved by 0.00000 -0.01500 0.00000; energy -68455.165768
F1 0.04891 0.08388 0.05852
F2 -0.00017 0.00148 0.00016
F3 -0.00099 0.00293 -0.00228
F4 0.00030 0.00034 0.00008
F5 -0.00037 0.00010 -0.00043
F6 0.00087 -0.00339 -0.00015
F7 -0.00010 -0.00043 -0.00037
F8 -0.00017 -0.00007 -0.00054
F9 0.00077 -0.00965 0.00072
F10 0.00009 0.00014 -0.00039
F11 -0.00030 0.00061 -0.00169
F12 0.00062 -0.00143 -0.00145
F13 -0.00174 -0.00495 0.00202
F14 0.00040 -0.00252 0.00022
F15 0.00020 -0.00056 -0.00007
F16 -0.00034 -0.00073 -0.00008
F17 0.00212 0.00134 -0.00563
F18 -0.00051 0.00348 0.00086
F19 0.00008 0.00012 -0.00029
F20 0.00027 0.00027 -0.00072
F21 -0.00060 0.00081 -0.00167
F22 -0.00019 -0.00013 -0.00060
F23 0.00148 -0.00348 0.00212
F24 -0.00027 -0.00173 -0.00032
F25 0.00292 -0.01670 -0.02413
F26 -0.02061 -0.01316 -0.00643
F27 0.00165 0.00480 0.01001
F28 0.00455 0.00647 0.00756
F29 0.00004 -0.00001 -0.00069
F30 -0.00004 0.00011 -0.00046
F31 0.00001 -0.00051 -0.00034
F32 0.00032 0.00050 -0.00053
F33 0.00025 0.00079 -0.00061
F34 0.00000 -0.00135 -0.00140
F35 -0.00224 -0.00533 0.00088
F36 -0.00020 0.00040 0.00004
K1 -0.00003 0.00071 0.00122
K2 0.00023 -0.00010 -0.00150
K3 -0.00004 -0.00026 0.00100
K4 -0.00037 0.00108 -0.00269
Ca1 0.00003 -0.00071 0.00205
Ca2 -0.00166 0.00828 0.00381
Ca3 0.00003 0.00029 -0.00014
Ca4 -0.01194 -0.01734 -0.00911
Ge1 -0.00017 0.00370 0.00178
Ge2 -0.00155 -0.00565 0.00227
Ge3 -0.00026 -0.00093 0.00087
Ge4 -0.00092 0.01594 -0.00279
Ge5 0.00008 -0.00015 0.00209
Ge6 -0.02048 -0.04730 -0.03075

F1 moved by 0.00152 0.00000 0.01492; energy -68455.164651
F1 -0.12604 -0.06126 -0.21926
F2 0.00053 -0.00183 0.00253
F3 0.00266 0.00205 0.00118
F4 0.00089 0.00032 0.00298
F5 0.00008 -0.00024 0.00145
F6 -0.00077 0.00266 -0.00172
F7 0.00072 0.00006 0.00265
F8 0.00079 -0.00067 0.00223
F9 -0.00028 0.00098 -0.00506
F10 -0.00009 0.00002 0.00213
F11 0.00044 -0.00032 0.00347
F12 -0.00022 0.00106 0.00064
F13 0.00124 0.00187 -0.00382
F14 0.00032 0.00023 -0.00245
F15 -0.00060 0.00028 0.00177
F16 -0.00037 -0.00094 0.00140
F17 -0.00330 0.00387 0.01419
F18 -0.00033 -0.00106 0.00481
F19 -0.00057 0.00053 0.00258
F20 -0.00029 -0.00071 0.00218
F21 -0.00064 0.00117 0.00222
F22 0.00092 0.00052 0.00274
F23 -0.00177 0.00239 -0.00428
F24 -0.00017 0.00038 -0.00091
F25 -0.00405 0.02411 0.01611
F26 0.00932 0.00851 -0.00656
F27 0.00495 -0.01083 0.02865
F28 0.01890 -0.00983 -0.00744
F29 -0.00045 -0.00032 0.00170
F30 -0.00014 0.00010 0.00176
F31 -0.00042 0.00044 0.00174
F32 -0.00016 -0.00023 0.00112
F33 -0.00097 -0.00096 0.00240
F34 0.00036 0.00133 0.00163
F35 0.00294 0.00427 -0.00294
F36 -0.00047 0.00068 0.00185
K1 0.00005 -0.00140 -0.00212
K2 0.00042 0.00279 -0.00108
K3 -0.00006 -0.00020 -0.00316
K4 -0.00096 0.00324 0.00033
Ca1 -0.00018 0.00093 -0.00465
Ca2 0.00213 -0.00727 0.00491
Ca3 -0.00012 -0.00002 -0.00581
Ca4 0.00357 0.00208 0.01656
Ge1 0.00034 -0.00122 -0.00375
Ge2 0.00429 0.00252 -0.01357
Ge3 -0.00027 -0.00087 -0.00898
Ge4 -0.00071 -0.00597 0.01152
Ge5 0.00023 0.00012 -0.00565
Ge6 0.08831 0.03662 0.16175

F1 moved by -0.00152 0.00000 -0.01492; energy -68455.164585
F1 0.13630 0.06538 0.23138
F2 -0.00022 0.00199 -0.00252
F3 -0.00334 -0.00249 -0.00176
F4 -0.00021 0.00014 -0.00234
F5 -0.00076 0.00066 -0.00208
F6 0.00143 -0.00310 0.00232
F7 -0.00045 -0.00008 -0.00176
F8 -0.00077 0.00046 -0.00221
F9 0.00040 -0.00130 0.00514
F10 0.00021 0.00022 -0.00201
F11 -0.00071 0.00030 -0.00432
F12 0.00028 -0.00116 -0.00122
F13 -0.00120 -0.00198 0.00424
F14 -0.00005 0.00002 0.00211
F15 0.00053 -0.00017 -0.00116
F16 0.00006 0.00114 -0.00139
F17 0.00315 -0.00381 -0.01314
F18 0.00060 0.00106 -0.00391
F19 0.00060 -0.00042 -0.00213
F20 0.00056 0.00047 -0.00250
F21 0.00032 -0.00134 -0.00222
F22 -0.00093 -0.00072 -0.00274
F23 0.00175 -0.00218 0.00426
F24 -0.00008 -0.00036 0.00006
F25 0.00472 -0.02570 -0.01711
F26 -0.00937 -0.00866 0.00663
F27 -0.00534 0.01156 -0.02943
F28 -0.01914 0.00979 0.00722
F29 0.00042 0.00044 -0.00214
F30 0.00002 0.00013 -0.00187
F31 0.00015 -0.00068 -0.00142
F32 0.00067 0.00111 -0.00171
F33 0.00103 0.00104 -0.00298
F34 -0.00005 -0.00151 -0.00163
F35 -0.00340 -0.00514 0.00349
F36 -0.00004 0.00021 -0.00125
K1 -0.00002 0.00157 0.00241
K2 -0.00040 -0.00297 0.00135
K3 0.00003 0.00038 0.00285
K4 0.00093 -0.00340 -0.00060
Ca1 0.00016 -0.00118 0.00683
Ca2 -0.00218 0.00749 -0.00278
Ca3 0.00013 -0.00023 0.00358
Ca4 -0.00312 -0.00132 -0.01838
Ge1 -0.00034 0.00121 0.00371
Ge2 -0.00420 -0.00248 0.01351
Ge3 -0.00010 -0.00023 0.00752
Ge4 0.00032 0.00707 -0.01284
Ge5 0.00014 -0.00121 0.00706
Ge6 -0.09849 -0.04005 -0.17213

F2 moved by 0.01500 0.00000 0.00000; energy -68455.165478
F1 0.00010 0.00043 0.00038
F2 -0.12262 0.09859 0.00014
F3 -0.00028 -0.00006 -0.00004
F4 0.00035 0.00029 0.00040
F5 0.00228 -0.00184 0.00239
F6 0.00047 -0.00119 0.00007
F7 0.00018 -0.00007 0.00067
F8 0.00018 -0.00026 0.00019
F9 0.00030 -0.00077 0.00017
F10 0.00012 0.00004 -0.00025
F11 -0.00668 -0.00176 -0.00356
F12 0.00000 -0.00001 -0.00019
F13 -0.00003 -0.00037 -0.00033
F14 0.00046 -0.00082 -0.00108
F15 -0.00007 0.00003 0.00043
F16 -0.00017 0.00001 0.00011
F17 -0.00398 0.00685 -0.00194
F18 0.01398 -0.01206 0.01674
F19 -0.00057 0.00065 0.00057
F20 0.00010 -0.00002 -0.00013
F21 0.00032 -0.00291 -0.00029
F22 0.00031 0.00035 -0.00052
F23 -0.00007 -0.00009 -0.00021
F24 -0.00010 -0.00002 -0.00036
F25 0.00011 -0.00018 -0.00017
F26 -0.00008 0.00049 0.00034
F27 -0.00023 0.00008 0.00041
F28 -0.00025 -0.00003 0.00056
F29 -0.00026 -0.00062 0.00022
F30 0.00031 -0.00020 0.00064
F31 0.00030 -0.00094 0.00009
F32 0.00015 0.00190 -0.00202
F33 0.05172 -0.00558 -0.01483
F34 0.00018 -0.00006 0.00012
F35 -0.00080 -0.00141 0.00039
F36 -0.00018 0.00034 0.00026
K1 -0.00001 0.00145 0.00034
K2 0.00001 0.00004 -0.00009
K3 0.00001 0.00002 -0.00041
K4 0.00180 -0.00465 -0.00231
Ca1 -0.00040 -0.00407 -0.00050
Ca2 -0.00012 -0.00030 0.00116
Ca3 0.00006 0.00026 -0.00140
Ca4 -0.00193 0.00303 -0.00238
Ge1 -0.00002 0.00007 -0.00047
Ge2 0.06610 -0.07688 0.00843
Ge3 0.00004 -0.00101 -0.00029
Ge4 -0.00008 0.00296 0.00042
Ge5 -0.00171 0.00053 -0.00122
Ge6 0.00070 -0.00023 -0.00065

F2 moved by -0.01500 0.00000 0.00000; energy -68455.165464
F1 -0.00008 -0.00021 -0.00036
F2 0.12473 -0.10326 0.00008
F3 -0.00040 -0.00038 -0.00059
F4 0.00032 0.00017 0.00023
F5 -0.00290 0.00219 -0.00295
F6 0.00020 0.00070 0.00057
F7 0.00008 0.00004 0.00020
F8 -0.00016 0.00005 -0.00018
F9 -0.00018 0.00053 -0.00004
F10 0.00000 0.00020 0.00035
F11 0.00649 0.00147 0.00247
F12 0.00008 -0.00010 -0.00041
F13 0.00005 0.00024 0.00076
F14 -0.00018 0.00106 0.00076
F15 0.00000 0.00008 0.00017
F16 -0.00014 0.00017 -0.00011
F17 0.00376 -0.00719 0.00265
F18 -0.01385 0.01235 -0.01627
F19 0.00059 -0.00052 -0.00013
F20 0.00017 -0.00022 -0.00020
F21 -0.00059 0.00273 0.00029
F22 -0.00031 -0.00055 0.00051
F23 0.00005 0.00029 0.00020
F24 -0.00016 0.00004 -0.00051
F25 0.00040 -0.00071 -0.00042
F26 -0.00004 -0.00071 -0.00046
F27 -0.00004 0.00017 -0.00009
F28 0.00022 -0.00008 -0.00099
F29 0.00022 0.00073 -0.00065
F30 -0.00043 0.00043 -0.00076
F31 -0.00055 0.00068 0.00022
F32 0.00040 -0.00099 0.00140
F33 -0.05246 0.00635 0.01491
F34 0.00013 -0.00013 -0.00012
F35 0.00028 0.00050 0.00022
F36 -0.00032 0.00055 0.00034
K1 0.00005 -0.00123 -0.00004
K2 0.00002 -0.00022 0.00039
K3 -0.00003 0.00016 0.00011
K4 -0.00156 0.00423 0.00180
Ca1 0.00054 0.00376 0.00280
Ca2 0.00010 0.00057 0.00105
Ca3 -0.00004 -0.00050 -0.00081
Ca4 0.00198 -0.00277 0.00013
Ge1 0.00002 -0.00006 0.00047
Ge2 -0.06744 0.08161 -0.00871
Ge3 -0.00042 -0.00010 -0.00112
Ge4 -0.00028 -0.00181 -0.00185
Ge5 0.00202 -0.00161 0.00261
Ge6 -0.00035 0.00130 0.00207

F2 moved by 0.00000 0.01500 0.00000; energy -68455.164542
F1 -0.00076 -0.00130 -0.00183
F2 0.10582 -0.25018 -0.00101
F3 -0.00040 -0.00067 -0.00043
F4 0.00042 0.00022 0.00070
F5 -0.00358 0.00322 -0.00562
F6 -0.00036 0.00384 -0.00022
F7 0.00009 0.00017 0.00008
F8 -0.00041 0.00116 -0.00138
F9 -0.00044 0.00158 -0.00034
F10 -0.00020 0.00086 0.00186
F11 -0.00125 0.02470 0.02609
F12 0.00001 -0.00007 -0.00028
F13 -0.00022 0.00095 0.00173
F14 -0.00134 0.00579 0.00468
F15 -0.00006 0.00025 0.00018
F16 -0.00007 0.00039 -0.00004
F17 0.00946 0.02992 -0.01534
F18 -0.01157 0.00021 -0.01070
F19 0.00049 -0.00125 0.00056
F20 0.00005 -0.00056 0.00019
F21 -0.00297 0.00349 -0.00042
F22 -0.00021 -0.00103 0.00126
F23 0.00024 0.00092 0.00100
F24 -0.00011 0.00017 -0.00034
F25 0.00048 -0.00121 -0.00044
F26 -0.00040 -0.00167 0.00020
F27 -0.00003 0.00012 -0.00033
F28 0.00049 -0.00062 -0.00150
F29 0.00078 0.00196 -0.00117
F30 0.00091 -0.00092 -0.00173
F31 -0.00083 0.00304 0.00029
F32 0.00298 0.00269 -0.00718
F33 -0.01352 -0.00755 0.00611
F34 0.00012 -0.00018 -0.00007
F35 0.00102 0.00334 -0.00054
F36 -0.00063 0.00095 0.00070
K1 -0.00044 -0.00575 -0.00098
K2 0.00001 -0.00036 0.00038
K3 -0.00003 0.00050 0.00006
K4 -0.00251 0.00225 -0.00257
Ca1 0.00251 0.01586 0.00689
Ca2 0.00006 0.00086 0.00008
Ca3 -0.00005 -0.00195 -0.00093
Ca4 -0.00173 -0.00432 0.00585
Ge1 0.00005 -0.00038 0.00034
Ge2 -0.08307 0.18290 -0.00679
Ge3 0.00004 0.00040 -0.00391
Ge4 0.00115 -0.00920 -0.00373
Ge5 -0.00047 -0.00700 0.00791
Ge6 0.00047 0.00345 0.00265

F2 moved by 0.00000 -0.01500 0.00000; energy -68455.164614
F1 0.00078 0.00150 0.00185
F2 -0.09622 0.23546 0.00167
F3 -0.00027 0.00023 -0.00021
F4 0.00025 0.00022 -0.00007
F5 0.00297 -0.00282 0.00508
F6 0.00104 -0.00432 0.00085
F7 0.00017 -0.00019 0.00079
F8 0.00042 -0.00136 0.00139
F9 0.00056 -0.00182 0.00046
F10 0.00031 -0.00063 -0.00174
F11 0.00095 -0.02401 -0.02603
F12 0.00007 -0.00004 -0.00033
F13 0.00025 -0.00107 -0.00131
F14 0.00162 -0.00561 -0.00507
F15 -0.00001 -0.00014 0.00041
F16 -0.00024 -0.00021 0.00004
F17 -0.00914 -0.02900 0.01537
F18 0.01176 -0.00035 0.01148
F19 -0.00046 0.00135 -0.00014
F20 0.00022 0.00032 -0.00053
F21 0.00267 -0.00375 0.00044
F22 0.00017 0.00080 -0.00130
F23 -0.00026 -0.00071 -0.00103
F24 -0.00015 -0.00015 -0.00054
F25 0.00002 0.00032 -0.00015
F26 0.00028 0.00145 -0.00031
F27 -0.00024 0.00012 0.00065
F28 -0.00052 0.00050 0.00106
F29 -0.00081 -0.00184 0.00074
F30 -0.00105 0.00120 0.00161
F31 0.00057 -0.00328 0.00005
F32 -0.00247 -0.00173 0.00665
F33 0.01354 0.00736 -0.00671
F34 0.00019 0.00000 0.00006
F35 -0.00154 -0.00425 0.00113
F36 0.00012 -0.00006 -0.00011
K1 0.00046 0.00595 0.00126
K2 0.00002 0.00018 -0.00007
K3 0.00001 -0.00032 -0.00035
K4 0.00261 -0.00258 0.00217
Ca1 -0.00252 -0.01626 -0.00455
Ca2 -0.00008 -0.00060 0.00213
Ca3 0.00006 0.00171 -0.00128
Ca4 0.00171 0.00464 -0.00805
Ge1 -0.00005 0.00039 -0.00032
Ge2 0.07342 -0.16899 0.00576
Ge3 -0.00040 -0.00147 0.00251
Ge4 -0.00153 0.01033 0.00236
Ge5 0.00082 0.00586 -0.00655
Ge6 -0.00011 -0.00236 -0.00124

F2 moved by 0.00152 0.00000 0.01492; energy -68455.165856
F1 0.00071 -0.00002 0.00251
F2 -0.01276 0.00915 -0.07174
F3 0.00011 0.00000 0.00178
F4 0.00075 0.00071 0.00218
F5 0.00070 -0.00251 -0.00154
F6 -0.00008 -0.00029 -0.00083
F7 0.00060 -0.00007 0.00234
F8 0.00059 -0.00152 0.00160
F9 0.00022 -0.00058 0.00075
F10 0.00018 0.00092 0.00126
F11 -0.00396 0.02720 0.00650
F12 -0.00059 0.00033 0.00134
F13 -0.00015 0.00031 0.00106
F14 -0.00035 0.00260 0.00097
F15 -0.00060 0.00037 0.00187
F16 -0.00005 0.00012 0.00137
F17 -0.00324 -0.01510 -0.00239
F18 0.01928 -0.01561 0.01154
F19 -0.00123 0.00133 0.00282
F20 -0.00022 -0.00043 0.00153
F21 -0.00039 -0.00083 -0.00513
F22 0.00140 0.00164 0.00203
F23 0.00045 0.00000 0.00133
F24 0.00034 0.00011 0.00139
F25 -0.00012 0.00011 0.00105
F26 -0.00009 0.00008 0.00202
F27 -0.00043 -0.00050 0.00191
F28 -0.00021 -0.00023 0.00158
F29 -0.00031 -0.00081 -0.00001
F30 0.00037 -0.00194 0.00145
F31 0.00026 -0.00188 -0.00128
F32 -0.00499 -0.00664 0.00615
F33 -0.00066 0.00563 -0.00959
F34 0.00028 -0.00003 0.00146
F35 -0.00047 -0.00078 0.00039
F36 -0.00056 0.00107 0.00135
K1 -0.00037 0.00004 0.00361
K2 0.00006 0.00026 -0.00191
K3 0.00005 0.00038 -0.00250
K4 -0.00379 -0.00075 0.00517
Ca1 -0.00145 0.00186 0.00598
Ca2 -0.00013 -0.00086 -0.00270
Ca3 -0.00019 -0.00049 -0.00414
Ca4 -0.00011 0.00490 -0.00231
Ge1 0.00000 -0.00038 -0.00568
Ge2 0.00844 -0.01040 0.04925
Ge3 0.00007 -0.00285 -0.00673
Ge4 0.00054 -0.00076 -0.00247
Ge5 0.00211 0.00656 0.00013
Ge6 -0.00004 0.00054 -0.00674

F2 moved by -0.00152 0.00000 -0.01492; energy -68455.165863
F1 -0.00068 0.00024 -0.00248
F2 0.01235 -0.00866 0.07028
F3 -0.00078 -0.00044 -0.00241
F4 -0.00007 -0.00025 -0.00154
F5 -0.00135 0.00290 0.00089
F6 0.00076 -0.00019 0.00148
F7 -0.00034 0.00005 -0.00145
F8 -0.00057 0.00129 -0.00158
F9 -0.00010 0.00034 -0.00062
F10 -0.00006 -0.00068 -0.00115
F11 0.00360 -0.02672 -0.00738
F12 0.00066 -0.00044 -0.00194
F13 0.00017 -0.00043 -0.00062
F14 0.00062 -0.00240 -0.00131
F15 0.00053 -0.00026 -0.00127
F16 -0.00026 0.00006 -0.00137
F17 0.00314 0.01493 0.00316
F18 -0.01946 0.01598 -0.01089
F19 0.00123 -0.00118 -0.00236
F20 0.00049 0.00019 -0.00185
F21 0.00010 0.00060 0.00513
F22 -0.00139 -0.00181 -0.00204
F23 -0.00046 0.00020 -0.00133
F24 -0.00061 -0.00009 -0.00225
F25 0.00063 -0.00100 -0.00164
F26 -0.00003 -0.00030 -0.00214
F27 0.00016 0.00074 -0.00159
F28 0.00018 0.00013 -0.00200
F29 0.00028 0.00091 -0.00044
F30 -0.00048 0.00213 -0.00155
F31 -0.00052 0.00161 0.00157
F32 0.00537 0.00736 -0.00655
F33 0.00103 -0.00557 0.00873
F34 0.00003 -0.00016 -0.00145
F35 -0.00004 -0.00013 0.00022
F36 0.00005 -0.00018 -0.00075
K1 0.00040 0.00018 -0.00328
K2 -0.00004 -0.00045 0.00220
K3 -0.00007 -0.00020 0.00218
K4 0.00380 0.00050 -0.00547
Ca1 0.00188 -0.00208 -0.00254
Ca2 0.00011 0.00113 0.00489
Ca3 0.00020 0.00026 0.00193
Ca4 0.00015 -0.00463 0.00004
Ge1 0.00000 0.00038 0.00565
Ge2 -0.00792 0.00956 -0.04891
Ge3 -0.00044 0.00171 0.00530
Ge4 -0.00092 0.00189 0.00102
Ge5 -0.00172 -0.00756 0.00133
Ge6 0.00040 0.00054 0.00814

F3 moved by 0.01500 0.00000 0.00000; energy -68455.165450
F1 0.00126 0.00078 0.00290
F2 0.00021 0.00003 0.00044
F3 -0.12670 -0.03619 -0.07697
F4 0.00034 -0.00019 0.00073
F5 -0.00024 0.00017 0.00016
F6 0.00038 -0.00011 0.00061
F7 0.00044 0.00056 0.00075
F8 0.00014 -0.00013 0.00042
F9 -0.00009 0.00074 0.00033
F10 0.00003 0.00001 0.00041
F11 0.00000 -0.00003 0.00013
F12 -0.00020 -0.00080 -0.00115
F13 0.00057 -0.00021 -0.00045
F14 0.00023 -0.00005 -0.00018
F15 -0.00018 0.00061 0.00041
F16 -0.00002 0.00080 -0.00044
F17 -0.00022 -0.00007 0.00085
F18 0.00029 0.00010 0.00116
F19 -0.00006 0.00004 0.00075
F20 0.00015 -0.00059 0.00047
F21 -0.00014 -0.00001 0.00040
F22 0.00017 -0.00006 0.00053
F23 -0.00094 0.00064 -0.00101
F24 0.00026 0.00094 -0.00091
F25 0.04499 -0.01476 0.00962
F26 -0.00734 -0.00323 0.00279
F27 0.02232 0.02492 0.00368
F28 -0.00521 -0.00148 -0.00236
F29 -0.00008 0.00003 0.00014
F30 -0.00012 0.00022 0.00038
F31 -0.00019 -0.00001 0.00052
F32 0.00020 0.00039 0.00001
F33 -0.00016 -0.00007 0.00021
F34 0.00272 0.00314 0.00074
F35 -0.00017 -0.00015 0.00031
F36 -0.00017 0.00029 0.00041
K1 0.00003 0.00000 -0.00034
K2 0.00000 0.00111 0.00142
K3 0.00155 -0.00029 -0.00270
K4 0.00005 0.00011 -0.00073
Ca1 -0.00001 -0.00007 -0.00005
Ca2 0.00079 0.00138 0.00546
Ca3 0.00010 -0.00019 -0.00148
Ca4 -0.00034 -0.00062 -0.00224
Ge1 -0.00165 -0.00307 0.00098
Ge2 0.00001 0.00002 -0.00190
Ge3 -0.00034 0.00013 -0.00233
Ge4 0.00014 -0.00022 -0.00032
Ge5 0.00018 -0.00061 -0.00070
Ge6 0.06701 0.02603 0.05815

F3 moved by -0.01500 0.00000 0.00000; energy -68455.165478
F1 -0.00126 -0.00056 -0.00287
F2 0.00010 0.00016 -0.00045
F3 0.12251 0.03390 0.07119
F4 0.00034 0.00064 -0.00010
F5 -0.00044 0.00026 -0.00080
F6 0.00029 -0.00035 0.00003
F7 -0.00019 -0.00058 0.00012
F8 -0.00012 -0.00008 -0.00041
F9 0.00022 -0.00098 -0.00020
F10 0.00009 0.00023 -0.00030
F11 -0.00027 0.00001 -0.00101
F12 0.00023 0.00072 0.00057
F13 -0.00055 0.00008 0.00091
F14 0.00004 0.00030 -0.00014
F15 0.00011 -0.00051 0.00018
F16 -0.00029 -0.00061 0.00044
F17 0.00014 -0.00005 -0.00025
F18 -0.00002 -0.00008 -0.00030
F19 0.00009 0.00007 -0.00031
F20 0.00012 0.00035 -0.00080
F21 -0.00017 -0.00018 -0.00041
F22 -0.00019 -0.00015 -0.00054
F23 0.00094 -0.00044 0.00102
F24 -0.00053 -0.00093 0.00004
F25 -0.04372 0.01326 -0.00953
F26 0.00711 0.00312 -0.00322
F27 -0.02219 -0.02391 -0.00324
F28 0.00522 0.00120 0.00175
F29 0.00005 0.00009 -0.00058
F30 0.00000 0.00002 -0.00050
F31 -0.00008 -0.00024 -0.00020
F32 0.00031 0.00051 -0.00060
F33 0.00023 0.00015 -0.00081
F34 -0.00246 -0.00341 -0.00079
F35 -0.00035 -0.00075 0.00029
F36 -0.00034 0.00060 0.00018
K1 0.00000 0.00019 0.00065
K2 -0.00001 -0.00129 -0.00113
K3 -0.00161 0.00048 0.00242
K4 -0.00008 -0.00031 0.00043
Ca1 0.00000 -0.00020 0.00227
Ca2 -0.00093 -0.00117 -0.00329
Ca3 -0.00009 -0.00005 -0.00072
Ca4 0.00033 0.00089 0.00006
Ge1 0.00170 0.00310 -0.00098
Ge2 0.00000 -0.00002 0.00193
Ge3 -0.00004 -0.00123 0.00092
Ge4 -0.00050 0.00133 -0.00114
Ge5 0.00019 -0.00048 0.00213
Ge6 -0.06396 -0.02312 -0.05190

F3 moved by 0.00000 0.01500 0.00000; energy -68455.165713
F1 0.00079 -0.00304 0.00219
F2 0.00031 -0.00036 0.00020
F3 -0.03556 -0.09112 -0.02468
F4 -0.00007 0.00007 -0.00136
F5 -0.00030 0.00020 -0.00014
F6 0.00022 0.00105 0.00038
F7 0.00051 0.00135 0.00218
F8 0.00010 0.00001 0.00044
F9 -0.00096 0.00314 0.00096
F10 0.00014 0.00034 -0.00017
F11 -0.00004 -0.00015 -0.00006
F12 -0.00486 0.00813 0.00387
F13 0.00204 0.00234 -0.00286
F14 0.00031 0.00070 -0.00092
F15 -0.00068 0.00216 0.00082
F16 0.00079 0.00415 -0.00005
F17 -0.00050 -0.00032 0.00110
F18 0.00036 -0.00084 0.00121
F19 0.00024 -0.00050 0.00034
F20 -0.00009 -0.00107 -0.00017
F21 -0.00009 -0.00009 0.00048
F22 0.00002 -0.00021 0.00008
F23 -0.00209 0.00327 -0.00266
F24 0.00018 0.00436 0.00049
F25 -0.00574 -0.00840 -0.00723
F26 -0.00323 -0.00665 -0.01628
F27 0.02662 0.01685 0.00601
F28 -0.00240 0.01316 0.02335
F29 0.00001 0.00023 0.00002
F30 -0.00011 0.00007 0.00036
F31 -0.00019 0.00006 0.00040
F32 0.00016 0.00031 -0.00009
F33 -0.00013 -0.00022 0.00003
F34 0.00215 0.00292 0.00249
F35 0.00056 0.00177 0.00048
F36 -0.00043 0.00069 0.00007
K1 0.00002 -0.00018 -0.00014
K2 0.00029 -0.00348 0.00295
K3 0.00013 0.00342 -0.00058
K4 -0.00010 0.00024 0.00049
Ca1 -0.00001 0.00034 0.00053
Ca2 0.00166 0.01018 -0.00005
Ca3 -0.00011 -0.00208 -0.00134
Ca4 0.00156 -0.00183 -0.00623
Ge1 0.00226 -0.01070 -0.00465
Ge2 0.00008 0.00091 -0.00163
Ge3 0.00028 0.00062 0.00056
Ge4 -0.00013 -0.00705 0.00179
Ge5 0.00020 -0.00075 -0.00039
Ge6 0.01579 0.05594 0.01742

F3 moved by 0.00000 -0.01500 0.00000; energy -68455.165715
F1 -0.00080 0.00321 -0.00221
F2 -0.00001 0.00054 -0.00021
F3 0.03451 0.09153 0.02238
F4 0.00075 0.00037 0.00199
F5 -0.00039 0.00023 -0.00050
F6 0.00046 -0.00152 0.00027
F7 -0.00026 -0.00137 -0.00134
F8 -0.00009 -0.00021 -0.00044
F9 0.00109 -0.00339 -0.00083
F10 -0.00003 -0.00011 0.00028
F11 -0.00022 0.00013 -0.00082
F12 0.00505 -0.00845 -0.00456
F13 -0.00205 -0.00245 0.00336
F14 -0.00005 -0.00044 0.00061
F15 0.00061 -0.00206 -0.00024
F16 -0.00110 -0.00400 0.00004
F17 0.00042 0.00019 -0.00051
F18 -0.00010 0.00085 -0.00036
F19 -0.00021 0.00061 0.00009
F20 0.00036 0.00083 -0.00015
F21 -0.00021 -0.00010 -0.00048
F22 -0.00004 0.00001 -0.00010
F23 0.00211 -0.00308 0.00270
F24 -0.00046 -0.00437 -0.00139
F25 0.00605 0.00780 0.00661
F26 0.00312 0.00671 0.01599
F27 -0.02623 -0.01635 -0.00556
F28 0.00234 -0.01307 -0.02330
F29 -0.00004 -0.00011 -0.00047
F30 -0.00002 0.00017 -0.00048
F31 -0.00007 -0.00031 -0.00009
F32 0.00035 0.00059 -0.00051
F33 0.00020 0.00030 -0.00063
F34 -0.00188 -0.00312 -0.00254
F35 -0.00108 -0.00268 0.00012
F36 -0.00007 0.00019 0.00052
K1 0.00000 0.00037 0.00045
K2 -0.00032 0.00358 -0.00269
K3 -0.00016 -0.00326 0.00027
K4 0.00007 -0.00044 -0.00078
Ca1 0.00000 -0.00061 0.00169
Ca2 -0.00229 -0.01160 0.00283
Ca3 0.00013 0.00185 -0.00084
Ca4 -0.00153 0.00213 0.00403
Ge1 -0.00230 0.01073 0.00474
Ge2 -0.00008 -0.00090 0.00167
Ge3 -0.00065 -0.00170 -0.00199
Ge4 -0.00024 0.00816 -0.00329
Ge5 0.00017 -0.00035 0.00185
Ge6 -0.01480 -0.05502 -0.01517

F3 moved by 0.00152 0.00000 0.01492; energy -68455.164927
F1 0.00268 0.00213 0.00147
F2 0.00043 -0.00002 0.00210
F3 -0.09055 -0.02867 -0.18936
F4 0.00075 -0.00147 0.00214
F5 0.00015 0.00002 0.00201
F6 0.00063 -0.00028 0.00141
F7 0.00016 0.00166 0.00084
F8 0.00059 -0.00022 0.00175
F9 -0.00012 0.00070 -0.00068
F10 -0.00018 -0.00056 0.00178
F11 0.00054 -0.00005 0.00224
F12 -0.00054 0.00375 -0.00301
F13 -0.00022 -0.00126 -0.00034
F14 0.00047 -0.00089 0.00050
F15 -0.00008 0.00082 -0.00023
F16 -0.00039 0.00069 -0.00116
F17 -0.00069 -0.00018 0.00245
F18 0.00088 0.00065 0.00406
F19 -0.00027 -0.00018 0.00303
F20 -0.00055 -0.00196 0.00273
F21 -0.00007 0.00030 0.00189
F22 0.00090 0.00015 0.00261
F23 -0.00061 -0.00031 -0.00209
F24 -0.00170 0.00026 -0.00501
F25 0.01875 -0.00912 -0.00419
F26 0.00300 -0.01950 0.04188
F27 0.00727 0.00781 -0.01096
F28 -0.00310 0.02009 0.01430
F29 -0.00034 -0.00016 0.00142
F30 -0.00040 0.00074 0.00198
F31 -0.00040 0.00038 0.00185
F32 0.00004 0.00026 0.00113
F33 -0.00090 -0.00043 0.00218
F34 0.00305 0.00552 -0.00139
F35 0.00036 0.00056 0.00069
F36 0.00005 -0.00042 0.00115
K1 0.00009 -0.00024 -0.00222
K2 -0.00077 0.00253 0.00599
K3 0.00033 -0.00010 0.00046
K4 0.00047 0.00057 -0.00322
Ca1 0.00001 -0.00004 -0.00453
Ca2 -0.00262 -0.00474 0.02488
Ca3 0.00001 0.00052 -0.00300
Ca4 0.00147 -0.00290 -0.00601
Ge1 0.00048 -0.00677 0.00564
Ge2 -0.00041 -0.00025 -0.00888
Ge3 -0.00064 0.00258 -0.00852
Ge4 -0.00055 0.00159 0.00018
Ge5 0.00020 -0.00096 -0.00578
Ge6 0.06234 0.02736 0.12385

F3 moved by -0.00152 0.00000 -0.01492; energy -68455.164988
F1 -0.00267 -0.00193 -0.00154
F2 -0.00013 0.00021 -0.00212
F3 0.08229 0.02538 0.17932
F4 -0.00007 0.00195 -0.00151
F5 -0.00083 0.00040 -0.00266
F6 0.00005 -0.00019 -0.00079
F7 0.00012 -0.00170 0.00006
F8 -0.00058 0.00001 -0.00175
F9 0.00024 -0.00094 0.00078
F10 0.00030 0.00081 -0.00167
F11 -0.00081 0.00003 -0.00313
F12 0.00057 -0.00383 0.00250
F13 0.00026 0.00116 0.00074
F14 -0.00019 0.00111 -0.00084
F15 0.00001 -0.00072 0.00086
F16 0.00008 -0.00051 0.00119
F17 0.00063 0.00007 -0.00186
F18 -0.00062 -0.00062 -0.00320
F19 0.00029 0.00031 -0.00261
F20 0.00083 0.00174 -0.00307
F21 -0.00024 -0.00048 -0.00190
F22 -0.00092 -0.00035 -0.00263
F23 0.00057 0.00053 0.00205
F24 0.00145 -0.00024 0.00419
F25 -0.01804 0.00817 0.00339
F26 -0.00304 0.01844 -0.04027
F27 -0.00774 -0.00776 0.01114
F28 0.00295 -0.01966 -0.01442
F29 0.00031 0.00028 -0.00187
F30 0.00028 -0.00052 -0.00211
F31 0.00014 -0.00062 -0.00154
F32 0.00047 0.00063 -0.00174
F33 0.00097 0.00052 -0.00278
F34 -0.00279 -0.00579 0.00142
F35 -0.00087 -0.00145 -0.00011
F36 -0.00057 0.00133 -0.00056
K1 -0.00006 0.00042 0.00254
K2 0.00080 -0.00269 -0.00576
K3 -0.00030 0.00015 -0.00132
K4 -0.00049 -0.00075 0.00293
Ca1 -0.00003 -0.00022 0.00678
Ca2 0.00253 0.00469 -0.02270
Ca3 0.00000 -0.00078 0.00077
Ca4 -0.00144 0.00317 0.00385
Ge1 -0.00046 0.00682 -0.00579
Ge2 0.00041 0.00024 0.00893
Ge3 0.00028 -0.00375 0.00714
Ge4 0.00017 -0.00049 -0.00153
Ge5 0.00016 -0.00012 0.00724
Ge6 -0.05433 -0.02245 -0.11405

F7 moved by 0.01500 0.00000 0.00000; energy -68455.165665
F1 0.00021 0.00034 0.00057
F2 0.00020 0.00005 0.00046
F3 -0.00002 0.00016 -0.00033
F4 0.00073 0.00053 -0.00130
F5 -0.00019 -0.00002 0.00041
F6 0.00047 -0.00032 0.00097
F7 -0.09804 0.01062 -0.08190
F8 0.00484 -0.00076 -0.00104
F9 0.00002 -0.00019 0.00061
F10 0.00155 0.00197 0.00105
F11 0.00002 0.00001 0.00015
F12 -0.00288 -0.00142 -0.01199
F13 -0.00021 -0.00024 0.00091
F14 0.00003 0.00025 0.00037
F15 0.03223 -0.01752 0.00502
F16 -0.00671 0.00135 -0.00322
F17 -0.00024 -0.00016 0.00084
F18 0.00030 0.00000 0.00108
F19 0.00024 -0.00007 0.00006
F20 0.00027 0.00029 -0.00091
F21 -0.00013 -0.00007 0.00047
F22 0.00014 0.00003 -0.00006
F23 0.00026 -0.00007 0.00054
F24 -0.00020 -0.00096 0.00193
F25 -0.00032 0.00012 0.00035
F26 -0.00005 0.00006 0.00039
F27 -0.00017 0.00018 0.00025
F28 -0.00009 0.00004 0.00017
F29 -0.00097 0.00006 0.00111
F30 -0.00131 0.00003 -0.00026
F31 -0.00037 0.00001 0.00075
F32 0.00007 0.00025 0.00008
F33 -0.00015 -0.00009 0.00020
F34 0.01415 0.01172 0.01825
F35 -0.00034 -0.00057 0.00067
F36 -0.00114 0.00069 -0.00045
K1 0.00003 -0.00009 -0.00064
K2 -0.00016 0.00084 0.00002
K3 0.00118 -0.00326 0.00105
K4 0.00001 -0.00016 -0.00088
Ca1 -0.00001 0.00045 0.00004
Ca2 -0.00172 0.00008 -0.00179
Ca3 0.00620 0.01092 0.00800
Ca4 -0.00003 0.00023 -0.00234
Ge1 0.05195 -0.01456 0.06475
Ge2 -0.00002 0.00010 -0.00185
Ge3 -0.00134 -0.00161 0.00139
Ge4 -0.00009 0.00080 -0.00273
Ge5 0.00130 0.00013 -0.00077
Ge6 0.00046 -0.00019 -0.00046

F7 moved by -0.01500 0.00000 0.00000; energy -68455.165666
F1 -0.00019 -0.00013 -0.00057
F2 0.00011 0.00013 -0.00047
F3 -0.00065 -0.00061 -0.00030
F4 -0.00006 -0.00010 0.00195
F5 -0.00050 0.00044 -0.00106
F6 0.00020 -0.00014 -0.00035
F7 0.09742 -0.00930 0.08002
F8 -0.00484 0.00054 0.00089
F9 0.00010 -0.00005 -0.00049
F10 -0.00146 -0.00175 -0.00094
F11 -0.00028 -0.00003 -0.00103
F12 0.00314 0.00126 0.01121
F13 0.00023 0.00012 -0.00048
F14 0.00024 -0.00002 -0.00070
F15 -0.03174 0.01699 -0.00404
F16 0.00646 -0.00086 0.00302
F17 0.00016 0.00004 -0.00025
F18 -0.00003 0.00002 -0.00022
F19 -0.00022 0.00018 0.00038
F20 0.00000 -0.00054 0.00059
F21 -0.00018 -0.00011 -0.00048
F22 -0.00016 -0.00024 0.00006
F23 -0.00028 0.00028 -0.00057
F24 -0.00010 0.00099 -0.00281
F25 0.00083 -0.00102 -0.00094
F26 -0.00007 -0.00029 -0.00052
F27 -0.00010 0.00007 0.00007
F28 0.00007 -0.00016 -0.00061
F29 0.00095 0.00007 -0.00155
F30 0.00117 0.00019 0.00019
F31 0.00010 -0.00026 -0.00045
F32 0.00044 0.00066 -0.00069
F33 0.00022 0.00018 -0.00080
F34 -0.01368 -0.01162 -0.01784
F35 -0.00017 -0.00032 -0.00008
F36 0.00064 0.00020 0.00106
K1 -0.00001 0.00028 0.00096
K2 0.00018 -0.00103 0.00027
K3 -0.00123 0.00356 -0.00136
K4 -0.00003 -0.00003 0.00060
Ca1 -0.00001 -0.00072 0.00218
Ca2 0.00166 0.00022 0.00401
Ca3 -0.00637 -0.01168 -0.01052
Ca4 0.00004 0.00002 0.00015
Ge1 -0.05178 0.01379 -0.06200
Ge2 0.00002 -0.00011 0.00188
Ge3 0.00099 0.00053 -0.00283
Ge4 -0.00028 0.00029 0.00134
Ge5 -0.00088 -0.00125 0.00223
Ge6 -0.00009 0.00129 0.00190

F7 moved by 0.00000 0.01500 0.00000; energy -68455.165525
F1 0.00005 0.00052 0.00007
F2 0.00010 0.00027 -0.00006
F3 0.00023 0.00113 0.00132
F4 0.00128 0.00460 0.00049
F5 -0.00043 -0.00063 -0.00096
F6 0.00035 -0.00037 0.00035
F7 0.01074 -0.11635 0.05046
F8 0.00083 -0.00358 0.00100
F9 0.00017 -0.00035 -0.00028
F10 0.00172 0.00370 0.00251
F11 -0.00016 0.00043 -0.00027
F12 -0.00233 -0.00712 0.00962
F13 -0.00022 -0.00049 0.00046
F14 0.00014 0.00001 -0.00011
F15 -0.01203 0.00052 -0.00638
F16 0.00142 0.02411 -0.02683
F17 -0.00003 0.00004 0.00037
F18 0.00014 0.00014 0.00048
F19 -0.00067 0.00242 -0.00047
F20 0.00123 0.00412 -0.00211
F21 -0.00019 0.00007 0.00010
F22 0.00034 0.00163 0.00033
F23 0.00021 -0.00051 0.00027
F24 -0.00112 -0.00381 -0.00252
F25 -0.00017 0.00050 0.00050
F26 -0.00006 0.00010 0.00045
F27 0.00034 0.00194 -0.00073
F28 -0.00017 0.00065 -0.00033
F29 -0.00148 -0.00236 0.00295
F30 0.00177 0.00070 -0.00823
F31 -0.00025 -0.00066 0.00044
F32 0.00060 -0.00001 -0.00073
F33 0.00017 0.00026 -0.00039
F34 0.01239 0.00011 0.01468
F35 -0.00024 -0.00054 0.00028
F36 -0.00274 0.00501 0.00167
K1 0.00004 0.00015 -0.00042
K2 -0.00050 -0.00232 0.00219
K3 -0.00348 0.00564 0.00221
K4 -0.00001 -0.00004 -0.00020
Ca1 0.00020 -0.00163 0.00259
Ca2 0.00010 0.00175 -0.00218
Ca3 0.01499 0.02981 0.00330
Ca4 0.00000 -0.00011 -0.00100
Ge1 -0.02169 0.05851 -0.04522
Ge2 -0.00009 -0.00065 -0.00023
Ge3 -0.00029 -0.01238 -0.00063
Ge4 -0.00031 0.00148 -0.00062
Ge5 -0.00062 0.00650 0.00221
Ge6 -0.00033 -0.00290 -0.00041

F7 moved by 0.00000 -0.01500 0.00000; energy -68455.165520
F1 -0.00004 -0.00032 -0.00007
F2 0.00021 -0.00009 0.00005
F3 -0.00091 -0.00160 -0.00194
F4 -0.00060 -0.00413 0.00017
F5 -0.00025 0.00105 0.00031
F6 0.00032 -0.00009 0.00027
F7 -0.00915 0.11733 -0.04971
F8 -0.00084 0.00338 -0.00096
F9 -0.00005 0.00013 0.00039
F10 -0.00163 -0.00350 -0.00243
F11 -0.00011 -0.00045 -0.00062
F12 0.00250 0.00686 -0.01053
F13 0.00025 0.00038 -0.00004
F14 0.00014 0.00023 -0.00023
F15 0.01204 -0.00027 0.00707
F16 -0.00181 -0.02460 0.02771
F17 -0.00004 -0.00016 0.00022
F18 0.00012 -0.00012 0.00037
F19 0.00070 -0.00230 0.00089
F20 -0.00096 -0.00435 0.00178
F21 -0.00012 -0.00025 -0.00011
F22 -0.00037 -0.00184 -0.00035
F23 -0.00024 0.00074 -0.00031
F24 0.00084 0.00386 0.00161
F25 0.00069 -0.00142 -0.00110
F26 -0.00007 -0.00034 -0.00058
F27 -0.00061 -0.00171 0.00105
F28 0.00014 -0.00077 -0.00011
F29 0.00146 0.00249 -0.00339
F30 -0.00186 -0.00045 0.00796
F31 -0.00001 0.00042 -0.00013
F32 -0.00009 0.00090 0.00013
F33 -0.00010 -0.00017 -0.00022
F34 -0.01202 -0.00045 -0.01458
F35 -0.00026 -0.00034 0.00030
F36 0.00224 -0.00412 -0.00107
K1 -0.00001 0.00003 0.00074
K2 0.00053 0.00211 -0.00190
K3 0.00310 -0.00474 -0.00240
K4 -0.00002 -0.00014 -0.00008
Ca1 -0.00021 0.00137 -0.00035
Ca2 -0.00014 -0.00144 0.00446
Ca3 -0.01630 -0.03180 -0.00656
Ca4 0.00001 0.00037 -0.00118
Ge1 0.02192 -0.05769 0.04565
Ge2 0.00009 0.00065 0.00028
Ge3 -0.00007 0.01127 -0.00080
Ge4 -0.00006 -0.00040 -0.00075
Ge5 0.00097 -0.00756 -0.00078
Ge6 0.00069 0.00403 0.00185

F7 moved by 0.00152 0.00000 0.01492; energy -68455.164288
F1 0.00079 0.00094 0.00219
F2 0.00040 -0.00027 0.00192
F3 0.00001 0.00157 0.00003
F4 -0.00010 0.00119 -0.00439
F5 0.00040 -0.00059 0.00331
F6 0.00092 -0.00062 0.00301
F7 -0.09463 0.05360 -0.27664
F8 -0.00027 0.00027 0.00433
F9 0.00015 -0.00052 0.00202
F10 0.00163 0.00323 0.00029
F11 0.00047 -0.00018 0.00155
F12 -0.01400 0.00730 0.03723
F13 -0.00071 -0.00077 0.00296
F14 -0.00026 0.00078 0.00227
F15 0.01597 -0.00941 -0.00878
F16 -0.00389 -0.02598 0.00693
F17 -0.00081 -0.00049 0.00243
F18 0.00079 -0.00005 0.00303
F19 0.00058 -0.00069 -0.00136
F20 0.00044 0.00058 -0.00289
F21 -0.00007 0.00001 0.00186
F22 -0.00007 -0.00021 -0.00048
F23 0.00133 -0.00118 0.00381
F24 0.00221 -0.00215 0.00237
F25 -0.00074 0.00171 0.00132
F26 0.00005 0.00070 0.00174
F27 -0.00019 0.00004 0.00077
F28 -0.00042 0.00045 0.00125
F29 -0.00077 0.00237 0.00782
F30 -0.00196 -0.00686 0.01119
F31 -0.00099 0.00094 0.00308
F32 -0.00094 -0.00119 0.00172
F33 -0.00079 -0.00067 0.00171
F34 0.01823 0.01233 0.01147
F35 -0.00062 -0.00116 0.00197
F36 -0.00177 0.00266 -0.00181
K1 0.00002 -0.00102 -0.00294
K2 0.00036 0.00200 0.00080
K3 -0.00184 0.00204 0.00791
K4 0.00008 -0.00036 -0.00329
Ca1 -0.00062 0.00384 -0.00272
Ca2 0.00190 -0.00243 -0.00764
Ca3 0.00205 -0.00034 0.01582
Ca4 -0.00010 0.00065 -0.00600
Ge1 0.07456 -0.04092 0.19724
Ge2 0.00003 0.00075 -0.00716
Ge3 -0.00042 -0.00306 0.00630
Ge4 -0.00076 0.00202 -0.00968
Ge5 0.00370 0.00166 -0.01371
Ge6 0.00066 -0.00253 -0.00416

F7 moved by -0.00152 0.00000 -0.01492; energy -68455.164363
F1 -0.00077 -0.00073 -0.00218
F2 -0.00009 0.00045 -0.00192
F3 -0.00068 -0.00200 -0.00068
F4 0.00077 -0.00075 0.00505
F5 -0.00108 0.00102 -0.00396
F6 -0.00025 0.00015 -0.00238
F7 0.08656 -0.04825 0.26075
F8 0.00029 -0.00049 -0.00435
F9 -0.00002 0.00028 -0.00191
F10 -0.00152 -0.00299 -0.00016
F11 -0.00074 0.00016 -0.00242
F12 0.01342 -0.00709 -0.03640
F13 0.00073 0.00065 -0.00252
F14 0.00053 -0.00054 -0.00259
F15 -0.01595 0.00951 0.00917
F16 0.00345 0.02563 -0.00693
F17 0.00074 0.00036 -0.00183
F18 -0.00053 0.00007 -0.00216
F19 -0.00056 0.00081 0.00182
F20 -0.00019 -0.00084 0.00259
F21 -0.00023 -0.00020 -0.00186
F22 0.00006 0.00001 0.00049
F23 -0.00134 0.00138 -0.00382
F24 -0.00249 0.00215 -0.00331
F25 0.00125 -0.00259 -0.00191
F26 -0.00017 -0.00093 -0.00186
F27 -0.00008 0.00021 -0.00046
F28 0.00040 -0.00056 -0.00169
F29 0.00076 -0.00235 -0.00850
F30 0.00193 0.00736 -0.01164
F31 0.00073 -0.00119 -0.00277
F32 0.00146 0.00209 -0.00232
F33 0.00085 0.00075 -0.00230
F34 -0.01744 -0.01212 -0.01127
F35 0.00011 0.00027 -0.00138
F36 0.00127 -0.00176 0.00242
K1 0.00001 0.00122 0.00325
K2 -0.00033 -0.00220 -0.00047
K3 0.00181 -0.00185 -0.00824
K4 -0.00010 0.00017 0.00299
Ca1 0.00061 -0.00413 0.00492
Ca2 -0.00188 0.00270 0.00983
Ca3 -0.00222 -0.00024 -0.01821
Ca4 0.00011 -0.00038 0.00380
Ge1 -0.06595 0.03564 -0.18111
Ge2 -0.00003 -0.00076 0.00716
Ge3 0.00006 0.00198 -0.00780
Ge4 0.00039 -0.00092 0.00826
Ge5 -0.00340 -0.00279 0.01517
Ge6 -0.00029 0.00360 0.00561

F9 moved by 0.01500 0.00000 0.00000; energy -68455.165587
F1 -0.00105 -0.00058 -0.00023
F2 0.00039 -0.00041 0.00014
F3 -0.00049 -0.00125 -0.00049
F4 0.00028 0.00018 -0.00003
F5 -0.00037 0.00012 -0.00056
F6 -0.00693 0.00289 0.00389
F7 0.00009 0.00010 0.00052
F8 -0.00005 -0.00007 -0.00015
F9 -0.10793 0.07517 0.04203
F10 0.00008 0.00019 -0.00007
F11 -0.00012 -0.00002 -0.00032
F12 -0.00060 0.00010 0.00067
F13 -0.00506 0.00402 0.00161
F14 0.00001 -0.00204 -0.00222
F15 0.00001 0.00021 0.00011
F16 -0.00018 0.00043 -0.00003
F17 -0.00119 0.00004 0.00108
F18 0.00165 -0.00167 0.00187
F19 0.00005 -0.00001 0.00012
F20 0.00012 -0.00017 -0.00025
F21 0.00022 0.00089 0.00040
F22 -0.00004 -0.00013 -0.00009
F23 0.02075 -0.01991 0.00717
F24 -0.00138 0.00182 -0.00224
F25 0.00073 -0.00166 -0.00040
F26 -0.00052 -0.00217 0.00017
F27 -0.00057 0.00011 0.00010
F28 0.00391 -0.00303 -0.00121
F29 0.00004 0.00011 -0.00038
F30 -0.00004 0.00004 -0.00016
F31 -0.00009 -0.00018 -0.00009
F32 0.00021 0.00034 -0.00037
F33 -0.00005 -0.00007 -0.00009
F34 0.00022 0.00017 0.00011
F35 0.03628 0.00488 -0.02231
F36 -0.00027 0.00047 0.00020
K1 0.00006 -0.00022 0.00053
K2 -0.00097 0.00010 0.00242
K3 -0.00003 0.00028 -0.00011
K4 -0.00009 0.00085 0.00025
Ca1 0.00000 0.00012 0.00118
Ca2 -0.00235 0.00220 -0.00110
Ca3 -0.00004 -0.00034 -0.00080
Ca4 0.00442 -0.01154 0.00638
Ge1 0.00108 -0.00103 -0.00026
Ge2 -0.00031 -0.00017 -0.00153
Ge3 -0.00012 -0.00048 -0.00023
Ge4 0.06043 -0.05288 -0.03796
Ge5 0.00019 -0.00041 0.00129
Ge6 -0.00043 0.00458 0.00142

F9 moved by -0.01500 0.00000 0.00000; energy -68455.165574
F1 0.00107 0.00081 0.00024
F2 -0.00008 0.00059 -0.00014
F3 -0.00018 0.00080 -0.00015
F4 0.00040 0.00027 0.00065
F5 -0.00031 0.00029 -0.00008
F6 0.00752 -0.00345 -0.00364
F7 0.00017 -0.00012 0.00034
F8 0.00006 -0.00014 0.00015
F9 0.11023 -0.07853 -0.04512
F10 0.00003 0.00005 0.00019
F11 -0.00014 0.00000 -0.00055
F12 0.00067 -0.00020 -0.00127
F13 0.00498 -0.00440 -0.00118
F14 0.00030 0.00227 0.00190
F15 -0.00008 -0.00010 0.00049
F16 -0.00013 -0.00025 0.00003
F17 0.00110 -0.00016 -0.00047
F18 -0.00137 0.00168 -0.00099
F19 -0.00002 0.00013 0.00032
F20 0.00014 -0.00007 -0.00007
F21 -0.00053 -0.00107 -0.00038
F22 0.00002 -0.00008 0.00007
F23 -0.02114 0.02073 -0.00735
F24 0.00109 -0.00182 0.00141
F25 -0.00022 0.00076 -0.00019
F26 0.00038 0.00192 -0.00028
F27 0.00032 0.00015 0.00023
F28 -0.00385 0.00280 0.00075
F29 -0.00007 0.00001 -0.00007
F30 -0.00009 0.00019 0.00004
F31 -0.00018 -0.00007 0.00040
F32 0.00029 0.00054 -0.00022
F33 0.00011 0.00015 -0.00050
F34 0.00009 -0.00035 -0.00011
F35 -0.03752 -0.00582 0.02383
F36 -0.00024 0.00042 0.00039
K1 -0.00004 0.00040 -0.00021
K2 0.00100 -0.00027 -0.00208
K3 0.00000 -0.00010 -0.00019
K4 0.00007 -0.00101 -0.00054
Ca1 -0.00002 -0.00037 0.00103
Ca2 0.00238 -0.00194 0.00327
Ca3 0.00005 0.00009 -0.00140
Ca4 -0.00429 0.01144 -0.00829
Ge1 -0.00109 0.00103 0.00026
Ge2 0.00031 0.00018 0.00150
Ge3 -0.00025 -0.00063 -0.00118
Ge4 -0.06190 0.05736 0.03901
Ge5 0.00018 -0.00067 0.00015
Ge6 0.00073 -0.00344 0.00000

F9 moved by 0.00000 0.01500 0.00000; energy -68455.165071
F1 0.00241 0.00963 0.00091
F2 -0.00049 0.00179 -0.00039
F3 0.00052 0.00304 0.00041
F4 0.00044 0.00018 0.00093
F5 -0.00023 0.00043 0.00036
F6 0.00352 -0.00703 0.01899
F7 0.00006 -0.00025 0.00004
F8 0.00005 -0.00012 0.00010
F9 0.07929 -0.17795 -0.06443
F10 -0.00001 -0.00011 0.00019
F11 -0.00031 0.00021 -0.00124
F12 0.00070 -0.00004 -0.00199
F13 0.00812 0.03936 0.00654
F14 -0.00198 0.00112 0.00350
F15 0.00034 -0.00065 -0.00038
F16 -0.00075 -0.00146 -0.00013
F17 0.00186 0.00041 -0.00237
F18 -0.00172 0.00360 -0.00249
F19 -0.00006 0.00020 0.00031
F20 0.00014 0.00002 0.00002
F21 -0.00047 -0.00114 -0.00200
F22 0.00000 -0.00009 -0.00002
F23 -0.02098 0.01313 -0.00659
F24 -0.00020 0.00057 -0.00760
F25 -0.00176 0.00465 -0.00004
F26 0.00197 0.00576 -0.00071
F27 0.00118 0.00462 0.00378
F28 -0.00354 0.00544 0.00197
F29 -0.00010 -0.00006 0.00000
F30 -0.00013 0.00036 0.00008
F31 -0.00016 -0.00017 0.00051
F32 0.00041 0.00077 -0.00021
F33 0.00040 0.00079 -0.00099
F34 0.00023 0.00064 -0.00082
F35 -0.00504 -0.01483 0.00096
F36 -0.00015 0.00023 0.00040
K1 0.00007 0.00129 -0.00053
K2 0.00106 0.00151 -0.00364
K3 -0.00004 -0.00062 -0.00027
K4 -0.00036 -0.00338 -0.00268
Ca1 0.00002 -0.00106 0.00130
Ca2 -0.00076 -0.00822 0.00914
Ca3 0.00001 0.00063 -0.00123
Ca4 -0.00701 0.01879 -0.00880
Ge1 0.00040 0.00174 0.00397
Ge2 0.00010 -0.00240 0.00506
Ge3 -0.00029 -0.00050 -0.00134
Ge4 -0.05470 0.11749 0.05583
Ge5 0.00003 -0.00082 -0.00021
Ge6 -0.00212 -0.01752 -0.00422

F9 moved by 0.00000 -0.01500 0.00000; energy -68455.165106
F1 -0.00244 -0.00967 -0.00088
F2 0.00081 -0.00161 0.00040
F3 -0.00120 -0.00350 -0.00107
F4 0.00024 0.00028 -0.00030
F5 -0.00045 -0.00002 -0.00100
F6 -0.00283 0.00633 -0.01848
F7 0.00020 0.00023 0.00083
F8 -0.00004 -0.00009 -0.00009
F9 -0.07448 0.17144 0.05795
F10 0.00013 0.00036 -0.00007
F11 0.00005 -0.00023 0.00037
F12 -0.00062 -0.00009 0.00139
F13 -0.00777 -0.03800 -0.00581
F14 0.00226 -0.00096 -0.00383
F15 -0.00042 0.00076 0.00098
F16 0.00045 0.00165 0.00014
F17 -0.00196 -0.00052 0.00299
F18 0.00200 -0.00360 0.00339
F19 0.00008 -0.00009 0.00013
F20 0.00013 -0.00025 -0.00034
F21 0.00016 0.00099 0.00203
F22 -0.00002 -0.00011 0.00001
F23 0.02048 -0.01278 0.00643
F24 -0.00004 -0.00058 0.00668
F25 0.00227 -0.00556 -0.00057
F26 -0.00211 -0.00602 0.00058
F27 -0.00148 -0.00442 -0.00357
F28 0.00358 -0.00560 -0.00244
F29 0.00007 0.00018 -0.00044
F30 0.00001 -0.00013 -0.00020
F31 -0.00010 -0.00008 -0.00020
F32 0.00010 0.00012 -0.00038
F33 -0.00034 -0.00071 0.00041
F34 0.00007 -0.00085 0.00081
F35 0.00486 0.01398 -0.00061
F36 -0.00036 0.00067 0.00020
K1 -0.00005 -0.00112 0.00085
K2 -0.00103 -0.00174 0.00395
K3 0.00001 0.00081 -0.00002
K4 0.00033 0.00323 0.00235
Ca1 -0.00003 0.00080 0.00090
Ca2 0.00072 0.00858 -0.00688
Ca3 0.00001 -0.00088 -0.00098
Ca4 0.00763 -0.01934 0.00751
Ge1 -0.00042 -0.00171 -0.00402
Ge2 -0.00010 0.00238 -0.00512
Ge3 -0.00008 -0.00061 -0.00009
Ge4 0.04880 -0.11035 -0.05130
Ge5 0.00033 -0.00026 0.00165
Ge6 0.00255 0.01868 0.00576

F9 moved by 0.00152 0.00000 0.01492; energy -68455.165185
F1 -0.00200 -0.00064 -0.00492
F2 0.00029 -0.00036 0.00068
F3 -0.00009 0.00056 -0.00108
F4 0.00077 0.00064 0.00228
F5 0.00001 0.00042 0.00134
F6 0.00268 0.01649 0.04233
F7 0.00067 -0.00032 0.00235
F8 0.00070 -0.00055 0.00199
F9 0.03302 -0.05435 -0.16661
F10 -0.00007 0.00000 0.00162
F11 0.00032 -0.00052 0.00133
F12 0.00074 -0.00109 0.00017
F13 0.00115 0.00557 -0.00829
F14 -0.00126 0.00289 -0.00251
F15 -0.00098 0.00033 0.00279
F16 0.00024 -0.00012 0.00204
F17 -0.00122 -0.00184 0.00135
F18 0.00129 -0.00264 0.00071
F19 -0.00035 0.00043 0.00172
F20 -0.00004 -0.00035 0.00114
F21 0.00058 -0.00166 0.00146
F22 0.00059 0.00030 0.00174
F23 0.00732 -0.00829 -0.00631
F24 -0.00045 -0.00771 0.01064
F25 0.00034 -0.00008 -0.00174
F26 0.00011 0.00031 -0.00231
F27 0.00174 0.00561 0.00016
F28 0.00021 0.00129 -0.00416
F29 -0.00041 -0.00020 0.00158
F30 -0.00016 0.00025 0.00135
F31 -0.00048 0.00062 0.00195
F32 0.00016 0.00039 0.00069
F33 -0.00045 -0.00058 0.00078
F34 -0.00014 -0.00184 0.00125
F35 -0.01768 0.00021 0.00360
F36 -0.00051 0.00086 0.00150
K1 0.00030 0.00029 -0.00322
K2 0.00133 -0.00223 -0.00327
K3 0.00004 0.00037 -0.00161
K4 -0.00027 -0.00186 0.00040
Ca1 -0.00005 -0.00001 -0.00210
Ca2 -0.00004 0.00380 0.00524
Ca3 0.00001 -0.00026 -0.00555
Ca4 0.01729 -0.01576 0.03758
Ge1 -0.00200 0.00321 -0.00855
Ge2 -0.00002 0.00355 -0.00328
Ge3 -0.00029 -0.00119 -0.00622
Ge4 -0.04223 0.06184 0.09363
Ge5 0.00008 -0.00086 -0.00504
Ge6 -0.00081 -0.00493 0.00935

F9 moved by -0.00152 0.00000 -0.01492; energy -68455.165199
F1 0.00203 0.00087 0.00495
F2 0.00003 0.00054 -0.00069
F3 -0.00059 -0.00102 0.00046
F4 -0.00009 -0.00019 -0.00165
F5 -0.00069 0.00000 -0.00199
F6 -0.00184 -0.01627 -0.03997
F7 -0.00041 0.00031 -0.00148
F8 -0.00069 0.00035 -0.00198
F9 -0.03147 0.05168 0.16338
F10 0.00018 0.00024 -0.00151
F11 -0.00059 0.00050 -0.00221
F12 -0.00070 0.00100 -0.00074
F13 -0.00117 -0.00594 0.00863
F14 0.00153 -0.00267 0.00212
F15 0.00092 -0.00023 -0.00221
F16 -0.00055 0.00031 -0.00204
F17 0.00114 0.00172 -0.00076
F18 -0.00100 0.00262 0.00017
F19 0.00038 -0.00031 -0.00128
F20 0.00031 0.00011 -0.00146
F21 -0.00089 0.00147 -0.00148
F22 -0.00061 -0.00050 -0.00175
F23 -0.00722 0.00840 0.00645
F24 0.00026 0.00803 -0.01186
F25 0.00018 -0.00084 0.00117
F26 -0.00025 -0.00057 0.00221
F27 -0.00205 -0.00548 0.00014
F28 -0.00023 -0.00141 0.00375
F29 0.00038 0.00032 -0.00202
F30 0.00003 -0.00001 -0.00147
F31 0.00021 -0.00086 -0.00163
F32 0.00035 0.00051 -0.00129
F33 0.00051 0.00067 -0.00138
F34 0.00045 0.00169 -0.00125
F35 0.01695 -0.00108 -0.00309
F36 0.00001 0.00003 -0.00091
K1 -0.00027 -0.00010 0.00352
K2 -0.00131 0.00205 0.00357
K3 -0.00006 -0.00019 0.00131
K4 0.00024 0.00167 -0.00067
Ca1 0.00004 -0.00025 0.00433
Ca2 0.00001 -0.00349 -0.00317
Ca3 0.00001 0.00001 0.00335
Ca4 -0.01626 0.01450 -0.03863
Ge1 0.00204 -0.00326 0.00857
Ge2 0.00001 -0.00355 0.00329
Ge3 -0.00008 0.00010 0.00481
Ge4 0.03933 -0.05736 -0.09404
Ge5 0.00029 -0.00024 0.00648
Ge6 0.00119 0.00610 -0.00803

F12 moved by 0.01500 0.00000 0.00000; energy -68455.164842
F1 -0.00030 -0.00047 -0.00021
F2 0.00011 0.00006 -0.00062
F3 -0.00053 -0.00516 -0.00086
F4 0.00020 -0.00042 0.00029
F5 -0.00053 0.00038 -0.00123
F6 0.00016 0.00023 -0.00032
F7 -0.00300 -0.00240 -0.01298
F8 -0.00026 0.00011 -0.00097
F9 -0.00058 0.00054 0.00085
F10 -0.00002 -0.00025 -0.00041
F11 -0.00033 -0.00002 -0.00119
F12 -0.20914 0.08242 0.09737
F13 0.00142 0.00178 -0.00162
F14 0.00030 0.00000 -0.00120
F15 0.00532 -0.00056 0.00003
F16 -0.00411 -0.00911 -0.00277
F17 0.00015 0.00003 -0.00030
F18 -0.00005 -0.00012 -0.00036
F19 0.00019 -0.00016 0.00009
F20 0.00008 -0.00015 -0.00019
F21 -0.00019 -0.00011 -0.00056
F22 -0.00019 -0.00034 -0.00055
F23 -0.00245 0.00228 -0.00304
F24 0.03212 -0.01234 0.01253
F25 0.00196 -0.00063 0.00144
F26 -0.00119 -0.00200 -0.00112
F27 -0.00086 -0.00141 0.00119
F28 0.00023 -0.00109 -0.00033
F29 0.00023 0.00012 -0.00131
F30 -0.00002 0.00050 -0.00101
F31 0.00002 -0.00033 -0.00059
F32 0.00043 0.00073 -0.00083
F33 0.00028 0.00017 -0.00098
F34 0.05263 0.01379 -0.00651
F35 -0.00015 0.00019 -0.00019
F36 0.00023 -0.00025 -0.00017
K1 0.00000 0.00023 0.00106
K2 -0.00049 0.00092 -0.00132
K3 0.00045 0.00024 -0.00246
K4 -0.00007 0.00006 0.00098
Ca1 0.00009 -0.00053 0.00255
Ca2 0.00525 -0.00695 -0.01351
Ca3 0.00161 0.00146 0.00059
Ca4 -0.00010 0.00017 -0.00029
Ge1 0.11783 -0.06439 -0.06820
Ge2 0.00004 0.00001 0.00235
Ge3 -0.00053 0.00063 0.00027
Ge4 0.00108 -0.00239 0.00138
Ge5 -0.00006 -0.00102 0.00390
Ge6 0.00271 0.00556 0.00131

F12 moved by -0.01500 0.00000 0.00000; energy -68455.164886
F1 0.00032 0.00069 0.00022
F2 0.00020 0.00012 0.00063
F3 -0.00010 0.00475 0.00021
F4 0.00048 0.00088 0.00035
F5 -0.00014 0.00004 0.00061
F6 0.00052 -0.00070 0.00097
F7 0.00303 0.00242 0.01396
F8 0.00027 -0.00032 0.00099
F9 0.00070 -0.00078 -0.00072
F10 0.00014 0.00050 0.00054
F11 0.00007 0.00000 0.00033
F12 0.20011 -0.07685 -0.09225
F13 -0.00145 -0.00194 0.00212
F14 -0.00004 0.00024 0.00089
F15 -0.00546 0.00061 0.00049
F16 0.00363 0.00948 0.00285
F17 -0.00023 -0.00015 0.00091
F18 0.00032 0.00015 0.00125
F19 -0.00016 0.00028 0.00036
F20 0.00019 -0.00008 -0.00014
F21 -0.00012 -0.00007 0.00057
F22 0.00018 0.00014 0.00055
F23 0.00246 -0.00206 0.00294
F24 -0.03186 0.01173 -0.01303
F25 -0.00153 -0.00023 -0.00204
F26 0.00110 0.00182 0.00102
F27 0.00060 0.00167 -0.00088
F28 -0.00026 0.00098 -0.00011
F29 -0.00026 0.00000 0.00088
F30 -0.00011 -0.00027 0.00090
F31 -0.00029 0.00009 0.00092
F32 0.00007 0.00016 0.00025
F33 -0.00023 -0.00009 0.00040
F34 -0.05155 -0.01327 0.00584
F35 -0.00036 -0.00108 0.00078
F36 -0.00075 0.00116 0.00078
K1 0.00003 -0.00005 -0.00078
K2 0.00050 -0.00110 0.00165
K3 -0.00051 -0.00003 0.00216
K4 0.00004 -0.00025 -0.00130
Ca1 -0.00011 0.00027 -0.00036
Ca2 -0.00614 0.00761 0.01674
Ca3 -0.00163 -0.00174 -0.00284
Ca4 0.00011 0.00009 -0.00193
Ge1 -0.10860 0.05797 0.06164
Ge2 -0.00003 -0.00001 -0.00238
Ge3 0.00016 -0.00175 -0.00170
Ge4 -0.00139 0.00352 -0.00282
Ge5 0.00043 -0.00006 -0.00253
Ge6 -0.00237 -0.00450 0.00015

F12 moved by 0.00000 0.01500 0.00000; energy -68455.165636
F1 0.00040 0.00149 0.00108
F2 0.00020 0.00008 0.00039
F3 -0.00113 0.00818 0.00362
F4 0.00090 0.00234 0.00103
F5 -0.00023 -0.00005 0.00015
F6 0.00035 -0.00049 0.00044
F7 -0.00124 -0.00692 0.00791
F8 0.00041 -0.00086 0.00098
F9 0.00021 -0.00009 -0.00101
F10 0.00017 0.00088 0.00067
F11 -0.00003 0.00009 -0.00002
F12 0.07802 -0.10141 -0.04902
F13 -0.00131 -0.00212 0.00144
F14 0.00003 -0.00031 -0.00021
F15 -0.00063 -0.00139 0.00249
F16 -0.00703 0.02900 0.01552
F17 -0.00013 0.00003 0.00071
F18 0.00027 0.00023 0.00114
F19 -0.00029 0.00097 -0.00036
F20 0.00071 0.00178 -0.00137
F21 -0.00018 0.00010 0.00032
F22 0.00006 0.00051 0.00021
F23 0.00000 -0.00130 -0.00388
F24 -0.01728 0.00044 -0.00813
F25 0.00160 0.00442 0.00338
F26 -0.00017 0.00034 0.00175
F27 0.00092 0.00371 -0.00125
F28 -0.00061 0.00201 0.00041
F29 -0.00040 -0.00038 0.00073
F30 0.00009 -0.00059 0.00021
F31 -0.00023 -0.00008 0.00066
F32 0.00011 0.00007 -0.00003
F33 -0.00010 -0.00001 0.00011
F34 0.00605 -0.00765 -0.00624
F35 -0.00005 -0.00017 0.00009
F36 -0.00135 0.00241 0.00159
K1 0.00003 -0.00005 -0.00041
K2 -0.00061 -0.00488 0.00219
K3 -0.00034 0.00076 0.00229
K4 0.00001 0.00011 -0.00090
Ca1 -0.00013 0.00012 0.00072
Ca2 -0.00284 0.01095 0.00327
Ca3 -0.00150 -0.00079 -0.00696
Ca4 -0.00002 -0.00118 -0.00164
Ge1 -0.05307 0.07131 0.03387
Ge2 -0.00005 -0.00029 -0.00161
Ge3 0.00015 -0.00552 -0.00123
Ge4 0.00075 0.00256 0.00084
Ge5 0.00022 0.00086 -0.00122
Ge6 -0.00072 -0.00920 -0.00472

F12 moved by 0.00000 -0.01500 0.00000; energy -68455.165633
F1 -0.00038 -0.00127 -0.00106
F2 0.00011 0.00010 -0.00039
F3 0.00039 -0.00840 -0.00415
F4 -0.00023 -0.00188 -0.00041
F5 -0.00045 0.00047 -0.00078
F6 0.00033 0.00002 0.00020
F7 0.00144 0.00706 -0.00682
F8 -0.00040 0.00065 -0.00095
F9 -0.00009 -0.00014 0.00112
F10 -0.00005 -0.00063 -0.00056
F11 -0.00023 -0.00011 -0.00085
F12 -0.08112 0.10233 0.05045
F13 0.00132 0.00199 -0.00100
F14 0.00024 0.00055 -0.00012
F15 0.00053 0.00154 -0.00188
F16 0.00700 -0.02991 -0.01611
F17 0.00005 -0.00015 -0.00010
F18 0.00000 -0.00021 -0.00026
F19 0.00032 -0.00085 0.00079
F20 -0.00044 -0.00202 0.00104
F21 -0.00013 -0.00028 -0.00032
F22 -0.00008 -0.00071 -0.00022
F23 -0.00002 0.00154 0.00384
F24 0.01723 -0.00035 0.00737
F25 -0.00101 -0.00527 -0.00390
F26 0.00004 -0.00059 -0.00185
F27 -0.00118 -0.00346 0.00157
F28 0.00058 -0.00211 -0.00083
F29 0.00037 0.00050 -0.00116
F30 -0.00022 0.00082 -0.00032
F31 -0.00003 -0.00016 -0.00033
F32 0.00040 0.00081 -0.00056
F33 0.00016 0.00009 -0.00070
F34 -0.00587 0.00726 0.00624
F35 -0.00046 -0.00071 0.00050
F36 0.00084 -0.00151 -0.00101
K1 0.00000 0.00023 0.00070
K2 0.00065 0.00467 -0.00189
K3 0.00027 -0.00039 -0.00274
K4 -0.00004 -0.00030 0.00059
Ca1 0.00011 -0.00037 0.00149
Ca2 0.00284 -0.01066 -0.00105
Ca3 0.00152 0.00047 0.00476
Ca4 0.00003 0.00143 -0.00058
Ge1 0.05600 -0.07169 -0.03565
Ge2 0.00006 0.00029 0.00160
Ge3 -0.00051 0.00441 -0.00016
Ge4 -0.00110 -0.00147 -0.00224
Ge5 0.00015 -0.00195 0.00261
Ge6 0.00106 0.01026 0.00606

F12 moved by 0.00152 0.00000 0.01492; energy -68455.165550
F1 0.00038 0.00119 0.00087
F2 0.00026 0.00012 0.00157
F3 -0.00122 0.00347 -0.00307
F4 0.00044 0.00069 -0.00024
F5 0.00015 -0.00010 0.00202
F6 0.00087 -0.00099 0.00236
F7 -0.01145 0.00961 0.03634
F8 0.00062 -0.00040 0.00254
F9 0.00097 -0.00174 0.00049
F10 0.00026 0.00077 0.00107
F11 0.00039 -0.00008 0.00156
F12 0.07277 -0.04095 -0.12087
F13 -0.00073 -0.00131 0.00303
F14 -0.00017 0.00089 0.00256
F15 0.00026 0.00217 -0.00211
F16 -0.00284 0.01444 -0.00274
F17 -0.00062 -0.00046 0.00193
F18 0.00061 0.00008 0.00231
F19 -0.00001 -0.00010 0.00123
F20 -0.00005 -0.00059 0.00001
F21 -0.00003 -0.00021 0.00150
F22 0.00049 0.00025 0.00136
F23 0.00202 -0.00571 0.01334
F24 0.00759 -0.00792 -0.00867
F25 0.00010 0.00658 0.00103
F26 0.00060 0.00237 0.00081
F27 0.00035 0.00210 -0.00191
F28 -0.00012 0.00062 -0.00060
F29 -0.00045 0.00009 0.00229
F30 -0.00025 -0.00052 0.00236
F31 -0.00051 0.00048 0.00209
F32 -0.00016 -0.00017 0.00112
F33 -0.00063 -0.00035 0.00146
F34 -0.00942 -0.00512 -0.00819
F35 -0.00079 -0.00224 0.00204
F36 -0.00099 0.00162 0.00091
K1 0.00006 -0.00026 -0.00223
K2 -0.00019 -0.00043 0.00431
K3 -0.00015 0.00136 0.00414
K4 0.00007 -0.00064 -0.00275
Ca1 -0.00015 0.00086 -0.00293
Ca2 -0.01221 0.00298 0.02009
Ca3 -0.00240 -0.00592 -0.00485
Ca4 -0.00001 0.00129 -0.00383
Ge1 -0.04201 0.02545 0.07034
Ge2 0.00000 0.00040 -0.00598
Ge3 0.00004 -0.00129 -0.00281
Ge4 -0.00345 0.00507 -0.00988
Ge5 0.00058 0.00011 -0.00743
Ge6 0.00110 -0.00757 0.00202

F12 moved by -0.00152 0.00000 -0.01492; energy -68455.165557
F1 -0.00036 -0.00098 -0.00086
F2 0.00005 0.00007 -0.00156
F3 0.00054 -0.00390 0.00238
F4 0.00024 -0.00023 0.00089
F5 -0.00083 0.00052 -0.00265
F6 -0.00019 0.00052 -0.00171
F7 0.01225 -0.00995 -0.03691
F8 -0.00059 0.00019 -0.00252
F9 -0.00083 0.00148 -0.00039
F10 -0.00014 -0.00054 -0.00095
F11 -0.00066 0.00006 -0.00243
F12 -0.07412 0.04181 0.12069
F13 0.00074 0.00118 -0.00257
F14 0.00043 -0.00064 -0.00286
F15 -0.00038 -0.00206 0.00276
F16 0.00252 -0.01422 0.00292
F17 0.00054 0.00033 -0.00132
F18 -0.00034 -0.00006 -0.00143
F19 0.00003 0.00022 -0.00078
F20 0.00032 0.00035 -0.00032
F21 -0.00028 0.00002 -0.00149
F22 -0.00050 -0.00045 -0.00136
F23 -0.00204 0.00571 -0.01292
F24 -0.00792 0.00791 0.00760
F25 0.00043 -0.00734 -0.00161
F26 -0.00071 -0.00257 -0.00093
F27 -0.00062 -0.00183 0.00220
F28 0.00009 -0.00072 0.00015
F29 0.00042 0.00003 -0.00273
F30 0.00012 0.00076 -0.00248
F31 0.00024 -0.00072 -0.00177
F32 0.00067 0.00106 -0.00171
F33 0.00069 0.00043 -0.00204
F34 0.00956 0.00489 0.00837
F35 0.00028 0.00132 -0.00143
F36 0.00048 -0.00072 -0.00029
K1 -0.00003 0.00044 0.00252
K2 0.00022 0.00021 -0.00398
K3 0.00010 -0.00100 -0.00461
K4 -0.00010 0.00045 0.00244
Ca1 0.00013 -0.00112 0.00512
Ca2 0.01135 -0.00233 -0.01719
Ca3 0.00243 0.00571 0.00257
Ca4 0.00003 -0.00102 0.00162
Ge1 0.04405 -0.02654 -0.07043
Ge2 0.00001 -0.00040 0.00595
Ge3 -0.00041 0.00018 0.00133
Ge4 0.00302 -0.00391 0.00840
Ge5 -0.00022 -0.00120 0.00884
Ge6 -0.00072 0.00856 -0.00054

F13 moved by 0.01500 0.00000 0.00000; energy -68455.165222
F1 0.00079 0.00187 0.00116
F2 0.00012 -0.00014 -0.00016
F3 0.00023 0.00184 -0.00061
F4 0.00027 0.00025 -0.00001
F5 -0.00041 -0.00002 -0.00059
F6 -0.00484 0.00223 -0.00228
F7 -0.00009 -0.00025 -0.00027
F8 -0.00018 -0.00004 -0.00057
F9 -0.00489 0.00793 0.00175
F10 0.00010 0.00019 -0.00031
F11 -0.00021 0.00015 -0.00084
F12 0.00148 -0.00138 -0.00119
F13 -0.15584 -0.09437 0.05225
F14 0.02791 -0.00042 -0.02353
F15 0.00021 -0.00033 -0.00017
F16 -0.00039 -0.00041 -0.00017
F17 0.00021 0.00054 0.00016
F18 0.00036 0.00070 0.00099
F19 0.00009 0.00003 -0.00018
F20 0.00022 0.00010 -0.00057
F21 -0.00040 0.00071 -0.00028
F22 -0.00015 -0.00016 -0.00043
F23 0.04249 0.00433 0.01443
F24 -0.00110 -0.00146 -0.00109
F25 -0.00133 0.00007 0.00023
F26 0.00386 0.00350 -0.00025
F27 0.00012 0.00122 0.00035
F28 -0.00080 0.00182 0.00071
F29 0.00010 0.00008 -0.00072
F30 -0.00001 0.00004 -0.00046
F31 0.00005 -0.00037 -0.00051
F32 0.00028 0.00037 -0.00060
F33 0.00021 0.00035 -0.00033
F34 -0.00043 -0.00057 -0.00119
F35 0.00229 0.00288 -0.00017
F36 -0.00021 0.00041 0.00005
K1 0.00004 -0.00017 0.00116
K2 0.00000 -0.00046 -0.00044
K3 -0.00008 -0.00014 0.00061
K4 0.00049 0.00178 -0.00011
Ca1 0.00010 -0.00009 0.00182
Ca2 0.00259 0.00704 -0.00609
Ca3 0.00001 0.00006 -0.00011
Ca4 0.00058 -0.00341 -0.00151
Ge1 0.00044 0.00199 0.00153
Ge2 -0.00047 -0.00121 0.00006
Ge3 -0.00023 -0.00073 0.00060
Ge4 0.08712 0.06903 -0.03405
Ge5 0.00003 -0.00018 0.00244
Ge6 -0.00075 -0.00523 -0.00052

F13 moved by -0.01500 0.00000 0.00000; energy -68455.165192
F1 -0.00075 -0.00164 -0.00114
F2 0.00019 0.00033 0.00015
F3 -0.00088 -0.00225 -0.00002
F4 0.00040 0.00020 0.00064
F5 -0.00027 0.00044 -0.00004
F6 0.00559 -0.00252 0.00274
F7 0.00035 0.00022 0.00113
F8 0.00019 -0.00017 0.00057
F9 0.00514 -0.00794 -0.00161
F10 0.00002 0.00005 0.00043
F11 -0.00005 -0.00016 -0.00004
F12 -0.00139 0.00126 0.00057
F13 0.16189 0.10114 -0.05432
F14 -0.02822 0.00069 0.02408
F15 -0.00028 0.00043 0.00076
F16 0.00008 0.00059 0.00017
F17 -0.00028 -0.00065 0.00043
F18 -0.00010 -0.00067 -0.00011
F19 -0.00006 0.00008 0.00061
F20 0.00004 -0.00034 0.00025
F21 0.00008 -0.00088 0.00027
F22 0.00013 -0.00005 0.00041
F23 -0.04312 -0.00465 -0.01507
F24 0.00082 0.00148 0.00025
F25 0.00186 -0.00101 -0.00078
F26 -0.00390 -0.00361 0.00010
F27 -0.00039 -0.00097 -0.00002
F28 0.00076 -0.00191 -0.00114
F29 -0.00013 0.00004 0.00027
F30 -0.00012 0.00020 0.00034
F31 -0.00031 0.00012 0.00083
F32 0.00023 0.00052 0.00000
F33 -0.00015 -0.00026 -0.00026
F34 0.00073 0.00038 0.00117
F35 -0.00277 -0.00381 0.00077
F36 -0.00029 0.00048 0.00054
K1 -0.00002 0.00035 -0.00084
K2 0.00003 0.00028 0.00074
K3 0.00005 0.00032 -0.00090
K4 -0.00051 -0.00197 -0.00020
Ca1 -0.00011 -0.00018 0.00039
Ca2 -0.00234 -0.00659 0.00780
Ca3 0.00000 -0.00030 -0.00208
Ca4 -0.00053 0.00362 -0.00070
Ge1 -0.00046 -0.00195 -0.00152
Ge2 0.00047 0.00118 -0.00005
Ge3 -0.00014 -0.00038 -0.00201
Ge4 -0.09292 -0.07493 0.03547
Ge5 0.00034 -0.00090 -0.00100
Ge6 0.00104 0.00627 0.00194

F13 moved by 0.00000 0.01500 0.00000; energy -68455.165248
F1 0.00136 0.00502 0.00180
F2 -0.00015 0.00110 0.00040
F3 -0.00049 0.00217 -0.00153
F4 0.00031 0.00040 0.00010
F5 -0.00032 -0.00035 -0.00007
F6 0.00168 0.01277 -0.01953
F7 -0.00005 -0.00044 -0.00026
F8 -0.00014 -0.00016 -0.00046
F9 0.00417 0.03782 0.00526
F10 0.00013 0.00026 -0.00032
F11 -0.00023 0.00070 -0.00094
F12 0.00190 -0.00212 -0.00174
F13 -0.09431 -0.15234 0.04001
F14 0.00300 -0.01011 -0.00206
F15 0.00002 -0.00039 0.00033
F16 -0.00018 -0.00047 0.00019
F17 0.00099 0.00200 -0.00047
F18 0.00026 0.00237 0.00119
F19 0.00004 0.00015 -0.00013
F20 0.00026 0.00021 -0.00063
F21 -0.00083 0.00181 -0.00079
F22 -0.00011 -0.00003 -0.00037
F23 0.01341 -0.00644 0.00849
F24 -0.00013 -0.00242 0.00196
F25 -0.00329 0.00771 -0.00565
F26 0.00288 0.00543 -0.00174
F27 0.00028 0.00347 0.00016
F28 -0.00188 0.00427 0.00134
F29 0.00001 -0.00013 -0.00069
F30 -0.00001 -0.00001 -0.00033
F31 0.00011 -0.00072 -0.00057
F32 0.00022 0.00024 -0.00040
F33 0.00025 0.00095 -0.00015
F34 -0.00044 -0.00140 -0.00120
F35 0.00263 0.00123 -0.00098
F36 -0.00025 0.00052 0.00010
K1 -0.00013 0.00000 0.00219
K2 0.00030 -0.00135 -0.00140
K3 -0.00005 -0.00011 0.00085
K4 0.00074 0.00363 0.00081
Ca1 0.00008 -0.00043 0.00130
Ca2 -0.00065 0.01085 0.00110
Ca3 0.00003 0.00010 -0.00039
Ca4 0.00243 -0.01156 0.00091
Ge1 -0.00069 0.00404 0.00014
Ge2 -0.00060 -0.00510 -0.00002
Ge3 -0.00027 -0.00114 0.00052
Ge4 0.06550 0.10312 -0.02898
Ge5 -0.00005 0.00057 0.00190
Ge6 0.00222 -0.01573 0.00076

F13 moved by 0.00000 -0.01500 0.00000; energy -68455.165219
F1 -0.00134 -0.00479 -0.00178
F2 0.00046 -0.00092 -0.00040
F3 -0.00020 -0.00263 0.00087
F4 0.00037 0.00005 0.00053
F5 -0.00036 0.00076 -0.00056
F6 -0.00101 -0.01346 0.02070
F7 0.00031 0.00042 0.00113
F8 0.00015 -0.00005 0.00047
F9 -0.00425 -0.03954 -0.00546
F10 -0.00001 -0.00002 0.00044
F11 -0.00003 -0.00072 0.00007
F12 -0.00181 0.00199 0.00114
F13 0.10118 0.15839 -0.04225
F14 -0.00250 0.01040 0.00153
F15 -0.00010 0.00050 0.00028
F16 -0.00013 0.00066 -0.00018
F17 -0.00107 -0.00212 0.00108
F18 0.00001 -0.00235 -0.00030
F19 -0.00001 -0.00003 0.00057
F20 0.00001 -0.00045 0.00031
F21 0.00052 -0.00199 0.00080
F22 0.00010 -0.00017 0.00036
F23 -0.01345 0.00683 -0.00850
F24 -0.00012 0.00244 -0.00278
F25 0.00374 -0.00849 0.00489
F26 -0.00294 -0.00561 0.00157
F27 -0.00055 -0.00321 0.00014
F28 0.00185 -0.00437 -0.00177
F29 -0.00004 0.00025 0.00025
F30 -0.00011 0.00024 0.00020
F31 -0.00038 0.00048 0.00088
F32 0.00029 0.00065 -0.00020
F33 -0.00019 -0.00087 -0.00044
F34 0.00074 0.00120 0.00120
F35 -0.00313 -0.00204 0.00157
F36 -0.00026 0.00038 0.00049
K1 0.00016 0.00018 -0.00189
K2 -0.00028 0.00114 0.00171
K3 0.00002 0.00029 -0.00115
K4 -0.00074 -0.00376 -0.00099
Ca1 -0.00009 0.00018 0.00091
Ca2 0.00068 -0.01042 0.00100
Ca3 -0.00002 -0.00035 -0.00182
Ca4 -0.00246 0.01179 -0.00318
Ge1 0.00068 -0.00401 -0.00020
Ge2 0.00061 0.00510 -0.00002
Ge3 -0.00010 0.00004 -0.00194
Ge4 -0.07279 -0.10712 0.03045
Ge5 0.00041 -0.00166 -0.00046
Ge6 -0.00180 0.01677 0.00072

F13 moved by 0.00152 0.00000 0.01492; energy -68455.165657
F1 -0.00144 -0.00150 -0.00374
F2 -0.00039 0.00158 0.00088
F3 -0.00095 -0.00308 -0.00081
F4 0.00069 0.00047 0.00189
F5 0.00018 0.00006 0.00242
F6 -0.00228 -0.02348 0.01480
F7 0.00080 0.00022 0.00303
F8 0.00076 -0.00061 0.00222
F9 0.00094 0.00699 -0.00833
F10 -0.00004 0.00003 0.00153
F11 0.00025 0.00012 0.00095
F12 -0.00166 0.00101 0.00259
F13 0.03649 0.03052 -0.10330
F14 -0.02180 -0.00164 0.00842
F15 -0.00109 0.00095 0.00286
F16 0.00059 0.00130 0.00169
F17 -0.00012 -0.00061 -0.00009
F18 -0.00001 0.00076 -0.00109
F19 -0.00037 0.00040 0.00183
F20 -0.00013 -0.00063 0.00129
F21 0.00025 -0.00096 0.00013
F22 0.00063 0.00036 0.00180
F23 0.00966 0.00827 -0.00626
F24 0.00109 0.00296 0.00741
F25 0.00411 -0.00863 0.00079
F26 -0.00064 -0.00195 -0.00391
F27 -0.00005 -0.00098 -0.00066
F28 0.00082 -0.00140 -0.00274
F29 -0.00050 -0.00041 0.00174
F30 -0.00021 0.00033 0.00171
F31 -0.00039 0.00022 0.00201
F32 0.00016 0.00035 0.00099
F33 -0.00008 0.00065 0.00072
F34 0.00044 -0.00048 0.00242
F35 -0.00112 -0.00233 -0.00358
F36 -0.00051 0.00083 0.00143
K1 0.00017 0.00079 -0.00246
K2 0.00010 -0.00098 0.00006
K3 0.00009 0.00086 -0.00232
K4 0.00262 0.00175 0.01125
Ca1 0.00001 -0.00070 -0.00275
Ca2 -0.00845 -0.00346 0.02226
Ca3 -0.00001 -0.00064 -0.00553
Ca4 -0.00028 0.00448 0.00606
Ge1 -0.00111 -0.00166 -0.00992
Ge2 0.00009 -0.00120 -0.00057
Ge3 -0.00016 -0.00088 -0.00608
Ge4 -0.01533 -0.01576 0.05410
Ge5 -0.00017 -0.00018 -0.00633
Ge6 -0.00168 0.00784 0.00919

F13 moved by -0.00152 0.00000 -0.01492; energy -68455.165648
F1 0.00147 0.00174 0.00377
F2 0.00070 -0.00139 -0.00089
F3 0.00029 0.00269 0.00019
F4 -0.00001 -0.00002 -0.00126
F5 -0.00086 0.00036 -0.00305
F6 0.00287 0.02245 -0.01384
F7 -0.00054 -0.00024 -0.00217
F8 -0.00075 0.00040 -0.00221
F9 -0.00080 -0.00691 0.00854
F10 0.00015 0.00021 -0.00141
F11 -0.00052 -0.00013 -0.00183
F12 0.00176 -0.00115 -0.00321
F13 -0.03716 -0.03139 0.10420
F14 0.02171 0.00186 -0.00874
F15 0.00103 -0.00086 -0.00228
F16 -0.00091 -0.00114 -0.00170
F17 0.00005 0.00050 0.00067
F18 0.00027 -0.00073 0.00195
F19 0.00040 -0.00029 -0.00139
F20 0.00040 0.00039 -0.00162
F21 -0.00057 0.00079 -0.00015
F22 -0.00065 -0.00057 -0.00182
F23 -0.00966 -0.00816 0.00649
F24 -0.00136 -0.00305 -0.00850
F25 -0.00367 0.00790 -0.00142
F26 0.00053 0.00172 0.00383
F27 -0.00022 0.00125 0.00099
F28 -0.00086 0.00132 0.00233
F29 0.00047 0.00052 -0.00218
F30 0.00009 -0.00009 -0.00184
F31 0.00012 -0.00047 -0.00170
F32 0.00035 0.00055 -0.00159
F33 0.00015 -0.00055 -0.00131
F34 -0.00014 0.00030 -0.00245
F35 0.00064 0.00148 0.00414
F36 0.00000 0.00006 -0.00084
K1 -0.00014 -0.00060 0.00278
K2 -0.00008 0.00080 0.00021
K3 -0.00011 -0.00068 0.00203
K4 -0.00241 -0.00149 -0.01072
Ca1 -0.00002 0.00043 0.00497
Ca2 0.00937 0.00441 -0.02133
Ca3 0.00002 0.00041 0.00334
Ca4 0.00031 -0.00431 -0.00820
Ge1 0.00114 0.00170 0.00998
Ge2 -0.00009 0.00117 0.00061
Ge3 -0.00021 -0.00023 0.00466
Ge4 0.01484 0.01681 -0.05596
Ge5 0.00054 -0.00091 0.00778
Ge6 0.00206 -0.00685 -0.00787

F14 moved by 0.01500 0.00000 0.00000; energy -68455.165545
F1 -0.00023 -0.00016 0.00021
F2 0.00047 -0.00138 -0.00052
F3 -0.00024 -0.00004 0.00000
F4 0.00028 0.00017 0.00006
F5 -0.00032 0.00043 -0.00100
F6 0.02278 -0.02703 0.00565
F7 0.00003 -0.00001 0.00005
F8 -0.00013 0.00004 -0.00040
F9 -0.00010 -0.00223 -0.00133
F10 0.00005 0.00011 -0.00011
F11 -0.00017 -0.00048 -0.00049
F12 0.00020 -0.00016 -0.00061
F13 0.02835 0.00270 -0.02493
F14 -0.11401 0.08684 0.07525
F15 0.00012 -0.00004 -0.00009
F16 -0.00025 -0.00001 -0.00028
F17 -0.00076 -0.00110 0.00086
F18 0.00027 -0.00107 0.00073
F19 0.00010 -0.00006 -0.00005
F20 0.00017 -0.00007 -0.00038
F21 0.00027 -0.00079 0.00034
F22 -0.00012 -0.00025 -0.00028
F23 -0.00375 0.00190 0.00568
F24 -0.00037 -0.00011 -0.00127
F25 -0.00040 0.00033 -0.00029
F26 -0.00050 -0.00144 0.00188
F27 -0.00020 0.00009 0.00015
F28 0.00024 -0.00046 -0.00016
F29 0.00016 0.00030 -0.00049
F30 -0.00002 0.00009 -0.00041
F31 -0.00012 0.00011 -0.00029
F32 0.00029 0.00049 -0.00066
F33 -0.00002 -0.00053 -0.00047
F34 0.00012 0.00000 -0.00035
F35 -0.00372 0.00784 0.00245
F36 -0.00022 0.00039 0.00013
K1 0.00019 -0.00003 -0.00088
K2 -0.00007 0.00006 0.00039
K3 -0.00003 0.00001 0.00018
K4 0.01052 -0.00572 -0.00473
Ca1 0.00002 0.00031 0.00197
Ca2 -0.00251 -0.00133 0.00241
Ca3 0.00002 -0.00013 -0.00045
Ca4 -0.00187 0.00344 -0.00087
Ge1 0.00022 0.00006 0.00144
Ge2 0.00027 0.00314 -0.00026
Ge3 -0.00018 -0.00037 0.00007
Ge4 0.06374 -0.06385 -0.05963
Ge5 0.00006 -0.00101 0.00233
Ge6 0.00134 0.00100 -0.00057

F14 moved by -0.01500 0.00000 0.00000; energy -68455.165544
F1 0.00024 0.00037 -0.00021
F2 -0.00017 0.00159 0.00052
F3 -0.00043 -0.00040 -0.00064
F4 0.00040 0.00029 0.00059
F5 -0.00035 -0.00002 0.00040
F6 -0.02174 0.02582 -0.00490
F7 0.00024 -0.00001 0.00083
F8 0.00014 -0.00025 0.00042
F9 0.00019 0.00201 0.00145
F10 0.00007 0.00013 0.00024
F11 -0.00009 0.00047 -0.00039
F12 -0.00014 0.00005 0.00003
F13 -0.02778 -0.00281 0.02454
F14 0.11370 -0.08431 -0.07338
F15 -0.00019 0.00015 0.00070
F16 -0.00006 0.00019 0.00029
F17 0.00069 0.00099 -0.00027
F18 0.00000 0.00113 0.00012
F19 -0.00008 0.00018 0.00050
F20 0.00010 -0.00017 0.00007
F21 -0.00058 0.00062 -0.00035
F22 0.00011 0.00005 0.00028
F23 0.00383 -0.00166 -0.00543
F24 0.00010 0.00013 0.00041
F25 0.00091 -0.00122 -0.00030
F26 0.00039 0.00122 -0.00202
F27 -0.00007 0.00016 0.00017
F28 -0.00027 0.00037 -0.00028
F29 -0.00020 -0.00019 0.00006
F30 -0.00011 0.00015 0.00030
F31 -0.00014 -0.00036 0.00062
F32 0.00021 0.00040 0.00008
F33 0.00009 0.00063 -0.00011
F34 0.00019 -0.00018 0.00035
F35 0.00336 -0.00845 -0.00182
F36 -0.00029 0.00051 0.00047
K1 -0.00016 0.00021 0.00118
K2 0.00009 -0.00025 -0.00010
K3 0.00000 0.00018 -0.00049
K4 -0.01102 0.00608 0.00482
Ca1 -0.00003 -0.00058 0.00021
Ca2 0.00244 0.00165 -0.00019
Ca3 -0.00001 -0.00012 -0.00179
Ca4 0.00184 -0.00323 -0.00129
Ge1 -0.00021 -0.00005 -0.00149
Ge2 -0.00028 -0.00322 0.00028
Ge3 -0.00019 -0.00074 -0.00152
Ge4 -0.06411 0.06249 0.05598
Ge5 0.00030 -0.00007 -0.00095
Ge6 -0.00097 0.00006 0.00200

F14 moved by 0.00000 0.01500 0.00000; energy -68455.165041
F1 0.00071 0.00275 0.00002
F2 -0.00078 0.00582 0.00264
F3 -0.00052 0.00034 -0.00132
F4 0.00045 0.00041 0.00081
F5 0.00013 -0.00075 0.00150
F6 -0.02374 0.01623 -0.00493
F7 0.00027 -0.00012 0.00109
F8 0.00021 -0.00050 0.00058
F9 -0.00210 0.00097 0.00307
F10 0.00011 0.00026 0.00029
F11 -0.00019 0.00182 -0.00034
F12 -0.00009 -0.00049 0.00049
F13 -0.00066 -0.01032 -0.00137
F14 0.08315 -0.17997 -0.10810
F15 -0.00024 0.00009 0.00093
F16 -0.00011 0.00010 0.00062
F17 0.00151 0.00353 -0.00183
F18 -0.00029 0.00425 -0.00023
F19 -0.00021 0.00039 0.00076
F20 0.00008 -0.00013 0.00020
F21 -0.00097 0.00308 -0.00166
F22 0.00024 0.00029 0.00054
F23 0.00241 -0.00456 0.01103
F24 0.00000 -0.00053 0.00063
F25 0.00095 -0.00058 -0.00110
F26 -0.00006 0.00443 -0.00569
F27 -0.00009 0.00103 0.00018
F28 -0.00111 0.00328 0.00100
F29 -0.00026 -0.00054 0.00015
F30 -0.00012 0.00007 0.00069
F31 0.00011 -0.00118 0.00002
F32 0.00001 -0.00003 0.00056
F33 0.00006 0.00194 0.00018
F34 0.00005 -0.00053 0.00033
F35 0.00815 0.03353 0.00883
F36 -0.00033 0.00062 0.00059
K1 -0.00007 0.00045 0.00253
K2 0.00001 -0.00072 -0.00089
K3 0.00000 0.00023 -0.00059
K4 -0.00592 0.00429 0.00135
Ca1 -0.00021 -0.00123 -0.00140
Ca2 -0.00042 0.00456 0.00252
Ca3 -0.00002 -0.00009 -0.00221
Ca4 -0.00244 -0.01172 -0.00043
Ge1 0.00010 0.00071 -0.00259
Ge2 0.00074 -0.01273 0.00113
Ge3 -0.00023 -0.00124 -0.00209
Ge4 -0.05733 0.13729 0.08943
Ge5 -0.00014 0.00182 -0.00188
Ge6 -0.00082 -0.00665 0.00395

F14 moved by 0.00000 -0.01500 0.00000; energy -68455.165002
F1 -0.00069 -0.00255 -0.00004
F2 0.00110 -0.00557 -0.00258
F3 -0.00016 -0.00080 0.00066
F4 0.00023 0.00004 -0.00017
F5 -0.00081 0.00116 -0.00213
F6 0.02509 -0.01697 0.00574
F7 0.00000 0.00010 -0.00021
F8 -0.00020 0.00029 -0.00057
F9 0.00221 -0.00112 -0.00295
F10 0.00001 -0.00001 -0.00017
F11 -0.00007 -0.00183 -0.00052
F12 0.00015 0.00037 -0.00107
F13 0.00044 0.01019 0.00204
F14 -0.08806 0.18735 0.11548
F15 0.00017 0.00002 -0.00032
F16 -0.00020 0.00009 -0.00061
F17 -0.00158 -0.00364 0.00244
F18 0.00054 -0.00421 0.00111
F19 0.00023 -0.00027 -0.00031
F20 0.00018 -0.00012 -0.00052
F21 0.00065 -0.00324 0.00167
F22 -0.00025 -0.00050 -0.00054
F23 -0.00244 0.00491 -0.01097
F24 -0.00026 0.00055 -0.00148
F25 -0.00042 -0.00034 0.00050
F26 -0.00010 -0.00461 0.00546
F27 -0.00017 -0.00078 0.00013
F28 0.00108 -0.00340 -0.00146
F29 0.00023 0.00066 -0.00059
F30 -0.00001 0.00016 -0.00081
F31 -0.00037 0.00094 0.00029
F32 0.00049 0.00091 -0.00115
F33 -0.00001 -0.00186 -0.00076
F34 0.00026 0.00034 -0.00032
F35 -0.00900 -0.03571 -0.00859
F36 -0.00019 0.00028 0.00001
K1 0.00011 -0.00028 -0.00222
K2 0.00002 0.00053 0.00120
K3 -0.00002 -0.00004 0.00028
K4 0.00575 -0.00436 -0.00154
Ca1 0.00019 0.00097 0.00357
Ca2 0.00041 -0.00419 -0.00037
Ca3 0.00004 -0.00017 -0.00001
Ca4 0.00250 0.01196 -0.00175
Ge1 -0.00010 -0.00071 0.00254
Ge2 -0.00072 0.01266 -0.00118
Ge3 -0.00014 0.00014 0.00064
Ge4 0.06220 -0.14221 -0.09871
Ge5 0.00050 -0.00289 0.00329
Ge6 0.00117 0.00775 -0.00244

F14 moved by 0.00152 0.00000 0.01492; energy -68455.165373
F1 -0.00090 -0.00030 -0.00216
F2 -0.00073 0.00482 0.00119
F3 -0.00035 -0.00096 0.00040
F4 0.00069 0.00046 0.00195
F5 0.00030 0.00024 0.00245
F6 0.00596 -0.00858 -0.01061
F7 0.00065 0.00005 0.00277
F8 0.00075 -0.00065 0.00223
F9 -0.00200 0.00332 -0.00216
F10 -0.00003 -0.00006 0.00135
F11 -0.00005 0.00083 0.00016
F12 -0.00098 -0.00011 0.00248
F13 -0.02061 -0.00154 0.00869
F14 0.06061 -0.09950 -0.14293
F15 -0.00077 0.00053 0.00227
F16 0.00009 0.00056 0.00170
F17 0.00092 0.00125 -0.00182
F18 -0.00061 0.00184 -0.00221
F19 -0.00039 0.00051 0.00169
F20 -0.00009 -0.00047 0.00116
F21 -0.00018 -0.00004 -0.00140
F22 0.00055 0.00039 0.00149
F23 0.00418 0.00982 0.02856
F24 0.00044 0.00028 0.00234
F25 0.00105 -0.00223 -0.00037
F26 -0.00018 -0.00389 0.00015
F27 -0.00015 0.00009 0.00013
F28 0.00019 -0.00010 -0.00104
F29 -0.00067 -0.00064 0.00168
F30 -0.00030 0.00047 0.00173
F31 -0.00058 -0.00024 0.00241
F32 0.00019 0.00063 0.00118
F33 0.00001 0.00119 -0.00015
F34 0.00019 -0.00044 0.00165
F35 0.00241 0.01060 -0.00563
F36 -0.00044 0.00071 0.00134
K1 -0.00060 0.00233 -0.00105
K2 -0.00010 -0.00093 -0.00128
K3 0.00005 0.00053 -0.00212
K4 -0.00272 -0.00009 0.00544
Ca1 -0.00027 -0.00184 -0.00233
Ca2 -0.00196 0.00605 -0.00453
Ca3 -0.00006 -0.00020 -0.00529
Ca4 -0.00096 -0.00237 0.00569
Ge1 0.00045 -0.00053 -0.00789
Ge2 0.00090 -0.00600 0.00318
Ge3 -0.00017 -0.00096 -0.00557
Ge4 -0.04491 0.08171 0.11742
Ge5 0.00029 -0.00004 -0.00710
Ge6 0.00085 0.00346 0.00274

F14 moved by -0.00152 0.00000 -0.01492; energy -68455.165359
F1 0.00093 0.00052 0.00218
F2 0.00103 -0.00457 -0.00118
F3 -0.00032 0.00052 -0.00102
F4 -0.00001 -0.00001 -0.00131
F5 -0.00097 0.00018 -0.00307
F6 -0.00545 0.00829 0.01111
F7 -0.00039 -0.00007 -0.00189
F8 -0.00074 0.00044 -0.00221
F9 0.00212 -0.00354 0.00233
F10 0.00015 0.00030 -0.00123
F11 -0.00022 -0.00084 -0.00104
F12 0.00106 0.00001 -0.00308
F13 0.02103 0.00147 -0.00827
F14 -0.06412 0.10546 0.14663
F15 0.00070 -0.00043 -0.00166
F16 -0.00039 -0.00038 -0.00169
F17 -0.00099 -0.00135 0.00239
F18 0.00086 -0.00181 0.00305
F19 0.00041 -0.00040 -0.00125
F20 0.00035 0.00023 -0.00148
F21 -0.00014 -0.00013 0.00137
F22 -0.00057 -0.00059 -0.00150
F23 -0.00438 -0.01002 -0.02970
F24 -0.00070 -0.00026 -0.00321
F25 -0.00055 0.00134 -0.00021
F26 0.00004 0.00369 -0.00027
F27 -0.00012 0.00014 0.00020
F28 -0.00023 -0.00001 0.00062
F29 0.00063 0.00075 -0.00211
F30 0.00018 -0.00023 -0.00184
F31 0.00031 -0.00001 -0.00207
F32 0.00032 0.00027 -0.00177
F33 0.00006 -0.00109 -0.00045
F34 0.00012 0.00026 -0.00165
F35 -0.00290 -0.01136 0.00636
F36 -0.00007 0.00018 -0.00075
K1 0.00061 -0.00211 0.00136
K2 0.00013 0.00076 0.00157
K3 -0.00007 -0.00035 0.00181
K4 0.00275 -0.00007 -0.00570
Ca1 0.00025 0.00155 0.00453
Ca2 0.00197 -0.00583 0.00669
Ca3 0.00008 -0.00004 0.00306
Ca4 0.00096 0.00255 -0.00789
Ge1 -0.00046 0.00053 0.00788
Ge2 -0.00088 0.00593 -0.00311
Ge3 -0.00020 -0.00014 0.00412
Ge4 0.04821 -0.08633 -0.12179
Ge5 0.00008 -0.00105 0.00847
Ge6 -0.00048 -0.00237 -0.00136

F25 moved by 0.01500 0.00000 0.00000; energy -68455.165045
F1 -0.00636 -0.00268 -0.00389
F2 0.00001 0.00033 -0.00037
F3 0.04366 -0.00581 0.01330
F4 0.00042 0.00005 0.00062
F5 -0.00040 0.00031 -0.00053
F6 0.00043 -0.00106 0.00093
F7 -0.00044 -0.00044 -0.00051
F8 -0.00011 -0.00004 -0.00040
F9 0.00054 -0.00216 0.00010
F10 0.00002 -0.00003 -0.00004
F11 -0.00022 -0.00002 -0.00080
F12 0.00183 0.00124 -0.00068
F13 -0.00161 -0.00357 0.00430
F14 -0.00052 0.00080 0.00072
F15 0.00046 -0.00105 -0.00049
F16 -0.00070 -0.00120 -0.00016
F17 0.00007 -0.00027 -0.00026
F18 -0.00005 -0.00033 -0.00075
F19 0.00004 0.00009 0.00012
F20 0.00017 0.00012 -0.00023
F21 -0.00008 -0.00046 -0.00031
F22 -0.00008 -0.00016 -0.00022
F23 0.00233 -0.00193 0.00299
F24 -0.00104 -0.00251 -0.00189
F25 -0.18001 0.12467 0.04507
F26 0.03651 0.00485 -0.02078
F27 -0.00358 -0.00857 0.00323
F28 0.00254 -0.00293 -0.00136
F29 0.00003 0.00007 -0.00048
F30 -0.00008 0.00022 -0.00032
F31 -0.00010 -0.00019 -0.00003
F32 0.00034 0.00061 -0.00049
F33 0.00021 0.00019 -0.00073
F34 0.00001 -0.00282 -0.00522
F35 -0.00076 -0.00162 0.00071
F36 -0.00014 0.00021 0.00022
K1 0.00001 0.00030 0.00032
K2 -0.00022 0.00173 -0.00055
K3 -0.00015 -0.00106 -0.00064
K4 -0.00038 -0.00092 -0.00015
Ca1 0.00001 -0.00039 0.00171
Ca2 0.01731 -0.02583 -0.00287
Ca3 -0.00003 0.00068 -0.00040
Ca4 0.00031 0.00272 -0.00012
Ge1 0.00254 0.00478 0.00375
Ge2 0.00011 0.00018 0.00197
Ge3 -0.00036 -0.00047 -0.00058
Ge4 0.00130 0.00424 -0.00446
Ge5 0.00021 -0.00073 0.00165
Ge6 0.08601 -0.07915 -0.03098

F25 moved by -0.01500 0.00000 0.00000; energy -68455.165017
F1 0.00642 0.00262 0.00362
F2 0.00030 -0.00013 0.00036
F3 -0.04505 0.00597 -0.01463
F4 0.00025 0.00041 0.00002
F5 -0.00028 0.00012 -0.00010
F6 0.00025 0.00058 -0.00029
F7 0.00070 0.00042 0.00137
F8 0.00013 -0.00017 0.00041
F9 -0.00041 0.00188 0.00003
F10 0.00010 0.00027 0.00015
F11 -0.00005 0.00000 -0.00008
F12 -0.00167 -0.00137 0.00002
F13 0.00157 0.00346 -0.00384
F14 0.00079 -0.00056 -0.00103
F15 -0.00053 0.00114 0.00108
F16 0.00038 0.00136 0.00016
F17 -0.00014 0.00014 0.00084
F18 0.00032 0.00036 0.00162
F19 -0.00001 0.00003 0.00032
F20 0.00009 -0.00036 -0.00010
F21 -0.00022 0.00028 0.00031
F22 0.00006 -0.00005 0.00021
F23 -0.00226 0.00206 -0.00292
F24 0.00073 0.00248 0.00098
F25 0.18471 -0.13116 -0.04836
F26 -0.03730 -0.00506 0.02158
F27 0.00349 0.00857 -0.00284
F28 -0.00252 0.00283 0.00093
F29 -0.00006 0.00005 0.00004
F30 -0.00004 0.00002 0.00020
F31 -0.00016 -0.00005 0.00035
F32 0.00017 0.00029 -0.00011
F33 -0.00015 -0.00010 0.00014
F34 0.00025 0.00263 0.00517
F35 0.00024 0.00070 -0.00011
F36 -0.00037 0.00068 0.00037
K1 0.00002 -0.00012 -0.00001
K2 0.00026 -0.00190 0.00083
K3 0.00011 0.00124 0.00035
K4 0.00037 0.00073 -0.00016
Ca1 -0.00003 0.00012 0.00051
Ca2 -0.01550 0.02444 0.00496
Ca3 0.00004 -0.00092 -0.00180
Ca4 -0.00025 -0.00240 -0.00205
Ge1 -0.00252 -0.00475 -0.00371
Ge2 -0.00012 -0.00020 -0.00194
Ge3 -0.00001 -0.00064 -0.00083
Ge4 -0.00170 -0.00308 0.00298
Ge5 0.00015 -0.00036 -0.00021
Ge6 -0.09059 0.08747 0.03525

F25 moved by 0.00000 0.01500 0.00000; energy -68455.165007
F1 0.00037 0.01635 0.02530
F2 0.00042 -0.00067 0.00053
F3 -0.01435 -0.00843 -0.00757
F4 0.00018 0.00047 -0.00055
F5 -0.00028 0.00007 -0.00014
F6 0.00004 0.00199 -0.00065
F7 0.00070 0.00095 0.00253
F8 0.00019 -0.00016 0.00066
F9 -0.00114 0.00497 0.00057
F10 0.00016 0.00044 0.00011
F11 -0.00001 -0.00011 0.00026
F12 -0.00019 0.00476 0.00665
F13 0.00057 0.00799 -0.00805
F14 0.00090 0.00001 -0.00203
F15 -0.00074 0.00201 0.00154
F16 0.00079 0.00388 0.00022
F17 -0.00067 0.00020 0.00215
F18 0.00034 -0.00045 0.00205
F19 0.00008 -0.00015 0.00031
F20 0.00009 -0.00060 -0.00033
F21 -0.00026 0.00041 0.00064
F22 0.00007 -0.00006 0.00022
F23 -0.00204 0.00499 -0.00449
F24 0.00011 0.00455 0.00174
F25 0.13157 -0.18627 -0.04952
F26 -0.00525 -0.01451 -0.00026
F27 -0.00842 0.03538 -0.01026
F28 -0.00335 0.00154 0.00203
F29 -0.00005 0.00013 0.00017
F30 -0.00003 -0.00010 0.00036
F31 -0.00019 0.00005 0.00043
F32 0.00010 0.00015 -0.00002
F33 -0.00025 -0.00033 0.00035
F34 -0.00128 0.00214 0.00713
F35 0.00090 0.00271 -0.00043
F36 -0.00049 0.00093 0.00030
K1 0.00002 -0.00043 -0.00012
K2 -0.00049 -0.00471 0.00252
K3 0.00002 0.00256 -0.00027
K4 0.00010 0.00142 0.00075
Ca1 -0.00005 0.00052 0.00024
Ca2 -0.01804 0.01881 0.00349
Ca3 0.00001 -0.00196 -0.00219
Ca4 -0.00223 -0.00644 -0.00525
Ge1 0.00045 -0.01067 -0.00897
Ge2 0.00048 0.00070 -0.00359
Ge3 0.00003 -0.00059 -0.00026
Ge4 -0.00164 -0.01134 0.00657
Ge5 0.00017 -0.00033 -0.00064
Ge6 -0.07744 0.12718 0.03576

F25 moved by 0.00000 -0.01500 0.00000; energy -68455.165055
F1 -0.00034 -0.01595 -0.02470
F2 -0.00011 0.00086 -0.00054
F3 0.01366 0.00776 0.00694
F4 0.00050 -0.00003 0.00118
F5 -0.00040 0.00035 -0.00050
F6 0.00064 -0.00246 0.00131
F7 -0.00044 -0.00097 -0.00168
F8 -0.00018 -0.00004 -0.00065
F9 0.00127 -0.00523 -0.00043
F10 -0.00004 -0.00021 0.00001
F11 -0.00025 0.00009 -0.00114
F12 0.00022 -0.00492 -0.00738
F13 -0.00050 -0.00822 0.00868
F14 -0.00065 0.00025 0.00173
F15 0.00067 -0.00190 -0.00096
F16 -0.00111 -0.00371 -0.00023
F17 0.00059 -0.00033 -0.00155
F18 -0.00008 0.00046 -0.00120
F19 -0.00006 0.00026 0.00013
F20 0.00018 0.00035 0.00002
F21 -0.00005 -0.00060 -0.00064
F22 -0.00009 -0.00015 -0.00023
F23 0.00204 -0.00483 0.00455
F24 -0.00037 -0.00458 -0.00266
F25 -0.12427 0.17847 0.04554
F26 0.00544 0.01429 -0.00005
F27 0.00788 -0.03386 0.01016
F28 0.00334 -0.00173 -0.00247
F29 0.00002 -0.00001 -0.00061
F30 -0.00009 0.00034 -0.00048
F31 -0.00007 -0.00029 -0.00011
F32 0.00041 0.00074 -0.00057
F33 0.00031 0.00041 -0.00095
F34 0.00162 -0.00228 -0.00723
F35 -0.00142 -0.00362 0.00104
F36 -0.00001 -0.00005 0.00029
K1 0.00001 0.00062 0.00042
K2 0.00051 0.00457 -0.00222
K3 -0.00005 -0.00240 -0.00006
K4 -0.00013 -0.00163 -0.00104
Ca1 0.00003 -0.00078 0.00197
Ca2 0.01923 -0.01939 -0.00140
Ca3 0.00001 0.00172 0.00000
Ca4 0.00223 0.00675 0.00305
Ge1 -0.00046 0.01067 0.00910
Ge2 -0.00047 -0.00068 0.00362
Ge3 -0.00040 -0.00049 -0.00117
Ge4 0.00129 0.01248 -0.00811
Ge5 0.00020 -0.00077 0.00208
Ge6 0.06974 -0.11935 -0.03083

F25 moved by 0.00152 0.00000 0.01492; energy -68455.165871
F1 -0.00199 0.02359 0.01659
F2 0.00027 -0.00003 0.00129
F3 0.01360 -0.00766 -0.00359
F4 0.00047 -0.00001 0.00119
F5 -0.00004 0.00001 0.00106
F6 0.00036 -0.00049 0.00078
F7 0.00071 0.00074 0.00189
F8 0.00044 -0.00033 0.00133
F9 0.00001 -0.00006 -0.00138
F10 -0.00002 0.00002 0.00105
F11 0.00023 0.00000 0.00116
F12 0.00192 0.00366 0.00080
F13 0.00036 -0.00571 0.00171
F14 0.00007 -0.00061 -0.00016
F15 -0.00046 0.00122 0.00087
F16 -0.00013 0.00079 0.00006
F17 -0.00051 0.00013 0.00203
F18 0.00049 0.00040 0.00230
F19 -0.00028 0.00016 0.00153
F20 -0.00023 -0.00094 0.00134
F21 -0.00019 0.00027 0.00102
F22 0.00049 0.00016 0.00147
F23 -0.00135 0.00049 -0.00276
F24 -0.00097 0.00111 -0.00261
F25 0.02846 -0.03485 -0.07332
F26 -0.01939 -0.00040 0.00348
F27 0.00165 -0.00946 -0.00569
F28 -0.00021 0.00091 -0.00416
F29 -0.00026 -0.00013 0.00091
F30 -0.00016 0.00023 0.00112
F31 -0.00030 0.00016 0.00120
F32 0.00008 0.00019 0.00057
F33 -0.00049 -0.00021 0.00113
F34 -0.00152 0.00643 0.00590
F35 0.00010 0.00017 -0.00017
F36 -0.00031 0.00042 0.00096
K1 0.00005 -0.00019 -0.00122
K2 0.00011 0.00074 0.00174
K3 -0.00031 0.00041 -0.00284
K4 -0.00012 0.00062 -0.00221
Ca1 -0.00005 0.00008 -0.00205
Ca2 0.00264 -0.00256 0.01300
Ca3 -0.00003 -0.00051 -0.00331
Ca4 -0.00210 -0.00350 -0.00201
Ge1 -0.00030 -0.00725 -0.00082
Ge2 0.00024 -0.00024 -0.00540
Ge3 -0.00002 0.00014 -0.00481
Ge4 0.00168 0.00295 0.00182
Ge5 0.00013 -0.00035 -0.00344
Ge6 -0.02286 0.02929 0.05065

F25 moved by -0.00152 0.00000 -0.01492; energy -68455.165876
F1 0.00194 -0.02272 -0.01613
F2 0.00004 0.00021 -0.00130
F3 -0.01446 0.00731 0.00309
F4 0.00021 0.00047 -0.00055
F5 -0.00064 0.00041 -0.00170
F6 0.00032 0.00003 -0.00015
F7 -0.00046 -0.00077 -0.00102
F8 -0.00043 0.00012 -0.00132
F9 0.00012 -0.00018 0.00149
F10 0.00013 0.00022 -0.00093
F11 -0.00050 -0.00002 -0.00204
F12 -0.00190 -0.00385 -0.00142
F13 -0.00032 0.00549 -0.00123
F14 0.00020 0.00085 -0.00017
F15 0.00039 -0.00113 -0.00027
F16 -0.00019 -0.00062 -0.00006
F17 0.00043 -0.00025 -0.00143
F18 -0.00023 -0.00038 -0.00143
F19 0.00031 -0.00004 -0.00109
F20 0.00050 0.00071 -0.00167
F21 -0.00012 -0.00046 -0.00103
F22 -0.00051 -0.00036 -0.00148
F23 0.00133 -0.00028 0.00275
F24 0.00071 -0.00110 0.00175
F25 -0.02735 0.03366 0.07318
F26 0.01899 0.00016 -0.00360
F27 -0.00188 0.00961 0.00611
F28 0.00021 -0.00105 0.00370
F29 0.00023 0.00025 -0.00135
F30 0.00003 0.00000 -0.00125
F31 0.00003 -0.00041 -0.00088
F32 0.00043 0.00070 -0.00116
F33 0.00055 0.00029 -0.00172
F34 0.00192 -0.00678 -0.00609
F35 -0.00061 -0.00106 0.00076
F36 -0.00019 0.00047 -0.00037
K1 -0.00003 0.00037 0.00152
K2 -0.00008 -0.00090 -0.00145
K3 0.00029 -0.00024 0.00255
K4 0.00009 -0.00080 0.00191
Ca1 0.00004 -0.00034 0.00426
Ca2 -0.00300 0.00304 -0.01091
Ca3 0.00005 0.00027 0.00110
Ca4 0.00210 0.00376 -0.00019
Ge1 0.00032 0.00734 0.00081
Ge2 -0.00023 0.00024 0.00541
Ge3 -0.00035 -0.00125 0.00338
Ge4 -0.00204 -0.00186 -0.00323
Ge5 0.00024 -0.00074 0.00487
Ge6 0.02335 -0.02841 -0.05006

K1 moved by 0.01500 0.00000 0.00000; energy -68455.166212
F1 0.00007 0.00014 0.00003
F2 0.00012 -0.00036 -0.00038
F3 -0.00032 -0.00021 -0.00025
F4 0.00040 0.00014 0.00079
F5 -0.00031 -0.00009 -0.00109
F6 0.00191 -0.00038 0.00047
F7 0.00015 0.00002 0.00044
F8 -0.00028 0.00011 0.00043
F9 0.00011 -0.00006 0.00034
F10 -0.00094 -0.00092 0.00148
F11 0.00104 0.00320 -0.00239
F12 0.00002 -0.00004 -0.00025
F13 0.00004 -0.00020 0.00037
F14 0.00030 0.00003 -0.00078
F15 -0.00009 0.00008 0.00039
F16 -0.00014 0.00011 0.00006
F17 0.00043 0.00023 0.00013
F18 -0.00004 0.00053 0.00081
F19 0.00000 -0.00023 0.00031
F20 0.00006 -0.00011 -0.00027
F21 0.00168 -0.00277 -0.00409
F22 -0.00062 0.00025 -0.00089
F23 0.00001 0.00008 -0.00005
F24 -0.00011 0.00001 -0.00035
F25 0.00025 -0.00044 -0.00026
F26 -0.00008 -0.00009 -0.00001
F27 -0.00015 0.00011 0.00022
F28 -0.00008 -0.00002 -0.00011
F29 0.00050 0.00081 0.00225
F30 -0.00014 -0.00023 -0.00031
F31 0.01036 -0.00568 -0.00349
F32 0.00001 0.00092 -0.00018
F33 -0.00046 0.00068 -0.00046
F34 0.00015 -0.00009 0.00005
F35 -0.00039 -0.00048 0.00002
F36 -0.00063 0.00056 0.00023
K1 -0.02490 -0.00166 0.00425
K2 0.00002 -0.00009 0.00004
K3 -0.00004 0.00012 -0.00022
K4 -0.00007 0.00039 -0.00043
Ca1 -0.00125 0.00022 0.00112
Ca2 0.00002 0.00013 0.00096
Ca3 -0.00086 -0.00051 -0.00163
Ca4 -0.00035 -0.00065 -0.00283
Ge1 0.00004 -0.00006 -0.00019
Ge2 0.00681 0.00212 0.00347
Ge3 0.00179 0.00058 -0.00087
Ge4 -0.00146 0.00092 -0.00047
Ge5 0.00720 0.00234 0.00308
Ge6 0.00021 0.00050 0.00051

K1 moved by -0.01500 0.00000 0.00000; energy -68455.166209
F1 -0.00005 0.00006 -0.00003
F2 0.00019 0.00054 0.00038
F3 -0.00035 -0.00023 -0.00039
F4 0.00028 0.00031 -0.00016
F5 -0.00032 0.00052 0.00048
F6 -0.00125 -0.00009 0.00015
F7 0.00011 -0.00004 0.00043
F8 0.00029 -0.00033 -0.00045
F9 0.00001 -0.00018 -0.00023
F10 0.00103 0.00117 -0.00138
F11 -0.00137 -0.00336 0.00153
F12 0.00005 -0.00007 -0.00035
F13 -0.00002 0.00009 0.00006
F14 -0.00005 0.00021 0.00047
F15 0.00002 0.00003 0.00020
F16 -0.00017 0.00007 -0.00006
F17 -0.00053 -0.00038 0.00048
F18 0.00030 -0.00050 0.00008
F19 0.00003 0.00035 0.00013
F20 0.00021 -0.00013 -0.00006
F21 -0.00167 0.00236 0.00388
F22 0.00062 -0.00046 0.00088
F23 -0.00003 0.00013 0.00004
F24 -0.00015 0.00001 -0.00053
F25 0.00026 -0.00045 -0.00033
F26 -0.00005 -0.00014 -0.00011
F27 -0.00012 0.00013 0.00010
F28 0.00005 -0.00009 -0.00032
F29 -0.00051 -0.00067 -0.00270
F30 0.00002 0.00047 0.00019
F31 -0.01118 0.00600 0.00421
F32 0.00049 -0.00007 -0.00042
F33 0.00053 -0.00058 -0.00014
F34 0.00016 -0.00010 -0.00005
F35 -0.00013 -0.00042 0.00059
F36 0.00012 0.00033 0.00037
K1 0.02528 0.00161 -0.00423
K2 0.00000 -0.00010 0.00026
K3 0.00001 0.00006 -0.00008
K4 0.00003 -0.00058 0.00012
Ca1 0.00123 -0.00046 0.00107
Ca2 -0.00004 0.00015 0.00125
Ca3 0.00089 0.00026 -0.00058
Ca4 0.00032 0.00092 0.00062
Ge1 -0.00004 0.00006 0.00020
Ge2 -0.00666 -0.00224 -0.00351
Ge3 -0.00217 -0.00169 -0.00054
Ge4 0.00114 0.00017 -0.00092
Ge5 -0.00701 -0.00327 -0.00152
Ge6 0.00016 0.00059 0.00092

K1 moved by 0.00000 0.01500 0.00000; energy -68455.166121
F1 -0.00050 -0.00052 -0.00143
F2 0.00149 -0.00576 -0.00020
F3 -0.00043 -0.00050 -0.00064
F4 0.00055 0.00057 0.00096
F5 -0.00152 -0.00317 -0.00281
F6 0.00072 0.00311 0.00038
F7 -0.00005 0.00005 -0.00067
F8 -0.00086 -0.00007 -0.00280
F9 -0.00024 0.00108 0.00028
F10 -0.00013 0.00173 0.00224
F11 0.00310 0.00480 -0.00266
F12 0.00018 -0.00020 -0.00066
F13 -0.00025 -0.00014 0.00095
F14 0.00001 0.00050 0.00210
F15 0.00012 0.00026 -0.00027
F16 -0.00009 0.00050 -0.00030
F17 -0.00019 0.00041 -0.00094
F18 -0.00080 -0.00221 -0.00157
F19 0.00038 -0.00119 0.00107
F20 -0.00002 -0.00074 0.00070
F21 -0.00450 0.00225 -0.00022
F22 0.00122 -0.00129 0.00319
F23 0.00006 0.00045 0.00028
F24 -0.00020 0.00006 -0.00070
F25 0.00046 -0.00097 -0.00060
F26 -0.00026 -0.00083 -0.00032
F27 -0.00005 0.00025 -0.00029
F28 0.00022 -0.00026 -0.00101
F29 0.00188 0.00379 0.00128
F30 0.00087 -0.00318 -0.00194
F31 -0.00612 0.00426 0.00082
F32 -0.00155 -0.00418 -0.00095
F33 -0.00099 -0.00473 0.00014
F34 0.00002 -0.00036 -0.00035
F35 0.00089 0.00203 -0.00015
F36 -0.00108 0.00196 0.00110
K1 -0.00146 -0.03696 -0.01589
K2 0.00001 -0.00043 0.00042
K3 -0.00004 0.00083 0.00011
K4 0.00048 0.00421 -0.00251
Ca1 -0.00052 0.01373 -0.00211
Ca2 0.00005 0.00087 0.00125
Ca3 -0.00043 -0.00434 0.00126
Ca4 -0.00076 -0.00294 0.00542
Ge1 0.00006 -0.00021 0.00180
Ge2 0.00600 0.01889 0.00841
Ge3 -0.00083 -0.00062 -0.00652
Ge4 -0.00100 -0.00291 -0.00459
Ge5 0.00560 0.01028 0.01617
Ge6 0.00047 0.00180 0.00277

K1 moved by 0.00000 -0.01500 0.00000; energy -68455.166115
F1 0.00052 0.00073 0.00144
F2 -0.00118 0.00594 0.00021
F3 -0.00024 0.00005 0.00000
F4 0.00013 -0.00012 -0.00033
F5 0.00088 0.00389 0.00219
F6 -0.00006 -0.00357 0.00020
F7 0.00032 -0.00007 0.00155
F8 0.00087 -0.00012 0.00281
F9 0.00037 -0.00133 -0.00017
F10 0.00024 -0.00153 -0.00210
F11 -0.00373 -0.00557 0.00194
F12 -0.00011 0.00009 0.00007
F13 0.00027 0.00004 -0.00051
F14 0.00025 -0.00023 -0.00240
F15 -0.00019 -0.00015 0.00086
F16 -0.00022 -0.00031 0.00030
F17 0.00007 -0.00073 0.00141
F18 0.00107 0.00222 0.00246
F19 -0.00035 0.00130 -0.00064
F20 0.00029 0.00050 -0.00103
F21 0.00437 -0.00258 0.00013
F22 -0.00126 0.00107 -0.00324
F23 -0.00008 -0.00024 -0.00029
F24 -0.00007 -0.00004 -0.00018
F25 0.00004 0.00008 0.00001
F26 0.00013 0.00060 0.00020
F27 -0.00022 -0.00001 0.00062
F28 -0.00025 0.00014 0.00058
F29 -0.00186 -0.00361 -0.00158
F30 -0.00100 0.00343 0.00180
F31 0.00568 -0.00439 -0.00037
F32 0.00208 0.00510 0.00033
F33 0.00103 0.00482 -0.00071
F34 0.00028 0.00018 0.00034
F35 -0.00141 -0.00293 0.00074
F36 0.00057 -0.00109 -0.00050
K1 0.00184 0.03792 0.01604
K2 0.00002 0.00025 -0.00011
K3 0.00002 -0.00065 -0.00041
K4 -0.00049 -0.00440 0.00218
Ca1 0.00051 -0.01403 0.00437
Ca2 -0.00007 -0.00060 0.00095
Ca3 0.00045 0.00409 -0.00351
Ca4 0.00078 0.00326 -0.00763
Ge1 -0.00006 0.00021 -0.00180
Ge2 -0.00612 -0.01890 -0.00857
Ge3 0.00048 -0.00042 0.00513
Ge4 0.00066 0.00395 0.00321
Ge5 -0.00515 -0.01154 -0.01462
Ge6 -0.00011 -0.00070 -0.00136

K1 moved by 0.00152 0.00000 0.01492; energy -68455.166131
F1 -0.00090 -0.00096 -0.00217
F2 0.00034 -0.00107 0.00338
F3 -0.00083 -0.00051 -0.00264
F4 -0.00023 0.00086 -0.00265
F5 0.00093 -0.00262 0.00537
F6 -0.00201 0.00025 0.00118
F7 -0.00066 -0.00059 -0.00258
F8 -0.00046 -0.00173 -0.00110
F9 0.00044 -0.00079 -0.00332
F10 0.00220 0.00380 -0.00343
F11 0.00119 -0.00197 0.00730
F12 0.00095 -0.00061 -0.00276
F13 0.00101 0.00195 -0.00249
F14 -0.00087 0.00246 -0.00133
F15 0.00109 -0.00069 -0.00240
F16 -0.00041 -0.00011 -0.00231
F17 -0.00229 -0.00261 0.00479
F18 -0.00001 -0.00197 0.00110
F19 -0.00058 0.00159 0.00022
F20 0.00037 0.00092 -0.00162
F21 -0.00200 -0.00274 0.00509
F22 0.00013 0.00247 0.00037
F23 -0.00104 0.00125 -0.00290
F24 -0.00087 -0.00005 -0.00349
F25 0.00042 -0.00072 -0.00168
F26 -0.00003 0.00001 -0.00152
F27 0.00019 0.00055 -0.00183
F28 0.00073 -0.00104 -0.00246
F29 0.00019 0.00125 0.01146
F30 0.00032 -0.00243 0.00042
F31 -0.00378 0.00075 0.00584
F32 -0.00046 -0.00186 0.00139
F33 -0.00150 -0.00193 0.00398
F34 -0.00008 -0.00032 -0.00202
F35 -0.00075 -0.00034 -0.00237
F36 -0.00029 0.00136 -0.00177
K1 0.00143 -0.01621 -0.03616
K2 -0.00010 -0.00036 0.00326
K3 -0.00008 -0.00017 0.00217
K4 -0.00029 -0.00237 -0.00215
Ca1 -0.00045 0.00078 -0.00584
Ca2 0.00003 -0.00021 0.00648
Ca3 -0.00088 0.00095 0.00877
Ca4 -0.00176 0.00586 0.00603
Ge1 0.00003 0.00111 0.00898
Ge2 0.00271 0.01314 -0.01510
Ge3 -0.00061 -0.00748 0.00529
Ge4 0.00276 -0.00501 0.01311
Ge5 0.00646 0.01651 -0.00327
Ge6 0.00027 0.00161 0.00737

K1 moved by -0.00152 0.00000 -0.01492; energy -68455.166127
F1 0.00091 0.00117 0.00217
F2 -0.00003 0.00125 -0.00340
F3 0.00016 0.00007 0.00200
F4 0.00091 -0.00039 0.00328
F5 -0.00161 0.00305 -0.00596
F6 0.00276 -0.00057 -0.00115
F7 0.00093 0.00056 0.00346
F8 0.00049 0.00150 0.00115
F9 -0.00032 0.00056 0.00345
F10 -0.00207 -0.00354 0.00357
F11 -0.00145 0.00195 -0.00821
F12 -0.00088 0.00050 0.00216
F13 -0.00099 -0.00208 0.00293
F14 0.00115 -0.00225 0.00100
F15 -0.00116 0.00079 0.00300
F16 0.00010 0.00029 0.00231
F17 0.00221 0.00233 -0.00439
F18 0.00027 0.00199 -0.00026
F19 0.00059 -0.00145 0.00023
F20 -0.00011 -0.00116 0.00131
F21 0.00174 0.00249 -0.00515
F22 -0.00013 -0.00266 -0.00035
F23 0.00103 -0.00105 0.00290
F24 0.00060 0.00007 0.00262
F25 0.00009 -0.00017 0.00109
F26 -0.00010 -0.00025 0.00139
F27 -0.00046 -0.00031 0.00215
F28 -0.00076 0.00094 0.00202
F29 -0.00001 -0.00070 -0.01100
F30 -0.00044 0.00265 -0.00052
F31 0.00352 -0.00094 -0.00548
F32 0.00097 0.00276 -0.00196
F33 0.00156 0.00200 -0.00458
F34 0.00039 0.00013 0.00202
F35 0.00026 -0.00055 0.00298
F36 -0.00023 -0.00045 0.00236
K1 -0.00188 0.01589 0.03644
K2 0.00012 0.00017 -0.00296
K3 0.00006 0.00035 -0.00248
K4 0.00027 0.00220 0.00189
Ca1 0.00043 -0.00104 0.00799
Ca2 -0.00005 0.00049 -0.00428
Ca3 0.00088 -0.00117 -0.01092
Ca4 0.00181 -0.00569 -0.00827
Ge1 -0.00003 -0.00110 -0.00899
Ge2 -0.00272 -0.01309 0.01526
Ge3 0.00024 0.00631 -0.00674
Ge4 -0.00315 0.00617 -0.01463
Ge5 -0.00600 -0.01753 0.00451
Ge6 0.00010 -0.00053 -0.00594

Ca1 moved by 0.01500 0.00000 0.00000; energy -68455.165559
F1 -0.00004 0.00006 -0.00016
F2 -0.00039 0.00262 -0.00172
F3 -0.00034 -0.00023 -0.00029
F4 0.00001 0.00178 0.00181
F5 0.00058 -0.00188 -0.00301
F6 0.00043 -0.00011 0.00031
F7 0.00013 0.00019 -0.00018
F8 -0.00143 -0.00174 0.00230
F9 0.00007 -0.00009 0.00002
F10 -0.00231 0.00087 0.00027
F11 0.00602 -0.01531 0.00089
F12 0.00014 -0.00017 -0.00045
F13 0.00012 0.00003 0.00023
F14 0.00016 -0.00008 -0.00042
F15 -0.00014 0.00003 0.00029
F16 -0.00011 0.00015 -0.00020
F17 0.00158 0.00145 -0.00230
F18 -0.00157 -0.00011 0.00251
F19 0.00231 0.00085 -0.00867
F20 -0.00235 0.00029 -0.00189
F21 -0.00212 -0.00181 0.00007
F22 0.00681 0.01275 0.00300
F23 -0.00004 0.00013 -0.00012
F24 -0.00017 0.00001 -0.00054
F25 0.00027 -0.00049 -0.00034
F26 -0.00011 -0.00012 -0.00005
F27 -0.00012 0.00015 0.00009
F28 -0.00001 -0.00008 -0.00023
F29 0.00054 0.00250 -0.00057
F30 0.00439 -0.00745 0.01658
F31 -0.00197 -0.00258 -0.00061
F32 0.01562 0.01825 0.00090
F33 0.00623 0.00311 -0.01328
F34 0.00004 -0.00017 -0.00011
F35 -0.00029 -0.00045 0.00026
F36 0.00002 -0.00178 -0.00185
K1 -0.00123 -0.00043 -0.00017
K2 0.00004 -0.00015 0.00019
K3 -0.00088 0.00053 -0.00095
K4 -0.00036 -0.00087 -0.00191
Ca1 -0.11175 0.00428 -0.00465
Ca2 0.00001 0.00019 0.00123
Ca3 -0.00135 0.00001 -0.00096
Ca4 -0.00051 0.00032 -0.00108
Ge1 0.00025 0.00007 0.00070
Ge2 0.02858 -0.00213 0.01113
Ge3 0.02431 -0.00459 0.00617
Ge4 -0.00039 0.00055 -0.00039
Ge5 0.03103 -0.00897 -0.00271
Ge6 0.00025 0.00058 0.00088

Ca1 moved by -0.01500 0.00000 0.00000; energy -68455.165555
F1 0.00006 0.00015 0.00017
F2 0.00055 -0.00241 0.00154
F3 -0.00033 -0.00022 -0.00034
F4 0.00067 -0.00131 -0.00117
F5 -0.00114 0.00206 0.00235
F6 0.00024 -0.00035 0.00032
F7 0.00013 -0.00022 0.00105
F8 0.00147 0.00156 -0.00233
F9 0.00005 -0.00014 0.00011
F10 0.00243 -0.00062 -0.00016
F11 -0.00654 0.01596 -0.00211
F12 -0.00006 0.00006 -0.00015
F13 -0.00009 -0.00014 0.00021
F14 0.00011 0.00032 0.00010
F15 0.00007 0.00008 0.00031
F16 -0.00020 0.00004 0.00020
F17 -0.00166 -0.00157 0.00289
F18 0.00181 0.00014 -0.00164
F19 -0.00261 -0.00046 0.00974
F20 0.00260 -0.00053 0.00156
F21 0.00179 0.00162 -0.00007
F22 -0.00613 -0.01205 -0.00240
F23 0.00002 0.00008 0.00012
F24 -0.00010 0.00001 -0.00034
F25 0.00024 -0.00041 -0.00025
F26 -0.00002 -0.00011 -0.00007
F27 -0.00015 0.00009 0.00023
F28 -0.00002 -0.00003 -0.00020
F29 -0.00057 -0.00240 0.00014
F30 -0.00433 0.00719 -0.01625
F31 0.00174 0.00237 0.00095
F32 -0.01719 -0.01905 -0.00142
F33 -0.00517 -0.00259 0.01157
F34 0.00027 -0.00002 0.00010
F35 -0.00022 -0.00045 0.00033
F36 -0.00053 0.00267 0.00244
K1 0.00125 0.00060 0.00047
K2 -0.00001 -0.00004 0.00011
K3 0.00086 -0.00035 0.00064
K4 0.00031 0.00067 0.00161
Ca1 0.11271 -0.00430 0.00681
Ca2 -0.00003 0.00009 0.00098
Ca3 0.00137 -0.00027 -0.00125
Ca4 0.00052 -0.00006 -0.00113
Ge1 -0.00025 -0.00006 -0.00070
Ge2 -0.02833 0.00227 -0.01140
Ge3 -0.02461 0.00360 -0.00741
Ge4 0.00002 0.00055 -0.00103
Ge5 -0.03115 0.00743 0.00424
Ge6 0.00012 0.00051 0.00054

Ca1 moved by 0.00000 0.01500 0.00000; energy -68455.165224
F1 0.00038 0.00069 0.00102
F2 -0.00377 0.01618 0.00235
F3 -0.00027 0.00025 -0.00023
F4 -0.00042 -0.00173 -0.00266
F5 -0.00132 0.01022 0.00420
F6 0.00041 -0.00220 -0.00033
F7 0.00072 -0.00151 0.00437
F8 0.00335 -0.00828 0.00707
F9 0.00030 -0.00105 0.00016
F10 -0.00198 -0.00825 -0.00343
F11 -0.01209 0.03176 0.00030
F12 -0.00036 0.00019 0.00073
F13 0.00006 -0.00037 -0.00035
F14 0.00058 -0.00099 -0.00191
F15 0.00001 -0.00125 0.00144
F16 -0.00053 -0.00174 0.00041
F17 -0.00163 -0.00067 0.00632
F18 0.00020 0.00163 0.00297
F19 -0.00691 0.01073 0.00500
F20 0.00161 0.00426 -0.00628
F21 0.00273 -0.00453 0.00450
F22 0.01042 0.01820 0.00108
F23 -0.00002 -0.00031 -0.00011
F24 -0.00003 -0.00023 0.00007
F25 0.00000 0.00020 -0.00006
F26 0.00015 0.00064 0.00005
F27 -0.00013 0.00016 0.00024
F28 -0.00019 0.00017 0.00033
F29 -0.00354 -0.01161 0.00453
F30 -0.01117 0.01875 -0.01357
F31 0.00321 -0.01197 -0.00266
F32 0.02464 0.01911 -0.00002
F33 0.00739 0.01085 -0.00376
F34 0.00059 0.00063 0.00095
F35 -0.00105 -0.00229 0.00077
F36 0.00230 -0.00613 -0.00362
K1 0.00035 0.01398 0.00100
K2 0.00002 0.00064 0.00050
K3 0.00037 -0.00411 -0.00127
K4 -0.00080 -0.00316 0.00574
Ca1 0.00435 -0.15632 0.02234
Ca2 -0.00006 -0.00070 0.00061
Ca3 -0.00014 0.01416 -0.00436
Ca4 0.00020 0.00252 -0.00514
Ge1 -0.00059 0.00206 -0.00532
Ge2 -0.00750 -0.01227 -0.03551
Ge3 0.00566 0.00947 0.02907
Ge4 -0.00010 0.00430 0.00089
Ge5 -0.01541 0.05090 -0.01800
Ge6 -0.00001 -0.00103 -0.00044

Ca1 moved by 0.00000 -0.01500 0.00000; energy -68455.165223
F1 -0.00036 -0.00048 -0.00102
F2 0.00406 -0.01594 -0.00240
F3 -0.00040 -0.00070 -0.00041
F4 0.00110 0.00223 0.00329
F5 0.00124 -0.01157 -0.00555
F6 0.00027 0.00173 0.00099
F7 -0.00046 0.00148 -0.00352
F8 -0.00332 0.00805 -0.00708
F9 -0.00018 0.00082 -0.00003
F10 0.00216 0.00855 0.00347
F11 0.01054 -0.02986 -0.00210
F12 0.00043 -0.00030 -0.00134
F13 -0.00003 0.00024 0.00079
F14 -0.00031 0.00121 0.00159
F15 -0.00007 0.00136 -0.00086
F16 0.00023 0.00192 -0.00042
F17 0.00157 0.00059 -0.00569
F18 0.00005 -0.00157 -0.00216
F19 0.00672 -0.01054 -0.00429
F20 -0.00137 -0.00449 0.00598
F21 -0.00306 0.00443 -0.00448
F22 -0.00937 -0.01747 -0.00032
F23 0.00000 0.00051 0.00010
F24 -0.00024 0.00025 -0.00095
F25 0.00051 -0.00110 -0.00053
F26 -0.00028 -0.00087 -0.00018
F27 -0.00014 0.00008 0.00008
F28 0.00017 -0.00028 -0.00077
F29 0.00349 0.01174 -0.00502
F30 0.01182 -0.01938 0.01449
F31 -0.00347 0.01171 0.00297
F32 -0.02561 -0.01908 -0.00052
F33 -0.00717 -0.01076 0.00306
F34 -0.00029 -0.00083 -0.00096
F35 0.00054 0.00140 -0.00017
F36 -0.00283 0.00706 0.00420
K1 -0.00033 -0.01378 -0.00075
K2 0.00000 -0.00083 -0.00020
K3 -0.00040 0.00431 0.00094
K4 0.00077 0.00304 -0.00604
Ca1 -0.00432 0.15707 -0.02060
Ca2 0.00004 0.00098 0.00160
Ca3 0.00015 -0.01443 0.00223
Ca4 -0.00018 -0.00230 0.00293
Ge1 0.00059 -0.00203 0.00536
Ge2 0.00736 0.01182 0.03542
Ge3 -0.00591 -0.01085 -0.03037
Ge4 -0.00027 -0.00318 -0.00234
Ge5 0.01616 -0.05212 0.01969
Ge6 0.00038 0.00211 0.00188

Ca1 moved by 0.00152 0.00000 0.01492; energy -68455.165354
F1 -0.00180 -0.00085 -0.00556
F2 -0.00176 0.00596 0.00360
F3 -0.00149 -0.00080 -0.00586
F4 -0.00084 -0.00473 -0.00433
F5 0.00413 0.00132 0.02272
F6 -0.00004 0.00004 -0.00153
F7 -0.00093 0.00148 -0.00333
F8 -0.00064 0.00239 0.00418
F9 0.00014 0.00008 -0.00317
F10 -0.00235 -0.00778 0.00453
F11 0.00957 -0.00630 0.01570
F12 0.00149 -0.00045 -0.00448
F13 0.00074 0.00015 -0.00371
F14 0.00101 -0.00236 -0.00370
F15 0.00077 -0.00047 -0.00250
F16 -0.00044 -0.00008 -0.00302
F17 0.00184 0.00590 -0.00386
F18 -0.00292 0.00328 -0.00781
F19 -0.00720 0.00043 0.02254
F20 0.00115 -0.00155 -0.00607
F21 -0.00161 0.00665 -0.00106
F22 0.01357 0.00983 0.01659
F23 -0.00160 0.00108 -0.00455
F24 -0.00137 0.00010 -0.00522
F25 0.00086 -0.00131 -0.00352
F26 0.00023 0.00001 -0.00454
F27 0.00053 0.00122 -0.00409
F28 0.00097 -0.00077 -0.00475
F29 -0.00037 0.00234 0.00693
F30 0.00817 -0.00946 0.03963
F31 -0.00010 0.00025 0.00684
F32 -0.00190 -0.00006 0.01220
F33 -0.01389 -0.00163 0.01820
F34 0.00020 0.00093 -0.00381
F35 0.00044 0.00064 -0.00198
F36 0.00073 -0.00391 -0.00091
K1 -0.00009 -0.00318 -0.00677
K2 -0.00013 -0.00024 0.00555
K3 -0.00063 -0.00225 0.00970
K4 -0.00174 0.00628 0.00698
Ca1 -0.01753 0.02122 -0.13940
Ca2 0.00012 0.00063 0.01145
Ca3 0.00001 0.00318 -0.00036
Ca4 -0.00001 -0.00385 0.00869
Ge1 0.00036 -0.00109 0.01313
Ge2 0.01007 -0.03616 0.01948
Ge3 -0.00436 0.02936 0.00939
Ge4 -0.00069 0.00112 0.01079
Ge5 0.00870 -0.01804 -0.04621
Ge6 0.00064 0.00146 0.01729

Ca1 moved by -0.00152 0.00000 -0.01492; energy -68455.165324
F1 0.00182 0.00106 0.00558
F2 0.00161 -0.00594 -0.00493
F3 0.00081 0.00036 0.00521
F4 0.00152 0.00516 0.00499
F5 -0.00475 -0.00113 -0.02342
F6 0.00071 -0.00049 0.00215
F7 0.00119 -0.00148 0.00422
F8 0.00069 -0.00263 -0.00408
F9 -0.00001 -0.00032 0.00328
F10 0.00248 0.00801 -0.00437
F11 -0.01014 0.00667 -0.01676
F12 -0.00142 0.00035 0.00389
F13 -0.00071 -0.00026 0.00415
F14 -0.00074 0.00262 0.00339
F15 -0.00085 0.00058 0.00312
F16 0.00014 0.00026 0.00303
F17 -0.00190 -0.00607 0.00444
F18 0.00320 -0.00329 0.00866
F19 0.00614 0.00038 -0.02059
F20 -0.00093 0.00125 0.00577
F21 0.00129 -0.00683 0.00101
F22 -0.01298 -0.00939 -0.01632
F23 0.00158 -0.00087 0.00454
F24 0.00111 -0.00007 0.00435
F25 -0.00035 0.00042 0.00292
F26 -0.00035 -0.00024 0.00442
F27 -0.00080 -0.00098 0.00441
F28 -0.00099 0.00065 0.00432
F29 0.00032 -0.00224 -0.00733
F30 -0.00733 0.00826 -0.03843
F31 -0.00014 -0.00057 -0.00654
F32 0.00255 0.00103 -0.01273
F33 0.01504 0.00210 -0.01963
F34 0.00012 -0.00110 0.00381
F35 -0.00095 -0.00154 0.00257
F36 -0.00124 0.00480 0.00154
K1 0.00012 0.00338 0.00712
K2 0.00016 0.00007 -0.00525
K3 0.00059 0.00241 -0.00993
K4 0.00175 -0.00654 -0.00732
Ca1 0.01671 -0.02239 0.14110
Ca2 -0.00014 -0.00036 -0.00925
Ca3 0.00000 -0.00340 -0.00193
Ca4 0.00003 0.00414 -0.01089
Ge1 -0.00036 0.00106 -0.01316
Ge2 -0.01037 0.03660 -0.01940
Ge3 0.00394 -0.03024 -0.01099
Ge4 0.00033 -0.00004 -0.01220
Ge5 -0.00822 0.01718 0.04727
Ge6 -0.00027 -0.00036 -0.01586

Ge1 moved by 0.01500 0.00000 0.00000; energy -68455.162403
F1 0.00012 0.00028 0.00033
F2 0.00013 0.00014 0.00000
F3 -0.00201 0.00206 0.00032
F4 -0.00134 0.00251 0.00096
F5 -0.00034 0.00013 -0.00072
F6 0.00034 -0.00031 -0.00009
F7 0.05199 -0.02151 0.06446
F8 0.00122 -0.00167 0.00417
F9 0.00115 0.00029 -0.00208
F10 -0.00025 0.00002 0.00008
F11 -0.00015 0.00008 -0.00040
F12 0.10860 -0.05151 -0.05193
F13 0.00046 -0.00075 -0.00095
F14 0.00035 0.00022 0.00028
F15 0.11783 -0.05770 -0.05786
F16 0.06604 0.07607 0.00126
F17 0.00000 -0.00001 0.00029
F18 0.00011 0.00010 0.00047
F19 -0.00045 0.00066 0.00036
F20 0.00041 -0.00085 0.00070
F21 -0.00017 -0.00004 0.00000
F22 0.00011 0.00007 0.00032
F23 0.00119 -0.00145 0.00412
F24 0.05173 -0.02210 0.06592
F25 0.00277 0.00001 -0.00087
F26 -0.00038 -0.00021 -0.00004
F27 0.00014 -0.00061 0.00103
F28 -0.00048 0.00055 -0.00008
F29 0.00044 -0.00063 -0.00141
F30 0.00103 0.00053 -0.00221
F31 0.00009 -0.00002 0.00060
F32 0.00037 -0.00003 -0.00007
F33 0.00007 0.00010 -0.00030
F34 0.06749 0.08021 0.00153
F35 -0.00014 -0.00092 0.00052
F36 0.00228 0.00090 -0.00028
K1 0.00005 0.00016 0.00018
K2 0.00673 -0.00621 0.00222
K3 0.00674 -0.00590 0.00187
K4 0.00003 -0.00003 -0.00012
Ca1 0.00024 -0.00073 0.00144
Ca2 0.02838 0.00764 0.00858
Ca3 0.02853 0.00723 0.00613
Ca4 0.00025 -0.00046 -0.00077
Ge1 -0.53279 -0.00616 -0.04382
Ge2 -0.00002 -0.00019 -0.00007
Ge3 -0.00053 -0.00217 -0.00286
Ge4 -0.00428 0.00218 -0.00059
Ge5 -0.00396 0.00109 0.00082
Ge6 -0.00015 -0.00108 -0.00144

Ge1 moved by 0.00000 0.01500 0.00000; energy -68455.161865
F1 -0.00046 -0.00359 -0.00119
F2 0.00022 -0.00029 -0.00039
F3 -0.00342 -0.01092 -0.00686
F4 -0.00275 -0.01050 -0.00617
F5 -0.00036 0.00112 -0.00007
F6 0.00032 0.00067 0.00057
F7 -0.01402 0.05769 -0.03640
F8 -0.00210 0.00558 -0.00232
F9 -0.00096 0.00158 0.00342
F10 0.00022 -0.00229 -0.00352
F11 -0.00024 -0.00066 -0.00118
F12 -0.06243 0.07159 0.03288
F13 0.00198 0.00397 -0.00165
F14 0.00019 0.00084 -0.00070
F15 -0.05979 0.07140 0.03187
F16 0.07442 0.16896 0.00150
F17 -0.00005 -0.00036 -0.00010
F18 0.00003 -0.00064 -0.00032
F19 0.00120 -0.00504 0.00131
F20 -0.00306 -0.01284 0.00620
F21 -0.00009 -0.00048 -0.00039
F22 -0.00047 -0.00379 -0.00117
F23 -0.00211 0.00577 -0.00228
F24 -0.01433 0.05850 -0.03749
F25 0.00502 -0.01112 -0.00816
F26 0.00013 -0.00248 -0.00366
F27 -0.00330 -0.01254 0.00644
F28 0.00118 -0.00516 0.00083
F29 0.00195 0.00408 -0.00213
F30 -0.00110 0.00186 0.00330
F31 -0.00007 0.00059 -0.00039
F32 0.00007 0.00115 -0.00004
F33 0.00002 -0.00025 -0.00069
F34 0.08429 0.18293 0.00242
F35 -0.00045 0.00023 0.00057
F36 0.00451 -0.01022 -0.00748
K1 -0.00005 -0.00011 0.00127
K2 -0.00211 0.01877 -0.01276
K3 -0.00225 0.01902 -0.01317
K4 -0.00007 -0.00030 0.00097
Ca1 0.00005 0.00190 0.00001
Ca2 0.00223 -0.01206 0.03745
Ca3 0.00218 -0.01202 0.03523
Ca4 0.00007 0.00219 -0.00218
Ge1 -0.00653 -0.60452 -0.02518
Ge2 0.00019 0.00139 0.00205
Ge3 -0.00056 0.02729 0.00577
Ge4 0.00125 -0.00706 -0.00247
Ge5 0.00163 -0.00821 -0.00095
Ge6 -0.00025 0.02834 0.00737

Ge1 moved by 0.00152 0.00000 0.01492; energy -68455.161733
F1 -0.00131 -0.00165 -0.00354
F2 -0.00031 0.00042 -0.00562
F3 0.00048 -0.00465 0.00539
F4 0.00114 -0.00422 0.00596
F5 -0.00225 0.00184 -0.00907
F6 -0.00157 0.00141 -0.00843
F7 0.06425 -0.04488 0.18161
F8 -0.00277 0.00201 -0.01279
F9 -0.00009 0.00391 -0.00870
F10 -0.00148 -0.00494 -0.00308
F11 -0.00199 0.00025 -0.00741
F12 -0.05381 0.02944 0.07103
F13 0.00156 0.00004 -0.01002
F14 0.00161 -0.00242 -0.00815
F15 -0.05219 0.02863 0.07178
F16 0.01557 0.01497 0.04852
F17 0.00232 0.00154 -0.00590
F18 -0.00173 0.00027 -0.00653
F19 0.00002 0.00011 -0.00038
F20 -0.00010 -0.00134 0.00308
F21 -0.00063 0.00025 -0.00562
F22 -0.00134 -0.00186 -0.00358
F23 -0.00275 0.00221 -0.01286
F24 0.07264 -0.05013 0.19711
F25 0.00423 -0.00942 -0.00153
F26 -0.00161 -0.00521 -0.00318
F27 -0.00037 -0.00111 0.00344
F28 -0.00001 0.00001 -0.00078
F29 0.00155 0.00016 -0.01043
F30 -0.00020 0.00412 -0.00880
F31 0.00135 -0.00266 -0.00783
F32 0.00220 0.00398 -0.00587
F33 0.00239 0.00164 -0.00650
F34 0.01506 0.01337 0.04818
F35 0.00170 0.00310 -0.00528
F36 0.00370 -0.00846 -0.00096
K1 -0.00018 0.00188 0.00916
K2 0.00418 -0.00913 -0.01525
K3 0.00414 -0.00899 -0.01542
K4 -0.00020 0.00171 0.00886
Ca1 0.00072 -0.00548 0.01422
Ca2 0.01424 0.03632 0.02012
Ca3 0.01396 0.03577 0.01796
Ca4 0.00073 -0.00526 0.01199
Ge1 -0.09817 -0.02547 -0.61546
Ge2 -0.00007 -0.00206 0.02163
Ge3 -0.00242 0.01001 -0.00053
Ge4 -0.00025 -0.00507 0.03370
Ge5 0.00010 -0.00612 0.03502
Ge6 -0.00208 0.01115 0.00076

Ge3 moved by 0.01500 0.00000 0.00000; energy -68455.162575
F1 -0.00004 0.00018 -0.00007
F2 0.00038 0.00032 0.00023
F3 -0.00049 0.00024 -0.00076
F4 0.06718 0.01641 0.05449
F5 -0.00002 0.00015 -0.00071
F6 0.00033 -0.00025 0.00034
F7 -0.00103 -0.00012 0.00031
F8 0.00137 -0.00085 -0.00066
F9 0.00013 -0.00023 -0.00005
F10 0.06170 0.05334 -0.04829
F11 0.00096 0.00079 0.00304
F12 -0.00031 0.00028 -0.00004
F13 -0.00003 -0.00015 0.00025
F14 0.00014 0.00007 -0.00014
F15 0.00251 -0.00084 0.00095
F16 -0.00202 0.00074 0.00212
F17 -0.00029 -0.00010 0.00073
F18 0.00023 0.00014 -0.00015
F19 0.09278 -0.07249 -0.02559
F20 0.06414 0.05860 -0.05257
F21 0.00037 0.00020 -0.00027
F22 0.08026 0.01954 0.08238
F23 0.00001 0.00001 0.00004
F24 0.00014 -0.00050 0.00001
F25 0.00008 -0.00023 -0.00011
F26 -0.00006 0.00004 -0.00017
F27 -0.00026 0.00044 0.00028
F28 -0.00017 0.00017 -0.00056
F29 -0.00091 0.00206 -0.00200
F30 -0.00065 -0.00221 -0.00100
F31 0.00102 -0.00111 0.00071
F32 0.00175 0.00191 0.00143
F33 0.00127 -0.00088 -0.00368
F34 0.00026 -0.00144 0.00072
F35 -0.00022 -0.00043 0.00024
F36 0.08569 -0.06967 -0.03064
K1 0.00199 -0.00056 -0.00048
K2 -0.00129 0.00073 0.00325
K3 0.00708 -0.00535 0.00544
K4 0.00001 0.00020 -0.00006
Ca1 0.02447 0.00559 -0.00564
Ca2 -0.00021 0.00005 0.00061
Ca3 0.03106 0.01584 0.00426
Ca4 0.00007 -0.00006 -0.00065
Ge1 -0.00033 -0.00040 -0.00222
Ge2 -0.00413 -0.00145 0.00034
Ge3 -0.50994 -0.01911 0.01123
Ge4 -0.00022 0.00079 -0.00069
Ge5 -0.00567 -0.00027 0.00281
Ge6 0.00087 -0.00016 0.00100

Ge3 moved by -0.01500 0.00000 0.00000; energy -68455.162588
F1 0.00005 0.00003 0.00008
F2 -0.00007 -0.00013 -0.00023
F3 -0.00019 -0.00069 0.00012
F4 -0.06379 -0.01422 -0.04928
F5 -0.00066 0.00026 0.00008
F6 0.00034 -0.00022 0.00030
F7 0.00129 0.00010 0.00056
F8 -0.00136 0.00065 0.00066
F9 0.00000 -0.00001 0.00017
F10 -0.06063 -0.05008 0.04621
F11 -0.00121 -0.00080 -0.00388
F12 0.00037 -0.00038 -0.00056
F13 0.00006 0.00003 0.00019
F14 0.00013 0.00017 -0.00018
F15 -0.00258 0.00094 -0.00035
F16 0.00171 -0.00055 -0.00211
F17 0.00021 -0.00003 -0.00013
F18 0.00004 -0.00011 0.00102
F19 -0.08726 0.06581 0.02320
F20 -0.06371 -0.06085 0.05408
F21 -0.00068 -0.00038 0.00027
F22 -0.08318 -0.02165 -0.08850
F23 -0.00003 0.00020 -0.00005
F24 -0.00041 0.00052 -0.00089
F25 0.00043 -0.00066 -0.00048
F26 -0.00007 -0.00027 0.00004
F27 -0.00001 -0.00020 0.00004
F28 0.00014 -0.00029 0.00012
F29 0.00088 -0.00196 0.00157
F30 0.00051 0.00245 0.00089
F31 -0.00129 0.00087 -0.00039
F32 -0.00125 -0.00102 -0.00201
F33 -0.00120 0.00097 0.00308
F34 0.00005 0.00125 -0.00072
F35 -0.00029 -0.00046 0.00036
F36 -0.09091 0.07747 0.03392
K1 -0.00197 0.00075 0.00077
K2 0.00131 -0.00092 -0.00295
K3 -0.00713 0.00540 -0.00563
K4 -0.00004 -0.00038 -0.00023
Ca1 -0.02445 -0.00597 0.00770
Ca2 0.00019 0.00022 0.00160
Ca3 -0.03112 -0.01573 -0.00640
Ca4 -0.00006 0.00032 -0.00155
Ge1 0.00034 0.00041 0.00222
Ge2 0.00411 0.00143 -0.00035
Ge3 0.50794 0.01694 -0.01067
Ge4 -0.00015 0.00031 -0.00074
Ge5 0.00606 -0.00082 -0.00140
Ge6 -0.00050 0.00125 0.00043

Ge3 moved by 0.00000 0.01500 0.00000; energy -68455.161740
F1 -0.00007 0.00049 -0.00031
F2 -0.00030 0.00101 -0.00225
F3 0.00034 0.00093 0.00279
F4 0.02501 0.05552 0.02292
F5 0.00044 -0.00740 -0.00142
F6 0.00040 -0.00043 0.00074
F7 -0.00094 -0.01183 -0.00203
F8 0.00472 -0.01556 0.00611
F9 0.00013 -0.00006 -0.00059
F10 0.05790 0.11703 -0.06844
F11 -0.00083 0.00702 -0.00262
F12 0.00123 -0.00502 -0.00117
F13 -0.00016 -0.00065 -0.00009
F14 0.00032 -0.00057 -0.00059
F15 0.00501 -0.00969 -0.00837
F16 -0.00122 -0.00632 -0.00700
F17 0.00044 0.00135 -0.00042
F18 -0.00012 0.00095 -0.00102
F19 -0.06857 0.10260 0.02257
F20 0.06080 0.13660 -0.08725
F21 -0.00092 0.00282 0.00007
F22 0.02923 0.04846 0.03562
F23 -0.00011 -0.00029 -0.00067
F24 -0.00087 -0.00345 -0.00345
F25 0.00034 -0.00050 0.00039
F26 -0.00020 -0.00040 0.00026
F27 0.00033 0.00247 -0.00039
F28 -0.00037 0.00106 -0.00055
F29 -0.00576 -0.01620 0.00778
F30 0.00397 -0.01795 -0.00595
F31 0.00033 -0.00731 0.00306
F32 -0.00341 -0.01147 -0.00231
F33 0.00299 0.00204 -0.00512
F34 -0.00223 -0.00986 0.00156
F35 -0.00006 -0.00022 0.00008
F36 -0.08752 0.12704 0.03956
K1 0.00115 -0.00004 -0.00691
K2 -0.00036 -0.00354 0.00579
K3 -0.00279 0.01102 -0.01691
K4 -0.00006 0.00116 0.00093
Ca1 -0.00409 0.01015 0.03145
Ca2 -0.00001 0.00389 0.00054
Ca3 0.00840 0.05147 0.01585
Ca4 0.00004 -0.00145 -0.00019
Ge1 -0.00164 0.02780 0.01087
Ge2 -0.00163 -0.00762 0.00582
Ge3 -0.01830 -0.62102 0.01584
Ge4 -0.00042 0.00166 0.00061
Ge5 -0.00009 0.04707 -0.00414
Ge6 -0.00052 -0.00279 -0.00104

Ge3 moved by 0.00000 -0.01500 0.00000; energy -68455.161767
F1 0.00009 -0.00028 0.00032
F2 0.00061 -0.00086 0.00224
F3 -0.00102 -0.00139 -0.00343
F4 -0.02410 -0.05544 -0.02203
F5 -0.00111 0.00780 0.00083
F6 0.00027 -0.00003 -0.00009
F7 0.00119 0.01182 0.00283
F8 -0.00469 0.01532 -0.00604
F9 -0.00001 -0.00017 0.00072
F10 -0.05241 -0.11081 0.06274
F11 0.00055 -0.00704 0.00171
F12 -0.00116 0.00492 0.00055
F13 0.00018 0.00053 0.00053
F14 -0.00005 0.00081 0.00027
F15 -0.00505 0.00977 0.00888
F16 0.00093 0.00654 0.00698
F17 -0.00052 -0.00146 0.00100
F18 0.00039 -0.00093 0.00188
F19 0.07539 -0.10765 -0.02494
F20 -0.06562 -0.14290 0.09465
F21 0.00060 -0.00298 -0.00008
F22 -0.02908 -0.04783 -0.03536
F23 0.00009 0.00050 0.00065
F24 0.00061 0.00348 0.00256
F25 0.00017 -0.00041 -0.00098
F26 0.00007 0.00016 -0.00038
F27 -0.00061 -0.00224 0.00072
F28 0.00034 -0.00117 0.00012
F29 0.00574 0.01629 -0.00816
F30 -0.00405 0.01826 0.00595
F31 -0.00061 0.00708 -0.00270
F32 0.00390 0.01235 0.00178
F33 -0.00292 -0.00199 0.00451
F34 0.00254 0.00967 -0.00160
F35 -0.00044 -0.00066 0.00051
F36 0.07913 -0.11948 -0.03554
K1 -0.00112 0.00017 0.00720
K2 0.00039 0.00332 -0.00552
K3 0.00283 -0.01080 0.01674
K4 0.00004 -0.00134 -0.00123
Ca1 0.00410 -0.01017 -0.02930
Ca2 -0.00001 -0.00359 0.00170
Ca3 -0.00801 -0.05155 -0.01788
Ca4 -0.00003 0.00170 -0.00202
Ge1 0.00160 -0.02783 -0.01073
Ge2 0.00163 0.00765 -0.00575
Ge3 0.01781 0.61770 -0.02057
Ge4 0.00005 -0.00058 -0.00204
Ge5 0.00046 -0.04819 0.00534
Ge6 0.00089 0.00392 0.00247

Ge3 moved by 0.00152 0.00000 0.01492; energy -68455.162002
F1 -0.00272 -0.00149 -0.00796
F2 0.00058 -0.00306 -0.00603
F3 -0.00197 0.00111 -0.00803
F4 0.06554 0.01989 0.12320
F5 0.00010 -0.00232 0.00043
F6 -0.00107 0.00088 -0.00604
F7 0.00213 0.00007 0.00728
F8 0.00448 -0.00225 0.01166
F9 0.00054 -0.00076 -0.00551
F10 -0.03090 -0.04637 0.09253
F11 -0.00154 -0.00139 -0.01432
F12 0.00097 -0.00055 -0.00242
F13 0.00130 0.00115 -0.00528
F14 0.00093 -0.00124 -0.00508
F15 0.00080 -0.00541 0.00162
F16 -0.00225 -0.00705 -0.00016
F17 0.00313 0.00184 -0.00811
F18 -0.00188 -0.00004 -0.00839
F19 -0.02553 0.02275 0.05665
F20 -0.05264 -0.09035 0.12136
F21 -0.00145 0.00187 -0.00731
F22 0.09305 0.03107 0.16046
F23 -0.00214 0.00148 -0.00613
F24 -0.00127 -0.00117 -0.00514
F25 0.00036 0.00004 -0.00439
F26 0.00051 0.00083 -0.00588
F27 0.00149 0.00273 -0.00780
F28 0.00168 -0.00120 -0.00748
F29 -0.00132 0.00029 0.00822
F30 0.00059 -0.00508 0.00844
F31 -0.00129 0.00294 0.00237
F32 -0.00329 -0.00670 0.00276
F33 0.00225 -0.00156 -0.00999
F34 0.00130 0.00281 -0.00177
F35 0.00067 0.00091 -0.00396
F36 -0.02403 0.02583 0.05032
K1 0.00004 -0.00574 0.00614
K2 0.00012 0.00390 0.01434
K3 0.00303 -0.01582 -0.00377
K4 -0.00021 0.00199 0.00654
Ca1 0.00922 0.02994 0.01001
Ca2 0.00029 -0.00149 0.01250
Ca3 -0.00030 0.02013 -0.04706
Ca4 0.00018 -0.00104 0.01549
Ge1 -0.00218 0.00651 0.00003
Ge2 -0.00031 0.00152 0.03431
Ge3 -0.03906 0.01743 -0.58421
Ge4 -0.00016 -0.00074 0.01868
Ge5 0.00167 0.00419 -0.01832
Ge6 0.00054 -0.00129 0.02521

Ge3 moved by -0.00152 0.00000 -0.01492; energy -68455.162014
F1 0.00274 0.00170 0.00798
F2 -0.00029 0.00328 0.00603
F3 0.00129 -0.00153 0.00738
F4 -0.05738 -0.01575 -0.11406
F5 -0.00078 0.00275 -0.00112
F6 0.00174 -0.00135 0.00669
F7 -0.00184 -0.00006 -0.00635
F8 -0.00448 0.00208 -0.01168
F9 -0.00041 0.00051 0.00563
F10 0.03322 0.04960 -0.09335
F11 0.00122 0.00142 0.01356
F12 -0.00091 0.00045 0.00186
F13 -0.00128 -0.00127 0.00572
F14 -0.00066 0.00148 0.00476
F15 -0.00088 0.00550 -0.00096
F16 0.00194 0.00720 0.00022
F17 -0.00321 -0.00197 0.00873
F18 0.00215 0.00006 0.00926
F19 0.02527 -0.02226 -0.05551
F20 0.04940 0.08459 -0.11876
F21 0.00115 -0.00206 0.00734
F22 -0.10363 -0.03576 -0.17240
F23 0.00213 -0.00128 0.00613
F24 0.00101 0.00118 0.00430
F25 0.00014 -0.00092 0.00380
F26 -0.00063 -0.00105 0.00577
F27 -0.00174 -0.00247 0.00808
F28 -0.00171 0.00110 0.00704
F29 0.00131 -0.00016 -0.00872
F30 -0.00071 0.00532 -0.00860
F31 0.00103 -0.00322 -0.00211
F32 0.00380 0.00761 -0.00340
F33 -0.00217 0.00168 0.00941
F34 -0.00098 -0.00298 0.00180
F35 -0.00118 -0.00181 0.00456
F36 0.02384 -0.02537 -0.05056
K1 -0.00003 0.00598 -0.00581
K2 -0.00007 -0.00403 -0.01398
K3 -0.00299 0.01590 0.00336
K4 0.00018 -0.00218 -0.00683
Ca1 -0.00927 -0.03036 -0.00763
Ca2 -0.00031 0.00173 -0.01033
Ca3 0.00030 -0.02058 0.04463
Ca4 -0.00017 0.00131 -0.01771
Ge1 0.00216 -0.00649 -0.00018
Ge2 0.00030 -0.00159 -0.03446
Ge3 0.04308 -0.01486 0.58442
Ge4 -0.00021 0.00185 -0.02012
Ge5 -0.00132 -0.00530 0.01993
Ge6 -0.00017 0.00235 -0.02376
```

The force constants are Φ(iα, jβ) = −ΔF(jβ)/Δu(iα), with the forces at rest taken off. In the first cell the force on F1 changes by -0.14425 eV/Å along its shift, so its spring that way is 0.14425/0.015 = 9.616 eV/Å² from this one sense. The two senses are averaged, and symmetry supplies the other atoms.

An exact Φ is symmetric, and each row sums to zero over the atoms, since moving the whole crystal costs nothing. The raw one is asymmetric by 0.00083 eV/Å² in root mean square and 0.025 at most, and its sums miss zero by up to 0.0016. Both faults were taken out. That repair, weighted by the masses and applied to a mode's eigenvector, measures the mode's noise, which is taken as no less than the root-mean-square asymmetry divided by the mode's mean mass, weighted by the squared displacements. For the lowest mode its size is 4.99e-05 eV/Å²/amu, which is worth 521.47 × √4.99e-05 = 3.7 cm⁻¹. A mode whose frequency is under its own noise can't be told from zero.

Each site's own block of Φ gives the springs that hold it when all other atoms stand still, and the frequencies at which it would rattle alone:

| Site | Atoms | Principal springs (eV/Å²) | Lone frequencies (cm⁻¹) |
| --- | --- | --- | --- |
| F1 | 4 | 3.67 4.23 21.75 | 229 246 558 |
| F2 | 4 | 4.40 4.76 20.03 | 251 261 535 |
| F3 | 4 | 4.09 6.12 16.03 | 242 296 479 |
| F7 | 4 | 4.15 7.06 20.55 | 244 318 542 |
| F9 | 4 | 3.88 7.87 18.52 | 236 336 515 |
| F12 | 4 | 3.89 4.52 20.77 | 236 254 545 |
| F13 | 4 | 3.81 5.72 18.73 | 234 286 518 |
| F14 | 4 | 3.70 3.78 22.56 | 230 233 568 |
| F25 | 4 | 3.63 4.05 21.87 | 228 241 560 |
| K1 | 4 | 1.23 1.84 3.55 | 93 113 157 |
| Ca1 | 4 | 7.41 8.39 11.49 | 224 239 279 |
| Ge1 | 2 | 34.22 39.32 43.22 | 358 384 402 |
| Ge3 | 4 | 33.69 38.68 42.09 | 355 381 397 |

### The modes

Dividing Φ by the square roots of the two masses gives the dynamical matrix, whose eigenvalues are the squared frequencies. Three are the crystal's rigid translations, which leaves 147 optical modes. The matrix was first split by the point group's representations, so that each mode has a label however close two frequencies lie. By symmetry the optical modes are 36Ag + 36Bg, allowed in Raman spectra alone; 38Au + 37Bu, allowed in infrared spectra alone.

For the highest mode the eigenvalue is 1.6489 eV/Å²/amu, and 521.47 × √1.6489 = 669.6 cm⁻¹. These are transverse frequencies, without the field of a long polar wave. The number of atoms that take part is the inverse of the sum of the squares of their shares of the kinetic energy.

| Mode | cm⁻¹ | THz | Symmetry | Allowed in | Atoms taking part | Kinetic energy and motion |
| --- | --- | --- | --- | --- | --- | --- |
| 1 | 44.0 | 1.32 | Bg | Raman | 23.1 | F 77% |
| 2 | 46.2 | 1.39 | Bu | infrared | 27.9 | F 79%; turns GeF₆ groups |
| 3 | 47.1 | 1.41 | Bg | Raman | 27.3 | F 67%, Ge 16% |
| 4 | 47.3 | 1.42 | Ag | Raman | 24.9 | F 56%, Ge 31%; shifts GeF₆ groups |
| 5 | 48.9 | 1.47 | Au | infrared | 24.3 | F 44%, K 33%, Ge 20% |
| 6 | 50.9 | 1.53 | Bu | infrared | 20.4 | F 46%, K 37% |
| 7 | 54.3 | 1.63 | Au | infrared | 28.7 | F 51%, K 24%, Ge 24%; shifts GeF₆ groups |
| 8 | 56.7 | 1.70 | Ag | Raman | 22.2 | F 48%, K 35% |
| 9 | 64.4 | 1.93 | Bg | Raman | 25.1 | F 56%, Ge 33%; shifts GeF₆ groups |
| 10 | 66.8 | 2.00 | Au | infrared | 27.1 | F 77%, Ge 17% |
| 11 | 70.1 | 2.10 | Ag | Raman | 26.8 | F 71%, Ge 16% |
| 12 | 76.2 | 2.29 | Ag | Raman | 31.6 | F 68%, K 20% |
| 13 | 79.7 | 2.39 | Bu | infrared | 30.5 | F 49%, Ge 25%, K 22%; shifts GeF₆ groups |
| 14 | 82.8 | 2.48 | Bg | Raman | 11.1 | K 57%, F 38% |
| 15 | 83.8 | 2.51 | Au | infrared | 29.0 | F 71%, Ge 19% |
| 16 | 84.6 | 2.54 | Ag | Raman | 31.4 | F 69%, K 21%; turns GeF₆ groups |
| 17 | 94.5 | 2.83 | Bg | Raman | 22.0 | F 54%, K 36% |
| 18 | 94.6 | 2.84 | Au | infrared | 24.1 | F 48%, Ge 28%, K 22%; shifts GeF₆ groups |
| 19 | 96.3 | 2.89 | Bu | infrared | 22.2 | F 44%, K 31%, Ge 24%; shifts GeF₆ groups |
| 20 | 96.7 | 2.90 | Au | infrared | 28.4 | F 49%, K 29% |
| 21 | 98.8 | 2.96 | Bu | infrared | 20.0 | F 52%, K 36% |
| 22 | 99.5 | 2.98 | Ag | Raman | 12.4 | K 54%, F 34% |
| 23 | 102.3 | 3.07 | Bg | Raman | 15.5 | F 46%, K 46% |
| 24 | 103.2 | 3.09 | Au | infrared | 24.5 | F 46%, Ge 33%; shifts GeF₆ groups |
| 25 | 106.3 | 3.19 | Bu | infrared | 20.7 | F 52%, Ge 39%; shifts GeF₆ groups |
| 26 | 107.3 | 3.22 | Au | infrared | 19.2 | F 46%, K 40% |
| 27 | 110.3 | 3.31 | Ag | Raman | 20.5 | F 50%, K 38% |
| 28 | 111.4 | 3.34 | Bg | Raman | 35.1 | F 56%, Ge 21%, K 16% |
| 29 | 116.7 | 3.50 | Bu | infrared | 28.8 | F 71%, K 20%; turns GeF₆ groups |
| 30 | 117.5 | 3.52 | Ag | Raman | 36.2 | F 80%; turns GeF₆ groups |
| 31 | 121.6 | 3.64 | Bg | Raman | 29.8 | F 81%; turns GeF₆ groups |
| 32 | 125.1 | 3.75 | Bu | infrared | 18.9 | F 49%, K 39% |
| 33 | 131.9 | 3.95 | Bg | Raman | 28.8 | F 81%; turns GeF₆ groups |
| 34 | 132.0 | 3.96 | Au | infrared | 18.7 | F 48%, K 41% |
| 35 | 132.5 | 3.97 | Ag | Raman | 19.0 | F 92%; turns GeF₆ groups |
| 36 | 138.5 | 4.15 | Bg | Raman | 14.3 | F 88%; turns GeF₆ groups |
| 37 | 141.7 | 4.25 | Ag | Raman | 27.4 | F 69%, K 27%; turns GeF₆ groups |
| 38 | 143.9 | 4.32 | Au | infrared | 33.7 | F 78% |
| 39 | 147.8 | 4.43 | Bu | infrared | 29.5 | F 48%, Ge 35%; shifts GeF₆ groups |
| 40 | 148.6 | 4.45 | Bg | Raman | 17.5 | F 54%, K 40% |
| 41 | 149.1 | 4.47 | Ag | Raman | 21.4 | F 56%, K 38% |
| 42 | 159.2 | 4.77 | Bg | Raman | 12.4 | K 50%, F 44% |
| 43 | 159.4 | 4.78 | Ag | Raman | 27.8 | F 66%, K 22% |
| 44 | 162.0 | 4.86 | Bu | infrared | 13.7 | K 51%, F 40% |
| 45 | 164.8 | 4.94 | Au | infrared | 12.2 | K 55%, F 34% |
| 46 | 198.5 | 5.95 | Bu | infrared | 18.8 | F 61%, Ca 37% |
| 47 | 198.6 | 5.95 | Au | infrared | 13.6 | Ca 51%, F 43% |
| 48 | 199.9 | 5.99 | Au | infrared | 14.3 | Ca 49%, F 48% |
| 49 | 203.5 | 6.10 | Ag | Raman | 10.9 | Ca 58%, F 35% |
| 50 | 211.3 | 6.33 | Bu | infrared | 25.3 | F 96%; bends GeF₆ groups |
| 51 | 211.9 | 6.35 | Bg | Raman | 26.9 | F 86%; bends GeF₆ groups |
| 52 | 212.7 | 6.38 | Au | infrared | 30.5 | F 96%; bends GeF₆ groups |
| 53 | 213.8 | 6.41 | Ag | Raman | 20.9 | F 60%, Ca 35%; bends GeF₆ groups |
| 54 | 214.3 | 6.42 | Bu | infrared | 18.0 | F 59%, Ca 37% |
| 55 | 214.9 | 6.44 | Bg | Raman | 18.2 | F 62%, Ca 37% |
| 56 | 216.7 | 6.50 | Au | infrared | 32.1 | F 70%, Ca 22%; bends GeF₆ groups |
| 57 | 219.9 | 6.59 | Ag | Raman | 16.1 | F 53%, Ca 45% |
| 58 | 221.9 | 6.65 | Bu | infrared | 18.3 | F 79%, Ca 19%; bends GeF₆ groups |
| 59 | 225.6 | 6.76 | Au | infrared | 16.7 | F 74%, Ca 24%; bends GeF₆ groups |
| 60 | 226.6 | 6.79 | Ag | Raman | 27.6 | F 77%, Ca 19%; bends GeF₆ groups |
| 61 | 230.0 | 6.90 | Bu | infrared | 21.1 | F 58%, Ca 38% |
| 62 | 234.0 | 7.02 | Bg | Raman | 18.8 | F 55%, Ca 39% |
| 63 | 242.0 | 7.25 | Au | infrared | 27.3 | F 95%; bends GeF₆ groups |
| 64 | 243.1 | 7.29 | Bu | infrared | 24.5 | F 86%; bends GeF₆ groups |
| 65 | 243.4 | 7.30 | Bg | Raman | 16.6 | F 50%, Ca 43% |
| 66 | 251.9 | 7.55 | Au | infrared | 31.0 | F 91%; bends GeF₆ groups |
| 67 | 256.6 | 7.69 | Ag | Raman | 23.9 | F 85%; bends GeF₆ groups |
| 68 | 256.8 | 7.70 | Bu | infrared | 24.3 | F 75%, Ca 20%; bends GeF₆ groups |
| 69 | 259.6 | 7.78 | Bg | Raman | 16.7 | F 58%, Ca 38% |
| 70 | 262.1 | 7.86 | Bu | infrared | 31.8 | F 86%; bends GeF₆ groups |
| 71 | 267.4 | 8.02 | Bg | Raman | 27.6 | F 73%, Ca 23%; bends GeF₆ groups |
| 72 | 272.0 | 8.16 | Au | infrared | 26.6 | F 86%; bends GeF₆ groups |
| 73 | 280.3 | 8.40 | Bu | infrared | 31.7 | F 69%, Ca 22%; bends GeF₆ groups |
| 74 | 280.8 | 8.42 | Ag | Raman | 21.3 | F 64%, Ca 34%; bends GeF₆ groups |
| 75 | 289.9 | 8.69 | Au | infrared | 24.9 | F 61%, Ca 27%; bends GeF₆ groups |
| 76 | 305.7 | 9.16 | Ag | Raman | 27.8 | F 79%, Ge 20%; bends GeF₆ groups |
| 77 | 306.4 | 9.19 | Au | infrared | 21.6 | F 79%, Ge 17%; bends GeF₆ groups |
| 78 | 308.4 | 9.25 | Ag | Raman | 28.8 | F 66%, Ge 22%; bends GeF₆ groups |
| 79 | 308.7 | 9.25 | Bg | Raman | 31.6 | F 81%; bends GeF₆ groups |
| 80 | 311.8 | 9.35 | Au | infrared | 23.9 | F 55%, Ge 31%; bends GeF₆ groups |
| 81 | 313.8 | 9.41 | Ag | Raman | 17.0 | F 94%; bends GeF₆ groups |
| 82 | 314.5 | 9.43 | Bu | infrared | 24.7 | F 64%, Ge 29%; bends GeF₆ groups |
| 83 | 317.4 | 9.51 | Bu | infrared | 23.2 | F 92%; bends GeF₆ groups |
| 84 | 319.2 | 9.57 | Bg | Raman | 23.2 | F 92%; bends GeF₆ groups |
| 85 | 321.3 | 9.63 | Bg | Raman | 33.4 | F 77%, Ge 17%; bends GeF₆ groups |
| 86 | 323.0 | 9.68 | Bu | infrared | 29.0 | F 83%; bends GeF₆ groups |
| 87 | 324.1 | 9.72 | Bg | Raman | 22.9 | F 91%; bends GeF₆ groups |
| 88 | 326.2 | 9.78 | Au | infrared | 22.7 | F 91%; bends GeF₆ groups |
| 89 | 327.1 | 9.81 | Ag | Raman | 22.7 | F 93%; bends GeF₆ groups |
| 90 | 332.0 | 9.95 | Bu | infrared | 13.3 | F 63%, Ge 34%; bends GeF₆ groups |
| 91 | 333.3 | 9.99 | Bg | Raman | 15.3 | F 96%; bends GeF₆ groups |
| 92 | 333.9 | 10.01 | Au | infrared | 12.6 | F 55%, Ge 36%; bends GeF₆ groups |
| 93 | 335.7 | 10.06 | Ag | Raman | 19.4 | F 92%; bends GeF₆ groups |
| 94 | 339.2 | 10.17 | Bu | infrared | 28.1 | F 66%, Ge 32%; bends GeF₆ groups |
| 95 | 343.0 | 10.28 | Au | infrared | 29.6 | F 76%, Ge 20%; bends GeF₆ groups |
| 96 | 348.0 | 10.43 | Bu | infrared | 28.0 | F 75%, Ge 23%; bends GeF₆ groups |
| 97 | 348.6 | 10.45 | Ag | Raman | 34.1 | F 78%, Ge 17%; bends GeF₆ groups |
| 98 | 352.5 | 10.57 | Bg | Raman | 31.2 | F 80%, Ge 16%; bends GeF₆ groups |
| 99 | 353.9 | 10.61 | Au | infrared | 27.4 | F 70%, Ge 28%; bends GeF₆ groups |
| 100 | 365.9 | 10.97 | Ag | Raman | 24.2 | F 82%; bends GeF₆ groups |
| 101 | 367.8 | 11.03 | Bg | Raman | 13.7 | F 89%; bends GeF₆ groups |
| 102 | 371.0 | 11.12 | Au | infrared | 27.4 | F 79%; bends GeF₆ groups |
| 103 | 372.8 | 11.18 | Ag | Raman | 20.0 | F 87%; bends GeF₆ groups |
| 104 | 373.7 | 11.20 | Bu | infrared | 31.9 | F 67%, Ge 25%; bends GeF₆ groups |
| 105 | 379.8 | 11.39 | Au | infrared | 27.1 | F 74%, Ge 18%; bends GeF₆ groups |
| 106 | 383.2 | 11.49 | Bg | Raman | 22.2 | F 81%, Ge 16%; bends GeF₆ groups |
| 107 | 387.2 | 11.61 | Ag | Raman | 12.4 | F 78%; bends GeF₆ groups |
| 108 | 392.4 | 11.76 | Bu | infrared | 25.5 | F 81%, Ge 17%; bends GeF₆ groups |
| 109 | 396.4 | 11.89 | Bu | infrared | 19.3 | F 78%; bends GeF₆ groups |
| 110 | 396.6 | 11.89 | Au | infrared | 23.3 | F 78%; bends GeF₆ groups |
| 111 | 412.4 | 12.36 | Bg | Raman | 16.4 | F 79%, Ca 15%; bends GeF₆ groups |
| 112 | 460.3 | 13.80 | Bu | infrared | 10.0 | F 97%; stretches Ge–F out of phase |
| 113 | 460.9 | 13.82 | Bg | Raman | 11.9 | F 98%; stretches Ge–F out of phase |
| 114 | 464.3 | 13.92 | Ag | Raman | 12.3 | F 96%; stretches Ge–F out of phase |
| 115 | 470.0 | 14.09 | Au | infrared | 12.3 | F 95%; stretches Ge–F out of phase |
| 116 | 485.6 | 14.56 | Ag | Raman | 21.7 | F 99%; stretches Ge–F out of phase |
| 117 | 487.8 | 14.62 | Bg | Raman | 19.3 | F 99%; stretches Ge–F out of phase |
| 118 | 488.3 | 14.64 | Au | infrared | 14.2 | F 98%; stretches Ge–F out of phase |
| 119 | 488.6 | 14.65 | Bu | infrared | 16.5 | F 98%; stretches Ge–F out of phase |
| 120 | 493.3 | 14.79 | Ag | Raman | 12.6 | F 99%; stretches Ge–F out of phase |
| 121 | 495.1 | 14.84 | Bg | Raman | 10.8 | F 99%; stretches Ge–F out of phase |
| 122 | 505.9 | 15.17 | Ag | Raman | 9.7 | F 99%; stretches Ge–F out of phase |
| 123 | 506.7 | 15.19 | Bg | Raman | 9.2 | F 99%; stretches Ge–F out of phase |
| 124 | 574.1 | 17.21 | Au | infrared | 21.5 | F 81%, Ge 19%; stretches Ge–F out of phase |
| 125 | 574.2 | 17.22 | Bu | infrared | 22.4 | F 80%, Ge 20%; stretches Ge–F out of phase |
| 126 | 575.3 | 17.25 | Ag | Raman | 19.8 | F 81%, Ge 19%; stretches Ge–F out of phase |
| 127 | 575.8 | 17.26 | Bg | Raman | 19.3 | F 80%, Ge 20%; stretches Ge–F out of phase |
| 128 | 590.6 | 17.71 | Au | infrared | 27.2 | F 77%, Ge 23%; stretches Ge–F out of phase |
| 129 | 591.0 | 17.72 | Bu | infrared | 16.1 | F 77%, Ge 22%; stretches Ge–F out of phase |
| 130 | 599.3 | 17.97 | Ag | Raman | 17.3 | F 76%, Ge 23%; stretches Ge–F out of phase |
| 131 | 604.8 | 18.13 | Au | infrared | 15.0 | F 78%, Ge 22%; stretches Ge–F out of phase |
| 132 | 610.1 | 18.29 | Bu | infrared | 16.2 | F 75%, Ge 25%; stretches Ge–F out of phase |
| 133 | 614.2 | 18.41 | Bu | infrared | 15.5 | F 74%, Ge 26%; stretches Ge–F out of phase |
| 134 | 615.7 | 18.46 | Au | infrared | 28.6 | F 75%, Ge 25%; stretches Ge–F out of phase |
| 135 | 628.4 | 18.84 | Au | infrared | 16.1 | F 70%, Ge 29%; stretches Ge–F out of phase |
| 136 | 631.0 | 18.92 | Ag | Raman | 23.5 | F 78%, Ge 22%; stretches Ge–F out of phase |
| 137 | 634.3 | 19.02 | Bu | infrared | 20.8 | F 83%, Ge 16%; stretches Ge–F |
| 138 | 634.5 | 19.02 | Bg | Raman | 12.9 | F 99%; stretches Ge–F symmetrically |
| 139 | 635.5 | 19.05 | Ag | Raman | 15.2 | F 97%; stretches Ge–F symmetrically |
| 140 | 639.5 | 19.17 | Bg | Raman | 12.5 | F 91%; stretches Ge–F |
| 141 | 644.1 | 19.31 | Au | infrared | 18.5 | F 95%; stretches Ge–F |
| 142 | 644.3 | 19.32 | Ag | Raman | 15.5 | F 93%; stretches Ge–F |
| 143 | 646.6 | 19.38 | Bu | infrared | 18.5 | F 82%, Ge 17%; stretches Ge–F |
| 144 | 651.5 | 19.53 | Bg | Raman | 18.5 | F 77%, Ge 22%; stretches Ge–F out of phase |
| 145 | 656.8 | 19.69 | Au | infrared | 19.2 | F 70%, Ge 30%; stretches Ge–F out of phase |
| 146 | 660.4 | 19.80 | Bg | Raman | 15.8 | F 69%, Ge 29%; stretches Ge–F out of phase |
| 147 | 669.6 | 20.07 | Bu | infrared | 29.9 | F 71%, Ge 29%; stretches Ge–F out of phase |

The eigenvectors of the lowest and highest modes follow, weighted by mass and of unit length, with one partner of any degenerate set:

| Atom | 44 cm⁻¹ (Bg) | 46 cm⁻¹ (Bu) | 47 cm⁻¹ (Bg) | 660 cm⁻¹ (Bg) | 670 cm⁻¹ (Bu) |
| --- | --- | --- | --- | --- | --- |
| F1 | -0.024 -0.075 -0.025 | -0.078 0.123 0.017 | -0.170 0.102 0.007 | -0.105 -0.045 -0.147 | -0.091 -0.057 -0.115 |
| F2 | 0.030 0.020 -0.032 | -0.015 -0.068 -0.005 | -0.021 -0.012 -0.024 | 0.006 -0.001 0.006 | 0.084 -0.136 0.010 |
| F3 | -0.156 0.036 0.027 | 0.081 -0.019 -0.035 | -0.028 -0.046 -0.041 | -0.066 -0.028 -0.083 | -0.027 -0.025 -0.032 |
| F4 | 0.156 -0.036 -0.027 | 0.081 -0.019 -0.035 | 0.028 0.046 0.041 | 0.066 0.028 0.083 | -0.027 -0.025 -0.032 |
| F5 | 0.156 0.036 -0.027 | 0.081 0.019 -0.035 | 0.028 -0.046 0.041 | 0.066 -0.028 0.083 | -0.027 0.025 -0.032 |
| F6 | -0.156 -0.036 0.027 | 0.081 0.019 -0.035 | -0.028 0.046 -0.041 | -0.066 0.028 -0.083 | -0.027 0.025 -0.032 |
| F7 | 0.039 0.010 -0.015 | -0.030 0.070 0.003 | 0.001 0.037 0.015 | 0.014 0.003 0.032 | 0.025 0.009 0.042 |
| F8 | 0.024 -0.075 0.025 | -0.078 -0.123 0.017 | 0.170 0.102 -0.007 | 0.105 -0.045 0.147 | -0.091 0.057 -0.115 |
| F9 | -0.205 -0.078 0.035 | 0.140 0.056 -0.041 | -0.009 0.046 -0.035 | 0.057 -0.085 -0.106 | -0.047 0.074 0.049 |
| F10 | 0.205 -0.078 -0.035 | 0.140 -0.056 -0.041 | 0.009 0.046 0.035 | -0.057 -0.085 0.106 | -0.047 -0.074 0.049 |
| F11 | 0.039 -0.010 -0.015 | -0.030 -0.070 0.003 | 0.001 -0.037 0.015 | 0.014 -0.003 0.032 | 0.025 -0.009 0.042 |
| F12 | -0.042 -0.031 -0.036 | -0.002 0.066 0.024 | 0.025 0.004 0.040 | 0.023 -0.013 -0.017 | -0.115 0.068 0.079 |
| F13 | 0.017 -0.096 -0.002 | -0.124 0.085 -0.018 | -0.207 0.076 -0.047 | 0.026 0.023 -0.037 | 0.106 0.103 -0.059 |
| F14 | -0.004 0.123 -0.041 | -0.097 -0.164 0.022 | -0.180 -0.100 -0.004 | 0.131 -0.205 -0.182 | -0.093 0.143 0.119 |
| F15 | 0.042 0.031 0.036 | -0.002 0.066 0.024 | -0.025 -0.004 -0.040 | -0.023 0.013 0.017 | -0.115 0.068 0.079 |
| F16 | 0.030 -0.020 -0.032 | -0.015 0.068 -0.005 | -0.021 0.012 -0.024 | 0.006 0.001 0.006 | 0.084 0.136 0.010 |
| F17 | -0.042 0.031 -0.036 | -0.002 -0.066 0.024 | 0.025 -0.004 0.040 | 0.023 0.013 -0.017 | -0.115 -0.068 0.079 |
| F18 | -0.039 0.010 0.015 | -0.030 -0.070 0.003 | -0.001 0.037 -0.015 | -0.014 0.003 -0.032 | 0.025 -0.009 0.042 |
| F19 | -0.017 -0.096 0.002 | -0.124 -0.085 -0.018 | 0.207 0.076 0.047 | -0.026 0.023 0.037 | 0.106 -0.103 -0.059 |
| F20 | 0.004 0.123 0.041 | -0.097 0.164 0.022 | 0.180 -0.100 0.004 | -0.131 -0.205 0.182 | -0.093 -0.143 0.119 |
| F21 | -0.030 -0.020 0.032 | -0.015 -0.068 -0.005 | 0.021 0.012 0.024 | -0.006 0.001 -0.006 | 0.084 -0.136 0.010 |
| F22 | 0.024 0.075 0.025 | -0.078 0.123 0.017 | 0.170 -0.102 -0.007 | 0.105 0.045 0.147 | -0.091 -0.057 -0.115 |
| F23 | -0.024 0.075 -0.025 | -0.078 -0.123 0.017 | -0.170 -0.102 0.007 | -0.105 0.045 -0.147 | -0.091 0.057 -0.115 |
| F24 | -0.039 -0.010 0.015 | -0.030 0.070 0.003 | -0.001 -0.037 -0.015 | -0.014 -0.003 -0.032 | 0.025 0.009 0.042 |
| F25 | -0.225 -0.156 0.032 | 0.163 0.205 -0.032 | 0.028 0.143 -0.015 | 0.055 -0.059 -0.030 | 0.092 -0.094 -0.036 |
| F26 | -0.205 0.078 0.035 | 0.140 -0.056 -0.041 | -0.009 -0.046 -0.035 | 0.057 0.085 -0.106 | -0.047 -0.074 0.049 |
| F27 | -0.004 -0.123 -0.041 | -0.097 0.164 0.022 | -0.180 0.100 -0.004 | 0.131 0.205 -0.182 | -0.093 -0.143 0.119 |
| F28 | 0.017 0.096 -0.002 | -0.124 -0.085 -0.018 | -0.207 -0.076 -0.047 | 0.026 -0.023 -0.037 | 0.106 -0.103 -0.059 |
| F29 | -0.017 0.096 0.002 | -0.124 0.085 -0.018 | 0.207 -0.076 0.047 | -0.026 -0.023 0.037 | 0.106 0.103 -0.059 |
| F30 | 0.205 0.078 -0.035 | 0.140 0.056 -0.041 | 0.009 -0.046 0.035 | -0.057 0.085 0.106 | -0.047 0.074 0.049 |
| F31 | 0.004 -0.123 0.041 | -0.097 -0.164 0.022 | 0.180 0.100 0.004 | -0.131 0.205 0.182 | -0.093 0.143 0.119 |
| F32 | 0.225 -0.156 -0.032 | 0.163 -0.205 -0.032 | -0.028 0.143 0.015 | -0.055 -0.059 0.030 | 0.092 0.094 -0.036 |
| F33 | 0.042 -0.031 0.036 | -0.002 -0.066 0.024 | -0.025 0.004 -0.040 | -0.023 -0.013 0.017 | -0.115 -0.068 0.079 |
| F34 | -0.030 0.020 0.032 | -0.015 0.068 -0.005 | 0.021 -0.012 0.024 | -0.006 -0.001 -0.006 | 0.084 0.136 0.010 |
| F35 | -0.225 0.156 0.032 | 0.163 -0.205 -0.032 | 0.028 -0.143 -0.015 | 0.055 0.059 -0.030 | 0.092 0.094 -0.036 |
| F36 | 0.225 0.156 -0.032 | 0.163 0.205 -0.032 | -0.028 -0.143 0.015 | -0.055 0.059 0.030 | 0.092 -0.094 -0.036 |
| K1 | 0.075 -0.028 0.079 | -0.044 -0.134 0.076 | 0.161 -0.044 0.063 | 0.005 -0.001 -0.009 | 0.003 -0.005 -0.003 |
| K2 | -0.075 -0.028 -0.079 | -0.044 0.134 0.076 | -0.161 -0.044 -0.063 | -0.005 -0.001 0.009 | 0.003 0.005 -0.003 |
| K3 | 0.075 0.028 0.079 | -0.044 0.134 0.076 | 0.161 0.044 0.063 | 0.005 0.001 -0.009 | 0.003 0.005 -0.003 |
| K4 | -0.075 0.028 -0.079 | -0.044 -0.134 0.076 | -0.161 0.044 -0.063 | -0.005 0.001 0.009 | 0.003 -0.005 -0.003 |
| Ca1 | 0.093 0.013 0.010 | 0.006 -0.018 0.036 | 0.105 -0.015 0.014 | -0.002 0.014 -0.057 | -0.001 0.022 0.006 |
| Ca2 | -0.093 0.013 -0.010 | 0.006 0.018 0.036 | -0.105 -0.015 -0.014 | 0.002 0.014 0.057 | -0.001 -0.022 0.006 |
| Ca3 | 0.093 -0.013 0.010 | 0.006 0.018 0.036 | 0.105 0.015 0.014 | -0.002 -0.014 -0.057 | -0.001 -0.022 0.006 |
| Ca4 | -0.093 -0.013 -0.010 | 0.006 -0.018 0.036 | -0.105 0.015 -0.014 | 0.002 -0.014 0.057 | -0.001 0.022 0.006 |
| Ge1 | 0.000 0.000 0.000 | -0.027 0.140 -0.012 | 0.000 0.000 0.000 | 0.000 0.000 0.000 | 0.002 -0.187 -0.108 |
| Ge2 | 0.000 0.000 0.000 | -0.027 -0.140 -0.012 | 0.000 0.000 0.000 | 0.000 0.000 0.000 | 0.002 0.187 -0.108 |
| Ge3 | 0.182 0.040 -0.020 | 0.021 0.107 -0.043 | 0.187 -0.057 0.044 | 0.048 0.078 -0.255 | 0.032 0.219 0.022 |
| Ge4 | -0.182 0.040 0.020 | 0.021 -0.107 -0.043 | -0.187 -0.057 -0.044 | -0.048 0.078 0.255 | 0.032 -0.219 0.022 |
| Ge5 | 0.182 -0.040 -0.020 | 0.021 -0.107 -0.043 | 0.187 0.057 0.044 | 0.048 -0.078 -0.255 | 0.032 -0.219 0.022 |
| Ge6 | -0.182 -0.040 0.020 | 0.021 0.107 -0.043 | -0.187 0.057 -0.044 | -0.048 -0.078 0.255 | 0.032 0.219 0.022 |

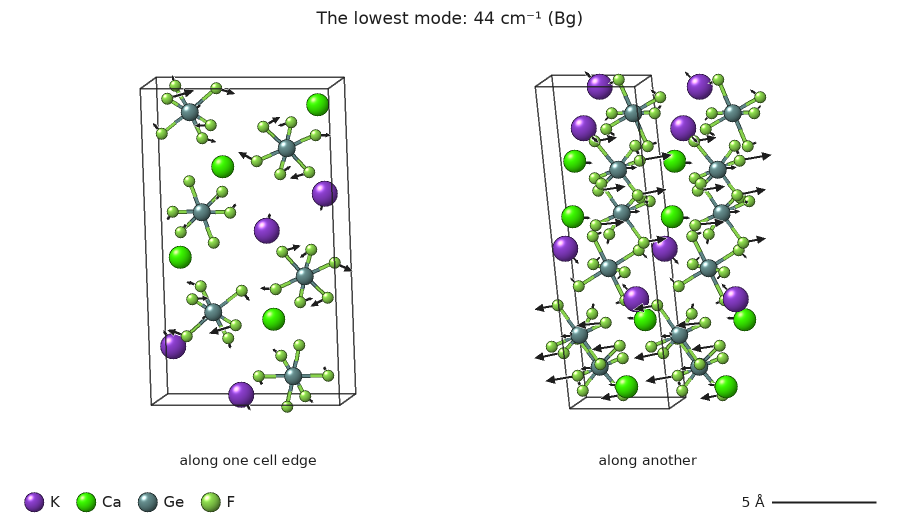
The lowest mode of polymorph F3-1 of K2Ca2Ge3F18, at 44 cm⁻¹ (Bg). Its kinetic energy and motion: F 77%. The arrows give the atoms' displacements, much enlarged and seen along two edges of the cell. Those under 15% of the largest are left out.

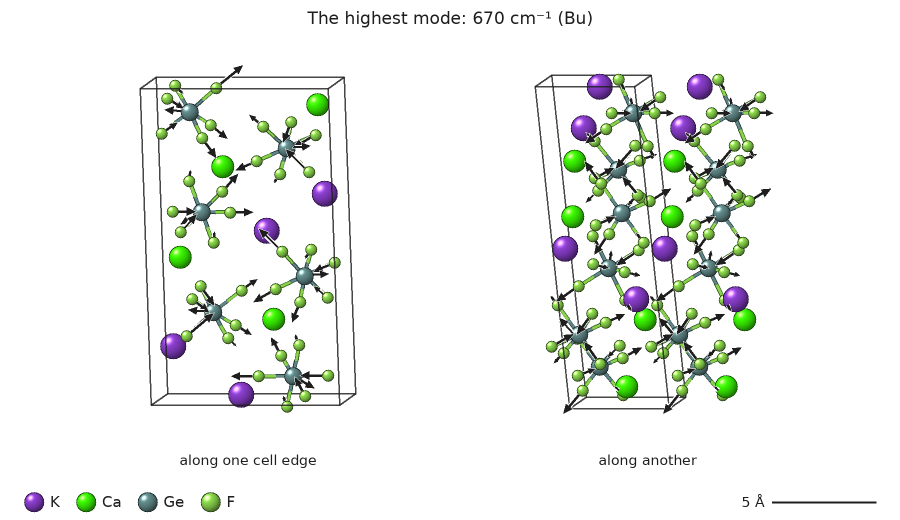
The highest mode of polymorph F3-1 of K2Ca2Ge3F18, at 670 cm⁻¹ (Bu). Its kinetic energy and motion: F 71%, Ge 29%; stretches Ge–F out of phase. The arrows give the atoms' displacements, much enlarged and seen along two edges of the cell. Those under 15% of the largest are left out.

### Convergence and error bars

To test the settings, a mode was frozen in, by 0.03 Å for the atom that moves most, in both senses. The table has its normal coordinate Q in Å √amu, and the returned forces projected on it, in eV/(Å √amu). The frequency is 521.47 times the root of (F₋ − F₊)/2Q.

| Mode | k-mesh | Cutoff (eV) | Q | F₊ | F₋ | cm⁻¹ |
| --- | --- | --- | --- | --- | --- | --- |
| 198 cm⁻¹ (Bu) | 5×3×2 | 500 | 0.60092 | -0.087098 | 0.087099 | 198.53 |
| 198 cm⁻¹ (Bu) | 7×4×3 | 500 | 0.60092 | -0.087099 | 0.087099 | 198.53 |
| 198 cm⁻¹ (Bu) | 5×3×2 | 650 | 0.60092 | -0.087187 | 0.087187 | 198.63 |
| 670 cm⁻¹ (Bu) | 5×3×2 | 500 | 0.62858 | -1.040459 | 1.040460 | 670.91 |
| 670 cm⁻¹ (Bu) | 7×4×3 | 500 | 0.62858 | -1.040455 | 1.040456 | 670.91 |
| 670 cm⁻¹ (Bu) | 5×3×2 | 650 | 0.62858 | -1.038560 | 1.038560 | 670.30 |

So the mode at 198 cm⁻¹ (Bu) moves by 0.00 for the finer mesh, 0.10 for the higher cutoff, 0.06 for freezing the mode in place of single atoms and 0.08 for the noise in the force constants, which add in quadrature to ±0.2 cm⁻¹.

So the mode at 670 cm⁻¹ (Bu) moves by 0.00 for the finer mesh, 0.61 for the higher cutoff, 1.29 for freezing the mode in place of single atoms and 0.05 for the noise in the force constants, which add in quadrature to ±1.5 cm⁻¹.

The error bars are numerical, and rounded up. They leave out the functional's own error, which is usually the larger, and all effects of temperature.

### Against the learned potential

The search for structures calculated the same modes in its learned interatomic potential, which is neither PET-MAD nor PET-OMat, and returned the frequencies in the last column.

| Place | DFT (cm⁻¹) | Potential (cm⁻¹) |
| --- | --- | --- |
| 1 | 44 | 45 |
| 2 | 46 | 48 |
| 3 | 47 | 48 |
| 4 | 47 | 49 |
| 5 | 49 | 54 |
| 6 | 51 | 55 |
| 7 | 54 | 57 |
| 8 | 57 | 58 |
| 9 | 64 | 65 |
| 10 | 67 | 70 |
| 11 | 70 | 71 |
| 12 | 76 | 78 |
| 13 | 80 | 81 |
| 14 | 83 | 84 |
| 15 | 84 | 84 |
| 16 | 85 | 85 |
| 17 | 94 | 93 |
| 18 | 95 | 95 |
| 19 | 96 | 96 |
| 20 | 97 | 96 |
| 21 | 99 | 98 |
| 22 | 99 | 98 |
| 23 | 102 | 100 |
| 24 | 103 | 102 |
| 25 | 106 | 104 |
| 26 | 107 | 107 |
| 27 | 110 | 108 |
| 28 | 111 | 109 |
| 29 | 117 | 113 |
| 30 | 117 | 114 |
| 31 | 122 | 120 |
| 32 | 125 | 123 |
| 33 | 132 | 128 |
| 34 | 132 | 128 |
| 35 | 133 | 131 |
| 36 | 138 | 135 |
| 37 | 142 | 138 |
| 38 | 144 | 141 |
| 39 | 148 | 144 |
| 40 | 149 | 145 |
| 41 | 149 | 146 |
| 42 | 159 | 155 |
| 43 | 159 | 156 |
| 44 | 162 | 160 |
| 45 | 165 | 162 |
| 46 | 198 | 199 |
| 47 | 199 | 204 |
| 48 | 200 | 204 |
| 49 | 203 | 205 |
| 50 | 211 | 213 |
| 51 | 212 | 217 |
| 52 | 213 | 217 |
| 53 | 214 | 217 |
| 54 | 214 | 218 |
| 55 | 215 | 219 |
| 56 | 217 | 221 |
| 57 | 220 | 223 |
| 58 | 222 | 227 |
| 59 | 226 | 230 |
| 60 | 227 | 231 |
| 61 | 230 | 232 |
| 62 | 234 | 233 |
| 63 | 242 | 244 |
| 64 | 243 | 245 |
| 65 | 243 | 246 |
| 66 | 252 | 254 |
| 67 | 257 | 257 |
| 68 | 257 | 261 |
| 69 | 260 | 262 |
| 70 | 262 | 266 |
| 71 | 267 | 271 |
| 72 | 272 | 275 |
| 73 | 280 | 284 |
| 74 | 281 | 284 |
| 75 | 290 | 295 |
| 76 | 306 | 317 |
| 77 | 306 | 317 |
| 78 | 308 | 318 |
| 79 | 309 | 319 |
| 80 | 312 | 322 |
| 81 | 314 | 324 |
| 82 | 314 | 325 |
| 83 | 317 | 328 |
| 84 | 319 | 330 |
| 85 | 321 | 332 |
| 86 | 323 | 333 |
| 87 | 324 | 335 |
| 88 | 326 | 337 |
| 89 | 327 | 338 |
| 90 | 332 | 341 |
| 91 | 333 | 343 |
| 92 | 334 | 343 |
| 93 | 336 | 345 |
| 94 | 339 | 350 |
| 95 | 343 | 352 |
| 96 | 348 | 357 |
| 97 | 349 | 359 |
| 98 | 352 | 362 |
| 99 | 354 | 365 |
| 100 | 366 | 372 |
| 101 | 368 | 373 |
| 102 | 371 | 379 |
| 103 | 373 | 380 |
| 104 | 374 | 382 |
| 105 | 380 | 390 |
| 106 | 383 | 392 |
| 107 | 387 | 394 |
| 108 | 392 | 403 |
| 109 | 396 | 404 |
| 110 | 397 | 404 |
| 111 | 412 | 419 |
| 112 | 460 | 473 |
| 113 | 461 | 473 |
| 114 | 464 | 476 |
| 115 | 470 | 483 |
| 116 | 486 | 496 |
| 117 | 488 | 498 |
| 118 | 488 | 499 |
| 119 | 489 | 499 |
| 120 | 493 | 504 |
| 121 | 495 | 506 |
| 122 | 506 | 514 |
| 123 | 507 | 515 |
| 124 | 574 | 591 |
| 125 | 574 | 592 |
| 126 | 575 | 592 |
| 127 | 576 | 594 |
| 128 | 591 | 608 |
| 129 | 591 | 608 |
| 130 | 599 | 617 |
| 131 | 605 | 622 |
| 132 | 610 | 627 |
| 133 | 614 | 630 |
| 134 | 616 | 634 |
| 135 | 628 | 644 |
| 136 | 631 | 650 |
| 137 | 634 | 653 |
| 138 | 635 | 654 |
| 139 | 636 | 655 |
| 140 | 639 | 659 |
| 141 | 644 | 664 |
| 142 | 644 | 664 |
| 143 | 647 | 665 |
| 144 | 652 | 669 |
| 145 | 657 | 674 |
| 146 | 660 | 679 |
| 147 | 670 | 688 |

Paired in order of frequency, the learned potential's 147 optical modes differ from DFT's by 9 cm⁻¹ in root mean square, and by 20 at most. Above 100 cm⁻¹ the potential is 2.2% higher at the median. Its lowest is 45 cm⁻¹ and its highest 688. Each method is on its own relaxed cell.

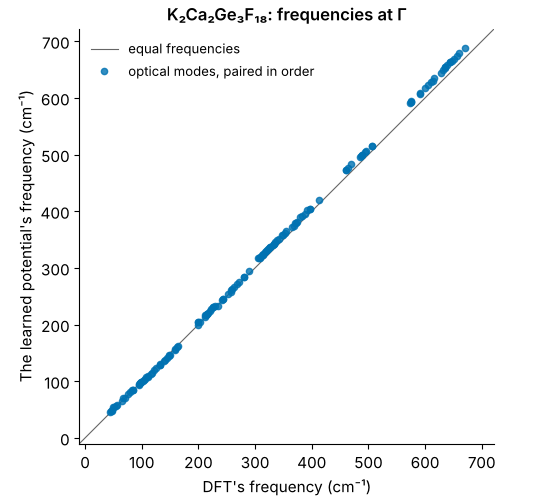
The optical frequencies at Γ of polymorph F3-1 of K2Ca2Ge3F18, in the learned potential against DFT, paired in order of frequency and not by symmetry. An imaginary frequency is drawn as negative.

```
Our DFT code, r²SCAN+rVV10, a relaxation of the cell and the atoms: 50 atoms (P2_1/c at rest), 5×3×2 k-points, 500 eV, 6 s on one NVIDIA H100 GPU
Our DFT code, r²SCAN+rVV10, the forces and stress at rest: 50 atoms (P2_1/c at rest), 5×3×2 k-points, 500 eV, 3 s on one NVIDIA H100 GPU
Our DFT code, r²SCAN+rVV10, the forces of a displaced cell: 50 atoms (P2_1/c at rest), 5×3×2 k-points, 500 eV, 4 s (median of 75 runs) on one NVIDIA H100 GPU
Our DFT code, r²SCAN+rVV10, the forces of a frozen mode: 50 atoms (P2_1/c at rest), 5×3×2 k-points, 500 eV, 4 s (median of 4 runs) on one NVIDIA H100 GPU
Our DFT code, r²SCAN+rVV10, the forces of a frozen mode: 50 atoms (P2_1/c at rest), 7×4×3 k-points, 500 eV, 5 s (median of 4 runs) on one NVIDIA H100 GPU
Our DFT code, r²SCAN+rVV10, the forces of a frozen mode: 50 atoms (P2_1/c at rest), 5×3×2 k-points, 650 eV, 4 s (median of 4 runs) on one NVIDIA H100 GPU
```

### Limits

Only Γ was calculated, so these modes say nothing of distortions that enlarge the cell. They are harmonic, at 0 K.

## The vibrations under pressure: polymorph F3-1 of K2Ca2Ge3F18

The modes are from r²SCAN+rVV10, in our DFT code.

Pressure shortens bonds and usually raises their frequencies, and a mode that falls instead may point to a coming distortion. The elastic constants and the atoms' shifts under strain, from strained cells, gave the cell and the atoms for a small pressure of each sign. Each of those cells then had its force constants calculated as the relaxed one had, by displacements of 0.015 Å in r²SCAN+rVV10, in our DFT code.

### The squeezed cell

Its vectors, as rows in Å, are:

```
 4.8180   0.0000  -0.0035
 0.0000   9.1652   0.0000
 1.5760   0.0000  15.5023
```

It returned this stress in GPa, positive in tension:

```
-0.5183   0.0000   0.0008
 0.0000  -0.5219   0.0000
 0.0008   0.0000  -0.5232
```

So its pressure is +0.5218 GPa from the relaxed cell's -0.0007, at a volume -1.20% from it. The largest force left on an atom is 2.5 meV/Å. Its displaced cells returned these forces in eV/Å, with the shifts in Å:

```
at rest
F1 -0.00102 -0.00084 -0.00174
F2 -0.00055 0.00101 -0.00046
F3 0.00060 -0.00031 0.00129
F4 -0.00060 0.00031 -0.00129
F5 0.00060 0.00031 0.00129
F6 -0.00060 -0.00031 -0.00129
F7 0.00046 -0.00037 0.00130
F8 -0.00102 0.00084 -0.00174
F9 -0.00085 0.00042 0.00078
F10 -0.00085 -0.00042 0.00078
F11 -0.00046 -0.00037 -0.00130
F12 0.00062 -0.00136 -0.00045
F13 -0.00129 -0.00081 0.00072
F14 0.00092 -0.00111 -0.00093
F15 -0.00062 0.00136 0.00045
F16 0.00055 0.00101 0.00046
F17 -0.00062 -0.00136 0.00045
F18 0.00046 0.00037 0.00130
F19 -0.00129 0.00081 0.00072
F20 0.00092 0.00111 -0.00093
F21 0.00055 -0.00101 0.00046
F22 0.00102 0.00084 0.00174
F23 0.00102 -0.00084 0.00174
F24 -0.00046 0.00037 -0.00130
F25 -0.00199 0.00137 0.00044
F26 0.00085 0.00042 -0.00078
F27 -0.00092 -0.00111 0.00093
F28 0.00129 -0.00081 -0.00072
F29 0.00129 0.00081 -0.00072
F30 0.00085 -0.00042 -0.00078
F31 -0.00092 0.00111 0.00093
F32 -0.00199 -0.00137 0.00044
F33 0.00062 0.00136 -0.00045
F34 -0.00055 -0.00101 -0.00046
F35 0.00199 0.00137 -0.00044
F36 0.00199 -0.00137 -0.00044
K1 -0.00043 -0.00053 0.00055
K2 -0.00043 0.00053 0.00055
K3 0.00043 -0.00053 -0.00055
K4 0.00043 0.00053 -0.00055
Ca1 0.00030 -0.00049 0.00101
Ca2 0.00030 0.00049 0.00101
Ca3 -0.00030 -0.00049 -0.00101
Ca4 -0.00030 0.00049 -0.00101
Ge1 0.00000 0.00000 0.00000
Ge2 0.00000 0.00000 0.00000
Ge3 -0.00137 0.00000 -0.00121
Ge4 -0.00137 0.00000 -0.00121
Ge5 0.00137 0.00000 0.00121
Ge6 0.00137 0.00000 0.00121

F1 moved by 0.01500 0.00000 -0.00001
F1 -0.14818 -0.05016 -0.11787
F2 -0.00044 0.00023 0.00024
F3 0.00193 0.00046 0.00385
F4 -0.00041 0.00034 -0.00039
F5 0.00074 0.00023 0.00186
F6 -0.00156 0.00182 -0.00180
F7 0.00067 -0.00032 0.00208
F8 -0.00075 0.00066 -0.00097
F9 -0.00192 0.00281 -0.00119
F10 -0.00090 -0.00046 0.00149
F11 -0.00019 -0.00060 0.00002
F12 0.00031 -0.00097 -0.00004
F13 -0.00051 0.00054 -0.00086
F14 0.00068 -0.00041 -0.00184
F15 -0.00081 0.00143 0.00097
F16 0.00049 0.00075 0.00093
F17 -0.00308 -0.00138 0.00265
F18 0.00548 -0.00047 0.00067
F19 -0.00147 0.00096 0.00151
F20 0.00078 0.00090 -0.00015
F21 0.00088 -0.00120 0.00187
F22 0.00133 0.00103 0.00265
F23 -0.00002 0.00065 0.00005
F24 -0.00031 0.00073 -0.00139
F25 -0.00842 0.00210 -0.00050
F26 0.02235 0.02102 0.00434
F27 -0.00461 -0.00358 0.00573
F28 0.04358 -0.01393 0.00404
F29 0.00114 0.00070 -0.00004
F30 0.00082 -0.00041 -0.00016
F31 -0.00103 0.00136 0.00151
F32 -0.00211 -0.00155 0.00090
F33 0.00036 0.00097 0.00020
F34 -0.00038 -0.00058 0.00013
F35 0.00433 0.00341 -0.00204
F36 0.00192 -0.00128 0.00009
K1 -0.00037 -0.00104 -0.00041
K2 -0.00071 0.00138 0.00010
K3 0.00045 -0.00060 -0.00159
K4 -0.00018 0.00179 -0.00036
Ca1 0.00026 -0.00011 -0.00083
Ca2 -0.00112 -0.00284 0.00055
Ca3 -0.00033 -0.00048 -0.00264
Ca4 0.00679 0.01138 0.01238
Ge1 0.00011 -0.00047 -0.00136
Ge2 0.00113 0.00210 -0.00295
Ge3 -0.00142 -0.00008 -0.00400
Ge4 0.00004 -0.00471 0.00325
Ge5 0.00139 0.00010 -0.00098
Ge6 0.08334 0.02783 0.09023

F1 moved by -0.01500 0.00000 0.00001
F1 0.14958 0.04957 0.12059
F2 -0.00064 0.00178 -0.00115
F3 -0.00070 -0.00109 -0.00127
F4 -0.00078 0.00028 -0.00220
F5 0.00047 0.00042 0.00070
F6 0.00035 -0.00240 -0.00081
F7 0.00026 -0.00041 0.00053
F8 -0.00128 0.00102 -0.00250
F9 0.00019 -0.00199 0.00271
F10 -0.00080 -0.00038 0.00007
F11 -0.00073 -0.00014 -0.00261
F12 0.00094 -0.00174 -0.00086
F13 -0.00205 -0.00215 0.00228
F14 0.00115 -0.00179 -0.00001
F15 -0.00044 0.00129 -0.00007
F16 0.00060 0.00127 -0.00001
F17 0.00182 -0.00136 -0.00184
F18 -0.00452 0.00118 0.00209
F19 -0.00110 0.00067 -0.00007
F20 0.00105 0.00131 -0.00169
F21 0.00023 -0.00082 -0.00092
F22 0.00071 0.00066 0.00083
F23 0.00204 -0.00233 0.00340
F24 -0.00062 0.00001 -0.00121
F25 0.00440 0.00087 0.00160
F26 -0.02102 -0.02083 -0.00604
F27 0.00290 0.00130 -0.00367
F28 -0.04159 0.01287 -0.00609
F29 0.00143 0.00092 -0.00139
F30 0.00088 -0.00042 -0.00139
F31 -0.00080 0.00086 0.00034
F32 -0.00187 -0.00118 -0.00002
F33 0.00089 0.00178 -0.00108
F34 -0.00071 -0.00143 -0.00104
F35 -0.00029 -0.00064 0.00115
F36 0.00207 -0.00145 -0.00096
K1 -0.00049 -0.00002 0.00145
K2 -0.00014 -0.00031 0.00099
K3 0.00041 -0.00046 0.00051
K4 0.00105 -0.00071 -0.00073
Ca1 0.00036 -0.00085 0.00283
Ca2 0.00178 0.00378 0.00154
Ca3 -0.00027 -0.00050 0.00059
Ca4 -0.00686 -0.00963 -0.01384
Ge1 -0.00011 0.00046 0.00135
Ge2 -0.00121 -0.00210 0.00290
Ge3 -0.00132 0.00007 0.00154
Ge4 -0.00278 0.00468 -0.00560
Ge5 0.00135 -0.00010 0.00337
Ge6 -0.08375 -0.02978 -0.09438

F1 moved by 0.00000 0.01500 0.00000
F1 -0.05124 -0.08580 -0.05994
F2 -0.00023 -0.00037 -0.00063
F3 0.00127 -0.00346 0.00325
F4 -0.00055 0.00019 -0.00104
F5 0.00063 0.00045 0.00140
F6 -0.00113 0.00290 -0.00082
F7 0.00070 0.00006 0.00212
F8 -0.00084 0.00081 -0.00118
F9 -0.00154 0.01023 0.00008
F10 -0.00088 -0.00044 0.00123
F11 -0.00029 -0.00100 -0.00004
F12 0.00004 0.00004 0.00071
F13 0.00048 0.00416 -0.00111
F14 0.00065 0.00155 -0.00132
F15 -0.00086 0.00197 0.00082
F16 0.00073 0.00183 0.00054
F17 -0.00280 -0.00281 0.00642
F18 0.00113 -0.00315 0.00081
F19 -0.00135 0.00075 0.00124
F20 0.00077 0.00071 -0.00035
F21 0.00102 -0.00195 0.00219
F22 0.00120 0.00087 0.00234
F23 -0.00048 0.00275 -0.00040
F24 -0.00033 0.00212 -0.00144
F25 -0.00425 0.01722 0.02368
F26 0.02114 0.01314 0.00546
F27 -0.00272 -0.00581 -0.00887
F28 -0.00329 -0.00728 -0.00858
F29 0.00123 0.00088 -0.00024
F30 0.00083 -0.00040 -0.00037
F31 -0.00106 0.00151 0.00144
F32 -0.00205 -0.00142 0.00067
F33 0.00042 0.00062 -0.00014
F34 -0.00040 0.00027 0.00095
F35 0.00400 0.00632 -0.00102
F36 0.00194 -0.00133 -0.00017
K1 -0.00039 -0.00115 -0.00056
K2 -0.00065 0.00058 0.00219
K3 0.00045 -0.00018 -0.00171
K4 0.00079 -0.00066 0.00200
Ca1 0.00026 0.00009 0.00006
Ca2 0.00195 -0.00768 -0.00169
Ca3 -0.00032 -0.00090 -0.00199
Ca4 0.01329 0.01962 0.00837
Ge1 0.00018 -0.00373 -0.00177
Ge2 0.00154 0.00572 -0.00222
Ge3 -0.00129 0.00040 -0.00284
Ge4 -0.00060 -0.01557 0.00092
Ge5 0.00147 -0.00041 -0.00020
Ge6 0.02149 0.04777 0.03173

F1 moved by 0.00000 -0.01500 0.00000
F1 0.04854 0.08321 0.05625
F2 -0.00086 0.00239 -0.00028
F3 -0.00005 0.00288 -0.00063
F4 -0.00064 0.00043 -0.00153
F5 0.00058 0.00020 0.00117
F6 -0.00006 -0.00350 -0.00178
F7 0.00023 -0.00079 0.00049
F8 -0.00119 0.00087 -0.00228
F9 -0.00014 -0.00916 0.00141
F10 -0.00082 -0.00040 0.00033
F11 -0.00063 0.00026 -0.00254
F12 0.00120 -0.00276 -0.00161
F13 -0.00303 -0.00576 0.00253
F14 0.00117 -0.00375 -0.00053
F15 -0.00038 0.00074 0.00008
F16 0.00035 0.00018 0.00039
F17 0.00153 0.00006 -0.00547
F18 -0.00018 0.00385 0.00175
F19 -0.00122 0.00087 0.00021
F20 0.00106 0.00150 -0.00148
F21 0.00008 -0.00008 -0.00124
F22 0.00083 0.00082 0.00115
F23 0.00250 -0.00441 0.00384
F24 -0.00060 -0.00139 -0.00117
F25 0.00029 -0.01470 -0.02338
F26 -0.01987 -0.01248 -0.00713
F27 0.00091 0.00347 0.01086
F28 0.00600 0.00544 0.00710
F29 0.00134 0.00074 -0.00119
F30 0.00088 -0.00043 -0.00118
F31 -0.00077 0.00071 0.00042
F32 -0.00193 -0.00132 0.00021
F33 0.00084 0.00213 -0.00075
F34 -0.00068 -0.00228 -0.00187
F35 0.00000 -0.00353 0.00013
F36 0.00205 -0.00141 -0.00070
K1 -0.00047 0.00009 0.00160
K2 -0.00021 0.00052 -0.00113
K3 0.00041 -0.00089 0.00062
K4 0.00007 0.00173 -0.00309
Ca1 0.00035 -0.00106 0.00194
Ca2 -0.00134 0.00860 0.00376
Ca3 -0.00028 -0.00008 -0.00007
Ca4 -0.01296 -0.01788 -0.00959
Ge1 -0.00018 0.00374 0.00178
Ge2 -0.00153 -0.00567 0.00220
Ge3 -0.00144 -0.00040 0.00036
Ge4 -0.00211 0.01546 -0.00331
Ge5 0.00127 0.00041 0.00259
Ge6 -0.01885 -0.04717 -0.02930

F1 moved by 0.00152 0.00000 0.01492
F1 -0.12975 -0.06186 -0.22221
F2 -0.00016 -0.00092 0.00208
F3 0.00361 0.00190 0.00278
F4 -0.00004 0.00040 0.00138
F5 0.00103 -0.00011 0.00305
F6 -0.00171 0.00258 -0.00332
F7 0.00105 -0.00029 0.00353
F8 -0.00023 0.00028 0.00051
F9 -0.00120 0.00149 -0.00439
F10 -0.00100 -0.00051 0.00287
F11 0.00011 -0.00069 0.00262
F12 0.00039 -0.00024 0.00050
F13 -0.00006 0.00110 -0.00337
F14 0.00110 -0.00101 -0.00323
F15 -0.00119 0.00158 0.00192
F16 0.00033 -0.00006 0.00188
F17 -0.00389 0.00264 0.01445
F18 0.00007 -0.00070 0.00574
F19 -0.00188 0.00129 0.00310
F20 0.00049 0.00052 0.00143
F21 0.00007 0.00025 0.00269
F22 0.00195 0.00146 0.00449
F23 -0.00075 0.00142 -0.00256
F24 -0.00051 0.00074 -0.00181
F25 -0.00592 0.02590 0.01704
F26 0.01038 0.00903 -0.00737
F27 0.00425 -0.01212 0.02921
F28 0.01987 -0.01060 -0.00809
F29 0.00085 0.00043 0.00123
F30 0.00077 -0.00044 0.00106
F31 -0.00121 0.00168 0.00253
F32 -0.00241 -0.00205 0.00187
F33 -0.00036 0.00036 0.00225
F34 -0.00036 0.00043 0.00120
F35 0.00520 0.00611 -0.00369
F36 0.00178 -0.00113 0.00113
K1 -0.00039 -0.00203 -0.00176
K2 -0.00002 0.00340 -0.00072
K3 0.00038 -0.00082 -0.00356
K4 -0.00052 0.00388 -0.00009
Ca1 0.00013 0.00058 -0.00476
Ca2 0.00244 -0.00689 0.00491
Ca3 -0.00043 -0.00039 -0.00577
Ca4 0.00375 0.00307 0.01697
Ge1 0.00035 -0.00122 -0.00377
Ge2 0.00428 0.00254 -0.01360
Ge3 -0.00146 -0.00032 -0.00954
Ge4 -0.00185 -0.00650 0.01114
Ge5 0.00141 0.00065 -0.00522
Ge6 0.09129 0.03520 0.16322

F1 moved by -0.00152 0.00000 -0.01492
F1 0.13809 0.06394 0.23082
F2 -0.00093 0.00292 -0.00298
F3 -0.00242 -0.00253 -0.00012
F4 -0.00116 0.00023 -0.00397
F5 0.00017 0.00076 -0.00050
F6 0.00051 -0.00318 0.00068
F7 -0.00012 -0.00044 -0.00092
F8 -0.00180 0.00140 -0.00397
F9 -0.00051 -0.00074 0.00590
F10 -0.00070 -0.00032 -0.00131
F11 -0.00103 -0.00005 -0.00519
F12 0.00085 -0.00248 -0.00138
F13 -0.00250 -0.00272 0.00479
F14 0.00073 -0.00120 0.00136
F15 -0.00006 0.00115 -0.00102
F16 0.00076 0.00209 -0.00096
F17 0.00257 -0.00517 -0.01311
F18 0.00086 0.00142 -0.00311
F19 -0.00069 0.00033 -0.00165
F20 0.00134 0.00169 -0.00327
F21 0.00100 -0.00226 -0.00178
F22 0.00008 0.00023 -0.00101
F23 0.00279 -0.00310 0.00603
F24 -0.00040 -0.00001 -0.00077
F25 0.00208 -0.02388 -0.01658
F26 -0.00859 -0.00811 0.00602
F27 -0.00620 0.01039 -0.02846
F28 -0.01750 0.00905 0.00687
F29 0.00173 0.00119 -0.00266
F30 0.00093 -0.00040 -0.00261
F31 -0.00062 0.00054 -0.00068
F32 -0.00158 -0.00070 -0.00099
F33 0.00162 0.00238 -0.00314
F34 -0.00073 -0.00244 -0.00211
F35 -0.00117 -0.00335 0.00278
F36 0.00221 -0.00161 -0.00200
K1 -0.00047 0.00095 0.00281
K2 -0.00085 -0.00233 0.00175
K3 0.00048 -0.00023 0.00248
K4 0.00137 -0.00278 -0.00096
Ca1 0.00048 -0.00153 0.00677
Ca2 -0.00186 0.00781 -0.00295
Ca3 -0.00017 -0.00061 0.00373
Ca4 -0.00390 -0.00159 -0.01861
Ge1 -0.00035 0.00121 0.00373
Ge2 -0.00421 -0.00250 0.01356
Ge3 -0.00128 0.00031 0.00709
Ge4 -0.00090 0.00651 -0.01345
Ge5 0.00133 -0.00065 0.00762
Ge6 -0.09924 -0.03959 -0.17258

F2 moved by 0.01500 0.00000 -0.00001
F1 -0.00092 -0.00052 -0.00136
F2 -0.12458 0.10017 -0.00035
F3 0.00065 -0.00015 0.00158
F4 -0.00058 0.00038 -0.00121
F5 0.00327 -0.00181 0.00405
F6 -0.00046 -0.00129 -0.00157
F7 0.00051 -0.00042 0.00154
F8 -0.00085 0.00070 -0.00157
F9 -0.00061 -0.00025 0.00088
F10 -0.00078 -0.00050 0.00046
F11 -0.00694 -0.00216 -0.00443
F12 0.00058 -0.00132 -0.00034
F13 -0.00132 -0.00112 0.00015
F14 0.00125 -0.00203 -0.00184
F15 -0.00065 0.00133 0.00057
F16 0.00053 0.00093 0.00057
F17 -0.00448 0.00570 -0.00182
F18 0.01433 -0.01190 0.01773
F19 -0.00188 0.00141 0.00108
F20 0.00088 0.00121 -0.00088
F21 0.00102 -0.00383 0.00015
F22 0.00134 0.00132 0.00124
F23 0.00096 -0.00103 0.00152
F24 -0.00043 0.00033 -0.00122
F25 -0.00214 0.00164 0.00057
F26 0.00083 0.00103 -0.00036
F27 -0.00101 -0.00115 0.00118
F28 0.00105 -0.00080 0.00006
F29 0.00105 0.00012 -0.00027
F30 0.00126 -0.00076 -0.00007
F31 -0.00048 0.00030 0.00086
F32 -0.00201 0.00027 -0.00156
F33 0.05283 -0.00414 -0.01486
F34 -0.00052 -0.00097 -0.00034
F35 0.00145 0.00040 -0.00035
F36 0.00206 -0.00147 -0.00047
K1 -0.00046 0.00083 0.00072
K2 -0.00043 0.00066 0.00029
K3 0.00045 -0.00060 -0.00080
K4 0.00292 -0.00447 -0.00307
Ca1 0.00011 -0.00438 -0.00013
Ca2 0.00019 0.00004 0.00107
Ca3 -0.00025 -0.00012 -0.00131
Ca4 -0.00225 0.00342 -0.00226
Ge1 -0.00002 0.00007 -0.00046
Ge2 0.06572 -0.07727 0.00834
Ge3 -0.00116 -0.00049 -0.00080
Ge4 -0.00126 0.00243 -0.00003
Ge5 -0.00062 0.00104 -0.00072
Ge6 0.00189 -0.00076 -0.00018

F2 moved by -0.01500 0.00000 0.00001
F1 -0.00111 -0.00116 -0.00210
F2 0.12520 -0.10297 -0.00034
F3 0.00054 -0.00047 0.00102
F4 -0.00061 0.00025 -0.00139
F5 -0.00201 0.00240 -0.00142
F6 -0.00072 0.00064 -0.00104
F7 0.00041 -0.00031 0.00106
F8 -0.00118 0.00098 -0.00191
F9 -0.00109 0.00107 0.00067
F10 -0.00091 -0.00034 0.00108
F11 0.00609 0.00115 0.00162
F12 0.00066 -0.00140 -0.00056
F13 -0.00125 -0.00053 0.00127
F14 0.00059 -0.00019 -0.00001
F15 -0.00059 0.00138 0.00032
F16 0.00056 0.00109 0.00035
F17 0.00309 -0.00862 0.00282
F18 -0.01354 0.01291 -0.01554
F19 -0.00069 0.00022 0.00035
F20 0.00095 0.00101 -0.00097
F21 0.00011 0.00182 0.00076
F22 0.00070 0.00038 0.00224
F23 0.00108 -0.00066 0.00195
F24 -0.00049 0.00040 -0.00138
F25 -0.00185 0.00111 0.00031
F26 0.00089 -0.00019 -0.00120
F27 -0.00082 -0.00106 0.00067
F28 0.00151 -0.00082 -0.00150
F29 0.00153 0.00149 -0.00116
F30 0.00045 -0.00007 -0.00148
F31 -0.00134 0.00190 0.00099
F32 -0.00193 -0.00298 0.00241
F33 -0.05237 0.00758 0.01463
F34 -0.00057 -0.00105 -0.00058
F35 0.00254 0.00232 -0.00052
F36 0.00193 -0.00127 -0.00040
K1 -0.00039 -0.00186 0.00034
K2 -0.00043 0.00040 0.00077
K3 0.00041 -0.00046 -0.00027
K4 -0.00176 0.00528 0.00176
Ca1 0.00066 0.00336 0.00226
Ca2 0.00042 0.00093 0.00097
Ca3 -0.00035 -0.00086 -0.00072
Ca4 0.00168 -0.00245 0.00020
Ge1 0.00002 -0.00006 0.00047
Ge2 -0.06702 0.08195 -0.00861
Ge3 -0.00159 0.00047 -0.00160
Ge4 -0.00147 -0.00237 -0.00238
Ge5 0.00330 -0.00103 0.00311
Ge6 0.00084 0.00074 0.00260

F2 moved by 0.00000 0.01500 0.00000
F1 -0.00179 -0.00223 -0.00358
F2 0.10579 -0.25171 -0.00162
F3 0.00053 -0.00076 0.00118
F4 -0.00051 0.00030 -0.00092
F5 -0.00274 0.00347 -0.00409
F6 -0.00129 0.00379 -0.00180
F7 0.00042 -0.00018 0.00094
F8 -0.00144 0.00212 -0.00314
F9 -0.00136 0.00213 0.00038
F10 -0.00112 0.00034 0.00264
F11 -0.00155 0.02411 0.02511
F12 0.00059 -0.00137 -0.00042
F13 -0.00154 0.00017 0.00228
F14 -0.00059 0.00478 0.00416
F15 -0.00065 0.00156 0.00033
F16 0.00063 0.00131 0.00042
F17 0.00904 0.02880 -0.01509
F18 -0.01144 0.00079 -0.01007
F19 -0.00079 -0.00052 0.00103
F20 0.00083 0.00067 -0.00057
F21 -0.00227 0.00266 0.00004
F22 0.00082 -0.00010 0.00300
F23 0.00128 -0.00002 0.00278
F24 -0.00044 0.00053 -0.00119
F25 -0.00176 0.00060 0.00029
F26 0.00052 -0.00116 -0.00055
F27 -0.00081 -0.00110 0.00044
F28 0.00179 -0.00136 -0.00201
F29 0.00208 0.00273 -0.00167
F30 0.00185 -0.00146 -0.00246
F31 -0.00164 0.00430 0.00107
F32 0.00091 0.00100 -0.00678
F33 -0.01286 -0.00616 0.00598
F34 -0.00058 -0.00110 -0.00052
F35 0.00327 0.00524 -0.00130
F36 0.00162 -0.00087 -0.00003
K1 -0.00088 -0.00642 -0.00061
K2 -0.00044 0.00026 0.00076
K3 0.00041 -0.00012 -0.00033
K4 -0.00247 0.00312 -0.00271
Ca1 0.00284 0.01556 0.00691
Ca2 0.00038 0.00123 -0.00002
Ca3 -0.00036 -0.00233 -0.00085
Ca4 -0.00202 -0.00409 0.00596
Ge1 0.00005 -0.00038 0.00033
Ge2 -0.08354 0.18446 -0.00656
Ge3 -0.00114 0.00099 -0.00443
Ge4 0.00002 -0.00987 -0.00438
Ge5 0.00075 -0.00655 0.00843
Ge6 0.00166 0.00288 0.00320

F2 moved by 0.00000 -0.01500 0.00000
F1 -0.00024 0.00054 0.00012
F2 -0.09755 0.23868 0.00136
F3 0.00066 0.00014 0.00141
F4 -0.00068 0.00032 -0.00168
F5 0.00402 -0.00284 0.00675
F6 0.00011 -0.00442 -0.00082
F7 0.00050 -0.00055 0.00165
F8 -0.00059 -0.00043 -0.00034
F9 -0.00034 -0.00131 0.00117
F10 -0.00058 -0.00118 -0.00108
F11 0.00060 -0.02414 -0.02677
F12 0.00066 -0.00135 -0.00048
F13 -0.00101 -0.00179 -0.00086
F14 0.00242 -0.00706 -0.00608
F15 -0.00060 0.00116 0.00056
F16 0.00046 0.00070 0.00049
F17 -0.00988 -0.03046 0.01541
F18 0.01228 -0.00021 0.01257
F19 -0.00176 0.00213 0.00038
F20 0.00100 0.00154 -0.00128
F21 0.00337 -0.00475 0.00089
F22 0.00120 0.00177 0.00044
F23 0.00075 -0.00167 0.00067
F24 -0.00049 0.00020 -0.00141
F25 -0.00223 0.00214 0.00059
F26 0.00119 0.00199 -0.00099
F27 -0.00102 -0.00112 0.00142
F28 0.00078 -0.00027 0.00058
F29 0.00049 -0.00111 0.00025
F30 -0.00016 0.00066 0.00091
F31 -0.00019 -0.00208 0.00079
F32 -0.00489 -0.00367 0.00773
F33 0.01407 0.00864 -0.00689
F34 -0.00051 -0.00091 -0.00040
F35 0.00071 -0.00252 0.00042
F36 0.00237 -0.00188 -0.00085
K1 0.00001 0.00538 0.00165
K2 -0.00043 0.00080 0.00031
K3 0.00045 -0.00094 -0.00074
K4 0.00346 -0.00219 0.00152
Ca1 -0.00223 -0.01666 -0.00475
Ca2 0.00023 -0.00028 0.00206
Ca3 -0.00024 0.00135 -0.00118
Ca4 0.00138 0.00512 -0.00797
Ge1 -0.00005 0.00039 -0.00031
Ge2 0.07384 -0.17041 0.00556
Ge3 -0.00159 -0.00096 0.00203
Ge4 -0.00277 0.00990 0.00202
Ge5 0.00197 0.00650 -0.00608
Ge6 0.00107 -0.00289 -0.00079

F2 moved by 0.00152 0.00000 0.01492
F1 -0.00031 -0.00097 0.00077
F2 -0.01362 0.00995 -0.07409
F3 0.00105 -0.00010 0.00341
F4 -0.00018 0.00080 0.00059
F5 0.00165 -0.00247 0.00002
F6 -0.00103 -0.00033 -0.00249
F7 0.00094 -0.00043 0.00322
F8 -0.00041 -0.00059 -0.00012
F9 -0.00069 -0.00004 0.00148
F10 -0.00073 0.00040 0.00201
F11 -0.00425 0.02669 0.00565
F12 -0.00001 -0.00097 0.00121
F13 -0.00145 -0.00044 0.00158
F14 0.00041 0.00158 0.00035
F15 -0.00119 0.00167 0.00203
F16 0.00066 0.00104 0.00185
F17 -0.00384 -0.01631 -0.00236
F18 0.01979 -0.01554 0.01261
F19 -0.00255 0.00209 0.00335
F20 0.00056 0.00080 0.00079
F21 0.00029 -0.00174 -0.00467
F22 0.00245 0.00261 0.00378
F23 0.00148 -0.00094 0.00309
F24 0.00002 0.00047 0.00054
F25 -0.00237 0.00193 0.00180
F26 0.00082 0.00060 0.00133
F27 -0.00121 -0.00173 0.00269
F28 0.00109 -0.00099 0.00109
F29 0.00099 -0.00006 -0.00052
F30 0.00129 -0.00253 0.00077
F31 -0.00051 -0.00067 -0.00054
F32 -0.00752 -0.00877 0.00731
F33 0.00014 0.00700 -0.00979
F34 -0.00042 -0.00095 0.00102
F35 0.00179 0.00107 -0.00035
F36 0.00170 -0.00074 0.00063
K1 -0.00082 -0.00057 0.00404
K2 -0.00038 0.00088 -0.00154
K3 0.00049 -0.00024 -0.00290
K4 -0.00366 0.00008 0.00494
Ca1 -0.00062 0.00165 0.00714
Ca2 0.00018 -0.00051 -0.00284
Ca3 -0.00050 -0.00087 -0.00408
Ca4 -0.00044 0.00525 -0.00217
Ge1 -0.00001 -0.00038 -0.00574
Ge2 0.00826 -0.01020 0.04903
Ge3 -0.00113 -0.00231 -0.00730
Ge4 -0.00059 -0.00140 -0.00303
Ge5 0.00329 0.00722 0.00067
Ge6 0.00114 0.00002 -0.00630

F2 moved by -0.00152 0.00000 -0.01492
F1 -0.00172 -0.00070 -0.00423
F2 0.01178 -0.00759 0.07163
F3 0.00014 -0.00052 -0.00081
F4 -0.00101 -0.00017 -0.00318
F5 -0.00043 0.00308 0.00252
F6 -0.00015 -0.00031 -0.00011
F7 -0.00001 -0.00031 -0.00061
F8 -0.00161 0.00225 -0.00334
F9 -0.00101 0.00087 0.00008
F10 -0.00097 -0.00123 -0.00047
F11 0.00323 -0.02693 -0.00824
F12 0.00125 -0.00175 -0.00210
F13 -0.00111 -0.00119 -0.00014
F14 0.00142 -0.00383 -0.00221
F15 -0.00006 0.00105 -0.00113
F16 0.00043 0.00098 -0.00093
F17 0.00259 0.01354 0.00341
F18 -0.01932 0.01663 -0.01025
F19 -0.00004 -0.00044 -0.00190
F20 0.00127 0.00142 -0.00263
F21 0.00081 -0.00032 0.00559
F22 -0.00039 -0.00089 -0.00031
F23 0.00055 -0.00075 0.00039
F24 -0.00094 0.00026 -0.00313
F25 -0.00162 0.00081 -0.00092
F26 0.00089 0.00023 -0.00287
F27 -0.00062 -0.00049 -0.00083
F28 0.00148 -0.00062 -0.00252
F29 0.00158 0.00166 -0.00092
F30 0.00043 0.00166 -0.00231
F31 -0.00131 0.00285 0.00237
F32 0.00339 0.00585 -0.00623
F33 0.00142 -0.00428 0.00863
F34 -0.00067 -0.00107 -0.00193
F35 0.00220 0.00165 -0.00051
F36 0.00229 -0.00200 -0.00151
K1 -0.00005 -0.00046 -0.00295
K2 -0.00048 0.00018 0.00260
K3 0.00037 -0.00082 0.00182
K4 0.00456 0.00093 -0.00602
Ca1 0.00172 -0.00258 -0.00380
Ca2 0.00042 0.00147 0.00485
Ca3 -0.00010 -0.00011 0.00205
Ca4 -0.00014 -0.00428 0.00008
Ge1 0.00001 0.00038 0.00571
Ge2 -0.00773 0.00934 -0.04868
Ge3 -0.00161 0.00227 0.00487
Ge4 -0.00215 0.00144 0.00058
Ge5 -0.00053 -0.00713 0.00178
Ge6 0.00159 -0.00004 0.00870

F3 moved by 0.01500 0.00000 -0.00001
F1 0.00028 -0.00018 0.00117
F2 -0.00049 0.00095 -0.00001
F3 -0.12766 -0.03580 -0.07574
F4 -0.00060 -0.00012 -0.00085
F5 0.00070 0.00028 0.00176
F6 -0.00055 -0.00019 -0.00101
F7 0.00078 0.00020 0.00161
F8 -0.00089 0.00081 -0.00132
F9 -0.00101 0.00127 0.00104
F10 -0.00088 -0.00053 0.00114
F11 -0.00032 -0.00038 -0.00073
F12 0.00043 -0.00209 -0.00131
F13 -0.00073 -0.00099 0.00007
F14 0.00101 -0.00128 -0.00094
F15 -0.00076 0.00191 0.00056
F16 0.00067 0.00171 0.00001
F17 -0.00080 -0.00136 0.00100
F18 0.00062 0.00045 0.00203
F19 -0.00136 0.00080 0.00125
F20 0.00093 0.00064 -0.00028
F21 0.00056 -0.00092 0.00087
F22 0.00120 0.00089 0.00228
F23 0.00007 -0.00031 0.00073
F24 -0.00006 0.00128 -0.00179
F25 0.04325 -0.01320 0.01032
F26 -0.00637 -0.00275 0.00216
F27 0.02212 0.02367 0.00441
F28 -0.00401 -0.00205 -0.00266
F29 0.00122 0.00078 -0.00036
F30 0.00080 -0.00031 -0.00034
F31 -0.00097 0.00122 0.00129
F32 -0.00205 -0.00143 0.00074
F33 0.00044 0.00126 0.00007
F34 0.00207 0.00232 0.00030
F35 0.00208 0.00166 -0.00042
F36 0.00208 -0.00153 -0.00032
K1 -0.00042 -0.00062 0.00003
K2 -0.00038 0.00160 0.00183
K3 0.00199 -0.00099 -0.00322
K4 0.00049 0.00074 -0.00113
Ca1 0.00030 -0.00042 -0.00015
Ca2 0.00114 0.00187 0.00529
Ca3 -0.00020 -0.00055 -0.00140
Ca4 -0.00062 -0.00026 -0.00216
Ge1 -0.00168 -0.00307 0.00103
Ge2 0.00000 0.00002 -0.00192
Ge3 -0.00153 0.00068 -0.00288
Ge4 -0.00103 -0.00074 -0.00082
Ge5 0.00136 -0.00006 -0.00021
Ge6 0.06880 0.02513 0.05895

F3 moved by -0.01500 0.00000 0.00001
F1 -0.00234 -0.00149 -0.00462
F2 -0.00061 0.00107 -0.00091
F3 0.12521 0.03334 0.07312
F4 -0.00059 0.00074 -0.00174
F5 0.00050 0.00037 0.00079
F6 -0.00064 -0.00043 -0.00159
F7 0.00014 -0.00094 0.00097
F8 -0.00115 0.00087 -0.00216
F9 -0.00069 -0.00045 0.00052
F10 -0.00082 -0.00031 0.00041
F11 -0.00060 -0.00035 -0.00188
F12 0.00079 -0.00060 0.00042
F13 -0.00184 -0.00065 0.00138
F14 0.00082 -0.00093 -0.00090
F15 -0.00048 0.00080 0.00033
F16 0.00042 0.00031 0.00091
F17 -0.00044 -0.00134 -0.00012
F18 0.00030 0.00028 0.00055
F19 -0.00120 0.00082 0.00018
F20 0.00090 0.00158 -0.00159
F21 0.00053 -0.00110 0.00004
F22 0.00083 0.00080 0.00119
F23 0.00198 -0.00138 0.00276
F24 -0.00087 -0.00056 -0.00080
F25 -0.04647 0.01530 -0.00877
F26 0.00798 0.00369 -0.00401
F27 -0.02353 -0.02510 -0.00244
F28 0.00661 0.00026 0.00105
F29 0.00136 0.00085 -0.00108
F30 0.00091 -0.00052 -0.00122
F31 -0.00086 0.00099 0.00056
F32 -0.00194 -0.00131 0.00013
F33 0.00082 0.00149 -0.00097
F34 -0.00321 -0.00443 -0.00126
F35 0.00190 0.00106 -0.00045
F36 0.00191 -0.00120 -0.00056
K1 -0.00045 -0.00043 0.00103
K2 -0.00051 -0.00054 -0.00077
K3 -0.00116 -0.00006 0.00217
K4 0.00037 0.00033 0.00004
Ca1 0.00031 -0.00055 0.00219
Ca2 -0.00064 -0.00097 -0.00329
Ca3 -0.00040 -0.00044 -0.00062
Ca4 -0.00001 0.00124 0.00016
Ge1 0.00173 0.00310 -0.00102
Ge2 0.00000 -0.00003 0.00195
Ge3 -0.00121 -0.00069 0.00048
Ge4 -0.00169 0.00076 -0.00163
Ge5 0.00138 0.00006 0.00265
Ge6 -0.06328 -0.02332 -0.05163

F3 moved by 0.00000 0.01500 0.00000
F1 -0.00025 -0.00403 0.00040
F2 -0.00039 0.00056 -0.00027
F3 -0.03414 -0.09258 -0.02199
F4 -0.00103 0.00011 -0.00303
F5 0.00064 0.00032 0.00145
F6 -0.00071 0.00098 -0.00125
F7 0.00084 0.00103 0.00302
F8 -0.00093 0.00096 -0.00132
F9 -0.00188 0.00368 0.00168
F10 -0.00077 -0.00020 0.00054
F11 -0.00038 -0.00051 -0.00094
F12 -0.00421 0.00667 0.00363
F13 0.00077 0.00160 -0.00240
F14 0.00109 -0.00052 -0.00169
F15 -0.00128 0.00353 0.00093
F16 0.00150 0.00510 0.00036
F17 -0.00109 -0.00162 0.00124
F18 0.00069 -0.00050 0.00204
F19 -0.00105 0.00024 0.00085
F20 0.00067 0.00012 -0.00091
F21 0.00061 -0.00102 0.00093
F22 0.00105 0.00072 0.00182
F23 -0.00108 0.00235 -0.00092
F24 -0.00012 0.00480 -0.00032
F25 -0.00847 -0.00631 -0.00666
F26 -0.00236 -0.00598 -0.01694
F27 0.02581 0.01521 0.00671
F28 -0.00089 0.01251 0.02307
F29 0.00132 0.00099 -0.00049
F30 0.00080 -0.00046 -0.00036
F31 -0.00097 0.00129 0.00116
F32 -0.00209 -0.00150 0.00064
F33 0.00047 0.00112 -0.00013
F34 0.00154 0.00213 0.00209
F35 0.00280 0.00359 -0.00023
F36 0.00182 -0.00114 -0.00068
K1 -0.00042 -0.00080 0.00024
K2 -0.00033 -0.00205 0.00325
K3 0.00054 0.00286 -0.00076
K4 0.00034 0.00086 0.00011
Ca1 0.00030 -0.00002 0.00045
Ca2 0.00228 0.01133 -0.00059
Ca3 -0.00042 -0.00246 -0.00118
Ca4 0.00126 -0.00141 -0.00614
Ge1 0.00220 -0.01086 -0.00460
Ge2 0.00008 0.00093 -0.00159
Ge3 -0.00087 0.00126 0.00010
Ge4 -0.00130 -0.00763 0.00130
Ge5 0.00139 -0.00023 0.00013
Ge6 0.01661 0.05502 0.01721

F3 moved by 0.00000 -0.01500 0.00000
F1 -0.00180 0.00231 -0.00390
F2 -0.00070 0.00146 -0.00066
F3 0.03502 0.09283 0.02294
F4 -0.00017 0.00050 0.00044
F5 0.00056 0.00033 0.00110
F6 -0.00047 -0.00160 -0.00136
F7 0.00008 -0.00176 -0.00045
F8 -0.00111 0.00072 -0.00217
F9 0.00018 -0.00287 -0.00012
F10 -0.00093 -0.00064 0.00101
F11 -0.00055 -0.00023 -0.00167
F12 0.00557 -0.00959 -0.00462
F13 -0.00337 -0.00322 0.00390
F14 0.00073 -0.00167 -0.00014
F15 0.00004 -0.00081 -0.00006
F16 -0.00042 -0.00311 0.00054
F17 -0.00016 -0.00110 -0.00036
F18 0.00024 0.00122 0.00053
F19 -0.00152 0.00139 0.00058
F20 0.00116 0.00210 -0.00093
F21 0.00048 -0.00100 -0.00002
F22 0.00098 0.00096 0.00165
F23 0.00315 -0.00405 0.00444
F24 -0.00082 -0.00410 -0.00230
F25 0.00429 0.00934 0.00751
F26 0.00409 0.00710 0.01522
F27 -0.02700 -0.01718 -0.00473
F28 0.00343 -0.01393 -0.02400
F29 0.00126 0.00063 -0.00096
F30 0.00090 -0.00037 -0.00120
F31 -0.00086 0.00092 0.00068
F32 -0.00190 -0.00123 0.00023
F33 0.00079 0.00164 -0.00077
F34 -0.00267 -0.00417 -0.00305
F35 0.00118 -0.00086 -0.00063
F36 0.00217 -0.00161 -0.00020
K1 -0.00044 -0.00025 0.00082
K2 -0.00061 0.00345 -0.00223
K3 0.00031 -0.00394 -0.00032
K4 0.00051 0.00020 -0.00118
Ca1 0.00031 -0.00096 0.00159
Ca2 -0.00229 -0.01211 0.00322
Ca3 -0.00018 0.00149 -0.00082
Ca4 -0.00186 0.00242 0.00413
Ge1 -0.00223 0.01089 0.00468
Ge2 -0.00009 -0.00092 0.00163
Ge3 -0.00186 -0.00124 -0.00252
Ge4 -0.00143 0.00765 -0.00378
Ge5 0.00136 0.00022 0.00232
Ge6 -0.01329 -0.05522 -0.01402

F3 moved by 0.00152 0.00000 0.01492
F1 0.00166 0.00115 -0.00028
F2 -0.00026 0.00089 0.00166
F3 -0.09022 -0.02758 -0.18750
F4 -0.00015 -0.00144 0.00061
F5 0.00109 0.00015 0.00362
F6 -0.00030 -0.00035 -0.00020
F7 0.00048 0.00130 0.00168
F8 -0.00043 0.00072 0.00002
F9 -0.00104 0.00124 0.00003
F10 -0.00109 -0.00111 0.00253
F11 0.00021 -0.00041 0.00140
F12 0.00011 0.00230 -0.00322
F13 -0.00152 -0.00203 0.00017
F14 0.00124 -0.00210 -0.00023
F15 -0.00066 0.00210 -0.00011
F16 0.00029 0.00157 -0.00073
F17 -0.00128 -0.00148 0.00260
F18 0.00120 0.00101 0.00495
F19 -0.00157 0.00059 0.00357
F20 0.00023 -0.00071 0.00198
F21 0.00063 -0.00062 0.00237
F22 0.00194 0.00109 0.00437
F23 0.00042 -0.00125 -0.00034
F24 -0.00202 0.00055 -0.00590
F25 0.01646 -0.00743 -0.00363
F26 0.00411 -0.01902 0.04076
F27 0.00654 0.00648 -0.01026
F28 -0.00159 0.01956 0.01410
F29 0.00096 0.00059 0.00094
F30 0.00051 0.00021 0.00127
F31 -0.00119 0.00161 0.00263
F32 -0.00221 -0.00156 0.00188
F33 -0.00031 0.00090 0.00204
F34 0.00241 0.00468 -0.00189
F35 0.00262 0.00239 -0.00001
F36 0.00231 -0.00226 0.00042
K1 -0.00036 -0.00086 -0.00187
K2 -0.00117 0.00307 0.00644
K3 0.00068 -0.00052 0.00088
K4 0.00091 0.00120 -0.00362
Ca1 0.00033 -0.00040 -0.00467
Ca2 -0.00231 -0.00470 0.02488
Ca3 -0.00029 0.00021 -0.00291
Ca4 0.00119 -0.00253 -0.00597
Ge1 0.00043 -0.00666 0.00580
Ge2 -0.00042 -0.00024 -0.00896
Ge3 -0.00188 0.00316 -0.00915
Ge4 -0.00174 0.00105 -0.00036
Ge5 0.00138 -0.00041 -0.00533
Ge6 0.06367 0.02597 0.12350

F3 moved by -0.00152 0.00000 -0.01492
F1 -0.00370 -0.00284 -0.00326
F2 -0.00083 0.00113 -0.00259
F3 0.08381 0.02422 0.18085
F4 -0.00104 0.00210 -0.00321
F5 0.00011 0.00050 -0.00108
F6 -0.00089 -0.00027 -0.00243
F7 0.00045 -0.00206 0.00095
F8 -0.00161 0.00095 -0.00350
F9 -0.00067 -0.00041 0.00150
F10 -0.00061 0.00029 -0.00099
F11 -0.00114 -0.00032 -0.00401
F12 0.00109 -0.00499 0.00241
F13 -0.00103 0.00042 0.00122
F14 0.00060 -0.00013 -0.00163
F15 -0.00059 0.00061 0.00103
F16 0.00080 0.00045 0.00168
F17 0.00005 -0.00122 -0.00174
F18 -0.00028 -0.00027 -0.00237
F19 -0.00100 0.00105 -0.00217
F20 0.00161 0.00296 -0.00385
F21 0.00045 -0.00140 -0.00146
F22 0.00009 0.00060 -0.00091
F23 0.00160 -0.00042 0.00378
F24 0.00112 0.00019 0.00336
F25 -0.02025 0.01010 0.00430
F26 -0.00231 0.01902 -0.04059
F27 -0.00856 -0.00888 0.01197
F28 0.00405 -0.02063 -0.01520
F29 0.00162 0.00103 -0.00239
F30 0.00120 -0.00105 -0.00284
F31 -0.00064 0.00060 -0.00079
F32 -0.00178 -0.00118 -0.00102
F33 0.00157 0.00185 -0.00295
F34 -0.00356 -0.00678 0.00101
F35 0.00137 0.00035 -0.00088
F36 0.00167 -0.00045 -0.00129
K1 -0.00051 -0.00020 0.00294
K2 0.00031 -0.00199 -0.00545
K3 0.00024 -0.00069 -0.00255
K4 -0.00005 -0.00011 0.00254
Ca1 0.00028 -0.00057 0.00674
Ca2 0.00285 0.00534 -0.02287
Ca3 -0.00031 -0.00121 0.00086
Ca4 -0.00177 0.00350 0.00400
Ge1 -0.00041 0.00671 -0.00594
Ge2 0.00041 0.00022 0.00901
Ge3 -0.00085 -0.00323 0.00678
Ge4 -0.00100 -0.00104 -0.00198
Ge5 0.00136 0.00044 0.00779
Ge6 -0.05327 -0.02227 -0.11280

F7 moved by 0.01500 0.00000 -0.00001
F1 -0.00082 -0.00061 -0.00117
F2 -0.00050 0.00097 0.00000
F3 0.00092 0.00006 0.00128
F4 -0.00019 0.00065 -0.00290
F5 0.00076 0.00010 0.00200
F6 -0.00045 -0.00040 -0.00065
F7 -0.09843 0.00942 -0.08189
F8 0.00398 0.00018 -0.00273
F9 -0.00089 0.00034 0.00133
F10 0.00067 0.00145 0.00181
F11 -0.00032 -0.00034 -0.00072
F12 -0.00216 -0.00279 -0.01243
F13 -0.00150 -0.00099 0.00140
F14 0.00081 -0.00098 -0.00040
F15 0.03182 -0.01621 0.00530
F16 -0.00594 0.00225 -0.00274
F17 -0.00082 -0.00145 0.00098
F18 0.00062 0.00036 0.00193
F19 -0.00106 0.00069 0.00056
F20 0.00106 0.00154 -0.00169
F21 0.00057 -0.00099 0.00093
F22 0.00117 0.00098 0.00167
F23 0.00128 -0.00101 0.00227
F24 -0.00054 -0.00060 0.00106
F25 -0.00257 0.00193 0.00109
F26 0.00087 0.00059 -0.00032
F27 -0.00095 -0.00105 0.00101
F28 0.00120 -0.00071 -0.00032
F29 0.00034 0.00081 0.00057
F30 -0.00048 -0.00046 -0.00109
F31 -0.00115 0.00123 0.00152
F32 -0.00218 -0.00158 0.00082
F33 0.00045 0.00125 0.00004
F34 0.01347 0.01099 0.01798
F35 0.00191 0.00125 -0.00006
F36 0.00112 -0.00117 -0.00120
K1 -0.00041 -0.00071 -0.00027
K2 -0.00061 0.00147 0.00041
K3 0.00169 -0.00415 0.00057
K4 0.00045 0.00047 -0.00128
Ca1 0.00031 0.00009 -0.00004
Ca2 -0.00143 0.00043 -0.00187
Ca3 0.00630 0.01153 0.00833
Ca4 -0.00034 0.00058 -0.00224
Ge1 0.05181 -0.01462 0.06549
Ge2 -0.00002 0.00009 -0.00185
Ge3 -0.00258 -0.00108 0.00090
Ge4 -0.00127 0.00025 -0.00322
Ge5 0.00245 0.00068 -0.00027
Ge6 0.00164 -0.00073 0.00004

F7 moved by -0.01500 0.00000 0.00001
F1 -0.00122 -0.00108 -0.00231
F2 -0.00059 0.00105 -0.00093
F3 0.00028 -0.00070 0.00132
F4 -0.00100 -0.00004 0.00033
F5 0.00044 0.00055 0.00055
F6 -0.00073 -0.00022 -0.00197
F7 0.09851 -0.00882 0.08176
F8 -0.00602 0.00149 -0.00091
F9 -0.00081 0.00049 0.00022
F10 -0.00239 -0.00231 -0.00027
F11 -0.00061 -0.00039 -0.00190
F12 0.00360 0.00003 0.01136
F13 -0.00106 -0.00064 0.00002
F14 0.00102 -0.00124 -0.00146
F15 -0.03250 0.01828 -0.00401
F16 0.00709 0.00007 0.00346
F17 -0.00042 -0.00125 -0.00011
F18 0.00030 0.00038 0.00065
F19 -0.00152 0.00093 0.00088
F20 0.00077 0.00067 -0.00015
F21 0.00051 -0.00103 -0.00002
F22 0.00086 0.00071 0.00181
F23 0.00075 -0.00067 0.00118
F24 -0.00042 0.00133 -0.00366
F25 -0.00141 0.00080 -0.00021
F26 0.00085 0.00023 -0.00124
F27 -0.00088 -0.00116 0.00083
F28 0.00137 -0.00091 -0.00112
F29 0.00225 0.00082 -0.00200
F30 0.00217 -0.00039 -0.00042
F31 -0.00068 0.00097 0.00031
F32 -0.00180 -0.00115 0.00004
F33 0.00081 0.00151 -0.00095
F34 -0.01440 -0.01272 -0.01848
F35 0.00208 0.00149 -0.00082
F36 0.00287 -0.00157 0.00034
K1 -0.00045 -0.00035 0.00134
K2 -0.00026 -0.00041 0.00065
K3 -0.00085 0.00321 -0.00165
K4 0.00041 0.00060 0.00020
Ca1 0.00030 -0.00107 0.00209
Ca2 0.00200 0.00056 0.00392
Ca3 -0.00707 -0.01305 -0.01067
Ca4 -0.00026 0.00038 0.00024
Ge1 -0.05168 0.01388 -0.06277
Ge2 0.00002 -0.00010 0.00188
Ge3 -0.00013 0.00110 -0.00334
Ge4 -0.00146 -0.00025 0.00084
Ge5 0.00035 -0.00071 0.00273
Ge6 0.00110 0.00073 0.00240

F7 moved by 0.00000 0.01500 0.00000
F1 -0.00097 -0.00042 -0.00167
F2 -0.00060 0.00119 -0.00052
F3 0.00117 0.00107 0.00294
F4 0.00032 0.00477 -0.00120
F5 0.00051 -0.00054 0.00064
F6 -0.00058 -0.00045 -0.00127
F7 0.01031 -0.11859 0.05137
F8 -0.00020 -0.00266 -0.00074
F9 -0.00074 0.00017 0.00045
F10 0.00085 0.00323 0.00330
F11 -0.00049 0.00008 -0.00112
F12 -0.00182 -0.00838 0.00958
F13 -0.00152 -0.00125 0.00097
F14 0.00091 -0.00122 -0.00087
F15 -0.01253 0.00177 -0.00632
F16 0.00214 0.02480 -0.02623
F17 -0.00061 -0.00125 0.00052
F18 0.00047 0.00050 0.00135
F19 -0.00196 0.00317 0.00001
F20 0.00203 0.00537 -0.00290
F21 0.00051 -0.00084 0.00056
F22 0.00137 0.00259 0.00207
F23 0.00124 -0.00146 0.00202
F24 -0.00144 -0.00345 -0.00337
F25 -0.00243 0.00234 0.00125
F26 0.00087 0.00064 -0.00026
F27 -0.00043 0.00074 0.00001
F28 0.00114 -0.00010 -0.00084
F29 -0.00019 -0.00160 0.00259
F30 0.00277 0.00034 -0.00954
F31 -0.00104 0.00056 0.00122
F32 -0.00163 -0.00182 0.00000
F33 0.00077 0.00160 -0.00054
F34 0.01190 -0.00058 0.01450
F35 0.00201 0.00127 -0.00045
F36 -0.00052 0.00327 0.00094
K1 -0.00041 -0.00047 -0.00006
K2 -0.00094 -0.00171 0.00259
K3 -0.00328 0.00543 0.00201
K4 0.00043 0.00059 -0.00060
Ca1 0.00052 -0.00199 0.00252
Ca2 0.00041 0.00208 -0.00232
Ca3 0.01554 0.03077 0.00375
Ca4 -0.00031 0.00025 -0.00092
Ge1 -0.02180 0.05826 -0.04579
Ge2 -0.00009 -0.00066 -0.00025
Ge3 -0.00151 -0.01197 -0.00107
Ge4 -0.00149 0.00094 -0.00114
Ge5 0.00054 0.00715 0.00267
Ge6 0.00084 -0.00350 0.00011

F7 moved by 0.00000 -0.01500 0.00000
F1 -0.00106 -0.00127 -0.00181
F2 -0.00049 0.00082 -0.00041
F3 0.00002 -0.00172 -0.00033
F4 -0.00152 -0.00413 -0.00137
F5 0.00069 0.00118 0.00190
F6 -0.00061 -0.00017 -0.00136
F7 -0.00797 0.11889 -0.04884
F8 -0.00186 0.00435 -0.00270
F9 -0.00097 0.00066 0.00109
F10 -0.00258 -0.00412 -0.00179
F11 -0.00044 -0.00081 -0.00150
F12 0.00317 0.00552 -0.01078
F13 -0.00104 -0.00037 0.00044
F14 0.00092 -0.00100 -0.00100
F15 0.01136 0.00110 0.00731
F16 -0.00113 -0.02345 0.02801
F17 -0.00062 -0.00145 0.00036
F18 0.00045 0.00023 0.00123
F19 -0.00061 -0.00155 0.00141
F20 -0.00019 -0.00315 0.00105
F21 0.00057 -0.00117 0.00034
F22 0.00065 -0.00091 0.00139
F23 0.00078 -0.00021 0.00142
F24 0.00050 0.00421 0.00074
F25 -0.00155 0.00037 -0.00039
F26 0.00084 0.00018 -0.00130
F27 -0.00140 -0.00296 0.00185
F28 0.00143 -0.00152 -0.00060
F29 0.00278 0.00323 -0.00402
F30 -0.00103 -0.00116 0.00782
F31 -0.00079 0.00165 0.00063
F32 -0.00236 -0.00092 0.00087
F33 0.00049 0.00116 -0.00037
F34 -0.01293 -0.00158 -0.01531
F35 0.00199 0.00147 -0.00044
F36 0.00452 -0.00601 -0.00181
K1 -0.00046 -0.00059 0.00113
K2 0.00008 0.00274 -0.00153
K3 0.00378 -0.00575 -0.00296
K4 0.00043 0.00049 -0.00047
Ca1 0.00009 0.00102 -0.00045
Ca2 0.00018 -0.00107 0.00443
Ca3 -0.01752 -0.03357 -0.00684
Ca4 -0.00030 0.00071 -0.00108
Ge1 0.02202 -0.05742 0.04620
Ge2 0.00009 0.00066 0.00030
Ge3 -0.00122 0.01197 -0.00136
Ge4 -0.00124 -0.00096 -0.00122
Ge5 0.00217 -0.00711 -0.00025
Ge6 0.00189 0.00354 0.00233

F7 moved by 0.00152 0.00000 0.01492
F1 -0.00023 -0.00001 0.00047
F2 -0.00030 0.00065 0.00148
F3 0.00095 0.00145 0.00162
F4 -0.00105 0.00133 -0.00603
F5 0.00135 -0.00045 0.00493
F6 0.00000 -0.00069 0.00140
F7 -0.09541 0.05318 -0.28054
F8 -0.00121 0.00123 0.00265
F9 -0.00077 0.00001 0.00276
F10 0.00073 0.00269 0.00102
F11 0.00014 -0.00055 0.00069
F12 -0.01363 0.00613 0.03715
F13 -0.00201 -0.00153 0.00349
F14 0.00051 -0.00045 0.00152
F15 0.01544 -0.00817 -0.00853
F16 -0.00319 -0.02495 0.00740
F17 -0.00139 -0.00177 0.00258
F18 0.00112 0.00031 0.00390
F19 -0.00070 0.00004 -0.00090
F20 0.00124 0.00183 -0.00370
F21 0.00063 -0.00090 0.00233
F22 0.00094 0.00073 0.00123
F23 0.00236 -0.00211 0.00556
F24 0.00187 -0.00179 0.00154
F25 -0.00299 0.00355 0.00207
F26 0.00097 0.00124 0.00105
F27 -0.00097 -0.00121 0.00156
F28 0.00087 -0.00030 0.00077
F29 0.00057 0.00326 0.00742
F30 -0.00120 -0.00792 0.01140
F31 -0.00177 0.00217 0.00385
F32 -0.00321 -0.00301 0.00248
F33 -0.00019 0.00067 0.00156
F34 0.01767 0.01166 0.01123
F35 0.00163 0.00065 0.00125
F36 0.00048 0.00083 -0.00259
K1 -0.00043 -0.00164 -0.00259
K2 -0.00008 0.00263 0.00119
K3 -0.00146 0.00146 0.00757
K4 0.00052 0.00028 -0.00370
Ca1 -0.00032 0.00352 -0.00284
Ca2 0.00219 -0.00210 -0.00776
Ca3 0.00206 -0.00015 0.01605
Ca4 -0.00041 0.00100 -0.00595
Ge1 0.07554 -0.04148 0.20046
Ge2 0.00002 0.00075 -0.00719
Ge3 -0.00163 -0.00252 0.00590
Ge4 -0.00196 0.00146 -0.01024
Ge5 0.00490 0.00209 -0.01332
Ge6 0.00185 -0.00307 -0.00371

F7 moved by -0.00152 0.00000 -0.01492
F1 -0.00181 -0.00167 -0.00394
F2 -0.00079 0.00137 -0.00240
F3 0.00024 -0.00207 0.00096
F4 -0.00015 -0.00072 0.00346
F5 -0.00015 0.00111 -0.00239
F6 -0.00118 0.00007 -0.00402
F7 0.08793 -0.04855 0.26616
F8 -0.00082 0.00043 -0.00616
F9 -0.00094 0.00081 -0.00121
F10 -0.00242 -0.00352 0.00055
F11 -0.00107 -0.00018 -0.00328
F12 0.01422 -0.00852 -0.03662
F13 -0.00055 -0.00010 -0.00205
F14 0.00132 -0.00177 -0.00337
F15 -0.01659 0.01088 0.00922
F16 0.00415 0.02643 -0.00647
F17 0.00015 -0.00094 -0.00170
F18 -0.00020 0.00043 -0.00131
F19 -0.00187 0.00159 0.00236
F20 0.00058 0.00037 0.00188
F21 0.00046 -0.00112 -0.00142
F22 0.00110 0.00097 0.00226
F23 -0.00032 0.00042 -0.00208
F24 -0.00281 0.00250 -0.00420
F25 -0.00101 -0.00080 -0.00120
F26 0.00074 -0.00040 -0.00260
F27 -0.00085 -0.00100 0.00028
F28 0.00170 -0.00132 -0.00221
F29 0.00202 -0.00175 -0.00910
F30 0.00301 0.00738 -0.01333
F31 -0.00005 0.00004 -0.00201
F32 -0.00076 0.00028 -0.00161
F33 0.00145 0.00208 -0.00246
F34 -0.01827 -0.01327 -0.01194
F35 0.00236 0.00208 -0.00213
F36 0.00351 -0.00356 0.00173
K1 -0.00043 0.00059 0.00365
K2 -0.00078 -0.00159 -0.00010
K3 0.00232 -0.00251 -0.00867
K4 0.00034 0.00080 0.00262
Ca1 0.00094 -0.00452 0.00486
Ca2 -0.00155 0.00306 0.00978
Ca3 -0.00284 -0.00116 -0.01824
Ca4 -0.00020 -0.00003 0.00394
Ge1 -0.06687 0.03616 -0.18409
Ge2 -0.00003 -0.00075 0.00720
Ge3 -0.00109 0.00253 -0.00840
Ge4 -0.00078 -0.00145 0.00783
Ge5 -0.00222 -0.00213 0.01578
Ge6 0.00088 0.00304 0.00616

F9 moved by 0.01500 0.00000 -0.00001
F1 -0.00207 -0.00153 -0.00197
F2 -0.00030 0.00049 -0.00032
F3 0.00044 -0.00135 0.00113
F4 -0.00065 0.00026 -0.00164
F5 0.00057 0.00024 0.00103
F6 -0.00781 0.00286 0.00243
F7 0.00042 -0.00025 0.00138
F8 -0.00107 0.00088 -0.00189
F9 -0.11014 0.07706 0.04319
F10 -0.00083 -0.00035 0.00065
F11 -0.00045 -0.00038 -0.00119
F12 -0.00002 -0.00120 0.00052
F13 -0.00640 0.00304 0.00207
F14 0.00081 -0.00328 -0.00299
F15 -0.00057 0.00151 0.00025
F16 0.00052 0.00135 0.00042
F17 -0.00180 -0.00126 0.00123
F18 0.00200 -0.00135 0.00273
F19 -0.00125 0.00074 0.00061
F20 0.00091 0.00106 -0.00102
F21 0.00095 0.00000 0.00086
F22 0.00098 0.00082 0.00165
F23 0.02251 -0.02103 0.00899
F24 -0.00180 0.00226 -0.00326
F25 -0.00152 0.00015 0.00034
F26 0.00039 -0.00165 -0.00054
F27 -0.00135 -0.00109 0.00087
F28 0.00539 -0.00390 -0.00175
F29 0.00135 0.00087 -0.00088
F30 0.00088 -0.00049 -0.00088
F31 -0.00087 0.00105 0.00067
F32 -0.00203 -0.00147 0.00036
F33 0.00055 0.00126 -0.00024
F34 -0.00048 -0.00074 -0.00034
F35 0.03823 0.00678 -0.02338
F36 0.00198 -0.00134 -0.00053
K1 -0.00038 -0.00085 0.00091
K2 -0.00140 0.00072 0.00278
K3 0.00042 -0.00034 -0.00050
K4 0.00035 0.00148 -0.00014
Ca1 0.00031 -0.00024 0.00110
Ca2 -0.00203 0.00254 -0.00121
Ca3 -0.00035 -0.00071 -0.00071
Ca4 0.00429 -0.01172 0.00717
Ge1 0.00109 -0.00103 -0.00024
Ge2 -0.00032 -0.00016 -0.00154
Ge3 -0.00130 0.00008 -0.00073
Ge4 0.05979 -0.05394 -0.03926
Ge5 0.00138 0.00013 0.00180
Ge6 0.00074 0.00404 0.00195

F9 moved by -0.01500 0.00000 0.00001
F1 0.00004 -0.00013 -0.00150
F2 -0.00078 0.00152 -0.00059
F3 0.00075 0.00071 0.00146
F4 -0.00054 0.00036 -0.00096
F5 0.00063 0.00041 0.00151
F6 0.00654 -0.00357 -0.00542
F7 0.00050 -0.00048 0.00121
F8 -0.00096 0.00081 -0.00159
F9 0.11066 -0.07938 -0.04491
F10 -0.00087 -0.00049 0.00090
F11 -0.00047 -0.00036 -0.00141
F12 0.00127 -0.00152 -0.00142
F13 0.00373 -0.00494 -0.00064
F14 0.00106 0.00106 0.00115
F15 -0.00067 0.00121 0.00064
F16 0.00058 0.00068 0.00049
F17 0.00055 -0.00145 -0.00034
F18 -0.00106 0.00207 -0.00012
F19 -0.00132 0.00088 0.00082
F20 0.00093 0.00116 -0.00084
F21 0.00014 -0.00201 0.00007
F22 0.00105 0.00087 0.00182
F23 -0.02087 0.01997 -0.00569
F24 0.00085 -0.00155 0.00071
F25 -0.00247 0.00257 0.00055
F26 0.00131 0.00246 -0.00100
F27 -0.00047 -0.00111 0.00099
F28 -0.00273 0.00215 0.00029
F29 0.00123 0.00076 -0.00056
F30 0.00083 -0.00035 -0.00068
F31 -0.00096 0.00116 0.00117
F32 -0.00195 -0.00127 0.00051
F33 0.00071 0.00149 -0.00066
F34 -0.00061 -0.00128 -0.00057
F35 -0.03496 -0.00411 0.02343
F36 0.00201 -0.00139 -0.00035
K1 -0.00049 -0.00022 0.00016
K2 0.00055 0.00035 -0.00168
K3 0.00044 -0.00072 -0.00057
K4 0.00052 -0.00038 -0.00094
Ca1 0.00030 -0.00073 0.00094
Ca2 0.00268 -0.00159 0.00321
Ca3 -0.00025 -0.00028 -0.00131
Ca4 -0.00479 0.01233 -0.00889
Ge1 -0.00110 0.00103 0.00024
Ge2 0.00031 0.00018 0.00151
Ge3 -0.00143 -0.00008 -0.00168
Ge4 -0.06364 0.05735 0.03937
Ge5 0.00136 -0.00013 0.00064
Ge6 0.00192 -0.00400 0.00047

F9 moved by 0.00000 0.01500 0.00000
F1 0.00136 0.00873 -0.00085
F2 -0.00120 0.00273 -0.00084
F3 0.00145 0.00295 0.00203
F4 -0.00049 0.00027 -0.00068
F5 0.00072 0.00054 0.00197
F6 0.00266 -0.00697 0.01741
F7 0.00039 -0.00061 0.00090
F8 -0.00098 0.00082 -0.00165
F9 0.07969 -0.17867 -0.06257
F10 -0.00092 -0.00065 0.00090
F11 -0.00064 -0.00014 -0.00210
F12 0.00128 -0.00135 -0.00213
F13 0.00662 0.03877 0.00702
F14 -0.00120 -0.00012 0.00275
F15 -0.00023 0.00064 -0.00024
F16 -0.00006 -0.00056 0.00034
F17 0.00131 -0.00086 -0.00224
F18 -0.00141 0.00403 -0.00161
F19 -0.00135 0.00096 0.00081
F20 0.00093 0.00125 -0.00075
F21 0.00020 -0.00205 -0.00160
F22 0.00102 0.00086 0.00172
F23 -0.02015 0.01204 -0.00483
F24 -0.00049 0.00111 -0.00901
F25 -0.00399 0.00646 0.00068
F26 0.00291 0.00630 -0.00143
F27 0.00042 0.00343 0.00464
F28 -0.00235 0.00481 0.00152
F29 0.00121 0.00069 -0.00050
F30 0.00078 -0.00017 -0.00064
F31 -0.00094 0.00105 0.00127
F32 -0.00184 -0.00105 0.00052
F33 0.00101 0.00215 -0.00114
F34 -0.00047 -0.00026 -0.00128
F35 -0.00250 -0.01302 0.00009
F36 0.00210 -0.00158 -0.00034
K1 -0.00037 0.00069 -0.00013
K2 0.00061 0.00211 -0.00326
K3 0.00041 -0.00125 -0.00065
K4 0.00007 -0.00275 -0.00310
Ca1 0.00033 -0.00142 0.00121
Ca2 -0.00050 -0.00785 0.00908
Ca3 -0.00030 0.00026 -0.00114
Ca4 -0.00797 0.01991 -0.00982
Ge1 0.00043 0.00176 0.00400
Ge2 0.00010 -0.00248 0.00509
Ge3 -0.00148 0.00004 -0.00183
Ge4 -0.05636 0.11689 0.05585
Ge5 0.00121 -0.00026 0.00029
Ge6 -0.00099 -0.01815 -0.00377

F9 moved by 0.00000 -0.01500 0.00000
F1 -0.00344 -0.01066 -0.00260
F2 0.00011 -0.00072 -0.00006
F3 -0.00027 -0.00359 0.00054
F4 -0.00070 0.00035 -0.00192
F5 0.00049 0.00010 0.00058
F6 -0.00381 0.00611 -0.02015
F7 0.00054 -0.00012 0.00169
F8 -0.00106 0.00086 -0.00183
F9 -0.07673 0.17329 0.05748
F10 -0.00078 -0.00018 0.00065
F11 -0.00028 -0.00059 -0.00049
F12 -0.00003 -0.00139 0.00123
F13 -0.00887 -0.03892 -0.00529
F14 0.00304 -0.00218 -0.00460
F15 -0.00102 0.00208 0.00114
F16 0.00116 0.00259 0.00059
F17 -0.00257 -0.00184 0.00314
F18 0.00236 -0.00332 0.00424
F19 -0.00122 0.00067 0.00062
F20 0.00091 0.00097 -0.00110
F21 0.00090 0.00007 0.00254
F22 0.00101 0.00083 0.00176
F23 0.02171 -0.01359 0.00815
F24 -0.00041 -0.00040 0.00635
F25 0.00001 -0.00374 0.00017
F26 -0.00121 -0.00550 -0.00013
F27 -0.00228 -0.00569 -0.00290
F28 0.00499 -0.00648 -0.00298
F29 0.00137 0.00094 -0.00094
F30 0.00092 -0.00067 -0.00092
F31 -0.00089 0.00116 0.00057
F32 -0.00215 -0.00170 0.00036
F33 0.00025 0.00060 0.00025
F34 -0.00063 -0.00178 0.00037
F35 0.00683 0.01580 -0.00121
F36 0.00189 -0.00115 -0.00054
K1 -0.00050 -0.00176 0.00120
K2 -0.00147 -0.00110 0.00433
K3 0.00046 0.00020 -0.00041
K4 0.00078 0.00387 0.00199
Ca1 0.00028 0.00046 0.00082
Ca2 0.00109 0.00891 -0.00700
Ca3 -0.00030 -0.00125 -0.00089
Ca4 0.00799 -0.01976 0.00876
Ge1 -0.00045 -0.00173 -0.00405
Ge2 -0.00012 0.00246 -0.00515
Ge3 -0.00126 -0.00005 -0.00060
Ge4 0.04809 -0.11091 -0.05230
Ge5 0.00153 0.00027 0.00215
Ge6 0.00378 0.01822 0.00630

F9 moved by 0.00152 0.00000 0.01492
F1 -0.00306 -0.00156 -0.00670
F2 -0.00041 0.00056 0.00024
F3 0.00084 0.00047 0.00053
F4 -0.00016 0.00072 0.00068
F5 0.00096 0.00055 0.00297
F6 0.00187 0.01637 0.04030
F7 0.00101 -0.00068 0.00324
F8 -0.00031 0.00040 0.00027
F9 0.03239 -0.05256 -0.16883
F10 -0.00097 -0.00053 0.00236
F11 0.00000 -0.00088 0.00048
F12 0.00135 -0.00241 0.00003
F13 -0.00017 0.00474 -0.00780
F14 -0.00047 0.00166 -0.00327
F15 -0.00159 0.00166 0.00299
F16 0.00096 0.00083 0.00251
F17 -0.00180 -0.00313 0.00151
F18 0.00166 -0.00235 0.00158
F19 -0.00166 0.00119 0.00224
F20 0.00074 0.00087 0.00039
F21 0.00129 -0.00258 0.00196
F22 0.00162 0.00124 0.00350
F23 0.00842 -0.00922 -0.00467
F24 -0.00088 -0.00791 0.01071
F25 -0.00190 0.00172 -0.00102
F26 0.00103 0.00084 -0.00306
F27 0.00099 0.00444 0.00101
F28 0.00149 0.00060 -0.00471
F29 0.00089 0.00055 0.00111
F30 0.00076 -0.00029 0.00065
F31 -0.00126 0.00185 0.00274
F32 -0.00209 -0.00143 0.00144
F33 0.00015 0.00075 0.00064
F34 -0.00084 -0.00281 0.00082
F35 -0.01584 0.00194 0.00326
F36 0.00173 -0.00094 0.00078
K1 -0.00013 -0.00032 -0.00286
K2 0.00088 -0.00161 -0.00287
K3 0.00048 -0.00024 -0.00201
K4 0.00017 -0.00126 0.00000
Ca1 0.00026 -0.00037 -0.00223
Ca2 0.00030 0.00421 0.00520
Ca3 -0.00030 -0.00064 -0.00551
Ca4 0.01782 -0.01657 0.03907
Ge1 -0.00208 0.00320 -0.00871
Ge2 -0.00005 0.00357 -0.00332
Ge3 -0.00148 -0.00064 -0.00678
Ge4 -0.04416 0.06189 0.09382
Ge5 0.00125 -0.00032 -0.00463
Ge6 0.00036 -0.00554 0.00992

F9 moved by -0.00152 0.00000 -0.01492
F1 0.00103 -0.00010 0.00325
F2 -0.00067 0.00145 -0.00116
F3 0.00035 -0.00112 0.00208
F4 -0.00103 -0.00010 -0.00328
F5 0.00024 0.00010 -0.00042
F6 -0.00288 -0.01630 -0.04121
F7 -0.00009 -0.00005 -0.00064
F8 -0.00172 0.00129 -0.00375
F9 -0.03267 0.05096 0.16701
F10 -0.00073 -0.00031 -0.00081
F11 -0.00092 0.00015 -0.00309
F12 -0.00013 -0.00029 -0.00090
F13 -0.00243 -0.00662 0.00914
F14 0.00231 -0.00389 0.00135
F15 0.00035 0.00106 -0.00211
F16 0.00013 0.00120 -0.00160
F17 0.00056 0.00042 -0.00063
F18 -0.00071 0.00305 0.00103
F19 -0.00091 0.00044 -0.00081
F20 0.00109 0.00134 -0.00224
F21 -0.00020 0.00057 -0.00106
F22 0.00041 0.00044 -0.00003
F23 -0.00627 0.00744 0.00829
F24 0.00003 0.00897 -0.01369
F25 -0.00208 0.00098 0.00191
F26 0.00067 -0.00004 0.00153
F27 -0.00287 -0.00678 0.00082
F28 0.00109 -0.00223 0.00331
F29 0.00169 0.00108 -0.00255
F30 0.00095 -0.00055 -0.00221
F31 -0.00057 0.00037 -0.00089
F32 -0.00190 -0.00131 -0.00057
F33 0.00111 0.00200 -0.00154
F34 -0.00024 0.00083 -0.00174
F35 0.01959 0.00081 -0.00421
F36 0.00226 -0.00180 -0.00166
K1 -0.00073 -0.00073 0.00391
K2 -0.00175 0.00268 0.00394
K3 0.00038 -0.00082 0.00094
K4 0.00069 0.00234 -0.00105
Ca1 0.00035 -0.00060 0.00428
Ca2 0.00029 -0.00320 -0.00330
Ca3 -0.00030 -0.00035 0.00350
Ca4 -0.01737 0.01596 -0.03989
Ge1 0.00212 -0.00325 0.00874
Ge2 0.00003 -0.00357 0.00334
Ge3 -0.00126 0.00065 0.00437
Ge4 0.03886 -0.05848 -0.09520
Ge5 0.00149 0.00031 0.00707
Ge6 0.00238 0.00562 -0.00760

F12 moved by 0.01500 0.00000 -0.00001
F1 -0.00132 -0.00142 -0.00194
F2 -0.00059 0.00098 -0.00108
F3 0.00044 -0.00519 0.00082
F4 -0.00073 -0.00034 -0.00132
F5 0.00041 0.00049 0.00036
F6 -0.00077 0.00015 -0.00195
F7 -0.00253 -0.00285 -0.01238
F8 -0.00128 0.00105 -0.00270
F9 -0.00150 0.00107 0.00159
F10 -0.00093 -0.00080 0.00030
F11 -0.00066 -0.00037 -0.00205
F12 -0.21201 0.08235 0.09831
F13 0.00017 0.00105 -0.00118
F14 0.00108 -0.00123 -0.00197
F15 0.00494 0.00087 0.00032
F16 -0.00332 -0.00837 -0.00235
F17 -0.00044 -0.00127 -0.00015
F18 0.00028 0.00023 0.00050
F19 -0.00110 0.00059 0.00060
F20 0.00086 0.00108 -0.00095
F21 0.00051 -0.00103 -0.00010
F22 0.00083 0.00061 0.00119
F23 -0.00142 0.00134 -0.00132
F24 0.03197 -0.01189 0.01173
F25 -0.00023 0.00134 0.00231
F26 -0.00030 -0.00151 -0.00184
F27 -0.00164 -0.00264 0.00196
F28 0.00152 -0.00183 -0.00081
F29 0.00153 0.00087 -0.00181
F30 0.00090 -0.00002 -0.00176
F31 -0.00076 0.00090 0.00017
F32 -0.00181 -0.00109 -0.00010
F33 0.00088 0.00150 -0.00113
F34 0.05244 0.01283 -0.00678
F35 0.00209 0.00200 -0.00092
F36 0.00249 -0.00207 -0.00091
K1 -0.00045 -0.00039 0.00144
K2 -0.00093 0.00152 -0.00093
K3 0.00091 -0.00046 -0.00280
K4 0.00038 0.00069 0.00059
Ca1 0.00041 -0.00089 0.00246
Ca2 0.00629 -0.00705 -0.01447
Ca3 0.00135 0.00111 0.00067
Ca4 -0.00041 0.00053 -0.00020
Ge1 0.11926 -0.06524 -0.06864
Ge2 0.00004 0.00001 0.00235
Ge3 -0.00172 0.00119 -0.00025
Ge4 -0.00008 -0.00296 0.00089
Ge5 0.00112 -0.00047 0.00443
Ge6 0.00393 0.00504 0.00176

F12 moved by -0.01500 0.00000 0.00001
F1 -0.00070 -0.00026 -0.00153
F2 -0.00050 0.00104 0.00017
F3 0.00080 0.00459 0.00176
F4 -0.00045 0.00097 -0.00128
F5 0.00080 0.00016 0.00221
F6 -0.00041 -0.00078 -0.00065
F7 0.00323 0.00216 0.01507
F8 -0.00075 0.00063 -0.00076
F9 -0.00021 -0.00025 -0.00003
F10 -0.00077 -0.00004 0.00126
F11 -0.00026 -0.00036 -0.00054
F12 0.20404 -0.07933 -0.09349
F13 -0.00278 -0.00273 0.00267
F14 0.00074 -0.00099 0.00013
F15 -0.00625 0.00178 0.00050
F16 0.00424 0.01056 0.00334
F17 -0.00081 -0.00144 0.00105
F18 0.00065 0.00051 0.00211
F19 -0.00146 0.00103 0.00084
F20 0.00097 0.00114 -0.00091
F21 0.00058 -0.00098 0.00103
F22 0.00120 0.00108 0.00229
F23 0.00348 -0.00300 0.00470
F24 -0.03237 0.01200 -0.01395
F25 -0.00383 0.00143 -0.00144
F26 0.00205 0.00238 0.00030
F27 -0.00019 0.00044 -0.00012
F28 0.00105 0.00022 -0.00062
F29 0.00104 0.00075 0.00039
F30 0.00080 -0.00081 0.00021
F31 -0.00107 0.00131 0.00169
F32 -0.00217 -0.00165 0.00098
F33 0.00037 0.00125 0.00025
F34 -0.05277 -0.01413 0.00519
F35 0.00190 0.00074 0.00005
F36 0.00149 -0.00065 0.00004
K1 -0.00042 -0.00067 -0.00040
K2 0.00006 -0.00046 0.00203
K3 -0.00008 -0.00059 0.00174
K4 0.00049 0.00038 -0.00169
Ca1 0.00020 -0.00008 -0.00045
Ca2 -0.00657 0.00842 0.01757
Ca3 -0.00199 -0.00213 -0.00274
Ca4 -0.00020 0.00044 -0.00184
Ge1 -0.10988 0.05876 0.06205
Ge2 -0.00004 -0.00002 -0.00238
Ge3 -0.00102 -0.00121 -0.00218
Ge4 -0.00259 0.00299 -0.00331
Ge5 0.00163 0.00047 -0.00205
Ge6 -0.00122 -0.00507 0.00071

F12 moved by 0.00000 0.01500 0.00000
F1 -0.00063 0.00056 -0.00064
F2 -0.00050 0.00099 -0.00007
F3 -0.00018 0.00793 0.00509
F4 -0.00004 0.00249 -0.00061
F5 0.00071 0.00006 0.00175
F6 -0.00058 -0.00057 -0.00118
F7 -0.00098 -0.00724 0.00891
F8 -0.00061 0.00009 -0.00076
F9 -0.00070 0.00044 -0.00031
F10 -0.00073 0.00036 0.00139
F11 -0.00036 -0.00027 -0.00089
F12 0.07977 -0.10362 -0.04925
F13 -0.00263 -0.00292 0.00200
F14 0.00080 -0.00154 -0.00097
F15 -0.00110 -0.00001 0.00270
F16 -0.00647 0.03009 0.01590
F17 -0.00071 -0.00127 0.00085
F18 0.00059 0.00059 0.00200
F19 -0.00160 0.00173 0.00009
F20 0.00151 0.00303 -0.00216
F21 0.00052 -0.00081 0.00078
F22 0.00109 0.00146 0.00194
F23 0.00102 -0.00226 -0.00220
F24 -0.01760 0.00074 -0.00906
F25 -0.00045 0.00655 0.00436
F26 0.00075 0.00090 0.00103
F27 0.00013 0.00252 -0.00052
F28 0.00070 0.00125 -0.00012
F29 0.00091 0.00038 0.00025
F30 0.00101 -0.00114 -0.00049
F31 -0.00102 0.00115 0.00142
F32 -0.00214 -0.00175 0.00071
F33 0.00050 0.00133 -0.00005
F34 0.00524 -0.00851 -0.00672
F35 0.00220 0.00164 -0.00065
F36 0.00088 0.00064 0.00088
K1 -0.00042 -0.00067 -0.00003
K2 -0.00107 -0.00431 0.00258
K3 -0.00002 0.00061 0.00146
K4 0.00046 0.00074 -0.00129
Ca1 0.00018 -0.00022 0.00064
Ca2 -0.00302 0.01137 0.00361
Ca3 -0.00182 -0.00123 -0.00693
Ca4 -0.00033 -0.00083 -0.00153
Ge1 -0.05370 0.07134 0.03387
Ge2 -0.00006 -0.00030 -0.00160
Ge3 -0.00102 -0.00506 -0.00168
Ge4 -0.00041 0.00206 0.00035
Ge5 0.00140 0.00141 -0.00075
Ge6 0.00055 -0.00987 -0.00416

F12 moved by 0.00000 -0.01500 0.00000
F1 -0.00140 -0.00224 -0.00281
F2 -0.00059 0.00102 -0.00084
F3 0.00131 -0.00834 -0.00239
F4 -0.00115 -0.00185 -0.00200
F5 0.00049 0.00058 0.00081
F6 -0.00060 -0.00005 -0.00143
F7 0.00183 0.00666 -0.00610
F8 -0.00142 0.00160 -0.00271
F9 -0.00101 0.00040 0.00185
F10 -0.00096 -0.00119 0.00015
F11 -0.00056 -0.00047 -0.00171
F12 -0.08170 0.10190 0.05039
F13 0.00006 0.00127 -0.00055
F14 0.00103 -0.00068 -0.00089
F15 -0.00018 0.00278 -0.00181
F16 0.00784 -0.02918 -0.01557
F17 -0.00053 -0.00144 0.00004
F18 0.00033 0.00015 0.00060
F19 -0.00098 -0.00010 0.00133
F20 0.00032 -0.00081 0.00030
F21 0.00057 -0.00120 0.00014
F22 0.00094 0.00023 0.00152
F23 0.00100 0.00060 0.00565
F24 0.01689 0.00007 0.00658
F25 -0.00345 -0.00377 -0.00340
F26 0.00095 -0.00008 -0.00256
F27 -0.00195 -0.00472 0.00237
F28 0.00186 -0.00286 -0.00130
F29 0.00167 0.00125 -0.00167
F30 0.00070 0.00030 -0.00106
F31 -0.00082 0.00107 0.00043
F32 -0.00185 -0.00100 0.00017
F33 0.00076 0.00143 -0.00085
F34 -0.00646 0.00628 0.00580
F35 0.00179 0.00110 -0.00023
F36 0.00311 -0.00337 -0.00177
K1 -0.00045 -0.00039 0.00108
K2 0.00022 0.00534 -0.00152
K3 0.00084 -0.00145 -0.00270
K4 0.00040 0.00034 0.00020
Ca1 0.00043 -0.00073 0.00139
Ca2 0.00364 -0.01039 -0.00156
Ca3 0.00123 0.00016 0.00491
Ca4 -0.00028 0.00178 -0.00050
Ge1 0.05663 -0.07171 -0.03563
Ge2 0.00005 0.00030 0.00159
Ge3 -0.00171 0.00505 -0.00072
Ge4 -0.00230 -0.00207 -0.00274
Ge5 0.00134 -0.00140 0.00314
Ge6 0.00216 0.00983 0.00649

F12 moved by 0.00152 0.00000 0.01492
F1 -0.00064 0.00026 -0.00086
F2 -0.00044 0.00104 0.00113
F3 -0.00029 0.00331 -0.00151
F4 -0.00049 0.00074 -0.00187
F5 0.00110 0.00002 0.00363
F6 -0.00005 -0.00106 0.00075
F7 -0.01137 0.00935 0.03727
F8 -0.00040 0.00056 0.00080
F9 0.00006 -0.00120 0.00121
F10 -0.00065 0.00023 0.00180
F11 0.00006 -0.00045 0.00071
F12 0.07417 -0.04230 -0.12231
F13 -0.00204 -0.00208 0.00357
F14 0.00061 -0.00034 0.00181
F15 -0.00018 0.00356 -0.00195
F16 -0.00215 0.01524 -0.00239
F17 -0.00120 -0.00175 0.00208
F18 0.00094 0.00044 0.00318
F19 -0.00130 0.00064 0.00175
F20 0.00072 0.00062 -0.00075
F21 0.00067 -0.00112 0.00197
F22 0.00152 0.00119 0.00311
F23 0.00301 -0.00664 0.01520
F24 0.00738 -0.00764 -0.00944
F25 -0.00200 0.00870 0.00190
F26 0.00152 0.00291 0.00011
F27 -0.00043 0.00089 -0.00117
F28 0.00118 -0.00016 -0.00112
F29 0.00085 0.00085 0.00180
F30 0.00066 -0.00106 0.00169
F31 -0.00129 0.00171 0.00287
F32 -0.00241 -0.00198 0.00187
F33 -0.00003 0.00099 0.00131
F34 -0.00998 -0.00607 -0.00869
F35 0.00148 -0.00042 0.00132
F36 0.00127 -0.00020 0.00017
K1 -0.00038 -0.00087 -0.00186
K2 -0.00064 0.00020 0.00473
K3 0.00038 0.00030 0.00420
K4 0.00052 -0.00001 -0.00316
Ca1 0.00016 0.00050 -0.00306
Ca2 -0.01279 0.00371 0.02080
Ca3 -0.00270 -0.00632 -0.00472
Ca4 -0.00033 0.00164 -0.00376
Ge1 -0.04230 0.02546 0.07005
Ge2 -0.00001 0.00039 -0.00602
Ge3 -0.00115 -0.00070 -0.00332
Ge4 -0.00467 0.00448 -0.01043
Ge5 0.00176 0.00062 -0.00700
Ge6 0.00234 -0.00818 0.00256

F12 moved by -0.00152 0.00000 -0.01492
F1 -0.00139 -0.00193 -0.00262
F2 -0.00065 0.00098 -0.00203
F3 0.00147 -0.00392 0.00405
F4 -0.00070 -0.00011 -0.00071
F5 0.00011 0.00063 -0.00107
F6 -0.00113 0.00043 -0.00335
F7 0.01284 -0.01041 -0.03613
F8 -0.00163 0.00112 -0.00426
F9 -0.00174 0.00201 0.00032
F10 -0.00105 -0.00107 -0.00024
F11 -0.00099 -0.00029 -0.00330
F12 -0.07427 0.04048 0.12178
F13 -0.00053 0.00043 -0.00212
F14 0.00122 -0.00187 -0.00363
F15 -0.00112 -0.00084 0.00289
F16 0.00323 -0.01318 0.00348
F17 -0.00004 -0.00096 -0.00119
F18 -0.00001 0.00030 -0.00058
F19 -0.00127 0.00099 -0.00030
F20 0.00111 0.00159 -0.00108
F21 0.00042 -0.00089 -0.00105
F22 0.00052 0.00050 0.00038
F23 -0.00098 0.00475 -0.01129
F24 -0.00837 0.00833 0.00665
F25 -0.00197 -0.00583 -0.00101
F26 0.00020 -0.00205 -0.00166
F27 -0.00140 -0.00308 0.00299
F28 0.00139 -0.00146 -0.00033
F29 0.00172 0.00076 -0.00324
F30 0.00104 0.00024 -0.00325
F31 -0.00054 0.00050 -0.00101
F32 -0.00158 -0.00075 -0.00099
F33 0.00129 0.00176 -0.00220
F34 0.00873 0.00401 0.00796
F35 0.00251 0.00313 -0.00218
F36 0.00272 -0.00253 -0.00103
K1 -0.00048 -0.00018 0.00291
K2 -0.00022 0.00082 -0.00363
K3 0.00046 -0.00115 -0.00545
K4 0.00034 0.00108 0.00206
Ca1 0.00045 -0.00148 0.00507
Ca2 0.01252 -0.00236 -0.01806
Ca3 0.00212 0.00537 0.00262
Ca4 -0.00027 -0.00066 0.00174
Ge1 0.04430 -0.02652 -0.07010
Ge2 0.00001 -0.00040 0.00599
Ge3 -0.00158 0.00068 0.00085
Ge4 0.00188 -0.00442 0.00797
Ge5 0.00097 -0.00062 0.00941
Ge6 0.00041 0.00807 -0.00007

F13 moved by 0.01500 0.00000 -0.00001
F1 -0.00023 0.00093 -0.00058
F2 -0.00058 0.00075 -0.00063
F3 0.00116 0.00177 0.00100
F4 -0.00066 0.00034 -0.00163
F5 0.00052 0.00009 0.00099
F6 -0.00587 0.00195 -0.00370
F7 0.00024 -0.00061 0.00058
F8 -0.00120 0.00091 -0.00232
F9 -0.00586 0.00827 0.00244
F10 -0.00081 -0.00035 0.00039
F11 -0.00054 -0.00021 -0.00171
F12 0.00211 -0.00271 -0.00137
F13 -0.15761 -0.09681 0.05457
F14 0.02870 -0.00144 -0.02456
F15 -0.00038 0.00097 -0.00002
F16 0.00032 0.00050 0.00028
F17 -0.00038 -0.00077 0.00031
F18 0.00069 0.00105 0.00186
F19 -0.00121 0.00078 0.00031
F20 0.00101 0.00133 -0.00135
F21 0.00030 -0.00021 0.00018
F22 0.00087 0.00079 0.00131
F23 0.04331 0.00353 0.01589
F24 -0.00142 -0.00112 -0.00192
F25 -0.00356 0.00174 0.00105
F26 0.00496 0.00415 -0.00100
F27 -0.00066 -0.00003 0.00112
F28 0.00049 0.00109 0.00023
F29 0.00140 0.00084 -0.00123
F30 0.00091 -0.00050 -0.00119
F31 -0.00073 0.00086 0.00024
F32 -0.00197 -0.00144 0.00013
F33 0.00081 0.00169 -0.00048
F34 -0.00115 -0.00150 -0.00167
F35 0.00445 0.00475 -0.00092
F36 0.00204 -0.00140 -0.00069
K1 -0.00040 -0.00080 0.00154
K2 -0.00044 0.00015 -0.00006
K3 0.00036 -0.00077 0.00024
K4 0.00095 0.00253 -0.00021
Ca1 0.00041 -0.00043 0.00175
Ca2 0.00344 0.00779 -0.00729
Ca3 -0.00029 -0.00031 -0.00001
Ca4 0.00024 -0.00306 -0.00143
Ge1 0.00043 0.00202 0.00152
Ge2 -0.00048 -0.00117 0.00005
Ge3 -0.00141 -0.00018 0.00012
Ge4 0.08618 0.06972 -0.03520
Ge5 0.00122 0.00036 0.00298
Ge6 0.00038 -0.00578 -0.00001

F13 moved by -0.01500 0.00000 0.00001
F1 -0.00178 -0.00259 -0.00288
F2 -0.00051 0.00128 -0.00029
F3 0.00005 -0.00237 0.00160
F4 -0.00053 0.00028 -0.00097
F5 0.00068 0.00056 0.00156
F6 0.00475 -0.00239 0.00091
F7 0.00068 -0.00013 0.00200
F8 -0.00083 0.00077 -0.00116
F9 0.00427 -0.00721 -0.00087
F10 -0.00089 -0.00049 0.00115
F11 -0.00038 -0.00051 -0.00090
F12 -0.00084 -0.00002 0.00045
F13 0.16093 0.10207 -0.05562
F14 -0.02745 -0.00075 0.02360
F15 -0.00087 0.00174 0.00091
F16 0.00078 0.00151 0.00063
F17 -0.00085 -0.00193 0.00057
F18 0.00023 -0.00030 0.00073
F19 -0.00136 0.00084 0.00112
F20 0.00082 0.00089 -0.00051
F21 0.00078 -0.00180 0.00073
F22 0.00116 0.00090 0.00216
F23 -0.04187 -0.00576 -0.01304
F24 0.00049 0.00185 -0.00064
F25 -0.00040 0.00095 -0.00013
F26 -0.00316 -0.00319 -0.00058
F27 -0.00117 -0.00219 0.00074
F28 0.00207 -0.00269 -0.00165
F29 0.00117 0.00079 -0.00022
F30 0.00080 -0.00034 -0.00037
F31 -0.00110 0.00135 0.00160
F32 -0.00202 -0.00130 0.00074
F33 0.00045 0.00107 -0.00042
F34 0.00005 -0.00053 0.00073
F35 -0.00043 -0.00204 0.00006
F36 0.00195 -0.00134 -0.00019
K1 -0.00046 -0.00026 -0.00046
K2 -0.00041 0.00091 0.00112
K3 0.00050 -0.00029 -0.00130
K4 -0.00008 -0.00145 -0.00089
Ca1 0.00020 -0.00054 0.00029
Ca2 -0.00256 -0.00663 0.00880
Ca3 -0.00031 -0.00067 -0.00200
Ca4 -0.00080 0.00398 -0.00059
Ge1 -0.00045 -0.00199 -0.00151
Ge2 0.00047 0.00115 -0.00004
Ge3 -0.00132 0.00017 -0.00253
Ge4 -0.09421 -0.07672 0.03563
Ge5 0.00152 -0.00035 -0.00053
Ge6 0.00227 0.00573 0.00242

F13 moved by 0.00000 0.01500 0.00000
F1 0.00033 0.00413 0.00005
F2 -0.00084 0.00198 -0.00005
F3 0.00042 0.00209 0.00007
F4 -0.00063 0.00050 -0.00152
F5 0.00061 -0.00025 0.00151
F6 0.00055 0.01280 -0.02135
F7 0.00029 -0.00081 0.00060
F8 -0.00116 0.00078 -0.00221
F9 0.00304 0.03851 0.00593
F10 -0.00078 -0.00027 0.00039
F11 -0.00056 0.00034 -0.00180
F12 0.00252 -0.00347 -0.00190
F13 -0.09721 -0.15625 0.04222
F14 0.00390 -0.01130 -0.00294
F15 -0.00057 0.00092 0.00049
F16 0.00054 0.00047 0.00065
F17 0.00040 0.00070 -0.00031
F18 0.00059 0.00273 0.00208
F19 -0.00126 0.00090 0.00036
F20 0.00104 0.00144 -0.00141
F21 -0.00014 0.00091 -0.00033
F22 0.00091 0.00091 0.00136
F23 0.01440 -0.00710 0.01024
F24 -0.00046 -0.00204 0.00124
F25 -0.00561 0.00968 -0.00524
F26 0.00391 0.00609 -0.00252
F27 -0.00049 0.00225 0.00092
F28 -0.00060 0.00357 0.00086
F29 0.00131 0.00062 -0.00120
F30 0.00091 -0.00054 -0.00105
F31 -0.00067 0.00051 0.00019
F32 -0.00203 -0.00158 0.00033
F33 0.00085 0.00229 -0.00029
F34 -0.00114 -0.00235 -0.00167
F35 0.00492 0.00313 -0.00176
F36 0.00200 -0.00129 -0.00063
K1 -0.00059 -0.00064 0.00258
K2 -0.00014 -0.00075 -0.00100
K3 0.00039 -0.00072 0.00049
K4 0.00128 0.00435 0.00073
Ca1 0.00039 -0.00077 0.00121
Ca2 -0.00007 0.01132 0.00063
Ca3 -0.00027 -0.00028 -0.00030
Ca4 0.00211 -0.01127 0.00100
Ge1 -0.00072 0.00408 0.00008
Ge2 -0.00061 -0.00510 -0.00007
Ge3 -0.00145 -0.00060 0.00004
Ge4 0.06588 0.10473 -0.03049
Ge5 0.00114 0.00113 0.00244
Ge6 0.00341 -0.01644 0.00132

F13 moved by 0.00000 -0.01500 0.00000
F1 -0.00236 -0.00579 -0.00351
F2 -0.00025 0.00002 -0.00086
F3 0.00075 -0.00273 0.00250
F4 -0.00056 0.00013 -0.00108
F5 0.00060 0.00090 0.00105
F6 -0.00173 -0.01364 0.01928
F7 0.00064 0.00007 0.00200
F8 -0.00087 0.00090 -0.00127
F9 -0.00494 -0.03917 -0.00470
F10 -0.00092 -0.00056 0.00116
F11 -0.00036 -0.00108 -0.00080
F12 -0.00126 0.00073 0.00101
F13 0.10161 0.16098 -0.04356
F14 -0.00184 0.00914 0.00088
F15 -0.00068 0.00180 0.00041
F16 0.00056 0.00156 0.00027
F17 -0.00165 -0.00341 0.00121
F18 0.00035 -0.00200 0.00054
F19 -0.00131 0.00072 0.00107
F20 0.00079 0.00078 -0.00045
F21 0.00123 -0.00292 0.00126
F22 0.00112 0.00077 0.00211
F23 -0.01240 0.00561 -0.00678
F24 -0.00046 0.00279 -0.00379
F25 0.00156 -0.00683 0.00594
F26 -0.00214 -0.00520 0.00093
F27 -0.00134 -0.00446 0.00091
F28 0.00317 -0.00518 -0.00229
F29 0.00126 0.00100 -0.00024
F30 0.00080 -0.00029 -0.00051
F31 -0.00116 0.00171 0.00166
F32 -0.00196 -0.00116 0.00054
F33 0.00041 0.00046 -0.00060
F34 0.00005 0.00031 0.00075
F35 -0.00091 -0.00031 0.00088
F36 0.00199 -0.00144 -0.00024
K1 -0.00027 -0.00042 -0.00152
K2 -0.00073 0.00179 0.00208
K3 0.00047 -0.00033 -0.00155
K4 -0.00039 -0.00322 -0.00170
Ca1 0.00022 -0.00019 0.00082
Ca2 0.00072 -0.01020 0.00131
Ca3 -0.00033 -0.00071 -0.00173
Ca4 -0.00276 0.01221 -0.00309
Ge1 0.00071 -0.00406 -0.00013
Ge2 0.00060 0.00510 0.00004
Ge3 -0.00128 0.00059 -0.00246
Ge4 -0.07566 -0.10999 0.03107
Ge5 0.00159 -0.00113 0.00000
Ge6 -0.00063 0.01638 0.00116

F13 moved by 0.00152 0.00000 0.01492
F1 -0.00249 -0.00246 -0.00553
F2 -0.00111 0.00255 0.00044
F3 0.00000 -0.00321 0.00082
F4 -0.00024 0.00055 0.00030
F5 0.00113 0.00017 0.00407
F6 -0.00300 -0.02379 0.01346
F7 0.00113 -0.00013 0.00392
F8 -0.00025 0.00034 0.00050
F9 -0.00002 0.00748 -0.00762
F10 -0.00094 -0.00050 0.00227
F11 -0.00008 -0.00023 0.00010
F12 -0.00112 -0.00024 0.00249
F13 0.03694 0.03140 -0.10607
F14 -0.02122 -0.00301 0.00795
F15 -0.00169 0.00227 0.00302
F16 0.00129 0.00224 0.00217
F17 -0.00069 -0.00188 0.00004
F18 0.00032 0.00114 -0.00027
F19 -0.00168 0.00116 0.00236
F20 0.00065 0.00059 0.00056
F21 0.00096 -0.00188 0.00058
F22 0.00167 0.00131 0.00357
F23 0.01036 0.00739 -0.00468
F24 0.00072 0.00344 0.00666
F25 0.00198 -0.00715 0.00178
F26 0.00026 -0.00145 -0.00468
F27 -0.00083 -0.00224 0.00010
F28 0.00213 -0.00217 -0.00328
F29 0.00080 0.00033 0.00127
F30 0.00070 -0.00021 0.00103
F31 -0.00117 0.00144 0.00279
F32 -0.00209 -0.00147 0.00175
F33 0.00053 0.00203 0.00059
F34 -0.00024 -0.00138 0.00200
F35 0.00110 -0.00056 -0.00430
F36 0.00174 -0.00098 0.00071
K1 -0.00027 0.00019 -0.00210
K2 -0.00034 -0.00034 0.00044
K3 0.00053 0.00024 -0.00275
K4 0.00332 0.00264 0.01177
Ca1 0.00033 -0.00107 -0.00292
Ca2 -0.00904 -0.00359 0.02343
Ca3 -0.00032 -0.00102 -0.00549
Ca4 -0.00058 0.00486 0.00622
Ge1 -0.00110 -0.00173 -0.01000
Ge2 0.00006 -0.00130 -0.00054
Ge3 -0.00135 -0.00032 -0.00667
Ge4 -0.01728 -0.01725 0.05380
Ge5 0.00099 0.00038 -0.00594
Ge6 -0.00050 0.00745 0.00984

F13 moved by -0.00152 0.00000 -0.01492
F1 0.00047 0.00081 0.00208
F2 0.00001 -0.00052 -0.00136
F3 0.00120 0.00264 0.00179
F4 -0.00095 0.00008 -0.00289
F5 0.00007 0.00048 -0.00151
F6 0.00174 0.02260 -0.01574
F7 -0.00021 -0.00061 -0.00134
F8 -0.00179 0.00135 -0.00398
F9 -0.00168 -0.00633 0.00926
F10 -0.00076 -0.00033 -0.00072
F11 -0.00085 -0.00050 -0.00271
F12 0.00240 -0.00251 -0.00341
F13 -0.04025 -0.03379 0.10799
F14 0.02269 0.00078 -0.00979
F15 0.00045 0.00044 -0.00215
F16 -0.00022 -0.00024 -0.00125
F17 -0.00055 -0.00082 0.00083
F18 0.00060 -0.00039 0.00285
F19 -0.00089 0.00046 -0.00093
F20 0.00119 0.00163 -0.00241
F21 0.00013 -0.00013 0.00032
F22 0.00036 0.00038 -0.00010
F23 -0.00831 -0.00916 0.00839
F24 -0.00166 -0.00283 -0.00948
F25 -0.00604 0.01006 -0.00094
F26 0.00147 0.00228 0.00318
F27 -0.00099 0.00006 0.00176
F28 0.00042 0.00058 0.00187
F29 0.00178 0.00129 -0.00271
F30 0.00100 -0.00063 -0.00259
F31 -0.00066 0.00077 -0.00095
F32 -0.00190 -0.00127 -0.00088
F33 0.00074 0.00074 -0.00149
F34 -0.00085 -0.00064 -0.00294
F35 0.00292 0.00333 0.00339
F36 0.00225 -0.00176 -0.00159
K1 -0.00060 -0.00124 0.00317
K2 -0.00052 0.00140 0.00060
K3 0.00033 -0.00131 0.00169
K4 -0.00221 -0.00110 -0.01197
Ca1 0.00029 0.00009 0.00496
Ca2 0.01064 0.00524 -0.02273
Ca3 -0.00028 0.00004 0.00348
Ca4 -0.00001 -0.00398 -0.00818
Ge1 0.00113 0.00177 0.01006
Ge2 -0.00008 0.00126 0.00058
Ge3 -0.00139 0.00031 0.00426
Ge4 0.01440 0.01719 -0.05666
Ge5 0.00175 -0.00038 0.00839
Ge6 0.00325 -0.00756 -0.00752

F14 moved by 0.01500 0.00000 -0.00001
F1 -0.00125 -0.00110 -0.00153
F2 -0.00022 -0.00049 -0.00100
F3 0.00069 -0.00013 0.00161
F4 -0.00065 0.00026 -0.00156
F5 0.00062 0.00056 0.00060
F6 0.02243 -0.02709 0.00403
F7 0.00036 -0.00037 0.00091
F8 -0.00115 0.00098 -0.00215
F9 -0.00100 -0.00170 -0.00061
F10 -0.00086 -0.00043 0.00060
F11 -0.00050 -0.00085 -0.00136
F12 0.00079 -0.00147 -0.00076
F13 0.02706 0.00207 -0.02463
F14 -0.11562 0.08679 0.07607
F15 -0.00047 0.00126 0.00006
F16 0.00045 0.00091 0.00018
F17 -0.00134 -0.00239 0.00100
F18 0.00061 -0.00073 0.00161
F19 -0.00119 0.00069 0.00044
F20 0.00095 0.00116 -0.00115
F21 0.00098 -0.00173 0.00081
F22 0.00090 0.00070 0.00146
F23 -0.00269 0.00098 0.00748
F24 -0.00070 0.00024 -0.00214
F25 -0.00266 0.00215 0.00043
F26 0.00043 -0.00094 0.00120
F27 -0.00098 -0.00114 0.00091
F28 0.00154 -0.00122 -0.00066
F29 0.00147 0.00106 -0.00099
F30 0.00090 -0.00044 -0.00113
F31 -0.00091 0.00135 0.00048
F32 -0.00195 -0.00132 0.00006
F33 0.00057 0.00079 -0.00063
F34 -0.00058 -0.00092 -0.00081
F35 -0.00161 0.00940 0.00163
F36 0.00203 -0.00143 -0.00061
K1 -0.00024 -0.00064 -0.00052
K2 -0.00051 0.00068 0.00078
K3 0.00042 -0.00061 -0.00020
K4 0.01234 -0.00554 -0.00548
Ca1 0.00033 -0.00005 0.00191
Ca2 -0.00221 -0.00095 0.00234
Ca3 -0.00028 -0.00050 -0.00035
Ca4 -0.00213 0.00383 -0.00080
Ge1 0.00022 0.00007 0.00146
Ge2 0.00025 0.00320 -0.00025
Ge3 -0.00136 0.00018 -0.00041
Ge4 0.06299 -0.06509 -0.06115
Ge5 0.00124 -0.00048 0.00284
Ge6 0.00254 0.00044 -0.00007

F14 moved by -0.01500 0.00000 0.00001
F1 -0.00078 -0.00058 -0.00195
F2 -0.00089 0.00253 0.00008
F3 0.00050 -0.00049 0.00098
F4 -0.00054 0.00037 -0.00102
F5 0.00059 0.00008 0.00199
F6 -0.02323 0.02571 -0.00653
F7 0.00057 -0.00037 0.00170
F8 -0.00088 0.00070 -0.00132
F9 -0.00075 0.00255 0.00216
F10 -0.00084 -0.00041 0.00096
F11 -0.00042 0.00012 -0.00124
F12 0.00045 -0.00125 -0.00012
F13 -0.02908 -0.00368 0.02523
F14 0.11688 -0.08672 -0.07571
F15 -0.00078 0.00146 0.00085
F16 0.00064 0.00111 0.00075
F17 0.00011 -0.00030 -0.00013
F18 0.00032 0.00150 0.00097
F19 -0.00138 0.00094 0.00100
F20 0.00088 0.00106 -0.00069
F21 0.00011 -0.00027 0.00009
F22 0.00113 0.00099 0.00203
F23 0.00482 -0.00263 -0.00374
F24 -0.00023 0.00049 -0.00045
F25 -0.00133 0.00058 0.00044
F26 0.00130 0.00176 -0.00277
F27 -0.00086 -0.00107 0.00094
F28 0.00103 -0.00038 -0.00077
F29 0.00111 0.00056 -0.00044
F30 0.00081 -0.00039 -0.00041
F31 -0.00092 0.00086 0.00138
F32 -0.00204 -0.00142 0.00082
F33 0.00069 0.00198 -0.00026
F34 -0.00051 -0.00110 -0.00010
F35 0.00575 -0.00637 -0.00247
F36 0.00196 -0.00130 -0.00026
K1 -0.00061 -0.00042 0.00158
K2 -0.00035 0.00038 0.00028
K3 0.00044 -0.00044 -0.00088
K4 -0.01200 0.00720 0.00481
Ca1 0.00028 -0.00094 0.00009
Ca2 0.00277 0.00195 -0.00029
Ca3 -0.00032 -0.00049 -0.00170
Ca4 0.00149 -0.00291 -0.00117
Ge1 -0.00021 -0.00006 -0.00150
Ge2 -0.00027 -0.00329 0.00027
Ge3 -0.00137 -0.00019 -0.00204
Ge4 -0.06571 0.06259 0.05647
Ge5 0.00149 0.00050 -0.00046
Ge6 0.00021 -0.00047 0.00250

F14 moved by 0.00000 0.01500 0.00000
F1 -0.00033 0.00180 -0.00173
F2 -0.00146 0.00696 0.00239
F3 0.00042 0.00026 0.00032
F4 -0.00048 0.00050 -0.00080
F5 0.00108 -0.00067 0.00308
F6 -0.02465 0.01576 -0.00646
F7 0.00060 -0.00048 0.00195
F8 -0.00081 0.00044 -0.00117
F9 -0.00303 0.00149 0.00378
F10 -0.00080 -0.00028 0.00101
F11 -0.00051 0.00149 -0.00118
F12 0.00050 -0.00179 0.00034
F13 -0.00175 -0.01104 -0.00103
F14 0.08503 -0.18191 -0.10991
F15 -0.00083 0.00140 0.00108
F16 0.00059 0.00102 0.00108
F17 0.00092 0.00227 -0.00171
F18 0.00002 0.00464 0.00061
F19 -0.00151 0.00115 0.00127
F20 0.00086 0.00110 -0.00056
F21 -0.00026 0.00219 -0.00122
F22 0.00127 0.00124 0.00229
F23 0.00346 -0.00541 0.01282
F24 -0.00033 -0.00017 -0.00023
F25 -0.00129 0.00122 -0.00036
F26 0.00082 0.00500 -0.00647
F27 -0.00088 -0.00021 0.00095
F28 0.00020 0.00254 0.00053
F29 0.00105 0.00021 -0.00036
F30 0.00080 -0.00047 -0.00002
F31 -0.00067 0.00004 0.00076
F32 -0.00225 -0.00187 0.00131
F33 0.00065 0.00330 0.00004
F34 -0.00065 -0.00145 -0.00013
F35 0.01017 0.03577 0.00804
F36 0.00192 -0.00119 -0.00014
K1 -0.00052 -0.00020 0.00294
K2 -0.00044 -0.00010 -0.00051
K3 0.00044 -0.00039 -0.00098
K4 -0.00590 0.00518 0.00121
Ca1 0.00009 -0.00156 -0.00155
Ca2 -0.00011 0.00489 0.00242
Ca3 -0.00033 -0.00046 -0.00212
Ca4 -0.00277 -0.01135 -0.00035
Ge1 0.00010 0.00071 -0.00259
Ge2 0.00077 -0.01291 0.00112
Ge3 -0.00142 -0.00070 -0.00261
Ge4 -0.05916 0.13687 0.08971
Ge5 0.00104 0.00241 -0.00134
Ge6 0.00036 -0.00717 0.00444

F14 moved by 0.00000 -0.01500 0.00000
F1 -0.00171 -0.00349 -0.00177
F2 0.00038 -0.00487 -0.00323
F3 0.00077 -0.00090 0.00226
F4 -0.00071 0.00013 -0.00179
F5 0.00013 0.00131 -0.00052
F6 0.02412 -0.01663 0.00402
F7 0.00033 -0.00026 0.00065
F8 -0.00122 0.00123 -0.00231
F9 0.00131 -0.00058 -0.00223
F10 -0.00090 -0.00056 0.00055
F11 -0.00041 -0.00221 -0.00140
F12 0.00074 -0.00093 -0.00122
F13 -0.00106 0.00940 0.00270
F14 -0.08839 0.18678 0.11576
F15 -0.00042 0.00132 -0.00018
F16 0.00050 0.00100 -0.00015
F17 -0.00215 -0.00496 0.00260
F18 0.00090 -0.00388 0.00199
F19 -0.00107 0.00048 0.00018
F20 0.00097 0.00111 -0.00129
F21 0.00134 -0.00419 0.00215
F22 0.00077 0.00045 0.00120
F23 -0.00143 0.00387 -0.00929
F24 -0.00059 0.00091 -0.00235
F25 -0.00268 0.00149 0.00123
F26 0.00085 -0.00412 0.00481
F27 -0.00095 -0.00200 0.00089
F28 0.00236 -0.00417 -0.00199
F29 0.00153 0.00141 -0.00108
F30 0.00091 -0.00036 -0.00153
F31 -0.00116 0.00217 0.00108
F32 -0.00175 -0.00088 -0.00043
F33 0.00059 -0.00054 -0.00093
F34 -0.00044 -0.00058 -0.00078
F35 -0.00651 -0.03434 -0.00926
F36 0.00206 -0.00154 -0.00073
K1 -0.00034 -0.00088 -0.00188
K2 -0.00042 0.00115 0.00157
K3 0.00042 -0.00066 -0.00010
K4 0.00662 -0.00400 -0.00218
Ca1 0.00052 0.00060 0.00354
Ca2 0.00073 -0.00383 -0.00045
Ca3 -0.00027 -0.00053 0.00008
Ca4 0.00222 0.01229 -0.00165
Ge1 -0.00010 -0.00071 0.00255
Ge2 -0.00076 0.01284 -0.00118
Ge3 -0.00132 0.00069 0.00016
Ge4 0.06167 -0.14282 -0.09997
Ge5 0.00170 -0.00239 0.00376
Ge6 0.00236 0.00719 -0.00193

F14 moved by 0.00152 0.00000 0.01492
F1 -0.00195 -0.00126 -0.00391
F2 -0.00142 0.00599 0.00087
F3 0.00059 -0.00106 0.00204
F4 -0.00024 0.00054 0.00035
F5 0.00126 0.00034 0.00406
F6 0.00503 -0.00858 -0.01230
F7 0.00099 -0.00030 0.00365
F8 -0.00026 0.00029 0.00050
F9 -0.00293 0.00386 -0.00144
F10 -0.00094 -0.00060 0.00208
F11 -0.00038 0.00051 -0.00068
F12 -0.00040 -0.00141 0.00234
F13 -0.02219 -0.00240 0.00949
F14 0.06265 -0.10169 -0.14481
F15 -0.00136 0.00184 0.00243
F16 0.00079 0.00148 0.00217
F17 0.00035 -0.00001 -0.00171
F18 -0.00029 0.00222 -0.00140
F19 -0.00169 0.00128 0.00222
F20 0.00069 0.00075 0.00042
F21 0.00052 -0.00094 -0.00097
F22 0.00159 0.00134 0.00325
F23 0.00524 0.00895 0.03011
F24 0.00012 0.00065 0.00149
F25 -0.00120 -0.00042 0.00039
F26 0.00075 -0.00345 -0.00047
F27 -0.00093 -0.00114 0.00091
F28 0.00150 -0.00086 -0.00155
F29 0.00063 0.00010 0.00120
F30 0.00061 -0.00007 0.00103
F31 -0.00137 0.00097 0.00318
F32 -0.00206 -0.00120 0.00194
F33 0.00060 0.00255 -0.00031
F34 -0.00050 -0.00135 0.00121
F35 0.00455 0.01230 -0.00646
F36 0.00181 -0.00110 0.00062
K1 -0.00106 0.00174 -0.00065
K2 -0.00054 -0.00030 -0.00092
K3 0.00049 -0.00008 -0.00253
K4 -0.00250 0.00078 0.00512
Ca1 0.00003 -0.00221 -0.00249
Ca2 -0.00162 0.00637 -0.00470
Ca3 -0.00037 -0.00057 -0.00523
Ca4 -0.00124 -0.00201 0.00583
Ge1 0.00045 -0.00055 -0.00793
Ge2 0.00094 -0.00618 0.00325
Ge3 -0.00136 -0.00042 -0.00613
Ge4 -0.04687 0.08182 0.11788
Ge5 0.00147 0.00055 -0.00667
Ge6 0.00207 0.00296 0.00321

F14 moved by -0.00152 0.00000 -0.01492
F1 -0.00008 -0.00042 0.00045
F2 0.00033 -0.00389 -0.00177
F3 0.00061 0.00044 0.00057
F4 -0.00095 0.00008 -0.00294
F5 -0.00005 0.00031 -0.00149
F6 -0.00638 0.00814 0.00955
F7 -0.00006 -0.00043 -0.00105
F8 -0.00177 0.00139 -0.00397
F9 0.00122 -0.00302 0.00304
F10 -0.00076 -0.00024 -0.00052
F11 -0.00055 -0.00123 -0.00193
F12 0.00165 -0.00130 -0.00324
F13 0.02002 0.00082 -0.00808
F14 -0.06466 0.10522 0.14701
F15 0.00011 0.00088 -0.00153
F16 0.00030 0.00053 -0.00125
F17 -0.00157 -0.00268 0.00256
F18 0.00121 -0.00147 0.00396
F19 -0.00088 0.00035 -0.00078
F20 0.00114 0.00146 -0.00226
F21 0.00056 -0.00107 0.00186
F22 0.00045 0.00035 0.00022
F23 -0.00339 -0.01105 -0.02775
F24 -0.00104 0.00009 -0.00408
F25 -0.00279 0.00316 0.00050
F26 0.00095 0.00432 -0.00108
F27 -0.00090 -0.00108 0.00096
F28 0.00107 -0.00076 0.00013
F29 0.00194 0.00152 -0.00263
F30 0.00109 -0.00076 -0.00258
F31 -0.00047 0.00124 -0.00131
F32 -0.00193 -0.00154 -0.00106
F33 0.00066 0.00022 -0.00060
F34 -0.00058 -0.00066 -0.00212
F35 -0.00054 -0.00942 0.00573
F36 0.00218 -0.00164 -0.00150
K1 0.00018 -0.00276 0.00172
K2 -0.00032 0.00137 0.00197
K3 0.00037 -0.00098 0.00145
K4 0.00342 0.00032 -0.00617
Ca1 0.00058 0.00121 0.00451
Ca2 0.00226 -0.00546 0.00669
Ca3 -0.00023 -0.00041 0.00319
Ca4 0.00063 0.00290 -0.00785
Ge1 -0.00046 0.00055 0.00792
Ge2 -0.00093 0.00609 -0.00317
Ge3 -0.00138 0.00041 0.00369
Ge4 0.04786 -0.08758 -0.12328
Ge5 0.00127 -0.00054 0.00905
Ge6 0.00067 -0.00296 -0.00083

F25 moved by 0.01500 0.00000 -0.00001
F1 -0.00741 -0.00326 -0.00526
F2 -0.00069 0.00124 -0.00082
F3 0.04509 -0.00637 0.01485
F4 -0.00051 0.00014 -0.00098
F5 0.00055 0.00042 0.00106
F6 -0.00050 -0.00113 -0.00068
F7 -0.00012 -0.00081 0.00035
F8 -0.00114 0.00090 -0.00214
F9 -0.00037 -0.00161 0.00082
F10 -0.00089 -0.00057 0.00068
F11 -0.00055 -0.00037 -0.00166
F12 0.00247 0.00012 -0.00068
F13 -0.00290 -0.00439 0.00492
F14 0.00025 -0.00042 -0.00005
F15 -0.00012 0.00024 -0.00034
F16 0.00000 -0.00029 0.00031
F17 -0.00052 -0.00156 -0.00010
F18 0.00027 0.00001 0.00008
F19 -0.00126 0.00085 0.00062
F20 0.00096 0.00136 -0.00100
F21 0.00061 -0.00139 0.00015
F22 0.00094 0.00079 0.00152
F23 0.00338 -0.00288 0.00475
F24 -0.00136 -0.00218 -0.00275
F25 -0.18311 0.12844 0.04680
F26 0.03712 0.00510 -0.02184
F27 -0.00451 -0.00956 0.00389
F28 0.00375 -0.00372 -0.00188
F29 0.00133 0.00082 -0.00098
F30 0.00084 -0.00031 -0.00104
F31 -0.00088 0.00104 0.00073
F32 -0.00191 -0.00121 0.00025
F33 0.00081 0.00152 -0.00089
F34 -0.00062 -0.00392 -0.00597
F35 0.00150 0.00021 -0.00002
F36 0.00211 -0.00161 -0.00051
K1 -0.00044 -0.00032 0.00070
K2 -0.00068 0.00237 -0.00017
K3 0.00029 -0.00170 -0.00104
K4 0.00006 -0.00029 -0.00052
Ca1 0.00032 -0.00074 0.00162
Ca2 0.01897 -0.02647 -0.00286
Ca3 -0.00034 0.00031 -0.00032
Ca4 -0.00006 0.00306 -0.00004
Ge1 0.00262 0.00488 0.00376
Ge2 0.00013 0.00019 0.00197
Ge3 -0.00155 0.00007 -0.00109
Ge4 0.00012 0.00363 -0.00496
Ge5 0.00140 -0.00018 0.00215
Ge6 0.08657 -0.08040 -0.03141

F25 moved by -0.01500 0.00000 0.00001
F1 0.00542 0.00131 0.00150
F2 -0.00040 0.00078 -0.00010
F3 -0.04463 0.00638 -0.01294
F4 -0.00069 0.00049 -0.00161
F5 0.00066 0.00023 0.00149
F6 -0.00068 0.00050 -0.00192
F7 0.00104 0.00007 0.00223
F8 -0.00090 0.00078 -0.00134
F9 -0.00132 0.00239 0.00073
F10 -0.00081 -0.00027 0.00087
F11 -0.00038 -0.00036 -0.00095
F12 -0.00113 -0.00287 -0.00028
F13 0.00026 0.00277 -0.00346
F14 0.00158 -0.00180 -0.00179
F15 -0.00112 0.00247 0.00122
F16 0.00109 0.00228 0.00061
F17 -0.00071 -0.00115 0.00096
F18 0.00065 0.00074 0.00251
F19 -0.00131 0.00078 0.00081
F20 0.00087 0.00086 -0.00085
F21 0.00048 -0.00063 0.00076
F22 0.00109 0.00090 0.00195
F23 -0.00125 0.00112 -0.00119
F24 0.00039 0.00287 0.00012
F25 0.18302 -0.13117 -0.04864
F26 -0.03607 -0.00423 0.02122
F27 0.00285 0.00710 -0.00197
F28 -0.00113 0.00211 0.00045
F29 0.00125 0.00081 -0.00046
F30 0.00087 -0.00052 -0.00052
F31 -0.00095 0.00118 0.00111
F32 -0.00208 -0.00153 0.00063
F33 0.00045 0.00123 -0.00001
F34 -0.00053 0.00189 0.00500
F35 0.00248 0.00250 -0.00084
F36 0.00188 -0.00113 -0.00037
K1 -0.00043 -0.00073 0.00036
K2 -0.00017 -0.00130 0.00122
K3 0.00056 0.00064 -0.00001
K4 0.00081 0.00136 -0.00057
Ca1 0.00029 -0.00023 0.00042
Ca2 -0.01645 0.02572 0.00478
Ca3 -0.00026 -0.00129 -0.00170
Ca4 -0.00050 -0.00203 -0.00195
Ge1 -0.00260 -0.00485 -0.00372
Ge2 -0.00014 -0.00021 -0.00194
Ge3 -0.00118 -0.00007 -0.00132
Ge4 -0.00288 -0.00357 0.00249
Ge5 0.00134 0.00018 0.00029
Ge6 -0.08857 0.08753 0.03670

F25 moved by 0.00000 0.01500 0.00000
F1 -0.00037 0.01521 0.02351
F2 -0.00028 0.00024 0.00007
F3 -0.01367 -0.00825 -0.00606
F4 -0.00076 0.00054 -0.00219
F5 0.00066 0.00019 0.00146
F6 -0.00089 0.00191 -0.00229
F7 0.00103 0.00062 0.00341
F8 -0.00083 0.00079 -0.00108
F9 -0.00206 0.00550 0.00128
F10 -0.00075 -0.00010 0.00083
F11 -0.00034 -0.00047 -0.00060
F12 0.00056 0.00377 0.00679
F13 -0.00087 0.00738 -0.00787
F14 0.00169 -0.00123 -0.00279
F15 -0.00133 0.00336 0.00168
F16 0.00150 0.00489 0.00064
F17 -0.00125 -0.00109 0.00229
F18 0.00067 -0.00009 0.00292
F19 -0.00121 0.00060 0.00081
F20 0.00086 0.00061 -0.00109
F21 0.00044 -0.00051 0.00110
F22 0.00110 0.00088 0.00197
F23 -0.00100 0.00406 -0.00278
F24 -0.00026 0.00498 0.00086
F25 0.13123 -0.18851 -0.05090
F26 -0.00443 -0.01400 -0.00089
F27 -0.00894 0.03459 -0.00940
F28 -0.00210 0.00087 0.00158
F29 0.00126 0.00089 -0.00033
F30 0.00088 -0.00063 -0.00035
F31 -0.00098 0.00128 0.00120
F32 -0.00215 -0.00166 0.00071
F33 0.00035 0.00100 0.00020
F34 -0.00214 0.00135 0.00700
F35 0.00313 0.00451 -0.00116
F36 0.00176 -0.00088 -0.00044
K1 -0.00043 -0.00106 0.00025
K2 -0.00094 -0.00412 0.00294
K3 0.00045 0.00201 -0.00067
K4 0.00054 0.00205 0.00034
Ca1 0.00026 0.00017 0.00014
Ca2 -0.01869 0.01940 0.00342
Ca3 -0.00030 -0.00236 -0.00209
Ca4 -0.00251 -0.00608 -0.00516
Ge1 0.00052 -0.01093 -0.00906
Ge2 0.00047 0.00070 -0.00360
Ge3 -0.00115 -0.00001 -0.00074
Ge4 -0.00280 -0.01187 0.00615
Ge5 0.00136 0.00021 -0.00016
Ge6 -0.07725 0.12930 0.03812

F25 moved by 0.00000 -0.01500 0.00000
F1 -0.00164 -0.01670 -0.02640
F2 -0.00081 0.00178 -0.00099
F3 0.01483 0.00740 0.00866
F4 -0.00043 0.00007 -0.00041
F5 0.00054 0.00046 0.00109
F6 -0.00029 -0.00254 -0.00030
F7 -0.00010 -0.00135 -0.00084
F8 -0.00120 0.00090 -0.00240
F9 0.00036 -0.00470 0.00029
F10 -0.00095 -0.00075 0.00072
F11 -0.00058 -0.00026 -0.00201
F12 0.00064 -0.00655 -0.00782
F13 -0.00164 -0.00913 0.00951
F14 0.00013 -0.00096 0.00097
F15 0.00009 -0.00064 -0.00081
F16 -0.00042 -0.00288 0.00026
F17 0.00001 -0.00163 -0.00140
F18 0.00025 0.00081 -0.00035
F19 -0.00136 0.00102 0.00062
F20 0.00097 0.00161 -0.00076
F21 0.00065 -0.00152 -0.00019
F22 0.00093 0.00080 0.00150
F23 0.00305 -0.00580 0.00632
F24 -0.00066 -0.00429 -0.00351
F25 -0.12834 0.18409 0.04823
F26 0.00645 0.01483 -0.00085
F27 0.00685 -0.03551 0.01083
F28 0.00468 -0.00257 -0.00302
F29 0.00132 0.00073 -0.00112
F30 0.00083 -0.00020 -0.00121
F31 -0.00085 0.00093 0.00065
F32 -0.00183 -0.00107 0.00016
F33 0.00091 0.00175 -0.00110
F34 0.00109 -0.00331 -0.00803
F35 0.00085 -0.00180 0.00030
F36 0.00223 -0.00187 -0.00044
K1 -0.00044 0.00000 0.00081
K2 0.00007 0.00523 -0.00187
K3 0.00041 -0.00309 -0.00042
K4 0.00031 -0.00100 -0.00141
Ca1 0.00035 -0.00114 0.00189
Ca2 0.02050 -0.01927 -0.00150
Ca3 -0.00030 0.00138 0.00008
Ca4 0.00190 0.00710 0.00314
Ge1 -0.00054 0.01094 0.00919
Ge2 -0.00047 -0.00069 0.00364
Ge3 -0.00159 0.00002 -0.00168
Ge4 0.00008 0.01191 -0.00868
Ge5 0.00138 -0.00021 0.00260
Ge6 0.07183 -0.12234 -0.03201

F25 moved by 0.00152 0.00000 0.01492
F1 -0.00273 0.02267 0.01507
F2 -0.00043 0.00089 0.00085
F3 0.01453 -0.00797 -0.00216
F4 -0.00047 0.00006 -0.00042
F5 0.00090 0.00013 0.00267
F6 -0.00057 -0.00059 -0.00081
F7 0.00105 0.00040 0.00277
F8 -0.00057 0.00062 -0.00039
F9 -0.00091 0.00046 -0.00068
F10 -0.00093 -0.00052 0.00178
F11 -0.00009 -0.00036 0.00032
F12 0.00264 0.00261 0.00078
F13 -0.00084 -0.00680 0.00247
F14 0.00084 -0.00183 -0.00090
F15 -0.00104 0.00256 0.00101
F16 0.00057 0.00172 0.00052
F17 -0.00109 -0.00117 0.00219
F18 0.00083 0.00076 0.00318
F19 -0.00159 0.00092 0.00205
F20 0.00054 0.00027 0.00060
F21 0.00052 -0.00064 0.00150
F22 0.00153 0.00110 0.00322
F23 -0.00034 -0.00046 -0.00104
F24 -0.00132 0.00147 -0.00352
F25 0.02722 -0.03496 -0.07441
F26 -0.01886 0.00023 0.00315
F27 0.00077 -0.01060 -0.00503
F28 0.00105 0.00019 -0.00465
F29 0.00104 0.00062 0.00043
F30 0.00076 -0.00031 0.00042
F31 -0.00108 0.00140 0.00198
F32 -0.00217 -0.00163 0.00132
F33 0.00011 0.00112 0.00099
F34 -0.00247 0.00583 0.00585
F35 0.00235 0.00198 -0.00090
F36 0.00194 -0.00139 0.00023
K1 -0.00039 -0.00081 -0.00086
K2 -0.00034 0.00135 0.00214
K3 0.00010 -0.00020 -0.00328
K4 0.00033 0.00124 -0.00261
Ca1 0.00026 -0.00027 -0.00218
Ca2 0.00328 -0.00240 0.01295
Ca3 -0.00034 -0.00088 -0.00324
Ca4 -0.00242 -0.00317 -0.00194
Ge1 -0.00028 -0.00740 -0.00079
Ge2 0.00023 -0.00024 -0.00546
Ge3 -0.00120 0.00071 -0.00537
Ge4 0.00056 0.00248 0.00130
Ge5 0.00131 0.00019 -0.00300
Ge6 -0.02276 0.03062 0.05185

F25 moved by -0.00152 0.00000 -0.01492
F1 0.00064 -0.02369 -0.01808
F2 -0.00066 0.00113 -0.00177
F3 -0.01352 0.00743 0.00489
F4 -0.00072 0.00057 -0.00217
F5 0.00030 0.00052 -0.00012
F6 -0.00062 -0.00003 -0.00180
F7 -0.00013 -0.00114 -0.00018
F8 -0.00146 0.00107 -0.00308
F9 -0.00080 0.00037 0.00222
F10 -0.00077 -0.00032 -0.00023
F11 -0.00083 -0.00037 -0.00292
F12 -0.00145 -0.00541 -0.00170
F13 -0.00170 0.00505 -0.00099
F14 0.00099 -0.00039 -0.00096
F15 -0.00020 0.00015 -0.00012
F16 0.00052 0.00028 0.00041
F17 -0.00015 -0.00154 -0.00130
F18 0.00009 -0.00003 -0.00059
F19 -0.00098 0.00071 -0.00062
F20 0.00129 0.00195 -0.00246
F21 0.00057 -0.00137 -0.00058
F22 0.00050 0.00059 0.00024
F23 0.00237 -0.00121 0.00450
F24 0.00040 -0.00076 0.00094
F25 -0.03054 0.03736 0.07576
F26 0.02028 0.00058 -0.00469
F27 -0.00256 0.00829 0.00698
F28 0.00154 -0.00184 0.00318
F29 0.00153 0.00100 -0.00187
F30 0.00095 -0.00053 -0.00198
F31 -0.00075 0.00082 -0.00013
F32 -0.00181 -0.00111 -0.00044
F33 0.00115 0.00163 -0.00189
F34 0.00149 -0.00803 -0.00698
F35 0.00164 0.00076 0.00002
F36 0.00205 -0.00134 -0.00111
K1 -0.00047 -0.00024 0.00192
K2 -0.00052 -0.00028 -0.00109
K3 0.00077 -0.00087 0.00223
K4 0.00053 -0.00016 0.00152
Ca1 0.00035 -0.00070 0.00421
Ca2 -0.00303 0.00357 -0.01104
Ca3 -0.00026 -0.00009 0.00121
Ca4 0.00180 0.00413 -0.00007
Ge1 0.00029 0.00749 0.00078
Ge2 -0.00023 0.00023 0.00547
Ge3 -0.00154 -0.00072 0.00294
Ge4 -0.00328 -0.00248 -0.00370
Ge5 0.00143 -0.00019 0.00543
Ge6 0.02556 -0.03078 -0.05028

K1 moved by 0.01500 0.00000 -0.00001
F1 -0.00096 -0.00080 -0.00170
F2 -0.00058 0.00056 -0.00084
F3 0.00061 -0.00031 0.00137
F4 -0.00053 0.00023 -0.00082
F5 0.00069 0.00019 0.00053
F6 0.00098 -0.00042 -0.00125
F7 0.00048 -0.00034 0.00130
F8 -0.00131 0.00106 -0.00131
F9 -0.00080 0.00048 0.00107
F10 -0.00183 -0.00146 0.00219
F11 0.00078 0.00309 -0.00333
F12 0.00061 -0.00135 -0.00040
F13 -0.00125 -0.00097 0.00088
F14 0.00110 -0.00119 -0.00156
F15 -0.00068 0.00139 0.00054
F16 0.00056 0.00103 0.00052
F17 -0.00013 -0.00093 0.00035
F18 0.00028 0.00089 0.00167
F19 -0.00130 0.00052 0.00081
F20 0.00084 0.00112 -0.00103
F21 0.00306 -0.00410 -0.00404
F22 0.00040 0.00120 0.00085
F23 0.00104 -0.00086 0.00169
F24 -0.00044 0.00037 -0.00121
F25 -0.00200 0.00137 0.00048
F26 0.00084 0.00044 -0.00072
F27 -0.00093 -0.00112 0.00099
F28 0.00121 -0.00077 -0.00061
F29 0.00182 0.00166 0.00200
F30 0.00077 -0.00077 -0.00103
F31 0.01096 -0.00486 -0.00308
F32 -0.00225 -0.00088 0.00056
F33 0.00014 0.00203 -0.00061
F34 -0.00055 -0.00100 -0.00041
F35 0.00185 0.00134 -0.00075
F36 0.00162 -0.00125 -0.00050
K1 -0.02783 -0.00241 0.00513
K2 -0.00042 0.00054 0.00042
K3 0.00041 -0.00050 -0.00060
K4 0.00037 0.00104 -0.00083
Ca1 -0.00094 -0.00013 0.00104
Ca2 0.00033 0.00047 0.00086
Ca3 -0.00116 -0.00088 -0.00155
Ca4 -0.00065 -0.00033 -0.00282
Ge1 0.00004 -0.00006 -0.00020
Ge2 0.00692 0.00223 0.00353
Ge3 0.00061 0.00112 -0.00138
Ge4 -0.00273 0.00035 -0.00097
Ge5 0.00859 0.00305 0.00373
Ge6 0.00139 -0.00005 0.00100

K1 moved by -0.01500 0.00000 0.00001
F1 -0.00108 -0.00088 -0.00177
F2 -0.00051 0.00145 -0.00007
F3 0.00058 -0.00032 0.00122
F4 -0.00066 0.00040 -0.00178
F5 0.00056 0.00047 0.00204
F6 -0.00218 -0.00019 -0.00138
F7 0.00044 -0.00039 0.00129
F8 -0.00073 0.00062 -0.00220
F9 -0.00091 0.00035 0.00047
F10 0.00011 0.00063 -0.00065
F11 -0.00176 -0.00397 0.00075
F12 0.00064 -0.00138 -0.00050
F13 -0.00131 -0.00065 0.00055
F14 0.00072 -0.00102 -0.00028
F15 -0.00057 0.00133 0.00035
F16 0.00053 0.00099 0.00039
F17 -0.00113 -0.00180 0.00054
F18 0.00064 -0.00014 0.00094
F19 -0.00127 0.00111 0.00062
F20 0.00099 0.00110 -0.00082
F21 -0.00162 0.00183 0.00472
F22 0.00164 0.00048 0.00262
F23 0.00099 -0.00082 0.00179
F24 -0.00048 0.00036 -0.00139
F25 -0.00199 0.00136 0.00040
F26 0.00087 0.00039 -0.00083
F27 -0.00090 -0.00110 0.00086
F28 0.00135 -0.00085 -0.00083
F29 0.00078 -0.00001 -0.00344
F30 0.00094 -0.00006 -0.00053
F31 -0.01339 0.00768 0.00536
F32 -0.00174 -0.00190 0.00032
F33 0.00113 0.00074 -0.00029
F34 -0.00054 -0.00102 -0.00051
F35 0.00212 0.00139 -0.00011
F36 0.00237 -0.00148 -0.00038
K1 0.02734 0.00111 -0.00438
K2 -0.00044 0.00052 0.00065
K3 0.00046 -0.00056 -0.00046
K4 0.00047 0.00003 -0.00026
Ca1 0.00156 -0.00083 0.00098
Ca2 0.00028 0.00049 0.00117
Ca3 0.00058 -0.00011 -0.00048
Ca4 0.00000 0.00132 0.00079
Ge1 -0.00004 0.00006 0.00021
Ge2 -0.00678 -0.00236 -0.00357
Ge3 -0.00335 -0.00114 -0.00103
Ge4 0.00005 -0.00036 -0.00141
Ge5 -0.00603 -0.00289 -0.00116
Ge6 0.00135 0.00005 0.00142

K1 moved by 0.00000 0.01500 0.00000
F1 -0.00153 -0.00147 -0.00318
F2 0.00080 -0.00489 -0.00064
F3 0.00050 -0.00059 0.00098
F4 -0.00039 0.00064 -0.00066
F5 -0.00044 -0.00225 -0.00114
F6 -0.00014 0.00309 -0.00146
F7 0.00028 -0.00030 0.00019
F8 -0.00186 0.00088 -0.00453
F9 -0.00116 0.00164 0.00100
F10 -0.00104 0.00117 0.00296
F11 0.00303 0.00484 -0.00359
F12 0.00076 -0.00150 -0.00081
F13 -0.00155 -0.00092 0.00146
F14 0.00080 -0.00076 0.00136
F15 -0.00047 0.00156 -0.00012
F16 0.00061 0.00142 0.00016
F17 -0.00071 -0.00043 -0.00036
F18 -0.00048 -0.00186 -0.00072
F19 -0.00090 -0.00046 0.00154
F20 0.00077 0.00049 -0.00007
F21 -0.00424 0.00158 0.00048
F22 0.00225 -0.00036 0.00494
F23 0.00109 -0.00049 0.00202
F24 -0.00053 0.00041 -0.00155
F25 -0.00179 0.00084 0.00013
F26 0.00066 -0.00031 -0.00104
F27 -0.00083 -0.00097 0.00047
F28 0.00152 -0.00101 -0.00152
F29 0.00331 0.00463 0.00103
F30 0.00178 -0.00372 -0.00269
F31 -0.00737 0.00575 0.00187
F32 -0.00382 -0.00603 -0.00021
F33 -0.00038 -0.00345 -0.00003
F34 -0.00067 -0.00128 -0.00080
F35 0.00316 0.00391 -0.00090
F36 0.00117 0.00015 0.00035
K1 -0.00204 -0.04010 -0.01682
K2 -0.00044 0.00019 0.00080
K3 0.00040 0.00021 -0.00027
K4 0.00094 0.00493 -0.00294
Ca1 -0.00021 0.01350 -0.00217
Ca2 0.00036 0.00122 0.00116
Ca3 -0.00074 -0.00468 0.00133
Ca4 -0.00111 -0.00266 0.00562
Ge1 0.00006 -0.00020 0.00180
Ge2 0.00615 0.01917 0.00848
Ge3 -0.00204 -0.00003 -0.00702
Ge4 -0.00222 -0.00348 -0.00521
Ge5 0.00703 0.01077 0.01702
Ge6 0.00167 0.00124 0.00329

K1 moved by 0.00000 -0.01500 0.00000
F1 -0.00050 -0.00022 -0.00029
F2 -0.00189 0.00691 -0.00026
F3 0.00069 -0.00004 0.00162
F4 -0.00080 -0.00002 -0.00193
F5 0.00170 0.00325 0.00372
F6 -0.00106 -0.00370 -0.00121
F7 0.00064 -0.00043 0.00240
F8 -0.00017 0.00083 0.00106
F9 -0.00054 -0.00081 0.00054
F10 -0.00067 -0.00205 -0.00139
F11 -0.00434 -0.00634 0.00115
F12 0.00048 -0.00122 -0.00009
F13 -0.00101 -0.00070 -0.00003
F14 0.00102 -0.00143 -0.00319
F15 -0.00078 0.00116 0.00101
F16 0.00048 0.00060 0.00075
F17 -0.00058 -0.00249 0.00109
F18 0.00141 0.00258 0.00333
F19 -0.00166 0.00208 -0.00013
F20 0.00106 0.00173 -0.00179
F21 0.00551 -0.00374 0.00034
F22 -0.00025 0.00203 -0.00151
F23 0.00095 -0.00119 0.00145
F24 -0.00040 0.00032 -0.00104
F25 -0.00220 0.00190 0.00075
F26 0.00105 0.00114 -0.00050
F27 -0.00100 -0.00124 0.00138
F28 0.00105 -0.00062 0.00009
F29 -0.00068 -0.00295 -0.00232
F30 -0.00008 0.00290 0.00111
F31 0.00536 -0.00343 0.00011
F32 -0.00015 0.00332 0.00106
F33 0.00160 0.00620 -0.00085
F34 -0.00041 -0.00074 -0.00012
F35 0.00082 -0.00118 0.00002
F36 0.00282 -0.00290 -0.00123
K1 0.00153 0.03982 0.01775
K2 -0.00042 0.00087 0.00027
K3 0.00046 -0.00127 -0.00079
K4 -0.00007 -0.00386 0.00182
Ca1 0.00081 -0.01451 0.00426
Ca2 0.00025 -0.00026 0.00087
Ca3 0.00014 0.00369 -0.00339
Ca4 0.00051 0.00369 -0.00765
Ge1 -0.00006 0.00020 -0.00179
Ge2 -0.00628 -0.01919 -0.00863
Ge3 -0.00068 0.00009 0.00463
Ge4 -0.00048 0.00343 0.00283
Ge5 -0.00420 -0.01094 -0.01447
Ge6 0.00107 -0.00124 -0.00088

K1 moved by 0.00152 0.00000 0.01492
F1 -0.00193 -0.00191 -0.00393
F2 -0.00036 -0.00017 0.00297
F3 0.00009 -0.00060 -0.00104
F4 -0.00117 0.00095 -0.00427
F5 0.00191 -0.00241 0.00703
F6 -0.00307 -0.00002 0.00035
F7 -0.00033 -0.00096 -0.00174
F8 -0.00148 -0.00080 -0.00287
F9 -0.00048 -0.00024 -0.00261
F10 0.00128 0.00326 -0.00270
F11 0.00078 -0.00248 0.00648
F12 0.00154 -0.00191 -0.00292
F13 -0.00029 0.00121 -0.00200
F14 -0.00010 0.00127 -0.00207
F15 0.00051 0.00062 -0.00227
F16 0.00028 0.00081 -0.00187
F17 -0.00283 -0.00346 0.00538
F18 0.00032 -0.00163 0.00197
F19 -0.00187 0.00233 0.00071
F20 0.00116 0.00215 -0.00240
F21 -0.00159 -0.00344 0.00571
F22 0.00114 0.00343 0.00208
F23 -0.00003 0.00031 -0.00118
F24 -0.00120 0.00030 -0.00437
F25 -0.00183 0.00109 -0.00097
F26 0.00089 0.00054 -0.00225
F27 -0.00058 -0.00067 -0.00109
F28 0.00204 -0.00182 -0.00300
F29 0.00181 0.00233 0.01187
F30 0.00124 -0.00299 -0.00031
F31 -0.00479 0.00218 0.00667
F32 -0.00271 -0.00370 0.00215
F33 -0.00090 -0.00060 0.00386
F34 -0.00079 -0.00123 -0.00250
F35 0.00147 0.00149 -0.00316
F36 0.00198 -0.00048 -0.00251
K1 0.00121 -0.01817 -0.03850
K2 -0.00054 0.00026 0.00367
K3 0.00036 -0.00079 0.00181
K4 0.00015 -0.00177 -0.00260
Ca1 -0.00014 0.00046 -0.00596
Ca2 0.00035 0.00014 0.00644
Ca3 -0.00119 0.00054 0.00893
Ca4 -0.00213 0.00631 0.00632
Ge1 0.00004 0.00112 0.00905
Ge2 0.00279 0.01328 -0.01529
Ge3 -0.00179 -0.00690 0.00486
Ge4 0.00159 -0.00566 0.01273
Ge5 0.00779 0.01740 -0.00265
Ge6 0.00147 0.00108 0.00795

K1 moved by -0.00152 0.00000 -0.01492
F1 -0.00010 0.00023 0.00045
F2 -0.00073 0.00218 -0.00390
F3 0.00110 -0.00003 0.00364
F4 -0.00002 -0.00032 0.00168
F5 -0.00070 0.00307 -0.00444
F6 0.00197 -0.00043 -0.00360
F7 0.00126 0.00022 0.00434
F8 -0.00054 0.00246 -0.00058
F9 -0.00123 0.00107 0.00418
F10 -0.00297 -0.00408 0.00427
F11 -0.00170 0.00175 -0.00913
F12 -0.00029 -0.00081 0.00203
F13 -0.00228 -0.00284 0.00344
F14 0.00195 -0.00351 0.00022
F15 -0.00175 0.00210 0.00316
F16 0.00081 0.00121 0.00278
F17 0.00158 0.00058 -0.00471
F18 0.00060 0.00236 0.00059
F19 -0.00070 -0.00068 0.00074
F20 0.00067 0.00008 0.00056
F21 0.00273 0.00136 -0.00485
F22 0.00090 -0.00172 0.00143
F23 0.00207 -0.00200 0.00466
F24 0.00027 0.00043 0.00178
F25 -0.00216 0.00165 0.00184
F26 0.00082 0.00029 0.00069
F27 -0.00125 -0.00154 0.00294
F28 0.00052 0.00020 0.00157
F29 0.00101 -0.00027 -0.01235
F30 0.00046 0.00215 -0.00123
F31 0.00297 0.00009 -0.00479
F32 -0.00127 0.00098 -0.00125
F33 0.00215 0.00334 -0.00477
F34 -0.00030 -0.00079 0.00158
F35 0.00253 0.00125 0.00231
F36 0.00201 -0.00224 0.00163
K1 -0.00259 0.01659 0.03955
K2 -0.00032 0.00079 -0.00260
K3 0.00050 -0.00027 -0.00289
K4 0.00072 0.00287 0.00155
Ca1 0.00075 -0.00142 0.00794
Ca2 0.00026 0.00083 -0.00441
Ca3 0.00057 -0.00150 -0.01089
Ca4 0.00157 -0.00543 -0.00837
Ge1 -0.00004 -0.00110 -0.00905
Ge2 -0.00282 -0.01323 0.01546
Ge3 -0.00095 0.00683 -0.00730
Ge4 -0.00433 0.00573 -0.01525
Ge5 -0.00495 -0.01732 0.00489
Ge6 0.00127 -0.00109 -0.00552

Ca1 moved by 0.01500 0.00000 -0.00001
F1 -0.00107 -0.00088 -0.00190
F2 -0.00090 0.00355 -0.00171
F3 0.00059 -0.00032 0.00133
F4 -0.00090 0.00188 0.00023
F5 0.00154 -0.00207 -0.00144
F6 -0.00049 -0.00019 -0.00130
F7 0.00047 -0.00016 0.00067
F8 -0.00245 -0.00079 0.00055
F9 -0.00084 0.00044 0.00073
F10 -0.00320 0.00039 0.00101
F11 0.00609 -0.01653 0.00030
F12 0.00073 -0.00148 -0.00060
F13 -0.00117 -0.00073 0.00073
F14 0.00094 -0.00132 -0.00120
F15 -0.00073 0.00133 0.00043
F16 0.00060 0.00107 0.00025
F17 0.00105 0.00017 -0.00215
F18 -0.00126 0.00025 0.00335
F19 0.00155 0.00135 -0.00916
F20 -0.00158 0.00153 -0.00262
F21 -0.00143 -0.00271 0.00051
F22 0.00819 0.01442 0.00518
F23 0.00099 -0.00082 0.00162
F24 -0.00050 0.00036 -0.00140
F25 -0.00197 0.00133 0.00039
F26 0.00081 0.00041 -0.00077
F27 -0.00090 -0.00108 0.00085
F28 0.00129 -0.00084 -0.00073
F29 0.00181 0.00323 -0.00106
F30 0.00549 -0.00863 0.01664
F31 -0.00271 -0.00137 0.00017
F32 0.01463 0.01737 0.00182
F33 0.00757 0.00495 -0.01442
F34 -0.00066 -0.00109 -0.00056
F35 0.00196 0.00136 -0.00047
F36 0.00221 -0.00357 -0.00258
K1 -0.00168 -0.00104 0.00021
K2 -0.00040 0.00047 0.00057
K3 -0.00044 -0.00009 -0.00134
K4 0.00009 -0.00028 -0.00237
Ca1 -0.11542 0.00442 -0.00488
Ca2 0.00033 0.00053 0.00114
Ca3 -0.00167 -0.00037 -0.00086
Ca4 -0.00081 0.00068 -0.00099
Ge1 0.00025 0.00007 0.00072
Ge2 0.02871 -0.00237 0.01139
Ge3 0.02330 -0.00424 0.00553
Ge4 -0.00158 0.00001 -0.00089
Ge5 0.03222 -0.00864 -0.00233
Ge6 0.00143 0.00003 0.00137

Ca1 moved by -0.01500 0.00000 0.00001
F1 -0.00097 -0.00080 -0.00157
F2 -0.00035 -0.00151 0.00060
F3 0.00060 -0.00031 0.00127
F4 -0.00029 -0.00125 -0.00282
F5 -0.00023 0.00249 0.00397
F6 -0.00069 -0.00043 -0.00131
F7 0.00046 -0.00058 0.00193
F8 0.00044 0.00251 -0.00407
F9 -0.00086 0.00039 0.00082
F10 0.00151 -0.00121 0.00054
F11 -0.00727 0.01650 -0.00325
F12 0.00052 -0.00124 -0.00030
F13 -0.00139 -0.00090 0.00071
F14 0.00089 -0.00090 -0.00065
F15 -0.00052 0.00139 0.00046
F16 0.00049 0.00095 0.00066
F17 -0.00228 -0.00287 0.00303
F18 0.00217 0.00049 -0.00076
F19 -0.00445 0.00056 0.01126
F20 0.00340 0.00069 0.00077
F21 0.00250 0.00069 0.00041
F22 -0.00545 -0.01182 -0.00109
F23 0.00105 -0.00086 0.00186
F24 -0.00043 0.00037 -0.00120
F25 -0.00201 0.00141 0.00048
F26 0.00090 0.00041 -0.00078
F27 -0.00093 -0.00114 0.00100
F28 0.00128 -0.00078 -0.00070
F29 0.00077 -0.00163 -0.00037
F30 -0.00360 0.00730 -0.01774
F31 0.00092 0.00362 0.00169
F32 -0.02080 -0.02185 -0.00090
F33 -0.00530 -0.00173 0.01237
F34 -0.00043 -0.00093 -0.00035
F35 0.00203 0.00137 -0.00040
F36 0.00178 0.00083 0.00170
K1 0.00082 -0.00002 0.00084
K2 -0.00046 0.00059 0.00050
K3 0.00131 -0.00097 0.00026
K4 0.00074 0.00135 0.00129
Ca1 0.11711 -0.00516 0.00687
Ca2 0.00028 0.00043 0.00089
Ca3 0.00108 -0.00063 -0.00116
Ca4 0.00020 0.00029 -0.00103
Ge1 -0.00025 -0.00006 -0.00071
Ge2 -0.02847 0.00251 -0.01166
Ge3 -0.02597 0.00435 -0.00777
Ge4 -0.00115 -0.00001 -0.00153
Ge5 -0.02997 0.00818 0.00487
Ge6 0.00131 -0.00004 0.00105

Ca1 moved by 0.00000 0.01500 0.00000
F1 -0.00065 -0.00026 -0.00072
F2 -0.00442 0.01715 0.00203
F3 0.00066 0.00016 0.00138
F4 -0.00135 -0.00158 -0.00425
F5 -0.00052 0.01112 0.00611
F6 -0.00054 -0.00229 -0.00202
F7 0.00104 -0.00188 0.00527
F8 0.00231 -0.00731 0.00531
F9 -0.00061 -0.00052 0.00087
F10 -0.00289 -0.00876 -0.00278
F11 -0.01344 0.03280 -0.00104
F12 0.00022 -0.00111 0.00059
F13 -0.00123 -0.00111 0.00013
F14 0.00136 -0.00219 -0.00269
F15 -0.00058 0.00005 0.00159
F16 0.00017 -0.00083 0.00087
F17 -0.00223 -0.00202 0.00649
F18 0.00052 0.00196 0.00385
F19 -0.00860 0.01161 0.00601
F20 0.00235 0.00548 -0.00701
F21 0.00347 -0.00558 0.00496
F22 0.01207 0.02008 0.00342
F23 0.00101 -0.00125 0.00163
F24 -0.00036 0.00013 -0.00080
F25 -0.00225 0.00202 0.00068
F26 0.00107 0.00117 -0.00065
F27 -0.00091 -0.00107 0.00100
F28 0.00110 -0.00059 -0.00017
F29 -0.00224 -0.01093 0.00406
F30 -0.01079 0.01898 -0.01535
F31 0.00246 -0.01072 -0.00189
F32 0.02335 0.01755 0.00081
F33 0.00844 0.01226 -0.00434
F34 -0.00010 -0.00026 0.00049
F35 0.00119 -0.00050 0.00004
F36 0.00453 -0.00794 -0.00438
K1 -0.00008 0.01348 0.00141
K2 -0.00042 0.00127 0.00088
K3 0.00082 -0.00471 -0.00162
K4 -0.00039 -0.00260 0.00544
Ca1 0.00516 -0.16128 0.02274
Ca2 0.00025 -0.00036 0.00053
Ca3 -0.00043 0.01380 -0.00424
Ca4 -0.00011 0.00293 -0.00506
Ge1 -0.00060 0.00203 -0.00535
Ge2 -0.00763 -0.01202 -0.03595
Ge3 0.00475 0.00970 0.02874
Ge4 -0.00126 0.00375 0.00045
Ge5 -0.01482 0.05179 -0.01758
Ge6 0.00117 -0.00156 0.00005

Ca1 moved by 0.00000 -0.01500 0.00000
F1 -0.00139 -0.00142 -0.00276
F2 0.00331 -0.01507 -0.00300
F3 0.00053 -0.00079 0.00122
F4 0.00016 0.00226 0.00166
F5 0.00233 -0.01231 -0.00429
F6 -0.00064 0.00166 -0.00057
F7 -0.00012 0.00113 -0.00269
F8 -0.00432 0.00897 -0.00880
F9 -0.00110 0.00136 0.00069
F10 0.00125 0.00799 0.00425
F11 0.01116 -0.03154 -0.00251
F12 0.00103 -0.00162 -0.00149
F13 -0.00133 -0.00053 0.00131
F14 0.00047 -0.00004 0.00084
F15 -0.00066 0.00266 -0.00072
F16 0.00092 0.00285 0.00004
F17 0.00100 -0.00064 -0.00558
F18 0.00039 -0.00119 -0.00132
F19 0.00581 -0.00992 -0.00432
F20 -0.00054 -0.00325 0.00518
F21 -0.00240 0.00364 -0.00402
F22 -0.00894 -0.01742 0.00086
F23 0.00103 -0.00043 0.00185
F24 -0.00057 0.00060 -0.00181
F25 -0.00174 0.00071 0.00020
F26 0.00064 -0.00034 -0.00090
F27 -0.00092 -0.00114 0.00084
F28 0.00146 -0.00102 -0.00127
F29 0.00480 0.01256 -0.00555
F30 0.01330 -0.02069 0.01489
F31 -0.00428 0.01292 0.00373
F32 -0.02882 -0.02112 0.00011
F33 -0.00702 -0.00950 0.00333
F34 -0.00099 -0.00177 -0.00141
F35 0.00280 0.00324 -0.00091
F36 -0.00055 0.00524 0.00348
K1 -0.00078 -0.01453 -0.00041
K2 -0.00044 -0.00022 0.00019
K3 0.00005 0.00367 0.00052
K4 0.00125 0.00374 -0.00653
Ca1 -0.00453 0.16129 -0.02118
Ca2 0.00036 0.00134 0.00150
Ca3 -0.00017 -0.01480 0.00230
Ca4 -0.00049 -0.00200 0.00303
Ge1 0.00060 -0.00201 0.00539
Ge2 0.00748 0.01156 0.03586
Ge3 -0.00737 -0.00998 -0.03105
Ge4 -0.00147 -0.00373 -0.00290
Ge5 0.01796 -0.05192 0.02027
Ge6 0.00156 0.00155 0.00239

Ca1 moved by 0.00152 0.00000 0.01492
F1 -0.00284 -0.00178 -0.00733
F2 -0.00200 0.00698 0.00431
F3 -0.00057 -0.00088 -0.00429
F4 -0.00178 -0.00465 -0.00600
F5 0.00500 0.00186 0.02442
F6 -0.00097 -0.00011 -0.00316
F7 -0.00060 0.00114 -0.00250
F8 -0.00163 0.00337 0.00252
F9 -0.00077 0.00061 -0.00250
F10 -0.00328 -0.00835 0.00529
F11 0.00953 -0.00710 0.01497
F12 0.00208 -0.00174 -0.00467
F13 -0.00054 -0.00061 -0.00329
F14 0.00182 -0.00365 -0.00454
F15 0.00017 0.00085 -0.00238
F16 0.00025 0.00085 -0.00259
F17 0.00125 0.00466 -0.00367
F18 -0.00259 0.00370 -0.00698
F19 -0.00955 0.00155 0.02436
F20 0.00194 -0.00031 -0.00691
F21 -0.00089 0.00575 -0.00056
F22 0.01507 0.01144 0.01866
F23 -0.00060 0.00012 -0.00286
F24 -0.00171 0.00045 -0.00612
F25 -0.00140 0.00049 -0.00282
F26 0.00115 0.00054 -0.00530
F27 -0.00024 -0.00001 -0.00336
F28 0.00227 -0.00153 -0.00530
F29 0.00092 0.00308 0.00651
F30 0.00984 -0.01122 0.04031
F31 -0.00090 0.00146 0.00766
F32 -0.00392 -0.00179 0.01299
F33 -0.01408 -0.00066 0.01882
F34 -0.00051 0.00003 -0.00432
F35 0.00268 0.00245 -0.00274
F36 0.00296 -0.00573 -0.00167
K1 -0.00053 -0.00377 -0.00643
K2 -0.00058 0.00039 0.00597
K3 -0.00019 -0.00285 0.00938
K4 -0.00137 0.00702 0.00678
Ca1 -0.01781 0.02140 -0.14481
Ca2 0.00044 0.00097 0.01148
Ca3 -0.00029 0.00279 -0.00024
Ca4 -0.00032 -0.00351 0.00881
Ge1 0.00038 -0.00112 0.01326
Ge2 0.01021 -0.03667 0.01949
Ge3 -0.00543 0.03016 0.00914
Ge4 -0.00188 0.00067 0.01046
Ge5 0.01000 -0.01756 -0.04624
Ge6 0.00185 0.00089 0.01795

Ca1 moved by -0.00152 0.00000 -0.01492
F1 0.00081 0.00009 0.00387
F2 0.00041 -0.00513 -0.00663
F3 0.00176 0.00025 0.00688
F4 0.00060 0.00525 0.00343
F5 -0.00374 -0.00145 -0.02192
F6 -0.00022 -0.00050 0.00053
F7 0.00153 -0.00185 0.00512
F8 -0.00036 -0.00172 -0.00590
F9 -0.00093 0.00022 0.00404
F10 0.00159 0.00749 -0.00370
F11 -0.01075 0.00675 -0.01775
F12 -0.00084 -0.00097 0.00378
F13 -0.00202 -0.00101 0.00473
F14 0.00001 0.00146 0.00270
F15 -0.00143 0.00188 0.00329
F16 0.00084 0.00117 0.00352
F17 -0.00248 -0.00743 0.00454
F18 0.00353 -0.00299 0.00956
F19 0.00583 0.00078 -0.02136
F20 -0.00016 0.00246 0.00508
F21 0.00196 -0.00776 0.00143
F22 -0.01241 -0.00908 -0.01490
F23 0.00263 -0.00180 0.00633
F24 0.00078 0.00029 0.00353
F25 -0.00259 0.00224 0.00370
F26 0.00056 0.00029 0.00376
F27 -0.00159 -0.00221 0.00521
F28 0.00030 -0.00010 0.00387
F29 0.00164 -0.00148 -0.00790
F30 -0.00713 0.00889 -0.04049
F31 -0.00091 0.00067 -0.00583
F32 0.00008 -0.00087 -0.01204
F33 0.01646 0.00382 -0.02057
F34 -0.00058 -0.00203 0.00340
F35 0.00131 0.00029 0.00186
F36 0.00102 0.00298 0.00083
K1 -0.00033 0.00273 0.00754
K2 -0.00028 0.00068 -0.00491
K3 0.00104 0.00177 -0.01038
K4 0.00227 -0.00602 -0.00791
Ca1 0.01762 -0.02327 0.14631
Ca2 0.00017 -0.00001 -0.00946
Ca3 -0.00031 -0.00375 -0.00186
Ca4 -0.00027 0.00450 -0.01082
Ge1 -0.00038 0.00110 -0.01329
Ge2 -0.01052 0.03711 -0.01940
Ge3 0.00264 -0.02993 -0.01174
Ge4 -0.00085 -0.00069 -0.01286
Ge5 -0.00716 0.01780 0.04829
Ge6 0.00088 -0.00088 -0.01552

Ge1 moved by 0.01500 0.00000 -0.00001
F1 -0.00090 -0.00066 -0.00139
F2 -0.00057 0.00106 -0.00046
F3 -0.00111 0.00191 0.00189
F4 -0.00230 0.00253 -0.00070
F5 0.00060 0.00024 0.00087
F6 -0.00059 -0.00040 -0.00171
F7 0.05223 -0.02195 0.06620
F8 0.00017 -0.00070 0.00244
F9 0.00024 0.00085 -0.00143
F10 -0.00116 -0.00053 0.00077
F11 -0.00048 -0.00028 -0.00127
F12 0.11046 -0.05343 -0.05246
F13 -0.00085 -0.00153 -0.00043
F14 0.00113 -0.00101 -0.00049
F15 0.11869 -0.05708 -0.05813
F16 0.06637 0.07744 0.00158
F17 -0.00058 -0.00130 0.00043
F18 0.00044 0.00046 0.00133
F19 -0.00176 0.00141 0.00084
F20 0.00118 0.00034 -0.00002
F21 0.00052 -0.00096 0.00046
F22 0.00113 0.00102 0.00208
F23 0.00218 -0.00237 0.00587
F24 0.05127 -0.02181 0.06589
F25 0.00060 0.00191 -0.00011
F26 0.00054 0.00031 -0.00078
F27 -0.00066 -0.00187 0.00184
F28 0.00080 -0.00021 -0.00060
F29 0.00173 0.00010 -0.00188
F30 0.00195 0.00003 -0.00300
F31 -0.00070 0.00121 0.00137
F32 -0.00186 -0.00185 0.00066
F33 0.00067 0.00143 -0.00046
F34 0.06637 0.07971 0.00093
F35 0.00213 0.00089 -0.00022
F36 0.00461 -0.00083 -0.00099
K1 -0.00039 -0.00047 0.00056
K2 0.00640 -0.00574 0.00269
K3 0.00730 -0.00668 0.00157
K4 0.00047 0.00060 -0.00052
Ca1 0.00055 -0.00109 0.00136
Ca2 0.02882 0.00809 0.00863
Ca3 0.02836 0.00696 0.00636
Ca4 -0.00006 -0.00011 -0.00067
Ge1 -0.53512 -0.00545 -0.04484
Ge2 -0.00002 -0.00019 -0.00007
Ge3 -0.00160 -0.00164 -0.00336
Ge4 -0.00550 0.00164 -0.00107
Ge5 -0.00280 0.00164 0.00134
Ge6 0.00115 -0.00164 -0.00094

Ge1 moved by 0.00000 0.01500 0.00000
F1 -0.00149 -0.00458 -0.00292
F2 -0.00048 0.00063 -0.00085
F3 -0.00249 -0.01117 -0.00514
F4 -0.00369 -0.01058 -0.00767
F5 0.00057 0.00125 0.00151
F6 -0.00062 0.00061 -0.00106
F7 -0.01378 0.05707 -0.03606
F8 -0.00312 0.00654 -0.00408
F9 -0.00188 0.00214 0.00413
F10 -0.00070 -0.00291 -0.00283
F11 -0.00056 -0.00102 -0.00204
F12 -0.06264 0.07030 0.03277
F13 0.00072 0.00326 -0.00123
F14 0.00098 -0.00040 -0.00147
F15 -0.06117 0.07274 0.03207
F16 0.07547 0.17129 0.00176
F17 -0.00064 -0.00165 0.00005
F18 0.00036 -0.00029 0.00055
F19 -0.00013 -0.00429 0.00190
F20 -0.00234 -0.01180 0.00561
F21 0.00061 -0.00140 0.00007
F22 0.00055 -0.00289 0.00058
F23 -0.00108 0.00485 -0.00056
F24 -0.01476 0.05861 -0.03890
F25 0.00287 -0.00957 -0.00758
F26 0.00104 -0.00203 -0.00439
F27 -0.00414 -0.01395 0.00738
F28 0.00245 -0.00591 0.00043
F29 0.00329 0.00488 -0.00270
F30 -0.00018 0.00135 0.00257
F31 -0.00085 0.00181 0.00036
F32 -0.00219 -0.00067 0.00069
F33 0.00061 0.00108 -0.00084
F34 0.08397 0.18357 0.00174
F35 0.00179 0.00205 -0.00018
F36 0.00685 -0.01230 -0.00836
K1 -0.00049 -0.00073 0.00165
K2 -0.00268 0.01968 -0.01250
K3 -0.00193 0.01869 -0.01368
K4 0.00037 0.00033 0.00058
Ca1 0.00037 0.00152 -0.00012
Ca2 0.00281 -0.01146 0.03785
Ca3 0.00213 -0.01213 0.03581
Ca4 -0.00024 0.00252 -0.00212
Ge1 -0.00583 -0.60748 -0.02431
Ge2 0.00019 0.00139 0.00204
Ge3 -0.00173 0.02825 0.00509
Ge4 0.00008 -0.00767 -0.00293
Ge5 0.00283 -0.00772 -0.00042
Ge6 0.00094 0.02821 0.00769

Ge1 moved by 0.00152 0.00000 0.01492
F1 -0.00235 -0.00259 -0.00530
F2 -0.00102 0.00133 -0.00613
F3 0.00145 -0.00470 0.00716
F4 0.00025 -0.00409 0.00450
F5 -0.00133 0.00192 -0.00755
F6 -0.00252 0.00129 -0.01013
F7 0.06540 -0.04578 0.18546
F8 -0.00384 0.00289 -0.01457
F9 -0.00100 0.00447 -0.00816
F10 -0.00240 -0.00551 -0.00241
F11 -0.00233 -0.00009 -0.00831
F12 -0.05350 0.02808 0.07055
F13 0.00026 -0.00078 -0.00959
F14 0.00240 -0.00366 -0.00896
F15 -0.05310 0.02990 0.07164
F16 0.01613 0.01569 0.04875
F17 0.00174 0.00024 -0.00580
F18 -0.00140 0.00064 -0.00571
F19 -0.00128 0.00092 0.00014
F20 0.00069 -0.00010 0.00238
F21 0.00007 -0.00068 -0.00522
F22 -0.00033 -0.00091 -0.00186
F23 -0.00177 0.00120 -0.01116
F24 0.07319 -0.05035 0.19949
F25 0.00200 -0.00769 -0.00077
F26 -0.00070 -0.00471 -0.00393
F27 -0.00115 -0.00234 0.00427
F28 0.00128 -0.00069 -0.00125
F29 0.00284 0.00085 -0.01100
F30 0.00072 0.00362 -0.00970
F31 0.00057 -0.00144 -0.00711
F32 -0.00004 0.00218 -0.00520
F33 0.00298 0.00297 -0.00669
F34 0.01422 0.01223 0.04750
F35 0.00395 0.00493 -0.00608
F36 0.00596 -0.01036 -0.00167
K1 -0.00063 0.00126 0.00960
K2 0.00379 -0.00859 -0.01505
K3 0.00464 -0.00969 -0.01598
K4 0.00024 0.00233 0.00853
Ca1 0.00105 -0.00587 0.01426
Ca2 0.01482 0.03712 0.02003
Ca3 0.01393 0.03585 0.01804
Ca4 0.00045 -0.00494 0.01222
Ge1 -0.09957 -0.02452 -0.62057
Ge2 -0.00006 -0.00205 0.02177
Ge3 -0.00364 0.01057 -0.00110
Ge4 -0.00140 -0.00548 0.03356
Ge5 0.00132 -0.00544 0.03588
Ge6 -0.00094 0.01061 0.00118

Ge3 moved by 0.01500 0.00000 -0.00001
F1 -0.00106 -0.00077 -0.00182
F2 -0.00033 0.00124 -0.00024
F3 0.00044 0.00018 0.00080
F4 0.06685 0.01614 0.05294
F5 0.00093 0.00026 0.00087
F6 -0.00060 -0.00033 -0.00129
F7 -0.00077 -0.00051 0.00115
F8 0.00039 0.00009 -0.00237
F9 -0.00079 0.00030 0.00066
F10 0.06135 0.05333 -0.04841
F11 0.00060 0.00045 0.00220
F12 0.00027 -0.00101 -0.00020
F13 -0.00133 -0.00090 0.00075
F14 0.00092 -0.00116 -0.00091
F15 0.00195 0.00056 0.00115
F16 -0.00141 0.00163 0.00258
F17 -0.00088 -0.00139 0.00088
F18 0.00056 0.00050 0.00070
F19 0.09159 -0.07338 -0.02586
F20 0.06535 0.06052 -0.05420
F21 0.00108 -0.00071 0.00018
F22 0.08303 0.02006 0.08565
F23 0.00103 -0.00094 0.00178
F24 -0.00019 -0.00016 -0.00084
F25 -0.00218 0.00159 0.00063
F26 0.00086 0.00057 -0.00089
F27 -0.00104 -0.00078 0.00104
F28 0.00113 -0.00059 -0.00108
F29 0.00034 0.00282 -0.00251
F30 0.00026 -0.00279 -0.00174
F31 0.00025 0.00011 0.00151
F32 -0.00049 0.00007 0.00222
F33 0.00189 0.00043 -0.00387
F34 -0.00044 -0.00241 0.00031
F35 0.00203 0.00138 -0.00050
F36 0.08733 -0.07251 -0.03234
K1 0.00155 -0.00120 -0.00010
K2 -0.00182 0.00140 0.00364
K3 0.00773 -0.00620 0.00518
K4 0.00045 0.00083 -0.00045
Ca1 0.02495 0.00549 -0.00562
Ca2 0.00009 0.00038 0.00051
Ca3 0.03077 0.01607 0.00452
Ca4 -0.00024 0.00029 -0.00054
Ge1 -0.00022 -0.00040 -0.00227
Ge2 -0.00416 -0.00147 0.00035
Ge3 -0.51408 -0.01692 0.01213
Ge4 -0.00140 0.00024 -0.00117
Ge5 -0.00457 0.00031 0.00329
Ge6 0.00209 -0.00072 0.00154

Ge3 moved by -0.01500 0.00000 0.00001
F1 -0.00097 -0.00092 -0.00165
F2 -0.00076 0.00078 -0.00068
F3 0.00075 -0.00081 0.00179
F4 -0.06523 -0.01378 -0.05089
F5 0.00027 0.00039 0.00169
F6 -0.00058 -0.00029 -0.00132
F7 0.00169 -0.00022 0.00145
F8 -0.00242 0.00160 -0.00111
F9 -0.00092 0.00053 0.00089
F10 -0.06207 -0.05112 0.04772
F11 -0.00151 -0.00118 -0.00477
F12 0.00097 -0.00171 -0.00070
F13 -0.00124 -0.00073 0.00069
F14 0.00091 -0.00106 -0.00094
F15 -0.00320 0.00216 -0.00025
F16 0.00250 0.00039 -0.00166
F17 -0.00036 -0.00132 0.00001
F18 0.00037 0.00024 0.00189
F19 -0.08881 0.06821 0.02446
F20 -0.06336 -0.06036 0.05423
F21 0.00002 -0.00130 0.00073
F22 -0.08405 -0.02027 -0.08846
F23 0.00100 -0.00074 0.00170
F24 -0.00074 0.00089 -0.00176
F25 -0.00181 0.00115 0.00025
F26 0.00085 0.00026 -0.00066
F27 -0.00079 -0.00143 0.00081
F28 0.00144 -0.00104 -0.00036
F29 0.00223 -0.00122 0.00108
F30 0.00144 0.00197 0.00019
F31 -0.00208 0.00211 0.00034
F32 -0.00350 -0.00281 -0.00134
F33 -0.00062 0.00232 0.00296
F34 -0.00065 0.00039 -0.00123
F35 0.00196 0.00135 -0.00037
F36 -0.08782 0.07658 0.03417
K1 -0.00242 0.00015 0.00115
K2 0.00095 -0.00034 -0.00257
K3 -0.00690 0.00500 -0.00614
K4 0.00041 0.00024 -0.00063
Ca1 -0.02430 -0.00658 0.00750
Ca2 0.00052 0.00059 0.00152
Ca3 -0.03144 -0.01669 -0.00647
Ca4 -0.00036 0.00068 -0.00148
Ge1 0.00023 0.00040 0.00228
Ge2 0.00414 0.00145 -0.00036
Ge3 0.50964 0.01594 -0.01248
Ge4 -0.00134 -0.00024 -0.00124
Ge5 0.00734 -0.00030 -0.00087
Ge6 0.00064 0.00071 0.00088

Ge3 moved by 0.00000 0.01500 0.00000
F1 -0.00109 -0.00045 -0.00204
F2 -0.00102 0.00197 -0.00272
F3 0.00128 0.00092 0.00443
F4 0.02372 0.05524 0.02053
F5 0.00136 -0.00732 0.00017
F6 -0.00053 -0.00053 -0.00088
F7 -0.00064 -0.01233 -0.00117
F8 0.00369 -0.01469 0.00435
F9 -0.00078 0.00047 0.00012
F10 0.05748 0.11644 -0.06832
F11 -0.00116 0.00676 -0.00337
F12 0.00183 -0.00642 -0.00128
F13 -0.00146 -0.00141 0.00042
F14 0.00110 -0.00180 -0.00136
F15 0.00443 -0.00851 -0.00828
F16 -0.00048 -0.00549 -0.00666
F17 -0.00015 0.00005 -0.00024
F18 0.00021 0.00132 -0.00014
F19 -0.07103 0.10550 0.02404
F20 0.06218 0.13796 -0.08872
F21 -0.00021 0.00188 0.00056
F22 0.02994 0.04874 0.03651
F23 0.00092 -0.00125 0.00108
F24 -0.00120 -0.00315 -0.00430
F25 -0.00192 0.00135 0.00115
F26 0.00073 0.00015 -0.00045
F27 -0.00043 0.00129 0.00033
F28 0.00093 0.00032 -0.00106
F29 -0.00445 -0.01562 0.00744
F30 0.00489 -0.01856 -0.00674
F31 -0.00046 -0.00607 0.00388
F32 -0.00561 -0.01327 -0.00166
F33 0.00361 0.00343 -0.00524
F34 -0.00294 -0.01089 0.00120
F35 0.00218 0.00158 -0.00065
F36 -0.08595 0.12790 0.04080
K1 0.00069 -0.00061 -0.00649
K2 -0.00078 -0.00294 0.00628
K3 -0.00251 0.01034 -0.01762
K4 0.00038 0.00179 0.00055
Ca1 -0.00396 0.00948 0.03162
Ca2 0.00029 0.00423 0.00035
Ca3 0.00831 0.05145 0.01599
Ca4 -0.00027 -0.00107 -0.00012
Ge1 -0.00165 0.02822 0.01088
Ge2 -0.00164 -0.00768 0.00569
Ge3 -0.01790 -0.62433 0.01519
Ge4 -0.00160 0.00116 0.00011
Ge5 0.00106 0.04794 -0.00365
Ge6 0.00065 -0.00345 -0.00055

Ge3 moved by 0.00000 -0.01500 0.00000
F1 -0.00094 -0.00124 -0.00142
F2 -0.00006 0.00001 0.00180
F3 -0.00009 -0.00157 -0.00184
F4 -0.02472 -0.05500 -0.02293
F5 -0.00014 0.00796 0.00243
F6 -0.00065 -0.00008 -0.00172
F7 0.00155 0.01161 0.00369
F8 -0.00571 0.01634 -0.00777
F9 -0.00093 0.00037 0.00143
F10 -0.05380 -0.11137 0.06406
F11 0.00023 -0.00750 0.00073
F12 -0.00057 0.00370 0.00035
F13 -0.00111 -0.00022 0.00102
F14 0.00073 -0.00041 -0.00049
F15 -0.00565 0.01120 0.00908
F16 0.00159 0.00756 0.00755
F17 -0.00108 -0.00276 0.00111
F18 0.00071 -0.00059 0.00273
F19 0.07538 -0.10922 -0.02552
F20 -0.06546 -0.14173 0.09459
F21 0.00129 -0.00388 0.00035
F22 -0.02767 -0.04621 -0.03268
F23 0.00111 -0.00043 0.00238
F24 0.00027 0.00389 0.00168
F25 -0.00206 0.00137 -0.00028
F26 0.00098 0.00067 -0.00110
F27 -0.00140 -0.00351 0.00153
F28 0.00164 -0.00194 -0.00037
F29 0.00705 0.01721 -0.00882
F30 -0.00314 0.01781 0.00530
F31 -0.00138 0.00829 -0.00198
F32 0.00160 0.01052 0.00260
F33 -0.00234 -0.00070 0.00432
F34 0.00185 0.00888 -0.00215
F35 0.00181 0.00116 -0.00023
F36 0.08196 -0.12374 -0.03807
K1 -0.00156 -0.00050 0.00753
K2 -0.00007 0.00396 -0.00524
K3 0.00345 -0.01137 0.01668
K4 0.00048 -0.00070 -0.00164
Ca1 0.00459 -0.01020 -0.02965
Ca2 0.00032 -0.00325 0.00171
Ca3 -0.00853 -0.05226 -0.01784
Ca4 -0.00034 0.00203 -0.00190
Ge1 0.00161 -0.02824 -0.01074
Ge2 0.00163 0.00771 -0.00561
Ge3 0.01498 0.62205 -0.02103
Ge4 -0.00113 -0.00117 -0.00253
Ge5 0.00168 -0.04797 0.00586
Ge6 0.00209 0.00348 0.00296

Ge3 moved by 0.00152 0.00000 0.01492
F1 -0.00378 -0.00242 -0.00977
F2 -0.00014 -0.00216 -0.00656
F3 -0.00110 0.00105 -0.00656
F4 0.06498 0.01919 0.12072
F5 0.00103 -0.00221 0.00198
F6 -0.00201 0.00078 -0.00772
F7 0.00247 -0.00023 0.00824
F8 0.00353 -0.00133 0.01003
F9 -0.00038 -0.00022 -0.00486
F10 -0.03253 -0.04738 0.09392
F11 -0.00188 -0.00171 -0.01529
F12 0.00154 -0.00180 -0.00259
F13 0.00003 0.00042 -0.00487
F14 0.00172 -0.00249 -0.00591
F15 0.00015 -0.00403 0.00181
F16 -0.00156 -0.00617 0.00034
F17 0.00257 0.00057 -0.00804
F18 -0.00155 0.00035 -0.00759
F19 -0.02745 0.02442 0.05734
F20 -0.05280 -0.08988 0.12160
F21 -0.00079 0.00100 -0.00692
F22 0.09615 0.03113 0.16314
F23 -0.00115 0.00054 -0.00446
F24 -0.00160 -0.00079 -0.00605
F25 -0.00190 0.00187 -0.00371
F26 0.00143 0.00136 -0.00669
F27 0.00071 0.00147 -0.00710
F28 0.00301 -0.00200 -0.00810
F29 0.00000 0.00111 0.00787
F30 0.00154 -0.00566 0.00779
F31 -0.00207 0.00416 0.00310
F32 -0.00555 -0.00858 0.00347
F33 0.00285 -0.00024 -0.01020
F34 0.00064 0.00204 -0.00229
F35 0.00292 0.00274 -0.00475
F36 -0.02284 0.02575 0.05028
K1 -0.00041 -0.00637 0.00658
K2 -0.00033 0.00465 0.01484
K3 0.00363 -0.01681 -0.00403
K4 0.00023 0.00263 0.00622
Ca1 0.00940 0.02979 0.01021
Ca2 0.00061 -0.00121 0.01258
Ca3 -0.00078 0.01989 -0.04747
Ca4 -0.00012 -0.00069 0.01574
Ge1 -0.00217 0.00633 -0.00005
Ge2 -0.00027 0.00148 0.03466
Ge3 -0.03922 0.01803 -0.58746
Ge4 -0.00132 -0.00128 0.01842
Ge5 0.00282 0.00476 -0.01795
Ge6 0.00179 -0.00184 0.02605

Ge3 moved by -0.00152 0.00000 -0.01492
F1 0.00175 0.00074 0.00631
F2 -0.00097 0.00421 0.00564
F3 0.00229 -0.00166 0.00914
F4 -0.05868 -0.01500 -0.11491
F5 0.00016 0.00286 0.00052
F6 0.00083 -0.00140 0.00511
F7 -0.00152 -0.00048 -0.00559
F8 -0.00558 0.00304 -0.01354
F9 -0.00132 0.00104 0.00641
F10 0.03308 0.04956 -0.09333
F11 0.00090 0.00103 0.01281
F12 -0.00031 -0.00091 0.00173
F13 -0.00259 -0.00205 0.00631
F14 0.00011 0.00027 0.00407
F15 -0.00141 0.00673 -0.00086
F16 0.00265 0.00815 0.00063
F17 -0.00381 -0.00329 0.00895
F18 0.00248 0.00039 0.01019
F19 0.02462 -0.02245 -0.05519
F20 0.05107 0.08654 -0.12049
F21 0.00188 -0.00302 0.00786
F22 -0.10482 -0.03379 -0.17159
F23 0.00319 -0.00223 0.00793
F24 0.00069 0.00152 0.00348
F25 -0.00209 0.00089 0.00459
F26 0.00029 -0.00052 0.00515
F27 -0.00253 -0.00367 0.00892
F28 -0.00044 0.00038 0.00666
F29 0.00260 0.00053 -0.00937
F30 0.00018 0.00483 -0.00938
F31 0.00025 -0.00198 -0.00131
F32 0.00156 0.00588 -0.00265
F33 -0.00157 0.00303 0.00932
F34 -0.00172 -0.00404 0.00141
F35 0.00107 -0.00002 0.00388
F36 0.02708 -0.02886 -0.05200
K1 -0.00047 0.00536 -0.00549
K2 -0.00051 -0.00353 -0.01372
K3 -0.00271 0.01565 0.00286
K4 0.00063 -0.00157 -0.00730
Ca1 -0.00882 -0.03092 -0.00800
Ca2 0.00000 0.00215 -0.01058
Ca3 0.00016 -0.02108 0.04522
Ca4 -0.00048 0.00167 -0.01778
Ge1 0.00215 -0.00631 -0.00011
Ge2 0.00025 -0.00155 -0.03481
Ge3 0.04105 -0.01443 0.58674
Ge4 -0.00141 0.00130 -0.02085
Ge5 -0.00009 -0.00477 0.02057
Ge6 0.00095 0.00180 -0.02361
```

### The stretched cell

Its vectors, as rows in Å, are:

```
 4.8451   0.0000   0.0029
 0.0000   9.2602   0.0000
 1.6054   0.0000  15.6301
```

It returned this stress in GPa, positive in tension:

```
0.5059  0.0000  0.0010
0.0000  0.5030  0.0000
0.0010  0.0000  0.5015
```

So its pressure is -0.5028 GPa from the relaxed cell's -0.0007, at a volume +1.20% from it. The largest force left on an atom is 2.4 meV/Å. Its displaced cells returned these forces in eV/Å, with the shifts in Å:

```
at rest
F1 -0.00090 -0.00087 -0.00173
F2 -0.00053 0.00094 -0.00050
F3 0.00052 -0.00016 0.00132
F4 -0.00052 0.00016 -0.00132
F5 0.00052 0.00016 0.00132
F6 -0.00052 -0.00016 -0.00132
F7 0.00048 -0.00029 0.00125
F8 -0.00090 0.00087 -0.00173
F9 -0.00080 0.00041 0.00065
F10 -0.00080 -0.00041 0.00065
F11 -0.00048 -0.00029 -0.00125
F12 0.00062 -0.00130 -0.00047
F13 -0.00136 -0.00071 0.00071
F14 0.00089 -0.00105 -0.00082
F15 -0.00062 0.00130 0.00047
F16 0.00053 0.00094 0.00050
F17 -0.00062 -0.00130 0.00047
F18 0.00048 0.00029 0.00125
F19 -0.00136 0.00071 0.00071
F20 0.00089 0.00105 -0.00082
F21 0.00053 -0.00094 0.00050
F22 0.00090 0.00087 0.00173
F23 0.00090 -0.00087 0.00173
F24 -0.00048 0.00029 -0.00125
F25 -0.00207 0.00119 0.00036
F26 0.00080 0.00041 -0.00065
F27 -0.00089 -0.00105 0.00082
F28 0.00136 -0.00071 -0.00071
F29 0.00136 0.00071 -0.00071
F30 0.00080 -0.00041 -0.00065
F31 -0.00089 0.00105 0.00082
F32 -0.00207 -0.00119 0.00036
F33 0.00062 0.00130 -0.00047
F34 -0.00053 -0.00094 -0.00050
F35 0.00207 0.00119 -0.00036
F36 0.00207 -0.00119 -0.00036
K1 -0.00037 -0.00042 0.00052
K2 -0.00037 0.00042 0.00052
K3 0.00037 -0.00042 -0.00052
K4 0.00037 0.00042 -0.00052
Ca1 0.00036 -0.00048 0.00107
Ca2 0.00036 0.00048 0.00107
Ca3 -0.00036 -0.00048 -0.00107
Ca4 -0.00036 0.00048 -0.00107
Ge1 0.00000 0.00000 0.00000
Ge2 0.00000 0.00000 0.00000
Ge3 -0.00133 -0.00005 -0.00117
Ge4 -0.00133 0.00005 -0.00117
Ge5 0.00133 -0.00005 0.00117
Ge6 0.00133 0.00005 0.00117

F1 moved by 0.01500 0.00000 0.00001
F1 -0.14220 -0.04876 -0.11313
F2 -0.00044 0.00017 0.00018
F3 0.00175 0.00066 0.00386
F4 -0.00034 0.00019 -0.00042
F5 0.00065 0.00005 0.00189
F6 -0.00146 0.00194 -0.00182
F7 0.00069 -0.00026 0.00201
F8 -0.00064 0.00070 -0.00098
F9 -0.00188 0.00285 -0.00126
F10 -0.00085 -0.00046 0.00135
F11 -0.00025 -0.00060 0.00008
F12 0.00030 -0.00092 -0.00006
F13 -0.00059 0.00065 -0.00082
F14 0.00066 -0.00034 -0.00170
F15 -0.00080 0.00138 0.00097
F16 0.00047 0.00069 0.00096
F17 -0.00309 -0.00133 0.00277
F18 0.00521 -0.00050 0.00049
F19 -0.00154 0.00085 0.00149
F20 0.00075 0.00084 -0.00005
F21 0.00083 -0.00113 0.00187
F22 0.00121 0.00106 0.00263
F23 -0.00012 0.00065 0.00006
F24 -0.00034 0.00066 -0.00133
F25 -0.00845 0.00141 -0.00112
F26 0.02085 0.02062 0.00443
F27 -0.00465 -0.00350 0.00559
F28 0.04404 -0.01389 0.00459
F29 0.00122 0.00061 -0.00006
F30 0.00077 -0.00041 -0.00005
F31 -0.00100 0.00130 0.00138
F32 -0.00219 -0.00137 0.00081
F33 0.00035 0.00090 0.00018
F34 -0.00036 -0.00053 0.00006
F35 0.00437 0.00326 -0.00194
F36 0.00199 -0.00111 0.00015
K1 -0.00036 -0.00103 -0.00038
K2 -0.00066 0.00134 0.00008
K3 0.00040 -0.00052 -0.00156
K4 -0.00021 0.00173 -0.00032
Ca1 0.00030 -0.00010 -0.00075
Ca2 -0.00107 -0.00290 0.00054
Ca3 -0.00039 -0.00047 -0.00265
Ca4 0.00602 0.01014 0.01148
Ge1 0.00012 -0.00047 -0.00133
Ge2 0.00121 0.00212 -0.00289
Ge3 -0.00136 -0.00012 -0.00390
Ge4 -0.00001 -0.00470 0.00317
Ge5 0.00135 0.00006 -0.00096
Ge6 0.07973 0.02852 0.08642

F1 moved by -0.01500 0.00000 -0.00001
F1 0.14355 0.04814 0.11555
F2 -0.00060 0.00170 -0.00118
F3 -0.00067 -0.00098 -0.00124
F4 -0.00070 0.00012 -0.00220
F5 0.00039 0.00026 0.00075
F6 0.00040 -0.00222 -0.00082
F7 0.00029 -0.00035 0.00050
F8 -0.00116 0.00105 -0.00247
F9 0.00024 -0.00203 0.00253
F10 -0.00075 -0.00037 -0.00004
F11 -0.00079 -0.00015 -0.00254
F12 0.00093 -0.00169 -0.00086
F13 -0.00213 -0.00205 0.00221
F14 0.00112 -0.00176 0.00006
F15 -0.00043 0.00123 -0.00004
F16 0.00058 0.00118 0.00005
F17 0.00184 -0.00131 -0.00190
F18 -0.00416 0.00118 0.00215
F19 -0.00118 0.00057 -0.00005
F20 0.00102 0.00126 -0.00156
F21 0.00023 -0.00075 -0.00083
F22 0.00061 0.00069 0.00084
F23 0.00192 -0.00238 0.00337
F24 -0.00064 -0.00003 -0.00117
F25 0.00426 0.00122 0.00206
F26 -0.01960 -0.02041 -0.00587
F27 0.00300 0.00132 -0.00375
F28 -0.04194 0.01300 -0.00664
F29 0.00150 0.00081 -0.00136
F30 0.00083 -0.00042 -0.00125
F31 -0.00078 0.00081 0.00025
F32 -0.00195 -0.00101 -0.00008
F33 0.00087 0.00170 -0.00108
F34 -0.00070 -0.00134 -0.00105
F35 -0.00018 -0.00084 0.00120
F36 0.00214 -0.00127 -0.00086
K1 -0.00047 -0.00001 0.00143
K2 -0.00009 -0.00043 0.00098
K3 0.00036 -0.00038 0.00051
K4 0.00104 -0.00073 -0.00073
Ca1 0.00041 -0.00084 0.00285
Ca2 0.00184 0.00381 0.00164
Ca3 -0.00033 -0.00048 0.00050
Ca4 -0.00619 -0.00845 -0.01306
Ge1 -0.00011 0.00045 0.00132
Ge2 -0.00127 -0.00211 0.00285
Ge3 -0.00129 0.00003 0.00152
Ge4 -0.00265 0.00474 -0.00544
Ge5 0.00131 -0.00015 0.00328
Ge6 -0.07996 -0.03037 -0.09030

F1 moved by 0.00000 0.01500 0.00000
F1 -0.04954 -0.08519 -0.06066
F2 -0.00020 -0.00048 -0.00065
F3 0.00122 -0.00321 0.00334
F4 -0.00047 0.00006 -0.00105
F5 0.00055 0.00025 0.00144
F6 -0.00106 0.00300 -0.00084
F7 0.00073 0.00010 0.00207
F8 -0.00073 0.00084 -0.00117
F9 -0.00148 0.01015 -0.00008
F10 -0.00084 -0.00043 0.00111
F11 -0.00035 -0.00100 0.00005
F12 0.00003 0.00005 0.00068
F13 0.00040 0.00416 -0.00110
F14 0.00062 0.00161 -0.00119
F15 -0.00086 0.00191 0.00085
F16 0.00071 0.00173 0.00060
F17 -0.00280 -0.00273 0.00648
F18 0.00117 -0.00312 0.00080
F19 -0.00143 0.00065 0.00123
F20 0.00074 0.00066 -0.00024
F21 0.00096 -0.00184 0.00218
F22 0.00109 0.00091 0.00235
F23 -0.00062 0.00274 -0.00045
F24 -0.00036 0.00203 -0.00137
F25 -0.00507 0.01740 0.02360
F26 0.02069 0.01340 0.00562
F27 -0.00262 -0.00595 -0.00881
F28 -0.00288 -0.00772 -0.00847
F29 0.00131 0.00078 -0.00023
F30 0.00078 -0.00040 -0.00024
F31 -0.00103 0.00145 0.00132
F32 -0.00214 -0.00125 0.00060
F33 0.00039 0.00055 -0.00013
F34 -0.00036 0.00031 0.00087
F35 0.00406 0.00610 -0.00097
F36 0.00201 -0.00114 -0.00008
K1 -0.00038 -0.00114 -0.00055
K2 -0.00060 0.00050 0.00215
K3 0.00041 -0.00011 -0.00168
K4 0.00075 -0.00067 0.00201
Ca1 0.00031 0.00012 0.00008
Ca2 0.00200 -0.00775 -0.00157
Ca3 -0.00038 -0.00088 -0.00206
Ca4 0.01175 0.01778 0.00715
Ge1 0.00017 -0.00364 -0.00178
Ge2 0.00160 0.00569 -0.00235
Ge3 -0.00125 0.00032 -0.00282
Ge4 -0.00057 -0.01537 0.00092
Ge5 0.00143 -0.00043 -0.00024
Ge6 0.02212 0.04916 0.03331

F1 moved by 0.00000 -0.01500 0.00000
F1 0.04725 0.08264 0.05721
F2 -0.00085 0.00234 -0.00035
F3 -0.00015 0.00295 -0.00069
F4 -0.00056 0.00026 -0.00156
F5 0.00050 0.00006 0.00120
F6 0.00002 -0.00329 -0.00178
F7 0.00025 -0.00072 0.00044
F8 -0.00108 0.00091 -0.00228
F9 -0.00010 -0.00908 0.00133
F10 -0.00077 -0.00039 0.00020
F11 -0.00070 0.00024 -0.00251
F12 0.00120 -0.00267 -0.00160
F13 -0.00311 -0.00554 0.00250
F14 0.00115 -0.00370 -0.00044
F15 -0.00037 0.00070 0.00008
F16 0.00034 0.00013 0.00042
F17 0.00154 0.00008 -0.00548
F18 -0.00013 0.00380 0.00164
F19 -0.00130 0.00077 0.00020
F20 0.00103 0.00144 -0.00137
F21 0.00010 -0.00005 -0.00115
F22 0.00072 0.00084 0.00113
F23 0.00240 -0.00446 0.00387
F24 -0.00063 -0.00141 -0.00114
F25 0.00098 -0.01524 -0.02347
F26 -0.01954 -0.01276 -0.00704
F27 0.00087 0.00372 0.01058
F28 0.00576 0.00609 0.00702
F29 0.00142 0.00064 -0.00118
F30 0.00082 -0.00042 -0.00105
F31 -0.00075 0.00067 0.00031
F32 -0.00200 -0.00113 0.00012
F33 0.00083 0.00205 -0.00079
F34 -0.00069 -0.00219 -0.00188
F35 0.00009 -0.00367 0.00023
F36 0.00213 -0.00124 -0.00062
K1 -0.00046 0.00010 0.00159
K2 -0.00016 0.00044 -0.00112
K3 0.00036 -0.00080 0.00063
K4 0.00006 0.00165 -0.00306
Ca1 0.00040 -0.00106 0.00202
Ca2 -0.00129 0.00865 0.00374
Ca3 -0.00034 -0.00006 -0.00009
Ca4 -0.01161 -0.01613 -0.00853
Ge1 -0.00016 0.00365 0.00178
Ge2 -0.00158 -0.00563 0.00234
Ge3 -0.00140 -0.00042 0.00042
Ge4 -0.00205 0.01536 -0.00324
Ge5 0.00123 0.00033 0.00256
Ge6 -0.01970 -0.04848 -0.03114

F1 moved by 0.00153 0.00000 0.01492
F1 -0.12414 -0.06248 -0.21957
F2 -0.00015 -0.00097 0.00202
F3 0.00350 0.00216 0.00284
F4 0.00002 0.00026 0.00133
F5 0.00094 -0.00031 0.00307
F6 -0.00162 0.00274 -0.00337
F7 0.00108 -0.00023 0.00344
F8 -0.00013 0.00030 0.00048
F9 -0.00113 0.00154 -0.00443
F10 -0.00095 -0.00051 0.00270
F11 0.00006 -0.00067 0.00266
F12 0.00035 -0.00021 0.00047
F13 -0.00014 0.00123 -0.00327
F14 0.00107 -0.00094 -0.00309
F15 -0.00119 0.00154 0.00193
F16 0.00032 -0.00006 0.00187
F17 -0.00387 0.00257 0.01423
F18 -0.00002 -0.00072 0.00556
F19 -0.00194 0.00118 0.00304
F20 0.00046 0.00045 0.00152
F21 0.00002 0.00033 0.00271
F22 0.00182 0.00150 0.00446
F23 -0.00084 0.00143 -0.00252
F24 -0.00052 0.00068 -0.00170
F25 -0.00674 0.02573 0.01654
F26 0.01004 0.00904 -0.00705
F27 0.00412 -0.01194 0.02950
F28 0.02059 -0.01046 -0.00777
F29 0.00094 0.00034 0.00118
F30 0.00072 -0.00043 0.00115
F31 -0.00117 0.00160 0.00238
F32 -0.00249 -0.00186 0.00176
F33 -0.00039 0.00031 0.00222
F34 -0.00031 0.00047 0.00111
F35 0.00524 0.00588 -0.00358
F36 0.00185 -0.00096 0.00117
K1 -0.00038 -0.00200 -0.00172
K2 0.00002 0.00334 -0.00069
K3 0.00034 -0.00073 -0.00351
K4 -0.00054 0.00383 -0.00001
Ca1 0.00018 0.00058 -0.00465
Ca2 0.00250 -0.00696 0.00479
Ca3 -0.00048 -0.00038 -0.00572
Ca4 0.00273 0.00179 0.01628
Ge1 0.00032 -0.00123 -0.00374
Ge2 0.00428 0.00250 -0.01352
Ge3 -0.00139 -0.00037 -0.00936
Ge4 -0.00189 -0.00648 0.01095
Ge5 0.00138 0.00063 -0.00512
Ge6 0.08753 0.03689 0.16104

F1 moved by -0.00153 0.00000 -0.01492
F1 0.13244 0.06479 0.22823
F2 -0.00089 0.00282 -0.00302
F3 -0.00246 -0.00248 -0.00014
F4 -0.00106 0.00006 -0.00395
F5 0.00010 0.00062 -0.00044
F6 0.00057 -0.00303 0.00071
F7 -0.00010 -0.00038 -0.00093
F8 -0.00167 0.00144 -0.00393
F9 -0.00047 -0.00079 0.00569
F10 -0.00065 -0.00031 -0.00140
F11 -0.00111 -0.00008 -0.00511
F12 0.00088 -0.00240 -0.00138
F13 -0.00258 -0.00264 0.00468
F14 0.00071 -0.00117 0.00144
F15 -0.00005 0.00108 -0.00099
F16 0.00074 0.00195 -0.00086
F17 0.00256 -0.00500 -0.01287
F18 0.00104 0.00141 -0.00305
F19 -0.00078 0.00024 -0.00161
F20 0.00131 0.00164 -0.00313
F21 0.00101 -0.00219 -0.00171
F22 -0.00001 0.00025 -0.00099
F23 0.00265 -0.00317 0.00597
F24 -0.00045 -0.00006 -0.00078
F25 0.00278 -0.02405 -0.01622
F26 -0.00836 -0.00814 0.00594
F27 -0.00601 0.01032 -0.02898
F28 -0.01808 0.00912 0.00657
F29 0.00179 0.00108 -0.00260
F30 0.00088 -0.00040 -0.00245
F31 -0.00061 0.00051 -0.00075
F32 -0.00165 -0.00053 -0.00104
F33 0.00162 0.00230 -0.00315
F34 -0.00074 -0.00235 -0.00210
F35 -0.00106 -0.00347 0.00282
F36 0.00229 -0.00142 -0.00189
K1 -0.00045 0.00094 0.00277
K2 -0.00078 -0.00244 0.00170
K3 0.00042 -0.00016 0.00246
K4 0.00135 -0.00280 -0.00101
Ca1 0.00053 -0.00151 0.00676
Ca2 -0.00182 0.00786 -0.00273
Ca3 -0.00024 -0.00058 0.00358
Ca4 -0.00301 -0.00037 -0.01802
Ge1 -0.00033 0.00122 0.00370
Ge2 -0.00421 -0.00246 0.01348
Ge3 -0.00126 0.00027 0.00699
Ge4 -0.00078 0.00658 -0.01320
Ge5 0.00127 -0.00072 0.00746
Ge6 -0.09527 -0.04145 -0.17049

F2 moved by 0.01500 0.00000 0.00001
F1 -0.00082 -0.00054 -0.00136
F2 -0.12210 0.09874 -0.00031
F3 0.00058 0.00000 0.00159
F4 -0.00051 0.00022 -0.00124
F5 0.00309 -0.00180 0.00396
F6 -0.00037 -0.00111 -0.00155
F7 0.00054 -0.00036 0.00148
F8 -0.00073 0.00071 -0.00153
F9 -0.00056 -0.00023 0.00076
F10 -0.00074 -0.00050 0.00035
F11 -0.00714 -0.00209 -0.00435
F12 0.00058 -0.00127 -0.00035
F13 -0.00141 -0.00103 0.00017
F14 0.00120 -0.00201 -0.00173
F15 -0.00065 0.00128 0.00059
F16 0.00051 0.00086 0.00061
F17 -0.00465 0.00545 -0.00175
F18 0.01433 -0.01152 0.01741
F19 -0.00193 0.00129 0.00104
F20 0.00085 0.00116 -0.00079
F21 0.00100 -0.00376 0.00022
F22 0.00121 0.00131 0.00121
F23 0.00085 -0.00106 0.00152
F24 -0.00046 0.00028 -0.00117
F25 -0.00221 0.00146 0.00048
F26 0.00078 0.00101 -0.00028
F27 -0.00098 -0.00110 0.00106
F28 0.00113 -0.00067 0.00006
F29 0.00112 0.00004 -0.00028
F30 0.00115 -0.00070 0.00005
F31 -0.00047 0.00023 0.00075
F32 -0.00224 0.00011 -0.00112
F33 0.05179 -0.00442 -0.01512
F34 -0.00050 -0.00091 -0.00038
F35 0.00153 0.00024 -0.00027
F36 0.00214 -0.00130 -0.00040
K1 -0.00045 0.00083 0.00073
K2 -0.00038 0.00058 0.00029
K3 0.00040 -0.00052 -0.00078
K4 0.00160 -0.00364 -0.00233
Ca1 -0.00022 -0.00446 -0.00098
Ca2 0.00025 0.00005 0.00112
Ca3 -0.00031 -0.00009 -0.00136
Ca4 -0.00228 0.00333 -0.00236
Ge1 -0.00002 0.00007 -0.00046
Ge2 0.06645 -0.07648 0.00852
Ge3 -0.00109 -0.00049 -0.00074
Ge4 -0.00122 0.00244 -0.00007
Ge5 -0.00046 0.00107 -0.00076
Ge6 0.00184 -0.00073 -0.00016

F2 moved by -0.01500 0.00000 -0.00001
F1 -0.00098 -0.00120 -0.00209
F2 0.12294 -0.10177 -0.00047
F3 0.00046 -0.00032 0.00105
F4 -0.00053 0.00010 -0.00140
F5 -0.00199 0.00205 -0.00126
F6 -0.00067 0.00076 -0.00108
F7 0.00044 -0.00025 0.00101
F8 -0.00107 0.00104 -0.00193
F9 -0.00104 0.00106 0.00055
F10 -0.00085 -0.00033 0.00094
F11 0.00616 0.00107 0.00166
F12 0.00066 -0.00135 -0.00057
F13 -0.00132 -0.00040 0.00124
F14 0.00059 -0.00011 0.00010
F15 -0.00058 0.00133 0.00033
F16 0.00054 0.00102 0.00040
F17 0.00327 -0.00828 0.00279
F18 -0.01346 0.01249 -0.01533
F19 -0.00080 0.00013 0.00038
F20 0.00092 0.00095 -0.00084
F21 0.00008 0.00189 0.00078
F22 0.00061 0.00045 0.00226
F23 0.00096 -0.00069 0.00193
F24 -0.00052 0.00034 -0.00132
F25 -0.00193 0.00093 0.00024
F26 0.00082 -0.00018 -0.00103
F27 -0.00079 -0.00101 0.00057
F28 0.00160 -0.00074 -0.00148
F29 0.00160 0.00137 -0.00114
F30 0.00046 -0.00013 -0.00135
F31 -0.00129 0.00187 0.00088
F32 -0.00186 -0.00247 0.00181
F33 -0.05139 0.00770 0.01485
F34 -0.00055 -0.00098 -0.00062
F35 0.00260 0.00213 -0.00044
F36 0.00200 -0.00108 -0.00032
K1 -0.00038 -0.00183 0.00034
K2 -0.00038 0.00032 0.00076
K3 0.00036 -0.00038 -0.00026
K4 -0.00054 0.00442 0.00110
Ca1 0.00110 0.00346 0.00319
Ca2 0.00047 0.00090 0.00102
Ca3 -0.00040 -0.00086 -0.00077
Ca4 0.00160 -0.00239 0.00020
Ge1 0.00002 -0.00007 0.00047
Ge2 -0.06783 0.08124 -0.00881
Ge3 -0.00157 0.00038 -0.00159
Ge4 -0.00142 -0.00230 -0.00227
Ge5 0.00306 -0.00115 0.00308
Ge6 0.00080 0.00082 0.00251

F2 moved by 0.00000 0.01500 0.00000
F1 -0.00167 -0.00229 -0.00356
F2 0.10446 -0.24691 -0.00137
F3 0.00046 -0.00061 0.00121
F4 -0.00043 0.00016 -0.00094
F5 -0.00262 0.00304 -0.00391
F6 -0.00122 0.00389 -0.00190
F7 0.00045 -0.00013 0.00089
F8 -0.00131 0.00213 -0.00310
F9 -0.00129 0.00208 0.00024
F10 -0.00105 0.00032 0.00240
F11 -0.00166 0.02457 0.02541
F12 0.00059 -0.00132 -0.00044
F13 -0.00156 0.00033 0.00217
F14 -0.00056 0.00442 0.00380
F15 -0.00064 0.00150 0.00035
F16 0.00061 0.00124 0.00046
F17 0.00871 0.02849 -0.01528
F18 -0.01100 0.00034 -0.00967
F19 -0.00089 -0.00057 0.00107
F20 0.00080 0.00062 -0.00045
F21 -0.00230 0.00256 0.00007
F22 0.00071 -0.00003 0.00300
F23 0.00114 -0.00007 0.00270
F24 -0.00047 0.00047 -0.00115
F25 -0.00184 0.00043 0.00022
F26 0.00046 -0.00112 -0.00036
F27 -0.00079 -0.00106 0.00033
F28 0.00187 -0.00129 -0.00198
F29 0.00215 0.00259 -0.00166
F30 0.00175 -0.00145 -0.00231
F31 -0.00156 0.00418 0.00092
F32 0.00050 0.00093 -0.00620
F33 -0.01298 -0.00634 0.00592
F34 -0.00056 -0.00103 -0.00057
F35 0.00334 0.00489 -0.00118
F36 0.00170 -0.00069 0.00004
K1 -0.00087 -0.00630 -0.00059
K2 -0.00039 0.00018 0.00075
K3 0.00036 -0.00004 -0.00031
K4 -0.00171 0.00260 -0.00318
Ca1 0.00285 0.01547 0.00675
Ca2 0.00043 0.00117 0.00006
Ca3 -0.00041 -0.00230 -0.00088
Ca4 -0.00212 -0.00385 0.00588
Ge1 0.00005 -0.00039 0.00034
Ge2 -0.08260 0.18131 -0.00701
Ge3 -0.00110 0.00085 -0.00435
Ge4 -0.00004 -0.00958 -0.00404
Ge5 0.00065 -0.00641 0.00834
Ge6 0.00161 0.00297 0.00306

F2 moved by 0.00000 -0.01500 0.00000
F1 -0.00014 0.00053 0.00010
F2 -0.09624 0.23401 0.00104
F3 0.00058 0.00029 0.00142
F4 -0.00061 0.00015 -0.00170
F5 0.00373 -0.00274 0.00664
F6 0.00019 -0.00421 -0.00074
F7 0.00053 -0.00049 0.00160
F8 -0.00050 -0.00037 -0.00035
F9 -0.00031 -0.00126 0.00106
F10 -0.00056 -0.00115 -0.00109
F11 0.00059 -0.02460 -0.02694
F12 0.00065 -0.00130 -0.00049
F13 -0.00115 -0.00174 -0.00077
F14 0.00234 -0.00658 -0.00550
F15 -0.00060 0.00111 0.00058
F16 0.00044 0.00064 0.00054
F17 -0.00956 -0.03006 0.01564
F18 0.01195 0.00021 0.01207
F19 -0.00182 0.00198 0.00034
F20 0.00098 0.00149 -0.00118
F21 0.00335 -0.00451 0.00095
F22 0.00108 0.00176 0.00043
F23 0.00066 -0.00168 0.00073
F24 -0.00051 0.00015 -0.00135
F25 -0.00230 0.00196 0.00049
F26 0.00115 0.00196 -0.00094
F27 -0.00099 -0.00105 0.00130
F28 0.00086 -0.00013 0.00055
F29 0.00057 -0.00117 0.00025
F30 -0.00017 0.00067 0.00101
F31 -0.00021 -0.00207 0.00072
F32 -0.00463 -0.00326 0.00699
F33 0.01417 0.00868 -0.00686
F34 -0.00049 -0.00085 -0.00044
F35 0.00079 -0.00252 0.00046
F36 0.00244 -0.00170 -0.00076
K1 0.00003 0.00528 0.00163
K2 -0.00038 0.00072 0.00030
K3 0.00040 -0.00086 -0.00072
K4 0.00265 -0.00175 0.00204
Ca1 -0.00213 -0.01654 -0.00449
Ca2 0.00029 -0.00023 0.00208
Ca3 -0.00031 0.00135 -0.00125
Ca4 0.00136 0.00486 -0.00800
Ge1 -0.00005 0.00038 -0.00033
Ge2 0.07297 -0.16756 0.00596
Ge3 -0.00153 -0.00092 0.00202
Ge4 -0.00262 0.00971 0.00176
Ge5 0.00199 0.00627 -0.00606
Ge6 0.00104 -0.00287 -0.00073

F2 moved by 0.00153 0.00000 0.01492
F1 -0.00021 -0.00098 0.00077
F2 -0.01327 0.01010 -0.07047
F3 0.00096 0.00007 0.00340
F4 -0.00012 0.00065 0.00053
F5 0.00154 -0.00251 0.00013
F6 -0.00093 -0.00026 -0.00244
F7 0.00096 -0.00037 0.00313
F8 -0.00034 -0.00052 -0.00015
F9 -0.00064 -0.00005 0.00133
F10 -0.00068 0.00038 0.00182
F11 -0.00438 0.02698 0.00569
F12 -0.00001 -0.00092 0.00117
F13 -0.00151 -0.00035 0.00153
F14 0.00043 0.00125 0.00020
F15 -0.00118 0.00162 0.00202
F16 0.00063 0.00097 0.00186
F17 -0.00379 -0.01643 -0.00213
F18 0.01947 -0.01499 0.01213
F19 -0.00259 0.00197 0.00327
F20 0.00054 0.00074 0.00086
F21 0.00030 -0.00168 -0.00462
F22 0.00229 0.00260 0.00375
F23 0.00135 -0.00098 0.00303
F24 -0.00001 0.00041 0.00056
F25 -0.00244 0.00175 0.00169
F26 0.00077 0.00061 0.00141
F27 -0.00118 -0.00167 0.00256
F28 0.00116 -0.00088 0.00107
F29 0.00107 -0.00015 -0.00049
F30 0.00123 -0.00241 0.00082
F31 -0.00051 -0.00068 -0.00059
F32 -0.00706 -0.00797 0.00641
F33 -0.00027 0.00685 -0.00971
F34 -0.00040 -0.00087 0.00094
F35 0.00184 0.00083 -0.00026
F36 0.00177 -0.00057 0.00068
K1 -0.00080 -0.00058 0.00395
K2 -0.00033 0.00081 -0.00152
K3 0.00044 -0.00016 -0.00284
K4 -0.00307 -0.00035 0.00464
Ca1 -0.00156 0.00137 0.00476
Ca2 0.00025 -0.00053 -0.00268
Ca3 -0.00055 -0.00084 -0.00407
Ca4 -0.00046 0.00524 -0.00231
Ge1 0.00000 -0.00038 -0.00563
Ge2 0.00861 -0.01058 0.04948
Ge3 -0.00106 -0.00234 -0.00712
Ge4 -0.00064 -0.00117 -0.00287
Ge5 0.00325 0.00695 0.00054
Ge6 0.00111 0.00002 -0.00621

F2 moved by -0.00153 0.00000 -0.01492
F1 -0.00159 -0.00076 -0.00421
F2 0.01154 -0.00795 0.06809
F3 0.00008 -0.00039 -0.00076
F4 -0.00092 -0.00033 -0.00315
F5 -0.00048 0.00278 0.00249
F6 -0.00011 -0.00008 -0.00018
F7 0.00002 -0.00025 -0.00063
F8 -0.00147 0.00225 -0.00330
F9 -0.00096 0.00088 -0.00002
F10 -0.00092 -0.00120 -0.00053
F11 0.00324 -0.02723 -0.00817
F12 0.00124 -0.00170 -0.00208
F13 -0.00122 -0.00107 -0.00011
F14 0.00135 -0.00339 -0.00184
F15 -0.00005 0.00099 -0.00109
F16 0.00042 0.00091 -0.00085
F17 0.00254 0.01377 0.00322
F18 -0.01890 0.01604 -0.00988
F19 -0.00016 -0.00052 -0.00183
F20 0.00123 0.00136 -0.00248
F21 0.00076 -0.00023 0.00563
F22 -0.00046 -0.00081 -0.00029
F23 0.00046 -0.00077 0.00043
F24 -0.00096 0.00021 -0.00304
F25 -0.00169 0.00064 -0.00097
F26 0.00083 0.00022 -0.00271
F27 -0.00060 -0.00044 -0.00092
F28 0.00156 -0.00053 -0.00248
F29 0.00166 0.00156 -0.00094
F30 0.00039 0.00154 -0.00211
F31 -0.00126 0.00276 0.00220
F32 0.00280 0.00543 -0.00552
F33 0.00181 -0.00427 0.00852
F34 -0.00065 -0.00101 -0.00194
F35 0.00229 0.00153 -0.00044
F36 0.00237 -0.00181 -0.00140
K1 -0.00003 -0.00042 -0.00286
K2 -0.00043 0.00009 0.00255
K3 0.00032 -0.00074 0.00179
K4 0.00393 0.00128 -0.00569
Ca1 0.00269 -0.00228 -0.00148
Ca2 0.00047 0.00148 0.00480
Ca3 -0.00017 -0.00010 0.00194
Ca4 -0.00024 -0.00429 0.00012
Ge1 0.00000 0.00038 0.00560
Ge2 -0.00810 0.00977 -0.04912
Ge3 -0.00159 0.00221 0.00477
Ge4 -0.00201 0.00130 0.00050
Ge5 -0.00058 -0.00695 0.00184
Ge6 0.00154 0.00007 0.00854

F3 moved by 0.01500 0.00000 0.00001
F1 0.00029 -0.00019 0.00115
F2 -0.00047 0.00088 -0.00007
F3 -0.12387 -0.03649 -0.07483
F4 -0.00052 -0.00024 -0.00093
F5 0.00062 0.00011 0.00179
F6 -0.00048 -0.00004 -0.00103
F7 0.00079 0.00026 0.00156
F8 -0.00078 0.00085 -0.00132
F9 -0.00096 0.00127 0.00092
F10 -0.00083 -0.00052 0.00099
F11 -0.00039 -0.00039 -0.00068
F12 0.00035 -0.00206 -0.00132
F13 -0.00081 -0.00083 0.00002
F14 0.00098 -0.00123 -0.00084
F15 -0.00076 0.00187 0.00058
F16 0.00067 0.00164 0.00008
F17 -0.00080 -0.00131 0.00101
F18 0.00066 0.00044 0.00195
F19 -0.00142 0.00068 0.00123
F20 0.00090 0.00058 -0.00020
F21 0.00054 -0.00085 0.00090
F22 0.00108 0.00092 0.00225
F23 -0.00002 -0.00034 0.00073
F24 -0.00011 0.00126 -0.00171
F25 0.04213 -0.01287 0.01029
F26 -0.00652 -0.00266 0.00212
F27 0.02099 0.02375 0.00436
F28 -0.00374 -0.00231 -0.00305
F29 0.00130 0.00068 -0.00036
F30 0.00074 -0.00031 -0.00022
F31 -0.00094 0.00117 0.00117
F32 -0.00212 -0.00125 0.00066
F33 0.00042 0.00120 0.00004
F34 0.00199 0.00220 0.00023
F35 0.00215 0.00149 -0.00035
F36 0.00215 -0.00134 -0.00024
K1 -0.00040 -0.00061 0.00004
K2 -0.00045 0.00174 0.00176
K3 0.00195 -0.00077 -0.00295
K4 0.00046 0.00071 -0.00110
Ca1 0.00035 -0.00040 -0.00008
Ca2 0.00113 0.00156 0.00551
Ca3 -0.00027 -0.00056 -0.00144
Ca4 -0.00072 -0.00028 -0.00219
Ge1 -0.00162 -0.00307 0.00094
Ge2 0.00001 0.00002 -0.00188
Ge3 -0.00147 0.00063 -0.00273
Ge4 -0.00101 -0.00074 -0.00077
Ge5 0.00132 -0.00011 -0.00021
Ge6 0.06749 0.02584 0.05822

F3 moved by -0.01500 0.00000 -0.00001
F1 -0.00213 -0.00155 -0.00459
F2 -0.00058 0.00100 -0.00095
F3 0.12152 0.03432 0.07240
F4 -0.00052 0.00056 -0.00170
F5 0.00042 0.00020 0.00084
F6 -0.00056 -0.00028 -0.00160
F7 0.00018 -0.00088 0.00093
F8 -0.00103 0.00090 -0.00214
F9 -0.00064 -0.00045 0.00039
F10 -0.00077 -0.00030 0.00030
F11 -0.00066 -0.00036 -0.00181
F12 0.00085 -0.00053 0.00040
F13 -0.00192 -0.00059 0.00141
F14 0.00079 -0.00087 -0.00078
F15 -0.00047 0.00073 0.00035
F16 0.00038 0.00024 0.00093
F17 -0.00043 -0.00130 -0.00009
F18 0.00036 0.00026 0.00051
F19 -0.00130 0.00074 0.00019
F20 0.00087 0.00153 -0.00143
F21 0.00051 -0.00103 0.00010
F22 0.00072 0.00083 0.00120
F23 0.00184 -0.00141 0.00274
F24 -0.00087 -0.00065 -0.00078
F25 -0.04551 0.01467 -0.00890
F26 0.00803 0.00360 -0.00373
F27 -0.02238 -0.02510 -0.00262
F28 0.00650 0.00073 0.00145
F29 0.00143 0.00074 -0.00106
F30 0.00086 -0.00051 -0.00109
F31 -0.00083 0.00094 0.00045
F32 -0.00201 -0.00113 0.00006
F33 0.00081 0.00142 -0.00098
F34 -0.00309 -0.00416 -0.00127
F35 0.00198 0.00089 -0.00037
F36 0.00199 -0.00104 -0.00048
K1 -0.00043 -0.00042 0.00102
K2 -0.00034 -0.00085 -0.00074
K3 -0.00121 -0.00012 0.00194
K4 0.00035 0.00028 0.00006
Ca1 0.00036 -0.00054 0.00221
Ca2 -0.00053 -0.00069 -0.00341
Ca3 -0.00045 -0.00039 -0.00068
Ca4 -0.00002 0.00124 0.00008
Ge1 0.00167 0.00309 -0.00094
Ge2 0.00000 -0.00002 0.00191
Ge3 -0.00118 -0.00072 0.00041
Ge4 -0.00163 0.00085 -0.00160
Ge5 0.00133 0.00002 0.00258
Ge6 -0.06225 -0.02391 -0.05111

F3 moved by 0.00000 0.01500 0.00000
F1 -0.00010 -0.00398 0.00051
F2 -0.00036 0.00049 -0.00029
F3 -0.03508 -0.08986 -0.02408
F4 -0.00092 0.00005 -0.00294
F5 0.00057 0.00014 0.00150
F6 -0.00064 0.00112 -0.00125
F7 0.00087 0.00103 0.00301
F8 -0.00080 0.00097 -0.00128
F9 -0.00182 0.00367 0.00154
F10 -0.00071 -0.00018 0.00044
F11 -0.00043 -0.00051 -0.00085
F12 -0.00435 0.00703 0.00379
F13 0.00064 0.00168 -0.00233
F14 0.00106 -0.00048 -0.00157
F15 -0.00125 0.00336 0.00101
F16 0.00146 0.00497 0.00049
F17 -0.00108 -0.00156 0.00127
F18 0.00074 -0.00047 0.00204
F19 -0.00114 0.00017 0.00083
F20 0.00068 0.00013 -0.00084
F21 0.00058 -0.00093 0.00098
F22 0.00094 0.00077 0.00182
F23 -0.00116 0.00227 -0.00093
F24 -0.00021 0.00458 -0.00037
F25 -0.00758 -0.00701 -0.00641
F26 -0.00231 -0.00626 -0.01693
F27 0.02587 0.01608 0.00672
F28 -0.00123 0.01239 0.02263
F29 0.00139 0.00088 -0.00046
F30 0.00076 -0.00047 -0.00023
F31 -0.00095 0.00124 0.00106
F32 -0.00217 -0.00133 0.00057
F33 0.00045 0.00105 -0.00013
F34 0.00138 0.00194 0.00194
F35 0.00289 0.00341 -0.00019
F36 0.00189 -0.00093 -0.00057
K1 -0.00041 -0.00079 0.00023
K2 0.00003 -0.00359 0.00337
K3 0.00055 0.00283 -0.00113
K4 0.00032 0.00084 0.00011
Ca1 0.00035 0.00001 0.00048
Ca2 0.00173 0.00975 0.00035
Ca3 -0.00048 -0.00242 -0.00137
Ca4 0.00117 -0.00154 -0.00618
Ge1 0.00232 -0.01055 -0.00471
Ge2 0.00008 0.00090 -0.00167
Ge3 -0.00088 0.00104 0.00007
Ge4 -0.00128 -0.00751 0.00134
Ge5 0.00134 -0.00023 0.00004
Ge6 0.01726 0.05581 0.01856

F3 moved by 0.00000 -0.01500 0.00000
F1 -0.00173 0.00218 -0.00400
F2 -0.00069 0.00139 -0.00072
F3 0.03568 0.09037 0.02501
F4 -0.00012 0.00026 0.00031
F5 0.00047 0.00018 0.00112
F6 -0.00040 -0.00144 -0.00137
F7 0.00010 -0.00164 -0.00055
F8 -0.00101 0.00078 -0.00219
F9 0.00022 -0.00286 -0.00023
F10 -0.00089 -0.00064 0.00086
F11 -0.00062 -0.00024 -0.00163
F12 0.00570 -0.00987 -0.00482
F13 -0.00340 -0.00309 0.00381
F14 0.00070 -0.00161 -0.00005
F15 0.00002 -0.00076 -0.00010
F16 -0.00041 -0.00313 0.00050
F17 -0.00015 -0.00106 -0.00035
F18 0.00028 0.00117 0.00042
F19 -0.00158 0.00124 0.00059
F20 0.00109 0.00197 -0.00078
F21 0.00047 -0.00095 0.00002
F22 0.00087 0.00097 0.00163
F23 0.00300 -0.00403 0.00444
F24 -0.00078 -0.00399 -0.00215
F25 0.00324 0.00968 0.00708
F26 0.00393 0.00737 0.01545
F27 -0.02698 -0.01791 -0.00496
F28 0.00392 -0.01361 -0.02357
F29 0.00134 0.00055 -0.00098
F30 0.00084 -0.00036 -0.00108
F31 -0.00083 0.00087 0.00056
F32 -0.00197 -0.00105 0.00014
F33 0.00079 0.00157 -0.00081
F34 -0.00247 -0.00384 -0.00298
F35 0.00124 -0.00104 -0.00052
F36 0.00225 -0.00146 -0.00015
K1 -0.00043 -0.00024 0.00083
K2 -0.00084 0.00473 -0.00237
K3 0.00021 -0.00375 0.00009
K4 0.00049 0.00014 -0.00114
Ca1 0.00036 -0.00095 0.00166
Ca2 -0.00161 -0.01043 0.00232
Ca3 -0.00024 0.00149 -0.00073
Ca4 -0.00188 0.00253 0.00406
Ge1 -0.00236 0.01058 0.00479
Ge2 -0.00007 -0.00089 0.00171
Ge3 -0.00177 -0.00112 -0.00241
Ge4 -0.00137 0.00762 -0.00376
Ge5 0.00132 0.00013 0.00234
Ge6 -0.01396 -0.05586 -0.01533

F3 moved by 0.00153 0.00000 0.01492
F1 0.00175 0.00119 -0.00025
F2 -0.00025 0.00083 0.00158
F3 -0.08896 -0.02973 -0.18788
F4 -0.00014 -0.00148 0.00043
F5 0.00100 -0.00004 0.00363
F6 -0.00024 -0.00021 -0.00025
F7 0.00052 0.00136 0.00167
F8 -0.00033 0.00075 0.00001
F9 -0.00098 0.00123 -0.00008
F10 -0.00104 -0.00108 0.00234
F11 0.00014 -0.00040 0.00142
F12 -0.00002 0.00263 -0.00311
F13 -0.00159 -0.00189 0.00013
F14 0.00122 -0.00208 -0.00018
F15 -0.00068 0.00210 -0.00005
F16 0.00031 0.00158 -0.00063
F17 -0.00127 -0.00142 0.00259
F18 0.00126 0.00100 0.00483
F19 -0.00164 0.00046 0.00347
F20 0.00020 -0.00080 0.00206
F21 0.00060 -0.00055 0.00237
F22 0.00180 0.00114 0.00432
F23 0.00030 -0.00128 -0.00038
F24 -0.00206 0.00063 -0.00579
F25 0.01645 -0.00736 -0.00336
F26 0.00366 -0.01891 0.04169
F27 0.00647 0.00673 -0.01023
F28 -0.00192 0.01919 0.01351
F29 0.00104 0.00050 0.00091
F30 0.00046 0.00020 0.00137
F31 -0.00115 0.00155 0.00249
F32 -0.00229 -0.00138 0.00178
F33 -0.00032 0.00084 0.00199
F34 0.00230 0.00459 -0.00185
F35 0.00268 0.00218 0.00001
F36 0.00235 -0.00203 0.00049
K1 -0.00034 -0.00085 -0.00182
K2 -0.00120 0.00312 0.00629
K3 0.00080 -0.00082 -0.00066
K4 0.00089 0.00117 -0.00359
Ca1 0.00038 -0.00037 -0.00453
Ca2 -0.00225 -0.00410 0.02475
Ca3 -0.00036 0.00011 -0.00296
Ca4 0.00107 -0.00258 -0.00592
Ge1 0.00053 -0.00688 0.00548
Ge2 -0.00040 -0.00027 -0.00881
Ge3 -0.00172 0.00306 -0.00883
Ge4 -0.00168 0.00109 -0.00023
Ge5 0.00135 -0.00045 -0.00526
Ge6 0.06324 0.02767 0.12505

F3 moved by -0.00153 0.00000 -0.01492
F1 -0.00357 -0.00295 -0.00329
F2 -0.00080 0.00104 -0.00260
F3 0.08246 0.02645 0.18096
F4 -0.00090 0.00183 -0.00306
F5 0.00004 0.00035 -0.00101
F6 -0.00080 -0.00011 -0.00241
F7 0.00047 -0.00200 0.00086
F8 -0.00148 0.00099 -0.00347
F9 -0.00062 -0.00041 0.00137
F10 -0.00056 0.00027 -0.00105
F11 -0.00120 -0.00034 -0.00391
F12 0.00122 -0.00522 0.00228
F13 -0.00112 0.00049 0.00125
F14 0.00056 -0.00005 -0.00147
F15 -0.00056 0.00051 0.00100
F16 0.00074 0.00029 0.00167
F17 0.00005 -0.00118 -0.00168
F18 -0.00024 -0.00028 -0.00237
F19 -0.00109 0.00097 -0.00207
F20 0.00158 0.00293 -0.00370
F21 0.00044 -0.00132 -0.00138
F22 0.00000 0.00062 -0.00088
F23 0.00149 -0.00045 0.00380
F24 0.00110 -0.00001 0.00335
F25 -0.02037 0.00967 0.00387
F26 -0.00198 0.01891 -0.04125
F27 -0.00844 -0.00903 0.01172
F28 0.00452 -0.02008 -0.01463
F29 0.00168 0.00092 -0.00234
F30 0.00115 -0.00104 -0.00270
F31 -0.00062 0.00056 -0.00087
F32 -0.00185 -0.00101 -0.00107
F33 0.00155 0.00178 -0.00293
F34 -0.00341 -0.00655 0.00089
F35 0.00146 0.00020 -0.00074
F36 0.00177 -0.00033 -0.00121
K1 -0.00049 -0.00019 0.00290
K2 0.00044 -0.00220 -0.00532
K3 0.00001 -0.00019 -0.00088
K4 -0.00007 -0.00017 0.00255
Ca1 0.00033 -0.00057 0.00669
Ca2 0.00289 0.00472 -0.02265
Ca3 -0.00036 -0.00108 0.00081
Ca4 -0.00177 0.00353 0.00384
Ge1 -0.00050 0.00692 -0.00563
Ge2 0.00040 0.00025 0.00886
Ge3 -0.00092 -0.00322 0.00653
Ge4 -0.00098 -0.00099 -0.00204
Ge5 0.00130 0.00038 0.00765
Ge6 -0.05296 -0.02364 -0.11422

F7 moved by 0.01500 0.00000 0.00001
F1 -0.00071 -0.00064 -0.00117
F2 -0.00048 0.00089 -0.00004
F3 0.00083 0.00022 0.00131
F4 -0.00014 0.00043 -0.00293
F5 0.00067 -0.00007 0.00205
F6 -0.00038 -0.00025 -0.00066
F7 -0.09695 0.01113 -0.08018
F8 0.00378 0.00022 -0.00282
F9 -0.00084 0.00034 0.00119
F10 0.00067 0.00142 0.00160
F11 -0.00037 -0.00035 -0.00065
F12 -0.00243 -0.00261 -0.01186
F13 -0.00158 -0.00089 0.00139
F14 0.00079 -0.00092 -0.00028
F15 0.03148 -0.01627 0.00506
F16 -0.00610 0.00220 -0.00274
F17 -0.00082 -0.00141 0.00101
F18 0.00067 0.00035 0.00188
F19 -0.00114 0.00058 0.00055
F20 0.00101 0.00145 -0.00154
F21 0.00055 -0.00092 0.00097
F22 0.00105 0.00101 0.00168
F23 0.00117 -0.00105 0.00228
F24 -0.00054 -0.00068 0.00113
F25 -0.00263 0.00176 0.00099
F26 0.00081 0.00059 -0.00020
F27 -0.00092 -0.00099 0.00090
F28 0.00128 -0.00061 -0.00033
F29 0.00041 0.00070 0.00066
F30 -0.00036 -0.00055 -0.00077
F31 -0.00113 0.00118 0.00140
F32 -0.00224 -0.00139 0.00073
F33 0.00043 0.00117 0.00003
F34 0.01345 0.01068 0.01757
F35 0.00198 0.00107 0.00001
F36 0.00117 -0.00091 -0.00108
K1 -0.00040 -0.00071 -0.00027
K2 -0.00055 0.00137 0.00039
K3 0.00151 -0.00355 0.00077
K4 0.00043 0.00043 -0.00126
Ca1 0.00035 0.00012 0.00000
Ca2 -0.00132 0.00040 -0.00182
Ca3 0.00543 0.00961 0.00779
Ca4 -0.00039 0.00058 -0.00229
Ge1 0.05207 -0.01449 0.06398
Ge2 -0.00002 0.00011 -0.00185
Ge3 -0.00241 -0.00108 0.00092
Ge4 -0.00123 0.00030 -0.00319
Ge5 0.00248 0.00063 -0.00031
Ge6 0.00161 -0.00069 0.00001

F7 moved by -0.01500 0.00000 -0.00001
F1 -0.00110 -0.00111 -0.00231
F2 -0.00057 0.00098 -0.00098
F3 0.00022 -0.00055 0.00132
F4 -0.00090 -0.00013 0.00033
F5 0.00036 0.00039 0.00057
F6 -0.00066 -0.00006 -0.00198
F7 0.09701 -0.01042 0.07990
F8 -0.00560 0.00151 -0.00079
F9 -0.00076 0.00049 0.00010
F10 -0.00229 -0.00226 -0.00031
F11 -0.00068 -0.00040 -0.00183
F12 0.00385 -0.00006 0.01075
F13 -0.00114 -0.00053 0.00001
F14 0.00099 -0.00119 -0.00136
F15 -0.03214 0.01825 -0.00375
F16 0.00721 -0.00002 0.00355
F17 -0.00041 -0.00120 -0.00009
F18 0.00034 0.00036 0.00059
F19 -0.00159 0.00084 0.00087
F20 0.00076 0.00065 -0.00007
F21 0.00050 -0.00096 0.00002
F22 0.00075 0.00074 0.00178
F23 0.00063 -0.00069 0.00116
F24 -0.00047 0.00130 -0.00363
F25 -0.00151 0.00062 -0.00028
F26 0.00079 0.00023 -0.00111
F27 -0.00085 -0.00111 0.00072
F28 0.00144 -0.00081 -0.00111
F29 0.00233 0.00072 -0.00208
F30 0.00196 -0.00030 -0.00050
F31 -0.00065 0.00092 0.00021
F32 -0.00189 -0.00099 -0.00002
F33 0.00080 0.00144 -0.00097
F34 -0.01434 -0.01228 -0.01816
F35 0.00215 0.00132 -0.00074
F36 0.00297 -0.00148 0.00038
K1 -0.00044 -0.00033 0.00134
K2 -0.00022 -0.00049 0.00064
K3 -0.00076 0.00274 -0.00182
K4 0.00039 0.00057 0.00022
Ca1 0.00035 -0.00107 0.00214
Ca2 0.00200 0.00057 0.00398
Ca3 -0.00633 -0.01106 -0.01023
Ca4 -0.00032 0.00036 0.00019
Ge1 -0.05185 0.01370 -0.06120
Ge2 0.00002 -0.00011 0.00189
Ge3 -0.00022 0.00100 -0.00329
Ge4 -0.00142 -0.00022 0.00089
Ge5 0.00023 -0.00075 0.00269
Ge6 0.00104 0.00080 0.00236

F7 moved by 0.00000 0.01500 0.00000
F1 -0.00086 -0.00047 -0.00167
F2 -0.00058 0.00112 -0.00057
F3 0.00109 0.00116 0.00295
F4 0.00043 0.00445 -0.00108
F5 0.00043 -0.00067 0.00067
F6 -0.00051 -0.00029 -0.00129
F7 0.01185 -0.11483 0.05124
F8 -0.00008 -0.00259 -0.00073
F9 -0.00069 0.00018 0.00031
F10 0.00082 0.00310 0.00304
F11 -0.00055 0.00005 -0.00108
F12 -0.00166 -0.00841 0.00935
F13 -0.00159 -0.00113 0.00094
F14 0.00089 -0.00117 -0.00077
F15 -0.01269 0.00183 -0.00612
F16 0.00209 0.02518 -0.02647
F17 -0.00061 -0.00121 0.00053
F18 0.00052 0.00048 0.00128
F19 -0.00205 0.00306 0.00004
F20 0.00197 0.00526 -0.00273
F21 0.00049 -0.00077 0.00060
F22 0.00124 0.00259 0.00206
F23 0.00112 -0.00149 0.00199
F24 -0.00149 -0.00351 -0.00334
F25 -0.00248 0.00211 0.00113
F26 0.00080 0.00061 -0.00015
F27 -0.00042 0.00074 -0.00004
F28 0.00120 0.00000 -0.00081
F29 -0.00008 -0.00172 0.00233
F30 0.00256 0.00000 -0.00830
F31 -0.00100 0.00051 0.00108
F32 -0.00174 -0.00166 -0.00007
F33 0.00075 0.00152 -0.00056
F34 0.01150 -0.00095 0.01391
F35 0.00208 0.00110 -0.00038
F36 -0.00039 0.00330 0.00100
K1 -0.00039 -0.00046 -0.00003
K2 -0.00089 -0.00177 0.00254
K3 -0.00283 0.00466 0.00167
K4 0.00041 0.00055 -0.00057
Ca1 0.00056 -0.00196 0.00254
Ca2 0.00047 0.00211 -0.00216
Ca3 0.01378 0.02817 0.00298
Ca4 -0.00036 0.00022 -0.00095
Ge1 -0.02156 0.05874 -0.04463
Ge2 -0.00009 -0.00064 -0.00021
Ge3 -0.00140 -0.01173 -0.00115
Ge4 -0.00144 0.00097 -0.00106
Ge5 0.00054 0.00691 0.00271
Ge6 0.00083 -0.00335 0.00004

F7 moved by 0.00000 -0.01500 0.00000
F1 -0.00095 -0.00129 -0.00180
F2 -0.00047 0.00076 -0.00045
F3 -0.00005 -0.00150 -0.00031
F4 -0.00147 -0.00412 -0.00153
F5 0.00061 0.00098 0.00194
F6 -0.00054 -0.00002 -0.00135
F7 -0.00960 0.11518 -0.04894
F8 -0.00176 0.00434 -0.00269
F9 -0.00091 0.00065 0.00098
F10 -0.00245 -0.00396 -0.00177
F11 -0.00050 -0.00080 -0.00141
F12 0.00299 0.00565 -0.01058
F13 -0.00113 -0.00028 0.00046
F14 0.00089 -0.00094 -0.00088
F15 0.01154 0.00092 0.00715
F16 -0.00111 -0.02399 0.02836
F17 -0.00062 -0.00140 0.00039
F18 0.00050 0.00022 0.00118
F19 -0.00067 -0.00164 0.00137
F20 -0.00019 -0.00314 0.00111
F21 0.00056 -0.00110 0.00040
F22 0.00056 -0.00085 0.00139
F23 0.00068 -0.00025 0.00144
F24 0.00049 0.00416 0.00081
F25 -0.00164 0.00025 -0.00043
F26 0.00080 0.00020 -0.00116
F27 -0.00135 -0.00286 0.00168
F28 0.00152 -0.00142 -0.00061
F29 0.00282 0.00315 -0.00375
F30 -0.00093 -0.00082 0.00685
F31 -0.00077 0.00159 0.00054
F32 -0.00239 -0.00073 0.00078
F33 0.00048 0.00109 -0.00038
F34 -0.01249 -0.00109 -0.01482
F35 0.00206 0.00129 -0.00035
F36 0.00454 -0.00568 -0.00171
K1 -0.00044 -0.00058 0.00111
K2 0.00013 0.00264 -0.00151
K3 0.00326 -0.00489 -0.00261
K4 0.00041 0.00045 -0.00046
Ca1 0.00016 0.00101 -0.00038
Ca2 0.00022 -0.00113 0.00437
Ca3 -0.01577 -0.03079 -0.00613
Ca4 -0.00035 0.00072 -0.00114
Ge1 0.02181 -0.05795 0.04510
Ge2 0.00009 0.00064 0.00026
Ge3 -0.00124 0.01163 -0.00120
Ge4 -0.00120 -0.00089 -0.00124
Ge5 0.00210 -0.00695 -0.00035
Ge6 0.00182 0.00349 0.00232

F7 moved by 0.00153 0.00000 0.01492
F1 -0.00013 -0.00004 0.00043
F2 -0.00029 0.00058 0.00140
F3 0.00086 0.00166 0.00168
F4 -0.00094 0.00106 -0.00599
F5 0.00125 -0.00067 0.00491
F6 0.00006 -0.00055 0.00136
F7 -0.09312 0.05339 -0.27114
F8 -0.00125 0.00122 0.00254
F9 -0.00071 0.00001 0.00259
F10 0.00078 0.00271 0.00088
F11 0.00008 -0.00053 0.00074
F12 -0.01319 0.00591 0.03698
F13 -0.00207 -0.00141 0.00342
F14 0.00049 -0.00039 0.00160
F15 0.01532 -0.00809 -0.00871
F16 -0.00321 -0.02524 0.00742
F17 -0.00139 -0.00174 0.00258
F18 0.00117 0.00030 0.00382
F19 -0.00080 -0.00002 -0.00083
F20 0.00118 0.00172 -0.00348
F21 0.00060 -0.00084 0.00234
F22 0.00085 0.00078 0.00129
F23 0.00223 -0.00217 0.00554
F24 0.00186 -0.00187 0.00153
F25 -0.00306 0.00332 0.00194
F26 0.00091 0.00123 0.00113
F27 -0.00093 -0.00111 0.00140
F28 0.00096 -0.00020 0.00074
F29 0.00057 0.00288 0.00723
F30 -0.00096 -0.00693 0.00975
F31 -0.00174 0.00212 0.00372
F32 -0.00324 -0.00282 0.00235
F33 -0.00021 0.00060 0.00153
F34 0.01741 0.01124 0.01075
F35 0.00170 0.00048 0.00130
F36 0.00054 0.00104 -0.00241
K1 -0.00041 -0.00164 -0.00255
K2 -0.00003 0.00253 0.00115
K3 -0.00138 0.00146 0.00750
K4 0.00050 0.00023 -0.00364
Ca1 -0.00023 0.00346 -0.00273
Ca2 0.00229 -0.00208 -0.00765
Ca3 0.00136 -0.00126 0.01572
Ca4 -0.00046 0.00099 -0.00592
Ge1 0.07356 -0.04035 0.19403
Ge2 0.00004 0.00076 -0.00712
Ge3 -0.00154 -0.00256 0.00574
Ge4 -0.00189 0.00154 -0.01007
Ge5 0.00483 0.00227 -0.01313
Ge6 0.00179 -0.00303 -0.00365

F7 moved by -0.00153 0.00000 -0.01492
F1 -0.00167 -0.00171 -0.00390
F2 -0.00076 0.00130 -0.00241
F3 0.00018 -0.00196 0.00093
F4 -0.00010 -0.00076 0.00338
F5 -0.00021 0.00099 -0.00229
F6 -0.00110 0.00024 -0.00400
F7 0.08584 -0.04864 0.25710
F8 -0.00055 0.00052 -0.00603
F9 -0.00089 0.00081 -0.00129
F10 -0.00238 -0.00353 0.00044
F11 -0.00112 -0.00021 -0.00321
F12 0.01379 -0.00822 -0.03648
F13 -0.00065 -0.00001 -0.00200
F14 0.00128 -0.00172 -0.00323
F15 -0.01647 0.01069 0.00944
F16 0.00414 0.02659 -0.00642
F17 0.00016 -0.00088 -0.00165
F18 -0.00015 0.00041 -0.00134
F19 -0.00193 0.00144 0.00228
F20 0.00058 0.00036 0.00188
F21 0.00045 -0.00104 -0.00134
F22 0.00097 0.00098 0.00220
F23 -0.00042 0.00041 -0.00208
F24 -0.00285 0.00246 -0.00408
F25 -0.00107 -0.00093 -0.00123
F26 0.00069 -0.00039 -0.00244
F27 -0.00084 -0.00099 0.00021
F28 0.00177 -0.00122 -0.00217
F29 0.00217 -0.00156 -0.00888
F30 0.00264 0.00634 -0.01136
F31 -0.00002 -0.00001 -0.00210
F32 -0.00089 0.00045 -0.00164
F33 0.00144 0.00202 -0.00246
F34 -0.01799 -0.01274 -0.01156
F35 0.00244 0.00190 -0.00202
F36 0.00360 -0.00342 0.00172
K1 -0.00042 0.00061 0.00361
K2 -0.00073 -0.00165 -0.00009
K3 0.00214 -0.00235 -0.00856
K4 0.00032 0.00076 0.00260
Ca1 0.00095 -0.00444 0.00484
Ca2 -0.00154 0.00302 0.00977
Ca3 -0.00226 -0.00003 -0.01804
Ca4 -0.00026 -0.00005 0.00381
Ge1 -0.06501 0.03509 -0.17813
Ge2 -0.00004 -0.00076 0.00713
Ge3 -0.00110 0.00248 -0.00816
Ge4 -0.00077 -0.00144 0.00774
Ge5 -0.00224 -0.00240 0.01552
Ge6 0.00086 0.00311 0.00603

F9 moved by 0.01500 0.00000 0.00001
F1 -0.00196 -0.00156 -0.00196
F2 -0.00029 0.00044 -0.00036
F3 0.00037 -0.00118 0.00115
F4 -0.00058 0.00012 -0.00166
F5 0.00049 0.00007 0.00108
F6 -0.00784 0.00292 0.00210
F7 0.00045 -0.00020 0.00134
F8 -0.00096 0.00091 -0.00188
F9 -0.10748 0.07433 0.04217
F10 -0.00078 -0.00034 0.00052
F11 -0.00051 -0.00038 -0.00113
F12 -0.00001 -0.00116 0.00051
F13 -0.00638 0.00359 0.00213
F14 0.00075 -0.00319 -0.00286
F15 -0.00058 0.00146 0.00028
F16 0.00051 0.00129 0.00048
F17 -0.00174 -0.00120 0.00124
F18 0.00200 -0.00129 0.00268
F19 -0.00132 0.00064 0.00061
F20 0.00088 0.00100 -0.00091
F21 0.00087 0.00002 0.00090
F22 0.00087 0.00085 0.00165
F23 0.02095 -0.02070 0.00882
F24 -0.00166 0.00204 -0.00291
F25 -0.00159 -0.00002 0.00026
F26 0.00036 -0.00163 -0.00042
F27 -0.00133 -0.00110 0.00075
F28 0.00512 -0.00357 -0.00167
F29 0.00142 0.00076 -0.00087
F30 0.00082 -0.00049 -0.00076
F31 -0.00084 0.00100 0.00056
F32 -0.00211 -0.00129 0.00029
F33 0.00053 0.00120 -0.00025
F34 -0.00047 -0.00069 -0.00039
F35 0.03888 0.00642 -0.02262
F36 0.00205 -0.00116 -0.00045
K1 -0.00038 -0.00083 0.00091
K2 -0.00137 0.00063 0.00280
K3 0.00037 -0.00026 -0.00047
K4 0.00033 0.00144 -0.00014
Ca1 0.00036 -0.00023 0.00114
Ca2 -0.00200 0.00254 -0.00112
Ca3 -0.00041 -0.00070 -0.00077
Ca4 0.00388 -0.01067 0.00573
Ge1 0.00107 -0.00103 -0.00027
Ge2 -0.00031 -0.00018 -0.00152
Ge3 -0.00126 0.00002 -0.00069
Ge4 0.05875 -0.05286 -0.03761
Ge5 0.00133 0.00009 0.00175
Ge6 0.00072 0.00407 0.00186

F9 moved by -0.01500 0.00000 -0.00001
F1 0.00016 -0.00017 -0.00150
F2 -0.00076 0.00142 -0.00064
F3 0.00068 0.00085 0.00148
F4 -0.00046 0.00020 -0.00098
F5 0.00055 0.00024 0.00155
F6 0.00672 -0.00333 -0.00512
F7 0.00053 -0.00042 0.00115
F8 -0.00085 0.00084 -0.00158
F9 0.10802 -0.07659 -0.04402
F10 -0.00082 -0.00048 0.00078
F11 -0.00053 -0.00037 -0.00135
F12 0.00125 -0.00145 -0.00143
F13 0.00355 -0.00527 -0.00072
F14 0.00107 0.00108 0.00123
F15 -0.00066 0.00115 0.00065
F16 0.00055 0.00060 0.00053
F17 0.00050 -0.00141 -0.00029
F18 -0.00096 0.00198 -0.00019
F19 -0.00140 0.00078 0.00081
F20 0.00090 0.00110 -0.00072
F21 0.00018 -0.00190 0.00012
F22 0.00093 0.00090 0.00181
F23 -0.01950 0.01954 -0.00552
F24 0.00066 -0.00144 0.00045
F25 -0.00254 0.00239 0.00047
F26 0.00124 0.00243 -0.00087
F27 -0.00043 -0.00100 0.00089
F28 -0.00231 0.00204 0.00023
F29 0.00131 0.00066 -0.00056
F30 0.00078 -0.00034 -0.00056
F31 -0.00093 0.00111 0.00106
F32 -0.00203 -0.00109 0.00043
F33 0.00069 0.00141 -0.00067
F34 -0.00058 -0.00119 -0.00061
F35 -0.03548 -0.00408 0.02282
F36 0.00209 -0.00122 -0.00027
K1 -0.00046 -0.00022 0.00016
K2 0.00062 0.00027 -0.00173
K3 0.00039 -0.00064 -0.00056
K4 0.00050 -0.00042 -0.00090
Ca1 0.00035 -0.00071 0.00099
Ca2 0.00276 -0.00160 0.00321
Ca3 -0.00031 -0.00026 -0.00135
Ca4 -0.00447 0.01126 -0.00757
Ge1 -0.00108 0.00102 0.00027
Ge2 0.00030 0.00019 0.00150
Ge3 -0.00139 -0.00012 -0.00164
Ge4 -0.06248 0.05629 0.03770
Ge5 0.00132 -0.00018 0.00062
Ge6 0.00187 -0.00392 0.00049

F9 moved by 0.00000 0.01500 0.00000
F1 0.00151 0.00862 -0.00080
F2 -0.00117 0.00261 -0.00090
F3 0.00138 0.00310 0.00204
F4 -0.00042 0.00011 -0.00070
F5 0.00063 0.00039 0.00198
F6 0.00261 -0.00709 0.01730
F7 0.00042 -0.00055 0.00085
F8 -0.00086 0.00086 -0.00163
F9 0.07709 -0.17617 -0.06488
F10 -0.00087 -0.00065 0.00078
F11 -0.00070 -0.00016 -0.00203
F12 0.00129 -0.00129 -0.00216
F13 0.00694 0.03853 0.00705
F14 -0.00122 -0.00004 0.00284
F15 -0.00025 0.00062 -0.00020
F16 -0.00006 -0.00060 0.00037
F17 0.00126 -0.00086 -0.00219
F18 -0.00132 0.00387 -0.00169
F19 -0.00143 0.00085 0.00081
F20 0.00089 0.00118 -0.00063
F21 0.00024 -0.00198 -0.00145
F22 0.00091 0.00089 0.00172
F23 -0.01985 0.01229 -0.00488
F24 -0.00060 0.00071 -0.00792
F25 -0.00410 0.00628 0.00062
F26 0.00283 0.00627 -0.00130
F27 0.00041 0.00340 0.00434
F28 -0.00206 0.00467 0.00144
F29 0.00128 0.00059 -0.00049
F30 0.00073 -0.00017 -0.00051
F31 -0.00092 0.00102 0.00117
F32 -0.00192 -0.00087 0.00044
F33 0.00098 0.00204 -0.00116
F34 -0.00044 -0.00022 -0.00130
F35 -0.00300 -0.01318 0.00044
F36 0.00217 -0.00141 -0.00026
K1 -0.00036 0.00066 -0.00016
K2 0.00067 0.00207 -0.00327
K3 0.00036 -0.00116 -0.00065
K4 0.00007 -0.00279 -0.00303
Ca1 0.00038 -0.00139 0.00126
Ca2 -0.00035 -0.00790 0.00907
Ca3 -0.00036 0.00027 -0.00119
Ca4 -0.00674 0.01839 -0.00767
Ge1 0.00037 0.00172 0.00394
Ge2 0.00008 -0.00232 0.00503
Ge3 -0.00143 0.00001 -0.00180
Ge4 -0.05535 0.11701 0.05484
Ge5 0.00118 -0.00033 0.00026
Ge6 -0.00093 -0.01793 -0.00371

F9 moved by 0.00000 -0.01500 0.00000
F1 -0.00337 -0.01061 -0.00264
F2 0.00012 -0.00074 -0.00009
F3 -0.00035 -0.00343 0.00057
F4 -0.00062 0.00022 -0.00193
F5 0.00041 -0.00008 0.00065
F6 -0.00362 0.00654 -0.02006
F7 0.00056 -0.00007 0.00164
F8 -0.00095 0.00089 -0.00183
F9 -0.07399 0.17065 0.05961
F10 -0.00073 -0.00017 0.00052
F11 -0.00035 -0.00058 -0.00044
F12 -0.00004 -0.00134 0.00123
F13 -0.00933 -0.03848 -0.00533
F14 0.00301 -0.00215 -0.00447
F15 -0.00099 0.00199 0.00113
F16 0.00112 0.00248 0.00064
F17 -0.00250 -0.00174 0.00314
F18 0.00236 -0.00319 0.00420
F19 -0.00129 0.00057 0.00062
F20 0.00088 0.00092 -0.00100
F21 0.00081 0.00014 0.00247
F22 0.00090 0.00087 0.00175
F23 0.02118 -0.01388 0.00818
F24 -0.00036 -0.00011 0.00539
F25 -0.00003 -0.00392 0.00007
F26 -0.00124 -0.00548 -0.00001
F27 -0.00221 -0.00556 -0.00281
F28 0.00485 -0.00613 -0.00289
F29 0.00144 0.00083 -0.00093
F30 0.00087 -0.00067 -0.00079
F31 -0.00085 0.00108 0.00045
F32 -0.00222 -0.00152 0.00028
F33 0.00024 0.00057 0.00024
F34 -0.00062 -0.00169 0.00030
F35 0.00747 0.01559 -0.00140
F36 0.00196 -0.00097 -0.00046
K1 -0.00047 -0.00171 0.00125
K2 -0.00143 -0.00122 0.00431
K3 0.00041 0.00026 -0.00038
K4 0.00075 0.00382 0.00195
Ca1 0.00033 0.00045 0.00086
Ca2 0.00104 0.00893 -0.00689
Ca3 -0.00036 -0.00123 -0.00094
Ca4 0.00661 -0.01824 0.00643
Ge1 -0.00039 -0.00168 -0.00398
Ge2 -0.00009 0.00229 -0.00509
Ge3 -0.00122 -0.00012 -0.00054
Ge4 0.04716 -0.11080 -0.05124
Ge5 0.00147 0.00025 0.00211
Ge6 0.00364 0.01810 0.00617

F9 moved by 0.00153 0.00000 0.01492
F1 -0.00289 -0.00163 -0.00661
F2 -0.00039 0.00048 0.00017
F3 0.00077 0.00061 0.00056
F4 -0.00009 0.00057 0.00064
F5 0.00086 0.00036 0.00295
F6 0.00171 0.01661 0.04109
F7 0.00103 -0.00063 0.00314
F8 -0.00022 0.00043 0.00023
F9 0.03185 -0.05496 -0.16322
F10 -0.00093 -0.00053 0.00220
F11 -0.00007 -0.00088 0.00051
F12 0.00130 -0.00233 0.00000
F13 -0.00019 0.00499 -0.00779
F14 -0.00051 0.00172 -0.00316
F15 -0.00154 0.00157 0.00291
F16 0.00090 0.00069 0.00252
F17 -0.00179 -0.00309 0.00150
F18 0.00162 -0.00222 0.00151
F19 -0.00172 0.00107 0.00219
F20 0.00072 0.00082 0.00047
F21 0.00125 -0.00249 0.00193
F22 0.00149 0.00127 0.00346
F23 0.00815 -0.00927 -0.00448
F24 -0.00072 -0.00691 0.00900
F25 -0.00198 0.00156 -0.00107
F26 0.00098 0.00083 -0.00287
F27 0.00095 0.00436 0.00073
F28 0.00160 0.00058 -0.00459
F29 0.00098 0.00046 0.00106
F30 0.00070 -0.00028 0.00073
F31 -0.00123 0.00179 0.00258
F32 -0.00217 -0.00125 0.00133
F33 0.00013 0.00068 0.00060
F34 -0.00081 -0.00264 0.00072
F35 -0.01493 0.00193 0.00256
F36 0.00181 -0.00078 0.00082
K1 -0.00014 -0.00033 -0.00283
K2 0.00095 -0.00169 -0.00291
K3 0.00043 -0.00018 -0.00196
K4 0.00016 -0.00123 0.00004
Ca1 0.00031 -0.00035 -0.00210
Ca2 0.00029 0.00407 0.00516
Ca3 -0.00036 -0.00060 -0.00545
Ca4 0.01611 -0.01430 0.03628
Ge1 -0.00193 0.00322 -0.00838
Ge2 0.00001 0.00353 -0.00323
Ge3 -0.00142 -0.00069 -0.00662
Ge4 -0.04262 0.06072 0.09247
Ge5 0.00124 -0.00035 -0.00448
Ge6 0.00034 -0.00535 0.00974

F9 moved by -0.00153 0.00000 -0.01492
F1 0.00109 -0.00009 0.00317
F2 -0.00065 0.00139 -0.00119
F3 0.00027 -0.00095 0.00209
F4 -0.00095 -0.00026 -0.00328
F5 0.00018 -0.00004 -0.00032
F6 -0.00259 -0.01624 -0.04198
F7 -0.00005 0.00002 -0.00065
F8 -0.00159 0.00132 -0.00370
F9 -0.03203 0.05335 0.16121
F10 -0.00067 -0.00029 -0.00090
F11 -0.00098 0.00013 -0.00299
F12 -0.00009 -0.00027 -0.00090
F13 -0.00258 -0.00666 0.00912
F14 0.00229 -0.00384 0.00148
F15 0.00031 0.00105 -0.00200
F16 0.00015 0.00119 -0.00152
F17 0.00056 0.00048 -0.00059
F18 -0.00058 0.00290 0.00098
F19 -0.00100 0.00034 -0.00077
F20 0.00106 0.00128 -0.00209
F21 -0.00020 0.00062 -0.00094
F22 0.00031 0.00047 0.00000
F23 -0.00623 0.00743 0.00809
F24 -0.00020 0.00780 -0.01180
F25 -0.00214 0.00080 0.00180
F26 0.00062 -0.00004 0.00158
F27 -0.00276 -0.00659 0.00088
F28 0.00113 -0.00200 0.00320
F29 0.00175 0.00096 -0.00248
F30 0.00090 -0.00054 -0.00204
F31 -0.00054 0.00032 -0.00096
F32 -0.00197 -0.00113 -0.00062
F33 0.00110 0.00193 -0.00154
F34 -0.00024 0.00079 -0.00172
F35 0.01887 0.00048 -0.00337
F36 0.00233 -0.00160 -0.00155
K1 -0.00069 -0.00070 0.00389
K2 -0.00172 0.00259 0.00395
K3 0.00033 -0.00072 0.00092
K4 0.00066 0.00223 -0.00105
Ca1 0.00040 -0.00059 0.00425
Ca2 0.00040 -0.00308 -0.00317
Ca3 -0.00036 -0.00035 0.00334
Ca4 -0.01585 0.01377 -0.03730
Ge1 0.00197 -0.00327 0.00841
Ge2 -0.00001 -0.00353 0.00325
Ge3 -0.00123 0.00060 0.00429
Ge4 0.03748 -0.05729 -0.09384
Ge5 0.00142 0.00025 0.00686
Ge6 0.00232 0.00554 -0.00750

F12 moved by 0.01500 0.00000 0.00001
F1 -0.00122 -0.00146 -0.00196
F2 -0.00056 0.00091 -0.00112
F3 0.00029 -0.00516 0.00071
F4 -0.00066 -0.00047 -0.00136
F5 0.00033 0.00032 0.00041
F6 -0.00070 0.00030 -0.00195
F7 -0.00276 -0.00261 -0.01191
F8 -0.00117 0.00109 -0.00271
F9 -0.00143 0.00107 0.00142
F10 -0.00088 -0.00078 0.00018
F11 -0.00072 -0.00038 -0.00199
F12 -0.20513 0.07992 0.09607
F13 0.00001 0.00110 -0.00108
F14 0.00105 -0.00118 -0.00185
F15 0.00455 0.00058 0.00008
F16 -0.00352 -0.00810 -0.00223
F17 -0.00043 -0.00121 -0.00013
F18 0.00032 0.00022 0.00044
F19 -0.00119 0.00049 0.00057
F20 0.00084 0.00102 -0.00084
F21 0.00049 -0.00096 -0.00005
F22 0.00072 0.00064 0.00118
F23 -0.00154 0.00131 -0.00128
F24 0.03158 -0.01212 0.01165
F25 -0.00041 0.00086 0.00196
F26 -0.00030 -0.00145 -0.00171
F27 -0.00162 -0.00260 0.00183
F28 0.00162 -0.00175 -0.00083
F29 0.00161 0.00078 -0.00179
F30 0.00084 -0.00005 -0.00158
F31 -0.00074 0.00085 0.00006
F32 -0.00189 -0.00091 -0.00017
F33 0.00087 0.00144 -0.00115
F34 0.05145 0.01298 -0.00718
F35 0.00218 0.00182 -0.00084
F36 0.00255 -0.00189 -0.00083
K1 -0.00043 -0.00038 0.00144
K2 -0.00088 0.00148 -0.00095
K3 0.00082 -0.00025 -0.00285
K4 0.00035 0.00065 0.00060
Ca1 0.00045 -0.00086 0.00250
Ca2 0.00491 -0.00619 -0.01269
Ca3 0.00120 0.00109 0.00064
Ca4 -0.00046 0.00052 -0.00024
Ge1 0.11638 -0.06351 -0.06772
Ge2 0.00003 0.00000 0.00235
Ge3 -0.00166 0.00113 -0.00018
Ge4 -0.00009 -0.00288 0.00092
Ge5 0.00109 -0.00053 0.00434
Ge6 0.00382 0.00505 0.00183

F12 moved by -0.01500 0.00000 -0.00001
F1 -0.00059 -0.00029 -0.00150
F2 -0.00048 0.00097 0.00012
F3 0.00080 0.00487 0.00191
F4 -0.00037 0.00080 -0.00127
F5 0.00071 -0.00001 0.00224
F6 -0.00034 -0.00062 -0.00067
F7 0.00352 0.00204 0.01452
F8 -0.00064 0.00065 -0.00074
F9 -0.00018 -0.00025 -0.00011
F10 -0.00072 -0.00004 0.00113
F11 -0.00032 -0.00037 -0.00047
F12 0.19737 -0.07691 -0.09128
F13 -0.00278 -0.00256 0.00255
F14 0.00072 -0.00093 0.00022
F15 -0.00584 0.00197 0.00078
F16 0.00440 0.01016 0.00332
F17 -0.00081 -0.00140 0.00107
F18 0.00070 0.00049 0.00205
F19 -0.00154 0.00093 0.00086
F20 0.00094 0.00109 -0.00079
F21 0.00056 -0.00092 0.00107
F22 0.00109 0.00112 0.00229
F23 0.00338 -0.00303 0.00465
F24 -0.03203 0.01212 -0.01378
F25 -0.00380 0.00155 -0.00126
F26 0.00194 0.00231 0.00042
F27 -0.00015 0.00050 -0.00022
F28 0.00111 0.00034 -0.00059
F29 0.00111 0.00064 0.00038
F30 0.00076 -0.00079 0.00029
F31 -0.00104 0.00126 0.00157
F32 -0.00225 -0.00147 0.00090
F33 0.00036 0.00117 0.00023
F34 -0.05172 -0.01417 0.00552
F35 0.00195 0.00056 0.00012
F36 0.00158 -0.00048 0.00012
K1 -0.00040 -0.00066 -0.00040
K2 0.00010 -0.00058 0.00202
K3 -0.00009 -0.00063 0.00182
K4 0.00046 0.00034 -0.00167
Ca1 0.00026 -0.00008 -0.00040
Ca2 -0.00505 0.00751 0.01581
Ca3 -0.00195 -0.00207 -0.00281
Ca4 -0.00026 0.00043 -0.00190
Ge1 -0.10731 0.05717 0.06120
Ge2 -0.00003 -0.00001 -0.00238
Ge3 -0.00099 -0.00124 -0.00218
Ge4 -0.00251 0.00300 -0.00327
Ge5 0.00157 0.00045 -0.00204
Ge6 -0.00120 -0.00497 0.00056

F12 moved by 0.00000 0.01500 0.00000
F1 -0.00052 0.00049 -0.00066
F2 -0.00048 0.00092 -0.00011
F3 -0.00028 0.00841 0.00540
F4 0.00005 0.00222 -0.00058
F5 0.00063 -0.00010 0.00178
F6 -0.00051 -0.00040 -0.00119
F7 -0.00082 -0.00726 0.00858
F8 -0.00051 0.00012 -0.00077
F9 -0.00066 0.00045 -0.00040
F10 -0.00069 0.00032 0.00126
F11 -0.00042 -0.00028 -0.00082
F12 0.07741 -0.10183 -0.04907
F13 -0.00266 -0.00274 0.00188
F14 0.00079 -0.00149 -0.00087
F15 -0.00133 -0.00020 0.00259
F16 -0.00622 0.02967 0.01610
F17 -0.00071 -0.00122 0.00088
F18 0.00065 0.00057 0.00194
F19 -0.00166 0.00161 0.00018
F20 0.00145 0.00293 -0.00199
F21 0.00050 -0.00074 0.00083
F22 0.00098 0.00148 0.00195
F23 0.00091 -0.00227 -0.00209
F24 -0.01763 0.00080 -0.00886
F25 -0.00089 0.00576 0.00381
F26 0.00069 0.00084 0.00116
F27 0.00017 0.00251 -0.00056
F28 0.00075 0.00137 -0.00005
F29 0.00099 0.00027 0.00023
F30 0.00096 -0.00111 -0.00040
F31 -0.00099 0.00109 0.00130
F32 -0.00221 -0.00156 0.00063
F33 0.00048 0.00125 -0.00006
F34 0.00547 -0.00855 -0.00671
F35 0.00228 0.00146 -0.00057
F36 0.00099 0.00072 0.00090
K1 -0.00040 -0.00066 -0.00003
K2 -0.00100 -0.00429 0.00255
K3 0.00017 -0.00019 0.00231
K4 0.00044 0.00071 -0.00127
Ca1 0.00024 -0.00023 0.00066
Ca2 -0.00200 0.01122 0.00282
Ca3 -0.00185 -0.00108 -0.00686
Ca4 -0.00038 -0.00084 -0.00161
Ge1 -0.05243 0.07125 0.03386
Ge2 -0.00005 -0.00029 -0.00161
Ge3 -0.00101 -0.00494 -0.00175
Ge4 -0.00041 0.00200 0.00037
Ge5 0.00136 0.00136 -0.00073
Ge6 0.00034 -0.00958 -0.00433

F12 moved by 0.00000 -0.01500 0.00000
F1 -0.00129 -0.00223 -0.00279
F2 -0.00056 0.00095 -0.00089
F3 0.00126 -0.00850 -0.00265
F4 -0.00109 -0.00190 -0.00206
F5 0.00041 0.00041 0.00086
F6 -0.00053 0.00009 -0.00144
F7 0.00173 0.00680 -0.00587
F8 -0.00130 0.00162 -0.00268
F9 -0.00095 0.00039 0.00170
F10 -0.00090 -0.00114 0.00003
F11 -0.00063 -0.00047 -0.00166
F12 -0.07934 0.10027 0.05017
F13 -0.00008 0.00130 -0.00046
F14 0.00099 -0.00063 -0.00077
F15 0.00007 0.00286 -0.00165
F16 0.00754 -0.02888 -0.01569
F17 -0.00052 -0.00139 0.00006
F18 0.00038 0.00014 0.00054
F19 -0.00106 -0.00019 0.00123
F20 0.00032 -0.00083 0.00036
F21 0.00055 -0.00113 0.00018
F22 0.00083 0.00027 0.00151
F23 0.00089 0.00055 0.00552
F24 0.01687 -0.00011 0.00648
F25 -0.00317 -0.00334 -0.00303
F26 0.00090 -0.00004 -0.00245
F27 -0.00193 -0.00461 0.00219
F28 0.00196 -0.00277 -0.00135
F29 0.00174 0.00115 -0.00164
F30 0.00065 0.00027 -0.00089
F31 -0.00079 0.00102 0.00033
F32 -0.00193 -0.00083 0.00010
F33 0.00075 0.00136 -0.00087
F34 -0.00665 0.00646 0.00572
F35 0.00186 0.00093 -0.00015
F36 0.00314 -0.00310 -0.00163
K1 -0.00043 -0.00038 0.00108
K2 0.00024 0.00517 -0.00152
K3 0.00055 -0.00053 -0.00347
K4 0.00038 0.00029 0.00022
Ca1 0.00047 -0.00070 0.00146
Ca2 0.00274 -0.01024 -0.00068
Ca3 0.00114 0.00005 0.00475
Ca4 -0.00034 0.00177 -0.00053
Ge1 0.05534 -0.07166 -0.03565
Ge2 0.00005 0.00029 0.00161
Ge3 -0.00164 0.00483 -0.00058
Ge4 -0.00222 -0.00192 -0.00269
Ge5 0.00129 -0.00144 0.00305
Ge6 0.00228 0.00965 0.00659

F12 moved by 0.00153 0.00000 0.01492
F1 -0.00054 0.00020 -0.00088
F2 -0.00042 0.00096 0.00105
F3 -0.00036 0.00362 -0.00138
F4 -0.00042 0.00065 -0.00185
F5 0.00100 -0.00017 0.00364
F6 0.00001 -0.00092 0.00070
F7 -0.01084 0.00921 0.03706
F8 -0.00030 0.00056 0.00080
F9 0.00011 -0.00121 0.00107
F10 -0.00060 0.00024 0.00166
F11 0.00000 -0.00044 0.00075
F12 0.07250 -0.04214 -0.11981
F13 -0.00208 -0.00195 0.00348
F14 0.00059 -0.00029 0.00190
F15 -0.00046 0.00334 -0.00196
F16 -0.00214 0.01539 -0.00213
F17 -0.00120 -0.00170 0.00209
F18 0.00099 0.00043 0.00310
F19 -0.00139 0.00056 0.00170
F20 0.00071 0.00060 -0.00064
F21 0.00065 -0.00105 0.00199
F22 0.00139 0.00123 0.00309
F23 0.00297 -0.00671 0.01494
F24 0.00711 -0.00754 -0.00957
F25 -0.00237 0.00793 0.00156
F26 0.00145 0.00289 0.00021
F27 -0.00040 0.00091 -0.00123
F28 0.00125 -0.00002 -0.00108
F29 0.00092 0.00072 0.00178
F30 0.00062 -0.00103 0.00172
F31 -0.00126 0.00166 0.00274
F32 -0.00248 -0.00180 0.00176
F33 -0.00005 0.00091 0.00128
F34 -0.01024 -0.00593 -0.00864
F35 0.00151 -0.00061 0.00137
F36 0.00133 -0.00001 0.00025
K1 -0.00037 -0.00087 -0.00183
K2 -0.00059 0.00010 0.00465
K3 0.00017 0.00121 0.00337
K4 0.00050 -0.00005 -0.00311
Ca1 0.00022 0.00051 -0.00293
Ca2 -0.01097 0.00295 0.01927
Ca3 -0.00277 -0.00624 -0.00485
Ca4 -0.00037 0.00162 -0.00376
Ge1 -0.04169 0.02541 0.07061
Ge2 0.00000 0.00040 -0.00594
Ge3 -0.00109 -0.00083 -0.00326
Ge4 -0.00455 0.00460 -0.01028
Ge5 0.00173 0.00064 -0.00690
Ge6 0.00219 -0.00800 0.00245

F12 moved by -0.00153 0.00000 -0.01492
F1 -0.00127 -0.00194 -0.00259
F2 -0.00063 0.00092 -0.00205
F3 0.00139 -0.00392 0.00396
F4 -0.00062 -0.00033 -0.00077
F5 0.00004 0.00048 -0.00100
F6 -0.00105 0.00060 -0.00333
F7 0.01234 -0.01014 -0.03601
F8 -0.00150 0.00118 -0.00424
F9 -0.00169 0.00202 0.00021
F10 -0.00100 -0.00107 -0.00034
F11 -0.00104 -0.00030 -0.00321
F12 -0.07276 0.04056 0.11934
F13 -0.00066 0.00052 -0.00204
F14 0.00119 -0.00181 -0.00350
F15 -0.00082 -0.00073 0.00294
F16 0.00318 -0.01348 0.00332
F17 -0.00004 -0.00091 -0.00115
F18 0.00003 0.00028 -0.00062
F19 -0.00134 0.00086 -0.00027
F20 0.00106 0.00150 -0.00097
F21 0.00040 -0.00082 -0.00098
F22 0.00042 0.00052 0.00039
F23 -0.00116 0.00475 -0.01107
F24 -0.00816 0.00813 0.00688
F25 -0.00176 -0.00542 -0.00084
F26 0.00016 -0.00203 -0.00151
F27 -0.00137 -0.00299 0.00283
F28 0.00147 -0.00139 -0.00036
F29 0.00180 0.00069 -0.00320
F30 0.00098 0.00021 -0.00303
F31 -0.00052 0.00045 -0.00110
F32 -0.00166 -0.00058 -0.00103
F33 0.00127 0.00170 -0.00220
F34 0.00902 0.00400 0.00782
F35 0.00262 0.00296 -0.00207
F36 0.00280 -0.00236 -0.00095
K1 -0.00046 -0.00017 0.00288
K2 -0.00018 0.00076 -0.00358
K3 0.00057 -0.00194 -0.00456
K4 0.00032 0.00104 0.00205
Ca1 0.00049 -0.00146 0.00504
Ca2 0.01088 -0.00164 -0.01647
Ca3 0.00207 0.00533 0.00265
Ca4 -0.00034 -0.00067 0.00164
Ge1 0.04377 -0.02654 -0.07074
Ge2 0.00000 -0.00040 0.00591
Ge3 -0.00156 0.00073 0.00085
Ge4 0.00184 -0.00445 0.00789
Ge5 0.00092 -0.00074 0.00923
Ge6 0.00048 0.00801 -0.00004

F13 moved by 0.01500 0.00000 0.00001
F1 -0.00013 0.00088 -0.00058
F2 -0.00057 0.00074 -0.00064
F3 0.00109 0.00187 0.00102
F4 -0.00058 0.00018 -0.00163
F5 0.00046 -0.00007 0.00105
F6 -0.00560 0.00249 -0.00410
F7 0.00027 -0.00054 0.00055
F8 -0.00109 0.00094 -0.00230
F9 -0.00570 0.00866 0.00236
F10 -0.00076 -0.00034 0.00028
F11 -0.00060 -0.00021 -0.00164
F12 0.00203 -0.00260 -0.00133
F13 -0.15666 -0.09322 0.05091
F14 0.02864 -0.00179 -0.02390
F15 -0.00037 0.00093 0.00000
F16 0.00029 0.00043 0.00033
F17 -0.00036 -0.00070 0.00032
F18 0.00073 0.00105 0.00178
F19 -0.00129 0.00069 0.00032
F20 0.00098 0.00127 -0.00122
F21 0.00028 -0.00014 0.00023
F22 0.00076 0.00082 0.00132
F23 0.04357 0.00320 0.01643
F24 -0.00146 -0.00114 -0.00193
F25 -0.00366 0.00184 0.00081
F26 0.00455 0.00393 -0.00081
F27 -0.00063 0.00005 0.00100
F28 0.00058 0.00114 0.00020
F29 0.00147 0.00073 -0.00120
F30 0.00085 -0.00049 -0.00104
F31 -0.00071 0.00080 0.00015
F32 -0.00205 -0.00126 0.00007
F33 0.00079 0.00161 -0.00051
F34 -0.00110 -0.00141 -0.00167
F35 0.00471 0.00447 -0.00080
F36 0.00211 -0.00122 -0.00060
K1 -0.00039 -0.00077 0.00154
K2 -0.00039 0.00009 -0.00007
K3 0.00032 -0.00068 0.00023
K4 0.00090 0.00225 -0.00077
Ca1 0.00046 -0.00043 0.00177
Ca2 0.00243 0.00697 -0.00505
Ca3 -0.00035 -0.00029 -0.00008
Ca4 0.00025 -0.00306 -0.00146
Ge1 0.00046 0.00195 0.00153
Ge2 -0.00046 -0.00124 0.00007
Ge3 -0.00137 -0.00022 0.00011
Ge4 0.08565 0.06721 -0.03384
Ge5 0.00117 0.00032 0.00287
Ge6 0.00044 -0.00571 -0.00006

F13 moved by -0.01500 0.00000 -0.00001
F1 -0.00166 -0.00262 -0.00287
F2 -0.00048 0.00114 -0.00036
F3 -0.00003 -0.00216 0.00161
F4 -0.00046 0.00014 -0.00100
F5 0.00058 0.00038 0.00158
F6 0.00464 -0.00263 0.00130
F7 0.00071 -0.00008 0.00193
F8 -0.00073 0.00081 -0.00117
F9 0.00423 -0.00761 -0.00104
F10 -0.00084 -0.00048 0.00102
F11 -0.00044 -0.00053 -0.00084
F12 -0.00076 -0.00003 0.00038
F13 0.16010 0.09869 -0.05201
F14 -0.02745 -0.00028 0.02314
F15 -0.00086 0.00168 0.00093
F16 0.00076 0.00144 0.00067
F17 -0.00087 -0.00190 0.00060
F18 0.00029 -0.00033 0.00070
F19 -0.00143 0.00073 0.00110
F20 0.00080 0.00084 -0.00041
F21 0.00076 -0.00172 0.00077
F22 0.00104 0.00093 0.00214
F23 -0.04240 -0.00546 -0.01361
F24 0.00047 0.00176 -0.00052
F25 -0.00045 0.00050 -0.00005
F26 -0.00287 -0.00299 -0.00052
F27 -0.00114 -0.00216 0.00064
F28 0.00213 -0.00254 -0.00162
F29 0.00126 0.00069 -0.00023
F30 0.00075 -0.00033 -0.00027
F31 -0.00107 0.00131 0.00147
F32 -0.00209 -0.00112 0.00065
F33 0.00044 0.00100 -0.00043
F34 0.00003 -0.00048 0.00065
F35 -0.00054 -0.00212 0.00010
F36 0.00203 -0.00116 -0.00012
K1 -0.00045 -0.00027 -0.00046
K2 -0.00037 0.00081 0.00110
K3 0.00045 -0.00022 -0.00126
K4 -0.00007 -0.00125 -0.00029
Ca1 0.00026 -0.00051 0.00036
Ca2 -0.00145 -0.00586 0.00673
Ca3 -0.00036 -0.00065 -0.00203
Ca4 -0.00093 0.00395 -0.00066
Ge1 -0.00048 -0.00192 -0.00152
Ge2 0.00046 0.00121 -0.00005
Ge3 -0.00128 0.00012 -0.00245
Ge4 -0.09385 -0.07411 0.03433
Ge5 0.00148 -0.00041 -0.00050
Ge6 0.00213 0.00577 0.00241

F13 moved by 0.00000 0.01500 0.00000
F1 0.00045 0.00398 0.00008
F2 -0.00083 0.00197 -0.00011
F3 0.00039 0.00222 0.00012
F4 -0.00055 0.00032 -0.00152
F5 0.00055 -0.00038 0.00157
F6 0.00101 0.01273 -0.02095
F7 0.00031 -0.00074 0.00056
F8 -0.00104 0.00082 -0.00219
F9 0.00352 0.03818 0.00590
F10 -0.00073 -0.00027 0.00027
F11 -0.00063 0.00033 -0.00174
F12 0.00245 -0.00334 -0.00189
F13 -0.09398 -0.14980 0.03880
F14 0.00363 -0.01131 -0.00260
F15 -0.00055 0.00087 0.00048
F16 0.00049 0.00036 0.00068
F17 0.00042 0.00076 -0.00033
F18 0.00064 0.00270 0.00197
F19 -0.00134 0.00080 0.00037
F20 0.00101 0.00138 -0.00127
F21 -0.00014 0.00095 -0.00028
F22 0.00080 0.00094 0.00137
F23 0.01433 -0.00769 0.01019
F24 -0.00050 -0.00213 0.00101
F25 -0.00554 0.00919 -0.00470
F26 0.00364 0.00584 -0.00226
F27 -0.00048 0.00228 0.00081
F28 -0.00048 0.00357 0.00082
F29 0.00138 0.00052 -0.00117
F30 0.00085 -0.00053 -0.00091
F31 -0.00064 0.00045 0.00010
F32 -0.00210 -0.00139 0.00026
F33 0.00083 0.00221 -0.00033
F34 -0.00111 -0.00223 -0.00169
F35 0.00491 0.00279 -0.00160
F36 0.00208 -0.00112 -0.00055
K1 -0.00055 -0.00060 0.00256
K2 -0.00009 -0.00078 -0.00104
K3 0.00034 -0.00065 0.00047
K4 0.00107 0.00412 0.00012
Ca1 0.00044 -0.00079 0.00126
Ca2 -0.00054 0.01105 0.00145
Ca3 -0.00033 -0.00025 -0.00036
Ca4 0.00208 -0.01114 0.00096
Ge1 -0.00067 0.00399 0.00021
Ge2 -0.00061 -0.00510 0.00004
Ge3 -0.00141 -0.00063 0.00003
Ge4 0.06272 0.10046 -0.02843
Ge5 0.00110 0.00106 0.00232
Ge6 0.00335 -0.01605 0.00117

F13 moved by 0.00000 -0.01500 0.00000
F1 -0.00225 -0.00572 -0.00353
F2 -0.00021 -0.00011 -0.00090
F3 0.00063 -0.00255 0.00249
F4 -0.00049 0.00000 -0.00111
F5 0.00049 0.00069 0.00106
F6 -0.00206 -0.01327 0.01884
F7 0.00067 0.00012 0.00194
F8 -0.00077 0.00093 -0.00127
F9 -0.00534 -0.03883 -0.00491
F10 -0.00087 -0.00055 0.00103
F11 -0.00042 -0.00108 -0.00073
F12 -0.00120 0.00070 0.00097
F13 0.09797 0.15437 -0.03997
F14 -0.00163 0.00925 0.00076
F15 -0.00069 0.00175 0.00046
F16 0.00057 0.00152 0.00033
F17 -0.00166 -0.00337 0.00127
F18 0.00038 -0.00200 0.00053
F19 -0.00139 0.00062 0.00105
F20 0.00077 0.00073 -0.00035
F21 0.00119 -0.00281 0.00130
F22 0.00101 0.00081 0.00210
F23 -0.01254 0.00613 -0.00673
F24 -0.00047 0.00275 -0.00345
F25 0.00135 -0.00670 0.00525
F26 -0.00198 -0.00496 0.00091
F27 -0.00129 -0.00437 0.00080
F28 0.00320 -0.00498 -0.00225
F29 0.00134 0.00090 -0.00025
F30 0.00075 -0.00030 -0.00040
F31 -0.00113 0.00166 0.00152
F32 -0.00204 -0.00100 0.00046
F33 0.00040 0.00040 -0.00059
F34 0.00005 0.00033 0.00069
F35 -0.00076 -0.00032 0.00088
F36 0.00206 -0.00126 -0.00017
K1 -0.00028 -0.00045 -0.00150
K2 -0.00068 0.00166 0.00210
K3 0.00042 -0.00024 -0.00149
K4 -0.00023 -0.00306 -0.00104
Ca1 0.00027 -0.00015 0.00086
Ca2 0.00131 -0.00993 0.00056
Ca3 -0.00039 -0.00071 -0.00177
Ca4 -0.00284 0.01205 -0.00315
Ge1 0.00065 -0.00397 -0.00026
Ge2 0.00060 0.00509 -0.00007
Ge3 -0.00124 0.00052 -0.00237
Ge4 -0.07217 -0.10530 0.02888
Ge5 0.00156 -0.00115 0.00004
Ge6 -0.00065 0.01610 0.00124

F13 moved by 0.00153 0.00000 0.01492
F1 -0.00232 -0.00247 -0.00542
F2 -0.00106 0.00238 0.00035
F3 -0.00011 -0.00298 0.00080
F4 -0.00018 0.00042 0.00024
F5 0.00103 0.00002 0.00400
F6 -0.00333 -0.02315 0.01286
F7 0.00115 -0.00010 0.00381
F8 -0.00016 0.00037 0.00046
F9 0.00012 0.00756 -0.00773
F10 -0.00090 -0.00050 0.00210
F11 -0.00015 -0.00025 0.00013
F12 -0.00103 -0.00029 0.00239
F13 0.03336 0.02827 -0.09964
F14 -0.02084 -0.00267 0.00747
F15 -0.00167 0.00219 0.00301
F16 0.00126 0.00214 0.00218
F17 -0.00071 -0.00188 0.00010
F18 0.00037 0.00109 -0.00025
F19 -0.00174 0.00105 0.00229
F20 0.00063 0.00056 0.00061
F21 0.00093 -0.00180 0.00065
F22 0.00153 0.00134 0.00351
F23 0.01088 0.00723 -0.00437
F24 0.00077 0.00313 0.00649
F25 0.00167 -0.00667 0.00122
F26 0.00024 -0.00138 -0.00444
F27 -0.00080 -0.00212 0.00001
F28 0.00218 -0.00203 -0.00319
F29 0.00089 0.00026 0.00121
F30 0.00065 -0.00020 0.00109
F31 -0.00114 0.00140 0.00265
F32 -0.00217 -0.00129 0.00162
F33 0.00049 0.00187 0.00053
F34 -0.00026 -0.00135 0.00189
F35 0.00124 -0.00065 -0.00425
F36 0.00181 -0.00081 0.00076
K1 -0.00027 0.00016 -0.00207
K2 -0.00029 -0.00046 0.00044
K3 0.00048 0.00031 -0.00265
K4 0.00280 0.00207 0.01001
Ca1 0.00037 -0.00102 -0.00272
Ca2 -0.00721 -0.00265 0.02099
Ca3 -0.00037 -0.00099 -0.00544
Ca4 -0.00066 0.00480 0.00602
Ge1 -0.00112 -0.00160 -0.00985
Ge2 0.00011 -0.00112 -0.00060
Ge3 -0.00129 -0.00039 -0.00645
Ge4 -0.01569 -0.01533 0.05346
Ge5 0.00099 0.00031 -0.00575
Ge6 -0.00053 0.00718 0.00951

F13 moved by -0.00153 0.00000 -0.01492
F1 0.00053 0.00075 0.00199
F2 0.00001 -0.00050 -0.00137
F3 0.00116 0.00272 0.00184
F4 -0.00086 -0.00010 -0.00287
F5 0.00001 0.00029 -0.00137
F6 0.00221 0.02228 -0.01518
F7 -0.00018 -0.00053 -0.00133
F8 -0.00165 0.00138 -0.00392
F9 -0.00171 -0.00642 0.00912
F10 -0.00071 -0.00032 -0.00080
F11 -0.00090 -0.00049 -0.00262
F12 0.00229 -0.00235 -0.00333
F13 -0.03673 -0.03043 0.10151
F14 0.02227 0.00055 -0.00910
F15 0.00044 0.00041 -0.00210
F16 -0.00022 -0.00028 -0.00118
F17 -0.00052 -0.00072 0.00082
F18 0.00064 -0.00037 0.00271
F19 -0.00098 0.00037 -0.00087
F20 0.00114 0.00155 -0.00224
F21 0.00012 -0.00006 0.00035
F22 0.00027 0.00041 -0.00005
F23 -0.00907 -0.00907 0.00806
F24 -0.00175 -0.00263 -0.00920
F25 -0.00587 0.00921 -0.00053
F26 0.00137 0.00222 0.00319
F27 -0.00097 0.00004 0.00164
F28 0.00052 0.00065 0.00179
F29 0.00184 0.00116 -0.00264
F30 0.00095 -0.00062 -0.00240
F31 -0.00063 0.00070 -0.00103
F32 -0.00197 -0.00110 -0.00091
F33 0.00075 0.00076 -0.00146
F34 -0.00080 -0.00053 -0.00291
F35 0.00293 0.00307 0.00350
F36 0.00232 -0.00157 -0.00148
K1 -0.00056 -0.00120 0.00315
K2 -0.00047 0.00136 0.00057
K3 0.00028 -0.00121 0.00162
K4 -0.00176 -0.00065 -0.01028
Ca1 0.00034 0.00007 0.00486
Ca2 0.00881 0.00425 -0.02009
Ca3 -0.00034 0.00005 0.00333
Ca4 -0.00004 -0.00394 -0.00808
Ge1 0.00115 0.00163 0.00991
Ge2 -0.00011 0.00108 0.00064
Ge3 -0.00136 0.00028 0.00411
Ge4 0.01293 0.01539 -0.05623
Ge5 0.00166 -0.00040 0.00814
Ge6 0.00319 -0.00719 -0.00726

F14 moved by 0.01500 0.00000 0.00001
F1 -0.00114 -0.00114 -0.00153
F2 -0.00022 -0.00050 -0.00100
F3 0.00061 0.00002 0.00164
F4 -0.00058 0.00010 -0.00157
F5 0.00054 0.00036 0.00063
F6 0.02134 -0.02695 0.00400
F7 0.00039 -0.00031 0.00087
F8 -0.00104 0.00101 -0.00213
F9 -0.00098 -0.00169 -0.00074
F10 -0.00081 -0.00042 0.00048
F11 -0.00056 -0.00084 -0.00128
F12 0.00078 -0.00141 -0.00077
F13 0.02696 0.00192 -0.02425
F14 -0.11096 0.08448 0.07304
F15 -0.00047 0.00121 0.00008
F16 0.00043 0.00084 0.00023
F17 -0.00134 -0.00235 0.00102
F18 0.00064 -0.00071 0.00152
F19 -0.00128 0.00059 0.00045
F20 0.00092 0.00110 -0.00103
F21 0.00094 -0.00161 0.00083
F22 0.00080 0.00073 0.00146
F23 -0.00288 0.00090 0.00736
F24 -0.00073 0.00019 -0.00208
F25 -0.00272 0.00196 0.00037
F26 0.00036 -0.00090 0.00126
F27 -0.00095 -0.00109 0.00081
F28 0.00161 -0.00111 -0.00065
F29 0.00154 0.00095 -0.00098
F30 0.00085 -0.00045 -0.00100
F31 -0.00088 0.00128 0.00036
F32 -0.00203 -0.00115 0.00000
F33 0.00057 0.00075 -0.00063
F34 -0.00056 -0.00085 -0.00084
F35 -0.00124 0.00972 0.00187
F36 0.00210 -0.00125 -0.00052
K1 -0.00025 -0.00065 -0.00048
K2 -0.00046 0.00060 0.00076
K3 0.00037 -0.00053 -0.00020
K4 0.00965 -0.00470 -0.00477
Ca1 0.00038 -0.00003 0.00190
Ca2 -0.00213 -0.00104 0.00236
Ca3 -0.00034 -0.00048 -0.00041
Ca4 -0.00228 0.00375 -0.00081
Ge1 0.00022 0.00005 0.00143
Ge2 0.00028 0.00307 -0.00026
Ge3 -0.00132 0.00013 -0.00041
Ge4 0.06217 -0.06366 -0.05906
Ge5 0.00121 -0.00049 0.00278
Ge6 0.00248 0.00053 -0.00010

F14 moved by -0.01500 0.00000 -0.00001
F1 -0.00067 -0.00060 -0.00194
F2 -0.00084 0.00240 0.00000
F3 0.00043 -0.00034 0.00099
F4 -0.00046 0.00022 -0.00105
F5 0.00051 -0.00005 0.00203
F6 -0.02203 0.02590 -0.00652
F7 0.00059 -0.00031 0.00164
F8 -0.00077 0.00073 -0.00132
F9 -0.00066 0.00254 0.00204
F10 -0.00079 -0.00040 0.00082
F11 -0.00049 0.00010 -0.00119
F12 0.00045 -0.00121 -0.00014
F13 -0.02914 -0.00334 0.02484
F14 0.11215 -0.08430 -0.07249
F15 -0.00077 0.00141 0.00086
F16 0.00062 0.00104 0.00079
F17 0.00012 -0.00025 -0.00011
F18 0.00039 0.00145 0.00094
F19 -0.00145 0.00083 0.00098
F20 0.00085 0.00100 -0.00059
F21 0.00011 -0.00025 0.00016
F22 0.00101 0.00102 0.00201
F23 0.00478 -0.00261 -0.00364
F24 -0.00025 0.00042 -0.00040
F25 -0.00141 0.00042 0.00034
F26 0.00126 0.00172 -0.00257
F27 -0.00082 -0.00101 0.00082
F28 0.00111 -0.00029 -0.00077
F29 0.00118 0.00046 -0.00043
F30 0.00076 -0.00038 -0.00030
F31 -0.00089 0.00083 0.00127
F32 -0.00210 -0.00123 0.00072
F33 0.00067 0.00188 -0.00029
F34 -0.00049 -0.00103 -0.00015
F35 0.00553 -0.00706 -0.00256
F36 0.00204 -0.00113 -0.00019
K1 -0.00058 -0.00039 0.00154
K2 -0.00030 0.00029 0.00027
K3 0.00039 -0.00037 -0.00085
K4 -0.00927 0.00621 0.00408
Ca1 0.00034 -0.00092 0.00020
Ca2 0.00280 0.00203 -0.00021
Ca3 -0.00037 -0.00047 -0.00174
Ca4 0.00152 -0.00286 -0.00127
Ge1 -0.00021 -0.00005 -0.00148
Ge2 -0.00029 -0.00315 0.00028
Ge3 -0.00133 -0.00023 -0.00197
Ge4 -0.06483 0.06133 0.05455
Ge5 0.00144 0.00041 -0.00047
Ge6 0.00018 -0.00044 0.00246

F14 moved by 0.00000 0.01500 0.00000
F1 -0.00020 0.00178 -0.00170
F2 -0.00148 0.00647 0.00196
F3 0.00034 0.00040 0.00030
F4 -0.00041 0.00034 -0.00082
F5 0.00099 -0.00077 0.00315
F6 -0.02460 0.01669 -0.00664
F7 0.00063 -0.00042 0.00190
F8 -0.00070 0.00048 -0.00115
F9 -0.00295 0.00151 0.00366
F10 -0.00075 -0.00028 0.00088
F11 -0.00058 0.00143 -0.00116
F12 0.00049 -0.00174 0.00032
F13 -0.00224 -0.01099 -0.00072
F14 0.08280 -0.18041 -0.10771
F15 -0.00082 0.00134 0.00110
F16 0.00057 0.00094 0.00112
F17 0.00094 0.00226 -0.00165
F18 0.00011 0.00456 0.00060
F19 -0.00158 0.00104 0.00124
F20 0.00084 0.00105 -0.00046
F21 -0.00029 0.00220 -0.00114
F22 0.00115 0.00127 0.00226
F23 0.00330 -0.00564 0.01270
F24 -0.00036 -0.00023 -0.00018
F25 -0.00138 0.00108 -0.00046
F26 0.00084 0.00491 -0.00621
F27 -0.00084 -0.00014 0.00082
F28 0.00026 0.00261 0.00047
F29 0.00111 0.00011 -0.00033
F30 0.00074 -0.00045 0.00010
F31 -0.00066 0.00001 0.00070
F32 -0.00230 -0.00165 0.00120
F33 0.00065 0.00318 -0.00001
F34 -0.00063 -0.00138 -0.00017
F35 0.01068 0.03473 0.00822
F36 0.00200 -0.00102 -0.00007
K1 -0.00051 -0.00014 0.00288
K2 -0.00039 -0.00018 -0.00053
K3 0.00039 -0.00032 -0.00095
K4 -0.00509 0.00462 0.00074
Ca1 0.00017 -0.00159 -0.00138
Ca2 -0.00004 0.00491 0.00249
Ca3 -0.00039 -0.00043 -0.00217
Ca4 -0.00278 -0.01140 -0.00037
Ge1 0.00010 0.00072 -0.00258
Ge2 0.00070 -0.01255 0.00114
Ge3 -0.00137 -0.00074 -0.00253
Ge4 -0.05782 0.13663 0.08818
Ge5 0.00101 0.00228 -0.00144
Ge6 0.00033 -0.00716 0.00442

F14 moved by 0.00000 -0.01500 0.00000
F1 -0.00162 -0.00353 -0.00178
F2 0.00043 -0.00453 -0.00291
F3 0.00069 -0.00073 0.00231
F4 -0.00063 -0.00002 -0.00180
F5 0.00005 0.00107 -0.00051
F6 0.02424 -0.01729 0.00419
F7 0.00035 -0.00020 0.00060
F8 -0.00111 0.00126 -0.00230
F9 0.00133 -0.00060 -0.00236
F10 -0.00085 -0.00054 0.00043
F11 -0.00046 -0.00216 -0.00130
F12 0.00074 -0.00088 -0.00123
F13 -0.00073 0.00956 0.00237
F14 -0.08619 0.18549 0.11378
F15 -0.00041 0.00127 -0.00016
F16 0.00048 0.00094 -0.00011
F17 -0.00216 -0.00486 0.00259
F18 0.00090 -0.00384 0.00189
F19 -0.00115 0.00038 0.00019
F20 0.00093 0.00105 -0.00116
F21 0.00134 -0.00406 0.00216
F22 0.00066 0.00049 0.00121
F23 -0.00150 0.00403 -0.00917
F24 -0.00062 0.00085 -0.00229
F25 -0.00273 0.00128 0.00117
F26 0.00073 -0.00404 0.00480
F27 -0.00093 -0.00197 0.00080
F28 0.00247 -0.00403 -0.00192
F29 0.00162 0.00131 -0.00109
F30 0.00086 -0.00038 -0.00140
F31 -0.00111 0.00210 0.00091
F32 -0.00184 -0.00075 -0.00048
F33 0.00057 -0.00057 -0.00091
F34 -0.00042 -0.00051 -0.00082
F35 -0.00690 -0.03361 -0.00929
F36 0.00214 -0.00136 -0.00065
K1 -0.00032 -0.00092 -0.00181
K2 -0.00037 0.00107 0.00157
K3 0.00037 -0.00058 -0.00009
K4 0.00577 -0.00350 -0.00168
Ca1 0.00054 0.00065 0.00347
Ca2 0.00077 -0.00387 -0.00042
Ca3 -0.00033 -0.00053 0.00003
Ca4 0.00211 0.01231 -0.00173
Ge1 -0.00010 -0.00072 0.00253
Ge2 -0.00068 0.01247 -0.00119
Ge3 -0.00128 0.00063 0.00016
Ge4 0.06039 -0.14262 -0.09838
Ge5 0.00164 -0.00234 0.00378
Ge6 0.00230 0.00727 -0.00199

F14 moved by 0.00153 0.00000 0.01492
F1 -0.00180 -0.00127 -0.00388
F2 -0.00140 0.00545 0.00056
F3 0.00050 -0.00090 0.00200
F4 -0.00017 0.00040 0.00030
F5 0.00113 0.00021 0.00407
F6 0.00509 -0.00857 -0.01217
F7 0.00101 -0.00026 0.00357
F8 -0.00017 0.00033 0.00048
F9 -0.00285 0.00384 -0.00158
F10 -0.00090 -0.00060 0.00192
F11 -0.00044 0.00044 -0.00066
F12 -0.00040 -0.00137 0.00231
F13 -0.02171 -0.00210 0.00888
F14 0.06012 -0.09972 -0.14249
F15 -0.00135 0.00178 0.00242
F16 0.00076 0.00140 0.00219
F17 0.00034 -0.00003 -0.00163
F18 -0.00021 0.00216 -0.00135
F19 -0.00176 0.00116 0.00216
F20 0.00067 0.00070 0.00049
F21 0.00050 -0.00090 -0.00086
F22 0.00146 0.00136 0.00321
F23 0.00505 0.00875 0.03049
F24 0.00008 0.00056 0.00152
F25 -0.00127 -0.00058 0.00026
F26 0.00068 -0.00326 -0.00053
F27 -0.00090 -0.00107 0.00078
F28 0.00157 -0.00075 -0.00153
F29 0.00072 0.00002 0.00117
F30 0.00056 -0.00005 0.00111
F31 -0.00134 0.00097 0.00305
F32 -0.00212 -0.00100 0.00182
F33 0.00059 0.00243 -0.00033
F34 -0.00050 -0.00129 0.00113
F35 0.00485 0.01234 -0.00618
F36 0.00188 -0.00093 0.00067
K1 -0.00101 0.00169 -0.00068
K2 -0.00049 -0.00040 -0.00090
K3 0.00044 -0.00001 -0.00246
K4 -0.00209 0.00028 0.00499
Ca1 0.00011 -0.00216 -0.00230
Ca2 -0.00162 0.00642 -0.00449
Ca3 -0.00043 -0.00055 -0.00521
Ca4 -0.00135 -0.00204 0.00568
Ge1 0.00046 -0.00052 -0.00784
Ge2 0.00085 -0.00584 0.00312
Ge3 -0.00130 -0.00046 -0.00596
Ge4 -0.04528 0.08053 0.11600
Ge5 0.00145 0.00043 -0.00656
Ge6 0.00196 0.00292 0.00323

F14 moved by -0.00153 0.00000 -0.01492
F1 0.00000 -0.00048 0.00043
F2 0.00035 -0.00351 -0.00156
F3 0.00054 0.00058 0.00065
F4 -0.00087 -0.00009 -0.00293
F5 -0.00009 0.00011 -0.00142
F6 -0.00630 0.00844 0.00941
F7 -0.00003 -0.00036 -0.00107
F8 -0.00164 0.00142 -0.00393
F9 0.00124 -0.00300 0.00293
F10 -0.00071 -0.00023 -0.00062
F11 -0.00061 -0.00118 -0.00182
F12 0.00163 -0.00124 -0.00324
F13 0.01936 0.00072 -0.00748
F14 -0.06206 0.10329 0.14484
F15 0.00012 0.00083 -0.00149
F16 0.00029 0.00047 -0.00118
F17 -0.00155 -0.00256 0.00252
F18 0.00122 -0.00144 0.00380
F19 -0.00097 0.00026 -0.00073
F20 0.00110 0.00140 -0.00211
F21 0.00054 -0.00096 0.00185
F22 0.00035 0.00039 0.00025
F23 -0.00343 -0.01090 -0.02816
F24 -0.00105 0.00005 -0.00401
F25 -0.00287 0.00297 0.00047
F26 0.00091 0.00412 -0.00077
F27 -0.00088 -0.00104 0.00087
F28 0.00115 -0.00066 0.00012
F29 0.00200 0.00139 -0.00259
F30 0.00104 -0.00077 -0.00241
F31 -0.00044 0.00114 -0.00141
F32 -0.00201 -0.00137 -0.00109
F33 0.00064 0.00020 -0.00062
F34 -0.00055 -0.00059 -0.00213
F35 -0.00070 -0.00983 0.00560
F36 0.00226 -0.00145 -0.00139
K1 0.00016 -0.00270 0.00176
K2 -0.00027 0.00130 0.00193
K3 0.00032 -0.00089 0.00142
K4 0.00295 0.00074 -0.00600
Ca1 0.00060 0.00120 0.00442
Ca2 0.00237 -0.00552 0.00657
Ca3 -0.00029 -0.00040 0.00307
Ca4 0.00063 0.00290 -0.00780
Ge1 -0.00047 0.00052 0.00783
Ge2 -0.00084 0.00576 -0.00304
Ge3 -0.00135 0.00036 0.00360
Ge4 0.04624 -0.08613 -0.12126
Ge5 0.00122 -0.00052 0.00887
Ge6 0.00069 -0.00281 -0.00093

F25 moved by 0.01500 0.00000 0.00001
F1 -0.00723 -0.00401 -0.00599
F2 -0.00067 0.00117 -0.00087
F3 0.04398 -0.00529 0.01498
F4 -0.00044 -0.00002 -0.00103
F5 0.00046 0.00026 0.00110
F6 -0.00043 -0.00099 -0.00071
F7 -0.00007 -0.00073 0.00030
F8 -0.00103 0.00094 -0.00214
F9 -0.00032 -0.00164 0.00068
F10 -0.00084 -0.00056 0.00056
F11 -0.00061 -0.00038 -0.00161
F12 0.00236 -0.00018 -0.00097
F13 -0.00300 -0.00416 0.00467
F14 0.00023 -0.00038 0.00007
F15 -0.00013 0.00023 -0.00033
F16 -0.00001 -0.00035 0.00033
F17 -0.00049 -0.00151 -0.00012
F18 0.00034 0.00003 0.00007
F19 -0.00134 0.00074 0.00061
F20 0.00092 0.00128 -0.00087
F21 0.00060 -0.00130 0.00019
F22 0.00083 0.00082 0.00152
F23 0.00322 -0.00289 0.00470
F24 -0.00141 -0.00218 -0.00271
F25 -0.18127 0.12408 0.04462
F26 0.03764 0.00565 -0.02101
F27 -0.00418 -0.00996 0.00398
F28 0.00401 -0.00354 -0.00183
F29 0.00140 0.00072 -0.00097
F30 0.00078 -0.00031 -0.00091
F31 -0.00086 0.00098 0.00062
F32 -0.00198 -0.00103 0.00017
F33 0.00079 0.00145 -0.00090
F34 -0.00074 -0.00350 -0.00545
F35 0.00156 0.00001 0.00006
F36 0.00219 -0.00143 -0.00043
K1 -0.00042 -0.00031 0.00070
K2 -0.00061 0.00225 -0.00017
K3 0.00024 -0.00159 -0.00098
K4 0.00004 -0.00033 -0.00054
Ca1 0.00038 -0.00073 0.00167
Ca2 0.01633 -0.02447 -0.00299
Ca3 -0.00039 0.00032 -0.00035
Ca4 0.00000 0.00308 -0.00007
Ge1 0.00246 0.00467 0.00374
Ge2 0.00009 0.00017 0.00197
Ge3 -0.00149 0.00005 -0.00104
Ge4 0.00016 0.00378 -0.00490
Ge5 0.00136 -0.00024 0.00211
Ge6 0.08757 -0.07870 -0.02950

F25 moved by -0.01500 0.00000 -0.00001
F1 0.00548 0.00200 0.00225
F2 -0.00038 0.00071 -0.00014
F3 -0.04365 0.00555 -0.01304
F4 -0.00060 0.00034 -0.00160
F5 0.00058 0.00006 0.00153
F6 -0.00060 0.00066 -0.00192
F7 0.00105 0.00011 0.00218
F8 -0.00079 0.00081 -0.00133
F9 -0.00127 0.00243 0.00062
F10 -0.00076 -0.00026 0.00074
F11 -0.00044 -0.00036 -0.00088
F12 -0.00104 -0.00246 -0.00001
F13 0.00021 0.00275 -0.00324
F14 0.00154 -0.00173 -0.00168
F15 -0.00110 0.00237 0.00125
F16 0.00106 0.00220 0.00068
F17 -0.00073 -0.00110 0.00102
F18 0.00069 0.00068 0.00240
F19 -0.00138 0.00068 0.00081
F20 0.00085 0.00082 -0.00075
F21 0.00045 -0.00057 0.00081
F22 0.00098 0.00093 0.00194
F23 -0.00133 0.00108 -0.00117
F24 0.00039 0.00276 0.00018
F25 0.18162 -0.12741 -0.04658
F26 -0.03672 -0.00482 0.02062
F27 0.00259 0.00762 -0.00229
F28 -0.00124 0.00213 0.00041
F29 0.00132 0.00070 -0.00045
F30 0.00082 -0.00052 -0.00040
F31 -0.00092 0.00112 0.00100
F32 -0.00215 -0.00135 0.00055
F33 0.00044 0.00117 -0.00003
F34 -0.00036 0.00161 0.00441
F35 0.00257 0.00235 -0.00077
F36 0.00195 -0.00095 -0.00028
K1 -0.00041 -0.00073 0.00036
K2 -0.00015 -0.00134 0.00120
K3 0.00051 0.00068 -0.00004
K4 0.00079 0.00131 -0.00052
Ca1 0.00034 -0.00021 0.00046
Ca2 -0.01387 0.02380 0.00499
Ca3 -0.00032 -0.00126 -0.00177
Ca4 -0.00067 -0.00208 -0.00202
Ge1 -0.00244 -0.00465 -0.00370
Ge2 -0.00010 -0.00018 -0.00193
Ge3 -0.00116 -0.00015 -0.00131
Ge4 -0.00284 -0.00363 0.00250
Ge5 0.00130 0.00015 0.00025
Ge6 -0.09009 0.08612 0.03468

F25 moved by 0.00000 0.01500 0.00000
F1 -0.00082 0.01555 0.02357
F2 -0.00026 0.00018 0.00002
F3 -0.01324 -0.00861 -0.00582
F4 -0.00067 0.00042 -0.00216
F5 0.00058 0.00002 0.00149
F6 -0.00082 0.00206 -0.00227
F7 0.00106 0.00063 0.00332
F8 -0.00072 0.00081 -0.00108
F9 -0.00200 0.00550 0.00116
F10 -0.00070 -0.00009 0.00070
F11 -0.00040 -0.00047 -0.00054
F12 0.00026 0.00322 0.00622
F13 -0.00067 0.00718 -0.00725
F14 0.00165 -0.00114 -0.00267
F15 -0.00131 0.00322 0.00171
F16 0.00147 0.00464 0.00075
F17 -0.00125 -0.00104 0.00232
F18 0.00071 -0.00012 0.00285
F19 -0.00129 0.00051 0.00080
F20 0.00085 0.00060 -0.00099
F21 0.00042 -0.00044 0.00114
F22 0.00098 0.00092 0.00196
F23 -0.00114 0.00399 -0.00273
F24 -0.00020 0.00478 0.00094
F25 0.12706 -0.18042 -0.04672
F26 -0.00429 -0.01396 -0.00093
F27 -0.00942 0.03374 -0.00968
F28 -0.00193 0.00080 0.00149
F29 0.00133 0.00078 -0.00033
F30 0.00083 -0.00063 -0.00025
F31 -0.00095 0.00122 0.00108
F32 -0.00223 -0.00148 0.00063
F33 0.00033 0.00094 0.00018
F34 -0.00180 0.00118 0.00632
F35 0.00323 0.00436 -0.00108
F36 0.00183 -0.00071 -0.00035
K1 -0.00041 -0.00104 0.00026
K2 -0.00087 -0.00414 0.00286
K3 0.00042 0.00196 -0.00062
K4 0.00053 0.00201 0.00040
Ca1 0.00032 0.00018 0.00021
Ca2 -0.01668 0.01885 0.00343
Ca3 -0.00036 -0.00228 -0.00216
Ca4 -0.00261 -0.00609 -0.00520
Ge1 0.00038 -0.01040 -0.00887
Ge2 0.00049 0.00069 -0.00357
Ge3 -0.00112 -0.00011 -0.00073
Ge4 -0.00281 -0.01185 0.00604
Ge5 0.00132 0.00018 -0.00016
Ge6 -0.07505 0.12387 0.03432

F25 moved by 0.00000 -0.01500 0.00000
F1 -0.00098 -0.01709 -0.02644
F2 -0.00079 0.00170 -0.00104
F3 0.01428 0.00808 0.00847
F4 -0.00037 -0.00011 -0.00047
F5 0.00046 0.00030 0.00113
F6 -0.00022 -0.00239 -0.00034
F7 -0.00008 -0.00124 -0.00084
F8 -0.00109 0.00094 -0.00238
F9 0.00041 -0.00470 0.00015
F10 -0.00090 -0.00074 0.00060
F11 -0.00065 -0.00028 -0.00194
F12 0.00095 -0.00588 -0.00727
F13 -0.00202 -0.00872 0.00885
F14 0.00011 -0.00094 0.00107
F15 0.00009 -0.00061 -0.00080
F16 -0.00043 -0.00277 0.00024
F17 0.00001 -0.00157 -0.00139
F18 0.00031 0.00081 -0.00039
F19 -0.00143 0.00090 0.00062
F20 0.00092 0.00150 -0.00063
F21 0.00064 -0.00144 -0.00013
F22 0.00082 0.00083 0.00150
F23 0.00296 -0.00578 0.00625
F24 -0.00077 -0.00420 -0.00348
F25 -0.12449 0.17613 0.04422
F26 0.00621 0.01481 -0.00055
F27 0.00736 -0.03460 0.01089
F28 0.00466 -0.00230 -0.00292
F29 0.00140 0.00064 -0.00110
F30 0.00077 -0.00019 -0.00106
F31 -0.00083 0.00089 0.00054
F32 -0.00191 -0.00090 0.00009
F33 0.00090 0.00167 -0.00111
F34 0.00078 -0.00301 -0.00742
F35 0.00089 -0.00200 0.00038
F36 0.00231 -0.00169 -0.00037
K1 -0.00042 0.00001 0.00080
K2 0.00011 0.00508 -0.00182
K3 0.00034 -0.00288 -0.00044
K4 0.00029 -0.00104 -0.00144
Ca1 0.00040 -0.00112 0.00193
Ca2 0.01860 -0.01878 -0.00143
Ca3 -0.00036 0.00134 0.00005
Ca4 0.00188 0.00709 0.00309
Ge1 -0.00039 0.01040 0.00900
Ge2 -0.00048 -0.00068 0.00361
Ge3 -0.00153 0.00004 -0.00162
Ge4 0.00018 0.01198 -0.00850
Ge5 0.00134 -0.00029 0.00253
Ge6 0.06973 -0.11725 -0.02864

F25 moved by 0.00153 0.00000 0.01492
F1 -0.00318 0.02255 0.01461
F2 -0.00042 0.00083 0.00078
F3 0.01445 -0.00738 -0.00178
F4 -0.00040 -0.00007 -0.00044
F5 0.00081 -0.00004 0.00268
F6 -0.00050 -0.00040 -0.00088
F7 0.00106 0.00042 0.00267
F8 -0.00047 0.00064 -0.00042
F9 -0.00086 0.00048 -0.00077
F10 -0.00088 -0.00051 0.00163
F11 -0.00016 -0.00036 0.00035
F12 0.00237 0.00218 0.00052
F13 -0.00109 -0.00606 0.00196
F14 0.00083 -0.00179 -0.00083
F15 -0.00103 0.00245 0.00103
F16 0.00056 0.00162 0.00057
F17 -0.00108 -0.00112 0.00218
F18 0.00087 0.00074 0.00308
F19 -0.00165 0.00081 0.00199
F20 0.00053 0.00024 0.00067
F21 0.00049 -0.00057 0.00151
F22 0.00140 0.00114 0.00319
F23 -0.00042 -0.00047 -0.00101
F24 -0.00131 0.00140 -0.00338
F25 0.02504 -0.03130 -0.07093
F26 -0.01812 0.00003 0.00250
F27 0.00099 -0.01071 -0.00493
F28 0.00120 0.00022 -0.00467
F29 0.00112 0.00052 0.00040
F30 0.00071 -0.00030 0.00051
F31 -0.00105 0.00134 0.00184
F32 -0.00225 -0.00144 0.00121
F33 0.00010 0.00106 0.00094
F34 -0.00197 0.00528 0.00502
F35 0.00243 0.00180 -0.00083
F36 0.00201 -0.00121 0.00030
K1 -0.00038 -0.00080 -0.00082
K2 -0.00028 0.00128 0.00208
K3 0.00012 -0.00014 -0.00315
K4 0.00029 0.00122 -0.00258
Ca1 0.00031 -0.00026 -0.00205
Ca2 0.00270 -0.00204 0.01294
Ca3 -0.00040 -0.00085 -0.00324
Ca4 -0.00246 -0.00314 -0.00194
Ge1 -0.00033 -0.00711 -0.00084
Ge2 0.00024 -0.00025 -0.00533
Ge3 -0.00116 0.00061 -0.00521
Ge4 0.00049 0.00238 0.00138
Ge5 0.00128 0.00016 -0.00291
Ge6 -0.02056 0.02690 0.05046

F25 moved by -0.00153 0.00000 -0.01492
F1 0.00130 -0.02365 -0.01764
F2 -0.00063 0.00105 -0.00179
F3 -0.01359 0.00715 0.00455
F4 -0.00064 0.00039 -0.00218
F5 0.00023 0.00036 -0.00005
F6 -0.00054 0.00009 -0.00175
F7 -0.00009 -0.00105 -0.00018
F8 -0.00134 0.00110 -0.00304
F9 -0.00074 0.00034 0.00207
F10 -0.00072 -0.00031 -0.00033
F11 -0.00089 -0.00039 -0.00283
F12 -0.00119 -0.00486 -0.00146
F13 -0.00162 0.00454 -0.00050
F14 0.00094 -0.00031 -0.00080
F15 -0.00019 0.00014 -0.00011
F16 0.00049 0.00024 0.00044
F17 -0.00015 -0.00149 -0.00125
F18 0.00015 -0.00004 -0.00060
F19 -0.00107 0.00061 -0.00057
F20 0.00124 0.00187 -0.00230
F21 0.00056 -0.00130 -0.00051
F22 0.00041 0.00061 0.00027
F23 0.00223 -0.00127 0.00446
F24 0.00033 -0.00080 0.00090
F25 -0.02863 0.03341 0.07209
F26 0.01947 0.00078 -0.00382
F27 -0.00273 0.00851 0.00666
F28 0.00155 -0.00167 0.00322
F29 0.00160 0.00090 -0.00183
F30 0.00090 -0.00053 -0.00182
F31 -0.00073 0.00077 -0.00022
F32 -0.00189 -0.00094 -0.00050
F33 0.00113 0.00156 -0.00187
F34 0.00100 -0.00732 -0.00620
F35 0.00171 0.00059 0.00011
F36 0.00213 -0.00117 -0.00101
K1 -0.00045 -0.00024 0.00188
K2 -0.00048 -0.00037 -0.00106
K3 0.00065 -0.00077 0.00212
K4 0.00052 -0.00022 0.00153
Ca1 0.00040 -0.00068 0.00418
Ca2 -0.00232 0.00319 -0.01091
Ca3 -0.00032 -0.00009 0.00112
Ca4 0.00173 0.00408 -0.00017
Ge1 0.00035 0.00719 0.00083
Ge2 -0.00023 0.00025 0.00535
Ge3 -0.00149 -0.00072 0.00286
Ge4 -0.00313 -0.00229 -0.00372
Ge5 0.00138 -0.00025 0.00528
Ge6 0.02339 -0.02707 -0.04892

K1 moved by 0.01500 0.00000 0.00001
F1 -0.00085 -0.00084 -0.00171
F2 -0.00056 0.00048 -0.00088
F3 0.00054 -0.00015 0.00138
F4 -0.00046 0.00008 -0.00084
F5 0.00049 -0.00027 0.00051
F6 0.00105 -0.00033 -0.00109
F7 0.00051 -0.00028 0.00125
F8 -0.00119 0.00109 -0.00132
F9 -0.00076 0.00047 0.00092
F10 -0.00181 -0.00145 0.00208
F11 0.00060 0.00263 -0.00312
F12 0.00060 -0.00130 -0.00042
F13 -0.00133 -0.00084 0.00085
F14 0.00104 -0.00114 -0.00142
F15 -0.00067 0.00133 0.00055
F16 0.00054 0.00096 0.00056
F17 -0.00018 -0.00113 0.00022
F18 0.00034 0.00087 0.00162
F19 -0.00138 0.00042 0.00080
F20 0.00081 0.00106 -0.00092
F21 0.00175 -0.00322 -0.00322
F22 0.00028 0.00122 0.00085
F23 0.00092 -0.00090 0.00168
F24 -0.00047 0.00031 -0.00116
F25 -0.00207 0.00120 0.00039
F26 0.00079 0.00044 -0.00060
F27 -0.00090 -0.00107 0.00087
F28 0.00130 -0.00067 -0.00061
F29 0.00186 0.00137 0.00153
F30 0.00072 -0.00075 -0.00089
F31 0.00831 -0.00411 -0.00251
F32 -0.00230 -0.00072 0.00048
F33 0.00013 0.00193 -0.00062
F34 -0.00053 -0.00094 -0.00045
F35 0.00193 0.00115 -0.00061
F36 0.00169 -0.00107 -0.00044
K1 -0.02300 -0.00215 0.00417
K2 -0.00037 0.00045 0.00041
K3 0.00036 -0.00042 -0.00058
K4 0.00035 0.00096 -0.00080
Ca1 -0.00087 -0.00013 0.00107
Ca2 0.00038 0.00046 0.00093
Ca3 -0.00122 -0.00086 -0.00158
Ca4 -0.00072 -0.00027 -0.00271
Ge1 0.00004 -0.00006 -0.00018
Ge2 0.00669 0.00201 0.00341
Ge3 0.00065 0.00109 -0.00133
Ge4 -0.00252 0.00042 -0.00092
Ge5 0.00815 0.00269 0.00340
Ge6 0.00135 0.00001 0.00098

K1 moved by -0.01500 0.00000 -0.00001
F1 -0.00096 -0.00091 -0.00176
F2 -0.00049 0.00138 -0.00012
F3 0.00051 -0.00017 0.00125
F4 -0.00058 0.00024 -0.00180
F5 0.00060 0.00060 0.00214
F6 -0.00210 0.00002 -0.00156
F7 0.00047 -0.00033 0.00125
F8 -0.00062 0.00066 -0.00218
F9 -0.00084 0.00036 0.00038
F10 0.00018 0.00064 -0.00079
F11 -0.00169 -0.00347 0.00065
F12 0.00063 -0.00132 -0.00051
F13 -0.00139 -0.00057 0.00056
F14 0.00072 -0.00096 -0.00020
F15 -0.00056 0.00128 0.00037
F16 0.00051 0.00092 0.00045
F17 -0.00108 -0.00151 0.00071
F18 0.00067 -0.00015 0.00088
F19 -0.00135 0.00100 0.00062
F20 0.00096 0.00104 -0.00071
F21 -0.00040 0.00115 0.00404
F22 0.00153 0.00053 0.00261
F23 0.00088 -0.00085 0.00177
F24 -0.00051 0.00031 -0.00133
F25 -0.00206 0.00119 0.00032
F26 0.00081 0.00039 -0.00070
F27 -0.00087 -0.00104 0.00075
F28 0.00143 -0.00075 -0.00082
F29 0.00089 0.00007 -0.00296
F30 0.00089 -0.00007 -0.00041
F31 -0.01061 0.00675 0.00450
F32 -0.00184 -0.00170 0.00024
F33 0.00111 0.00069 -0.00031
F34 -0.00052 -0.00095 -0.00055
F35 0.00219 0.00123 -0.00010
F36 0.00244 -0.00131 -0.00028
K1 0.02252 0.00093 -0.00337
K2 -0.00039 0.00044 0.00063
K3 0.00041 -0.00048 -0.00045
K4 0.00046 0.00003 -0.00026
Ca1 0.00159 -0.00079 0.00104
Ca2 0.00033 0.00048 0.00121
Ca3 0.00052 -0.00009 -0.00055
Ca4 -0.00003 0.00123 0.00058
Ge1 -0.00004 0.00006 0.00019
Ge2 -0.00655 -0.00213 -0.00345
Ge3 -0.00331 -0.00119 -0.00100
Ge4 -0.00009 -0.00034 -0.00139
Ge5 -0.00566 -0.00263 -0.00092
Ge6 0.00130 0.00010 0.00137

K1 moved by 0.00000 0.01500 0.00000
F1 -0.00141 -0.00150 -0.00315
F2 0.00081 -0.00486 -0.00071
F3 0.00043 -0.00044 0.00100
F4 -0.00031 0.00051 -0.00066
F5 -0.00076 -0.00387 -0.00122
F6 -0.00020 0.00313 -0.00106
F7 0.00030 -0.00024 0.00014
F8 -0.00178 0.00092 -0.00454
F9 -0.00110 0.00159 0.00086
F10 -0.00099 0.00121 0.00283
F11 0.00249 0.00412 -0.00341
F12 0.00076 -0.00145 -0.00083
F13 -0.00161 -0.00077 0.00141
F14 0.00075 -0.00065 0.00142
F15 -0.00046 0.00151 -0.00010
F16 0.00060 0.00135 0.00021
F17 -0.00082 -0.00122 -0.00115
F18 -0.00042 -0.00186 -0.00076
F19 -0.00100 -0.00052 0.00158
F20 0.00073 0.00042 0.00005
F21 -0.00342 0.00117 0.00006
F22 0.00212 -0.00029 0.00492
F23 0.00097 -0.00053 0.00201
F24 -0.00056 0.00036 -0.00151
F25 -0.00186 0.00067 0.00005
F26 0.00061 -0.00030 -0.00090
F27 -0.00081 -0.00093 0.00036
F28 0.00159 -0.00092 -0.00150
F29 0.00314 0.00434 0.00055
F30 0.00173 -0.00371 -0.00250
F31 -0.00643 0.00517 0.00120
F32 -0.00385 -0.00579 -0.00029
F33 -0.00043 -0.00342 -0.00002
F34 -0.00066 -0.00121 -0.00085
F35 0.00320 0.00361 -0.00080
F36 0.00125 0.00032 0.00045
K1 -0.00175 -0.03518 -0.01428
K2 -0.00039 0.00011 0.00078
K3 0.00035 0.00030 -0.00025
K4 0.00088 0.00472 -0.00285
Ca1 -0.00016 0.01327 -0.00218
Ca2 0.00041 0.00120 0.00122
Ca3 -0.00080 -0.00471 0.00133
Ca4 -0.00109 -0.00253 0.00535
Ge1 0.00006 -0.00022 0.00180
Ge2 0.00584 0.01861 0.00835
Ge3 -0.00195 -0.00016 -0.00697
Ge4 -0.00209 -0.00339 -0.00492
Ge5 0.00653 0.01084 0.01629
Ge6 0.00161 0.00131 0.00322

K1 moved by 0.00000 -0.01500 0.00000
F1 -0.00040 -0.00025 -0.00030
F2 -0.00185 0.00673 -0.00028
F3 0.00062 0.00012 0.00164
F4 -0.00073 -0.00020 -0.00196
F5 0.00182 0.00444 0.00386
F6 -0.00085 -0.00344 -0.00163
F7 0.00068 -0.00037 0.00236
F8 -0.00002 0.00085 0.00109
F9 -0.00049 -0.00077 0.00042
F10 -0.00062 -0.00208 -0.00151
F11 -0.00384 -0.00548 0.00106
F12 0.00047 -0.00117 -0.00009
F13 -0.00111 -0.00063 0.00000
F14 0.00102 -0.00143 -0.00303
F15 -0.00077 0.00110 0.00103
F16 0.00046 0.00053 0.00080
F17 -0.00045 -0.00157 0.00197
F18 0.00144 0.00255 0.00325
F19 -0.00171 0.00192 -0.00017
F20 0.00104 0.00167 -0.00169
F21 0.00464 -0.00319 0.00087
F22 -0.00034 0.00202 -0.00149
F23 0.00083 -0.00121 0.00145
F24 -0.00042 0.00026 -0.00098
F25 -0.00228 0.00172 0.00066
F26 0.00099 0.00112 -0.00040
F27 -0.00097 -0.00119 0.00127
F28 0.00113 -0.00051 0.00007
F29 -0.00036 -0.00285 -0.00182
F30 -0.00014 0.00290 0.00117
F31 0.00448 -0.00294 0.00055
F32 -0.00027 0.00343 0.00099
F33 0.00163 0.00604 -0.00089
F34 -0.00040 -0.00067 -0.00015
F35 0.00093 -0.00123 0.00007
F36 0.00289 -0.00272 -0.00117
K1 0.00134 0.03504 0.01517
K2 -0.00038 0.00079 0.00026
K3 0.00041 -0.00120 -0.00078
K4 -0.00005 -0.00373 0.00177
Ca1 0.00088 -0.01426 0.00436
Ca2 0.00030 -0.00026 0.00091
Ca3 0.00009 0.00376 -0.00349
Ca4 0.00038 0.00354 -0.00748
Ge1 -0.00006 0.00021 -0.00181
Ge2 -0.00596 -0.01862 -0.00851
Ge3 -0.00069 0.00013 0.00466
Ge4 -0.00053 0.00342 0.00263
Ge5 -0.00379 -0.01110 -0.01382
Ge6 0.00104 -0.00120 -0.00088

K1 moved by 0.00153 0.00000 0.01492
F1 -0.00180 -0.00193 -0.00388
F2 -0.00034 -0.00022 0.00283
F3 0.00004 -0.00045 -0.00098
F4 -0.00109 0.00077 -0.00427
F5 0.00176 -0.00273 0.00693
F6 -0.00276 0.00049 -0.00121
F7 -0.00031 -0.00088 -0.00175
F8 -0.00137 -0.00074 -0.00282
F9 -0.00042 -0.00028 -0.00271
F10 0.00136 0.00327 -0.00286
F11 0.00087 -0.00219 0.00645
F12 0.00153 -0.00186 -0.00291
F13 -0.00037 0.00129 -0.00199
F14 -0.00010 0.00126 -0.00199
F15 0.00051 0.00056 -0.00222
F16 0.00027 0.00073 -0.00178
F17 -0.00289 -0.00423 0.00455
F18 0.00036 -0.00161 0.00190
F19 -0.00195 0.00225 0.00072
F20 0.00112 0.00210 -0.00226
F21 -0.00105 -0.00379 0.00544
F22 0.00105 0.00345 0.00214
F23 -0.00012 0.00027 -0.00115
F24 -0.00122 0.00025 -0.00428
F25 -0.00190 0.00092 -0.00101
F26 0.00084 0.00055 -0.00209
F27 -0.00056 -0.00063 -0.00115
F28 0.00209 -0.00168 -0.00291
F29 0.00127 0.00156 0.01011
F30 0.00117 -0.00293 -0.00016
F31 -0.00432 0.00173 0.00642
F32 -0.00277 -0.00346 0.00202
F33 -0.00092 -0.00066 0.00378
F34 -0.00076 -0.00117 -0.00250
F35 0.00159 0.00128 -0.00296
F36 0.00201 -0.00026 -0.00243
K1 0.00080 -0.01557 -0.03321
K2 -0.00049 0.00019 0.00361
K3 0.00032 -0.00071 0.00178
K4 0.00014 -0.00174 -0.00247
Ca1 -0.00008 0.00040 -0.00584
Ca2 0.00039 0.00012 0.00640
Ca3 -0.00125 0.00063 0.00874
Ca4 -0.00207 0.00612 0.00589
Ge1 0.00003 0.00111 0.00891
Ge2 0.00262 0.01301 -0.01491
Ge3 -0.00175 -0.00702 0.00477
Ge4 0.00161 -0.00542 0.01253
Ge5 0.00747 0.01667 -0.00292
Ge6 0.00140 0.00110 0.00775

K1 moved by -0.00153 0.00000 -0.01492
F1 -0.00001 0.00019 0.00041
F2 -0.00071 0.00208 -0.00386
F3 0.00100 0.00014 0.00362
F4 0.00005 -0.00045 0.00164
F5 -0.00071 0.00307 -0.00426
F6 0.00178 -0.00068 -0.00198
F7 0.00128 0.00025 0.00425
F8 -0.00042 0.00247 -0.00061
F9 -0.00118 0.00111 0.00402
F10 -0.00295 -0.00406 0.00418
F11 -0.00191 0.00145 -0.00896
F12 -0.00030 -0.00076 0.00198
F13 -0.00236 -0.00272 0.00341
F14 0.00188 -0.00339 0.00036
F15 -0.00174 0.00205 0.00315
F16 0.00078 0.00114 0.00279
F17 0.00167 0.00148 -0.00381
F18 0.00065 0.00232 0.00055
F19 -0.00078 -0.00081 0.00072
F20 0.00065 0.00001 0.00064
F21 0.00215 0.00185 -0.00450
F22 0.00077 -0.00167 0.00136
F23 0.00193 -0.00202 0.00461
F24 0.00025 0.00036 0.00179
F25 -0.00223 0.00146 0.00172
F26 0.00076 0.00027 0.00079
F27 -0.00121 -0.00148 0.00278
F28 0.00063 0.00026 0.00149
F29 0.00165 0.00026 -0.01068
F30 0.00043 0.00209 -0.00112
F31 0.00255 0.00044 -0.00476
F32 -0.00136 0.00109 -0.00128
F33 0.00215 0.00326 -0.00472
F34 -0.00029 -0.00072 0.00150
F35 0.00256 0.00111 0.00226
F36 0.00211 -0.00211 0.00170
K1 -0.00208 0.01404 0.03424
K2 -0.00027 0.00071 -0.00257
K3 0.00045 -0.00019 -0.00282
K4 0.00068 0.00275 0.00146
Ca1 0.00079 -0.00134 0.00792
Ca2 0.00032 0.00083 -0.00428
Ca3 0.00051 -0.00156 -0.01081
Ca4 0.00139 -0.00526 -0.00804
Ge1 -0.00003 -0.00110 -0.00892
Ge2 -0.00263 -0.01296 0.01508
Ge3 -0.00091 0.00685 -0.00714
Ge4 -0.00428 0.00557 -0.01497
Ge5 -0.00472 -0.01670 0.00509
Ge6 0.00125 -0.00101 -0.00539

Ca1 moved by 0.01500 0.00000 0.00001
F1 -0.00096 -0.00092 -0.00190
F2 -0.00126 0.00344 -0.00266
F3 0.00052 -0.00017 0.00133
F4 -0.00087 0.00169 0.00015
F5 0.00141 -0.00162 -0.00136
F6 -0.00043 -0.00004 -0.00133
F7 0.00049 -0.00011 0.00065
F8 -0.00235 -0.00076 0.00057
F9 -0.00079 0.00044 0.00060
F10 -0.00318 0.00029 0.00084
F11 0.00524 -0.01482 -0.00018
F12 0.00071 -0.00142 -0.00061
F13 -0.00126 -0.00063 0.00071
F14 0.00091 -0.00124 -0.00106
F15 -0.00072 0.00129 0.00045
F16 0.00057 0.00099 0.00030
F17 0.00096 0.00019 -0.00214
F18 -0.00117 0.00023 0.00333
F19 0.00042 0.00177 -0.00723
F20 -0.00158 0.00145 -0.00257
F21 -0.00142 -0.00267 0.00059
F22 0.00737 0.01300 0.00430
F23 0.00087 -0.00085 0.00161
F24 -0.00053 0.00031 -0.00135
F25 -0.00205 0.00115 0.00031
F26 0.00075 0.00041 -0.00065
F27 -0.00087 -0.00102 0.00074
F28 0.00137 -0.00074 -0.00073
F29 0.00196 0.00316 -0.00107
F30 0.00507 -0.00734 0.01522
F31 -0.00277 -0.00137 0.00002
F32 0.01203 0.01564 0.00138
F33 0.00608 0.00389 -0.01249
F34 -0.00064 -0.00101 -0.00060
F35 0.00203 0.00119 -0.00040
F36 0.00240 -0.00344 -0.00251
K1 -0.00165 -0.00104 0.00021
K2 -0.00036 0.00039 0.00056
K3 -0.00049 -0.00001 -0.00131
K4 0.00005 -0.00023 -0.00222
Ca1 -0.10743 0.00350 -0.00456
Ca2 0.00038 0.00052 0.00119
Ca3 -0.00170 -0.00032 -0.00092
Ca4 -0.00088 0.00066 -0.00103
Ge1 0.00025 0.00006 0.00069
Ge2 0.02845 -0.00190 0.01088
Ge3 0.02299 -0.00388 0.00584
Ge4 -0.00151 0.00004 -0.00085
Ge5 0.03217 -0.00829 -0.00212
Ge6 0.00139 0.00009 0.00135

Ca1 moved by -0.01500 0.00000 -0.00001
F1 -0.00085 -0.00083 -0.00156
F2 0.00006 -0.00155 0.00148
F3 0.00052 -0.00015 0.00130
F4 -0.00017 -0.00136 -0.00278
F5 -0.00025 0.00170 0.00396
F6 -0.00061 -0.00028 -0.00130
F7 0.00049 -0.00051 0.00184
F8 0.00056 0.00254 -0.00407
F9 -0.00081 0.00039 0.00070
F10 0.00158 -0.00109 0.00046
F11 -0.00654 0.01473 -0.00264
F12 0.00052 -0.00120 -0.00031
F13 -0.00146 -0.00079 0.00071
F14 0.00087 -0.00086 -0.00056
F15 -0.00051 0.00133 0.00047
F16 0.00048 0.00089 0.00070
F17 -0.00219 -0.00280 0.00306
F18 0.00217 0.00048 -0.00085
F19 -0.00346 -0.00008 0.00924
F20 0.00334 0.00064 0.00094
F21 0.00246 0.00079 0.00041
F22 -0.00486 -0.01037 -0.00024
F23 0.00093 -0.00090 0.00185
F24 -0.00045 0.00031 -0.00115
F25 -0.00209 0.00123 0.00040
F26 0.00085 0.00041 -0.00065
F27 -0.00090 -0.00109 0.00089
F28 0.00136 -0.00068 -0.00069
F29 0.00077 -0.00176 -0.00034
F30 -0.00327 0.00602 -0.01609
F31 0.00103 0.00351 0.00162
F32 -0.01816 -0.01966 -0.00058
F33 -0.00387 -0.00086 0.01048
F34 -0.00042 -0.00087 -0.00040
F35 0.00210 0.00119 -0.00032
F36 0.00173 0.00106 0.00178
K1 0.00081 0.00000 0.00085
K2 -0.00041 0.00050 0.00048
K3 0.00126 -0.00089 0.00027
K4 0.00074 0.00123 0.00117
Ca1 0.10901 -0.00419 0.00664
Ca2 0.00034 0.00043 0.00093
Ca3 0.00099 -0.00064 -0.00121
Ca4 0.00016 0.00028 -0.00110
Ge1 -0.00025 -0.00005 -0.00069
Ge2 -0.02820 0.00204 -0.01114
Ge3 -0.02556 0.00390 -0.00801
Ge4 -0.00114 0.00005 -0.00149
Ge5 -0.02998 0.00775 0.00457
Ge6 0.00126 0.00001 0.00099

Ca1 moved by 0.00000 0.01500 0.00000
F1 -0.00054 -0.00029 -0.00072
F2 -0.00450 0.01697 0.00171
F3 0.00059 0.00032 0.00141
F4 -0.00128 -0.00186 -0.00431
F5 -0.00032 0.00939 0.00553
F6 -0.00043 -0.00211 -0.00191
F7 0.00108 -0.00180 0.00514
F8 0.00246 -0.00733 0.00537
F9 -0.00056 -0.00050 0.00075
F10 -0.00284 -0.00880 -0.00277
F11 -0.01149 0.03003 -0.00002
F12 0.00023 -0.00108 0.00057
F13 -0.00133 -0.00103 0.00016
F14 0.00134 -0.00218 -0.00255
F15 -0.00057 0.00000 0.00161
F16 0.00014 -0.00089 0.00091
F17 -0.00219 -0.00185 0.00645
F18 0.00059 0.00199 0.00376
F19 -0.00789 0.01124 0.00497
F20 0.00241 0.00545 -0.00696
F21 0.00337 -0.00525 0.00501
F22 0.01071 0.01828 0.00224
F23 0.00089 -0.00128 0.00163
F24 -0.00038 0.00006 -0.00074
F25 -0.00233 0.00184 0.00059
F26 0.00102 0.00116 -0.00055
F27 -0.00088 -0.00101 0.00089
F28 0.00118 -0.00048 -0.00017
F29 -0.00216 -0.01088 0.00402
F30 -0.00978 0.01748 -0.01313
F31 0.00242 -0.01081 -0.00201
F32 0.02132 0.01718 0.00055
F33 0.00754 0.01205 -0.00352
F34 -0.00010 -0.00025 0.00046
F35 0.00128 -0.00062 0.00011
F36 0.00465 -0.00777 -0.00426
K1 -0.00009 0.01325 0.00134
K2 -0.00037 0.00118 0.00088
K3 0.00077 -0.00468 -0.00167
K4 -0.00035 -0.00250 0.00527
Ca1 0.00427 -0.15209 0.02184
Ca2 0.00031 -0.00035 0.00057
Ca3 -0.00052 0.01380 -0.00433
Ca4 -0.00016 0.00281 -0.00509
Ge1 -0.00059 0.00208 -0.00528
Ge2 -0.00739 -0.01252 -0.03507
Ge3 0.00424 0.01028 0.02842
Ge4 -0.00126 0.00379 0.00036
Ge5 -0.01368 0.05106 -0.01745
Ge6 0.00113 -0.00154 0.00003

Ca1 moved by 0.00000 -0.01500 0.00000
F1 -0.00127 -0.00146 -0.00275
F2 0.00342 -0.01504 -0.00277
F3 0.00045 -0.00064 0.00122
F4 0.00024 0.00222 0.00168
F5 0.00195 -0.01079 -0.00359
F6 -0.00060 0.00180 -0.00070
F7 -0.00011 0.00117 -0.00267
F8 -0.00424 0.00906 -0.00884
F9 -0.00104 0.00134 0.00055
F10 0.00130 0.00804 0.00400
F11 0.00921 -0.02894 -0.00336
F12 0.00101 -0.00155 -0.00150
F13 -0.00140 -0.00039 0.00126
F14 0.00044 0.00006 0.00092
F15 -0.00065 0.00261 -0.00069
F16 0.00091 0.00276 0.00008
F17 0.00097 -0.00072 -0.00550
F18 0.00042 -0.00125 -0.00134
F19 0.00494 -0.00974 -0.00327
F20 -0.00066 -0.00333 0.00536
F21 -0.00234 0.00345 -0.00398
F22 -0.00787 -0.01563 0.00197
F23 0.00091 -0.00047 0.00183
F24 -0.00060 0.00056 -0.00176
F25 -0.00181 0.00054 0.00012
F26 0.00058 -0.00034 -0.00076
F27 -0.00089 -0.00110 0.00074
F28 0.00154 -0.00094 -0.00126
F29 0.00486 0.01232 -0.00549
F30 0.01214 -0.01915 0.01283
F31 -0.00419 0.01290 0.00363
F32 -0.02693 -0.02045 0.00024
F33 -0.00615 -0.00942 0.00249
F34 -0.00096 -0.00165 -0.00147
F35 0.00286 0.00301 -0.00082
F36 -0.00053 0.00542 0.00353
K1 -0.00075 -0.01428 -0.00034
K2 -0.00039 -0.00029 0.00017
K3 -0.00001 0.00380 0.00061
K4 0.00116 0.00356 -0.00632
Ca1 -0.00348 0.15219 -0.02018
Ca2 0.00041 0.00131 0.00157
Ca3 -0.00021 -0.01477 0.00229
Ca4 -0.00054 -0.00190 0.00296
Ge1 0.00059 -0.00206 0.00532
Ge2 0.00724 0.01207 0.03500
Ge3 -0.00678 -0.01065 -0.03065
Ge4 -0.00140 -0.00369 -0.00273
Ge5 0.01670 -0.05127 0.02006
Ge6 0.00152 0.00164 0.00234

Ca1 moved by 0.00153 0.00000 0.01492
F1 -0.00269 -0.00185 -0.00726
F2 -0.00287 0.00670 0.00200
F3 -0.00062 -0.00075 -0.00418
F4 -0.00168 -0.00479 -0.00591
F5 0.00506 0.00085 0.02426
F6 -0.00089 0.00018 -0.00317
F7 -0.00057 0.00117 -0.00248
F8 -0.00158 0.00333 0.00237
F9 -0.00072 0.00062 -0.00254
F10 -0.00319 -0.00829 0.00507
F11 0.00888 -0.00621 0.01474
F12 0.00207 -0.00172 -0.00461
F13 -0.00065 -0.00050 -0.00315
F14 0.00174 -0.00347 -0.00428
F15 0.00020 0.00077 -0.00231
F16 0.00024 0.00076 -0.00249
F17 0.00127 0.00459 -0.00374
F18 -0.00254 0.00357 -0.00696
F19 -0.00756 0.00070 0.02174
F20 0.00189 -0.00039 -0.00664
F21 -0.00095 0.00579 -0.00060
F22 0.01402 0.01017 0.01800
F23 -0.00066 0.00011 -0.00277
F24 -0.00172 0.00041 -0.00599
F25 -0.00146 0.00033 -0.00282
F26 0.00109 0.00053 -0.00507
F27 -0.00022 0.00004 -0.00341
F28 0.00234 -0.00142 -0.00520
F29 0.00102 0.00299 0.00636
F30 0.00829 -0.00880 0.03769
F31 -0.00085 0.00144 0.00744
F32 -0.00444 -0.00177 0.01282
F33 -0.01253 -0.00001 0.01728
F34 -0.00048 0.00007 -0.00426
F35 0.00278 0.00229 -0.00262
F36 0.00307 -0.00555 -0.00154
K1 -0.00052 -0.00381 -0.00636
K2 -0.00052 0.00029 0.00588
K3 -0.00023 -0.00281 0.00927
K4 -0.00125 0.00677 0.00641
Ca1 -0.01659 0.02037 -0.13429
Ca2 0.00048 0.00097 0.01129
Ca3 -0.00035 0.00284 -0.00034
Ca4 -0.00038 -0.00350 0.00871
Ge1 0.00034 -0.00105 0.01300
Ge2 0.00993 -0.03566 0.01948
Ge3 -0.00562 0.02961 0.00868
Ge4 -0.00183 0.00052 0.01017
Ge5 0.00972 -0.01748 -0.04523
Ge6 0.00176 0.00099 0.01759

Ca1 moved by -0.00153 0.00000 -0.01492
F1 0.00089 0.00009 0.00381
F2 0.00140 -0.00499 -0.00425
F3 0.00166 0.00043 0.00680
F4 0.00065 0.00508 0.00331
F5 -0.00396 -0.00076 -0.02169
F6 -0.00015 -0.00049 0.00052
F7 0.00155 -0.00177 0.00499
F8 -0.00019 -0.00162 -0.00574
F9 -0.00088 0.00021 0.00384
F10 0.00161 0.00745 -0.00374
F11 -0.01023 0.00585 -0.01742
F12 -0.00084 -0.00090 0.00369
F13 -0.00207 -0.00091 0.00457
F14 0.00004 0.00138 0.00266
F15 -0.00144 0.00185 0.00326
F16 0.00081 0.00112 0.00350
F17 -0.00249 -0.00726 0.00465
F18 0.00357 -0.00289 0.00943
F19 0.00380 0.00139 -0.01887
F20 -0.00017 0.00243 0.00504
F21 0.00199 -0.00766 0.00155
F22 -0.01161 -0.00780 -0.01426
F23 0.00247 -0.00185 0.00623
F24 0.00075 0.00022 0.00350
F25 -0.00267 0.00205 0.00354
F26 0.00051 0.00029 0.00378
F27 -0.00155 -0.00215 0.00503
F28 0.00039 -0.00001 0.00377
F29 0.00169 -0.00159 -0.00774
F30 -0.00576 0.00660 -0.03772
F31 -0.00091 0.00059 -0.00583
F32 0.00043 -0.00054 -0.01204
F33 0.01482 0.00299 -0.01902
F34 -0.00057 -0.00193 0.00326
F35 0.00136 0.00009 0.00190
F36 0.00106 0.00316 0.00086
K1 -0.00031 0.00279 0.00747
K2 -0.00024 0.00061 -0.00484
K3 0.00098 0.00189 -0.01023
K4 0.00210 -0.00584 -0.00750
Ca1 0.01650 -0.02222 0.13593
Ca2 0.00023 -0.00004 -0.00917
Ca3 -0.00037 -0.00378 -0.00186
Ca4 -0.00033 0.00447 -0.01082
Ge1 -0.00034 0.00102 -0.01303
Ge2 -0.01023 0.03609 -0.01939
Ge3 0.00292 -0.02949 -0.01121
Ge4 -0.00082 -0.00045 -0.01251
Ge5 -0.00696 0.01761 0.04723
Ge6 0.00090 -0.00089 -0.01524

Ge1 moved by 0.01500 0.00000 0.00001
F1 -0.00079 -0.00071 -0.00142
F2 -0.00054 0.00099 -0.00050
F3 -0.00112 0.00218 0.00201
F4 -0.00216 0.00250 -0.00062
F5 0.00052 0.00008 0.00091
F6 -0.00052 -0.00023 -0.00172
F7 0.05242 -0.02171 0.06437
F8 0.00034 -0.00072 0.00242
F9 0.00028 0.00080 -0.00142
F10 -0.00111 -0.00050 0.00069
F11 -0.00054 -0.00029 -0.00120
F12 0.10789 -0.05213 -0.05169
F13 -0.00090 -0.00137 -0.00048
F14 0.00110 -0.00096 -0.00038
F15 0.11579 -0.05573 -0.05725
F16 0.06708 0.07644 0.00190
F17 -0.00058 -0.00125 0.00046
F18 0.00049 0.00044 0.00127
F19 -0.00182 0.00131 0.00087
F20 0.00117 0.00036 0.00001
F21 0.00051 -0.00089 0.00050
F22 0.00102 0.00104 0.00204
F23 0.00213 -0.00246 0.00584
F24 0.05150 -0.02172 0.06425
F25 0.00038 0.00158 -0.00024
F26 0.00049 0.00032 -0.00061
F27 -0.00060 -0.00174 0.00164
F28 0.00090 -0.00010 -0.00056
F29 0.00184 0.00005 -0.00191
F30 0.00188 -0.00003 -0.00273
F31 -0.00067 0.00116 0.00125
F32 -0.00197 -0.00167 0.00058
F33 0.00065 0.00136 -0.00047
F34 0.06721 0.07892 0.00118
F35 0.00217 0.00071 -0.00014
F36 0.00453 -0.00081 -0.00095
K1 -0.00038 -0.00045 0.00056
K2 0.00622 -0.00552 0.00249
K3 0.00702 -0.00630 0.00141
K4 0.00045 0.00056 -0.00050
Ca1 0.00061 -0.00106 0.00139
Ca2 0.02862 0.00788 0.00842
Ca3 0.02804 0.00679 0.00605
Ca4 -0.00011 -0.00012 -0.00074
Ge1 -0.53035 -0.00689 -0.04282
Ge2 -0.00002 -0.00018 -0.00007
Ge3 -0.00178 -0.00165 -0.00332
Ge4 -0.00540 0.00166 -0.00107
Ge5 -0.00278 0.00157 0.00127
Ge6 0.00089 -0.00155 -0.00097

Ge1 moved by 0.00000 0.01500 0.00000
F1 -0.00136 -0.00452 -0.00293
F2 -0.00046 0.00056 -0.00090
F3 -0.00255 -0.01071 -0.00533
F4 -0.00360 -0.01042 -0.00790
F5 0.00050 0.00105 0.00158
F6 -0.00054 0.00073 -0.00105
F7 -0.01356 0.05765 -0.03505
F8 -0.00302 0.00654 -0.00403
F9 -0.00183 0.00209 0.00402
F10 -0.00062 -0.00274 -0.00291
F11 -0.00063 -0.00101 -0.00199
F12 -0.06103 0.07030 0.03266
F13 0.00057 0.00327 -0.00109
F14 0.00094 -0.00033 -0.00133
F15 -0.05956 0.07260 0.03196
F16 0.07473 0.16838 0.00218
F17 -0.00062 -0.00160 0.00006
F18 0.00040 -0.00029 0.00049
F19 -0.00014 -0.00439 0.00171
F20 -0.00224 -0.01149 0.00538
F21 0.00059 -0.00132 0.00011
F22 0.00045 -0.00277 0.00056
F23 -0.00120 0.00478 -0.00053
F24 -0.01457 0.05904 -0.03772
F25 0.00260 -0.00921 -0.00736
F26 0.00100 -0.00187 -0.00423
F27 -0.00399 -0.01354 0.00693
F28 0.00259 -0.00580 0.00025
F29 0.00330 0.00468 -0.00254
F30 -0.00023 0.00131 0.00271
F31 -0.00084 0.00177 0.00028
F32 -0.00224 -0.00049 0.00063
F33 0.00061 0.00102 -0.00087
F34 0.08320 0.18049 0.00213
F35 0.00189 0.00187 -0.00008
F36 0.00673 -0.01159 -0.00798
K1 -0.00048 -0.00072 0.00165
K2 -0.00239 0.01903 -0.01227
K3 -0.00173 0.01820 -0.01341
K4 0.00035 0.00028 0.00059
Ca1 0.00041 0.00158 0.00001
Ca2 0.00234 -0.01197 0.03693
Ca3 0.00155 -0.01262 0.03479
Ca4 -0.00030 0.00256 -0.00210
Ge1 -0.00723 -0.60149 -0.02604
Ge2 0.00018 0.00138 0.00206
Ge3 -0.00171 0.02738 0.00549
Ge4 0.00010 -0.00749 -0.00296
Ge5 0.00276 -0.00764 -0.00053
Ge6 0.00089 0.02744 0.00800

Ge1 moved by 0.00153 0.00000 0.01492
F1 -0.00220 -0.00263 -0.00526
F2 -0.00099 0.00127 -0.00607
F3 0.00129 -0.00463 0.00688
F4 0.00024 -0.00433 0.00418
F5 -0.00136 0.00183 -0.00737
F6 -0.00240 0.00152 -0.01000
F7 0.06378 -0.04462 0.17944
F8 -0.00364 0.00305 -0.01448
F9 -0.00096 0.00441 -0.00794
F10 -0.00232 -0.00544 -0.00245
F11 -0.00238 -0.00013 -0.00817
F12 -0.05292 0.02823 0.07118
F13 0.00020 -0.00055 -0.00946
F14 0.00236 -0.00358 -0.00875
F15 -0.05242 0.02989 0.07222
F16 0.01638 0.01600 0.04924
F17 0.00175 0.00031 -0.00570
F18 -0.00135 0.00059 -0.00569
F19 -0.00134 0.00071 0.00008
F20 0.00064 -0.00017 0.00236
F21 0.00006 -0.00059 -0.00506
F22 -0.00041 -0.00088 -0.00183
F23 -0.00180 0.00130 -0.01109
F24 0.07138 -0.04925 0.19308
F25 0.00190 -0.00769 -0.00090
F26 -0.00073 -0.00465 -0.00372
F27 -0.00113 -0.00229 0.00403
F28 0.00137 -0.00070 -0.00130
F29 0.00294 0.00088 -0.01085
F30 0.00065 0.00355 -0.00922
F31 0.00059 -0.00147 -0.00712
F32 -0.00012 0.00232 -0.00516
F33 0.00298 0.00291 -0.00663
F34 0.01452 0.01273 0.04790
F35 0.00402 0.00472 -0.00588
F36 0.00601 -0.01001 -0.00165
K1 -0.00060 0.00128 0.00947
K2 0.00372 -0.00852 -0.01469
K3 0.00448 -0.00946 -0.01560
K4 0.00022 0.00230 0.00842
Ca1 0.00106 -0.00579 0.01405
Ca2 0.01434 0.03621 0.02009
Ca3 0.01333 0.03498 0.01800
Ca4 0.00035 -0.00488 0.01190
Ge1 -0.09679 -0.02640 -0.61034
Ge2 -0.00008 -0.00207 0.02149
Ge3 -0.00351 0.01049 -0.00091
Ge4 -0.00143 -0.00570 0.03288
Ge5 0.00122 -0.00575 0.03513
Ge6 -0.00089 0.01064 0.00130

Ge3 moved by 0.01500 0.00000 0.00001
F1 -0.00095 -0.00080 -0.00180
F2 -0.00029 0.00115 -0.00026
F3 0.00037 0.00028 0.00092
F4 0.06565 0.01667 0.05269
F5 0.00083 0.00011 0.00094
F6 -0.00053 -0.00017 -0.00129
F7 -0.00061 -0.00038 0.00115
F8 0.00042 0.00014 -0.00242
F9 -0.00074 0.00031 0.00054
F10 0.06028 0.05226 -0.04685
F11 0.00061 0.00041 0.00221
F12 0.00028 -0.00099 -0.00019
F13 -0.00141 -0.00080 0.00074
F14 0.00089 -0.00110 -0.00079
F15 0.00190 0.00033 0.00107
F16 -0.00124 0.00160 0.00261
F17 -0.00086 -0.00134 0.00089
F18 0.00061 0.00047 0.00066
F19 0.09118 -0.07013 -0.02430
F20 0.06447 0.05907 -0.05235
F21 0.00105 -0.00065 0.00023
F22 0.07937 0.02087 0.08245
F23 0.00092 -0.00097 0.00178
F24 -0.00021 -0.00019 -0.00081
F25 -0.00223 0.00139 0.00054
F26 0.00081 0.00055 -0.00075
F27 -0.00100 -0.00074 0.00094
F28 0.00121 -0.00048 -0.00104
F29 0.00052 0.00270 -0.00248
F30 0.00022 -0.00269 -0.00158
F31 0.00026 0.00008 0.00133
F32 -0.00057 0.00030 0.00203
F33 0.00183 0.00040 -0.00381
F34 -0.00043 -0.00223 0.00018
F35 0.00210 0.00120 -0.00042
F36 0.08842 -0.07005 -0.03023
K1 0.00156 -0.00115 -0.00010
K2 -0.00160 0.00123 0.00362
K3 0.00727 -0.00568 0.00495
K4 0.00044 0.00078 -0.00045
Ca1 0.02466 0.00500 -0.00579
Ca2 0.00017 0.00041 0.00058
Ca3 0.03068 0.01490 0.00414
Ca4 -0.00029 0.00028 -0.00063
Ge1 -0.00044 -0.00041 -0.00217
Ge2 -0.00410 -0.00143 0.00033
Ge3 -0.50770 -0.02042 0.00947
Ge4 -0.00136 0.00028 -0.00116
Ge5 -0.00444 0.00020 0.00330
Ge6 0.00198 -0.00063 0.00142

Ge3 moved by -0.01500 0.00000 -0.00001
F1 -0.00086 -0.00095 -0.00166
F2 -0.00076 0.00073 -0.00074
F3 0.00067 -0.00060 0.00171
F4 -0.06409 -0.01461 -0.05082
F5 0.00021 0.00020 0.00170
F6 -0.00051 -0.00015 -0.00134
F7 0.00158 -0.00023 0.00135
F8 -0.00223 0.00162 -0.00104
F9 -0.00087 0.00052 0.00076
F10 -0.06096 -0.05010 0.04600
F11 -0.00164 -0.00115 -0.00465
F12 0.00095 -0.00163 -0.00073
F13 -0.00132 -0.00062 0.00067
F14 0.00089 -0.00101 -0.00084
F15 -0.00313 0.00228 -0.00013
F16 0.00229 0.00027 -0.00160
F17 -0.00038 -0.00127 0.00004
F18 0.00042 0.00023 0.00182
F19 -0.08829 0.06474 0.02291
F20 -0.06252 -0.05894 0.05251
F21 0.00000 -0.00122 0.00078
F22 -0.08032 -0.02103 -0.08493
F23 0.00088 -0.00077 0.00168
F24 -0.00077 0.00081 -0.00168
F25 -0.00191 0.00099 0.00018
F26 0.00079 0.00027 -0.00056
F27 -0.00078 -0.00137 0.00069
F28 0.00151 -0.00094 -0.00039
F29 0.00220 -0.00130 0.00107
F30 0.00137 0.00188 0.00028
F31 -0.00204 0.00204 0.00029
F32 -0.00357 -0.00268 -0.00130
F33 -0.00059 0.00221 0.00287
F34 -0.00062 0.00035 -0.00117
F35 0.00204 0.00118 -0.00030
F36 -0.08923 0.07466 0.03220
K1 -0.00240 0.00012 0.00115
K2 0.00083 -0.00033 -0.00257
K3 -0.00653 0.00465 -0.00588
K4 0.00038 0.00022 -0.00060
Ca1 -0.02391 -0.00606 0.00777
Ca2 0.00054 0.00054 0.00155
Ca3 -0.03147 -0.01550 -0.00619
Ca4 -0.00042 0.00066 -0.00150
Ge1 0.00045 0.00040 0.00217
Ge2 0.00408 0.00142 -0.00034
Ge3 0.50350 0.01917 -0.00992
Ge4 -0.00129 -0.00019 -0.00118
Ge5 0.00712 -0.00029 -0.00095
Ge6 0.00068 0.00074 0.00094

Ge3 moved by 0.00000 0.01500 0.00000
F1 -0.00098 -0.00051 -0.00205
F2 -0.00095 0.00181 -0.00274
F3 0.00119 0.00091 0.00440
F4 0.02447 0.05581 0.02203
F5 0.00132 -0.00742 0.00021
F6 -0.00046 -0.00033 -0.00090
F7 -0.00056 -0.01198 -0.00121
F8 0.00382 -0.01451 0.00438
F9 -0.00073 0.00049 0.00000
F10 0.05655 0.11652 -0.06722
F11 -0.00121 0.00655 -0.00353
F12 0.00181 -0.00619 -0.00138
F13 -0.00153 -0.00128 0.00039
F14 0.00107 -0.00174 -0.00124
F15 0.00441 -0.00832 -0.00814
F16 -0.00057 -0.00538 -0.00638
F17 -0.00012 0.00010 -0.00029
F18 0.00025 0.00128 -0.00023
F19 -0.06870 0.10110 0.02208
F20 0.06094 0.13762 -0.08718
F21 -0.00025 0.00199 0.00055
F22 0.03036 0.05011 0.03810
F23 0.00080 -0.00125 0.00105
F24 -0.00124 -0.00310 -0.00427
F25 -0.00197 0.00111 0.00101
F26 0.00066 0.00011 -0.00033
F27 -0.00044 0.00125 0.00030
F28 0.00100 0.00039 -0.00103
F29 -0.00437 -0.01538 0.00713
F30 0.00482 -0.01839 -0.00648
F31 -0.00041 -0.00615 0.00367
F32 -0.00579 -0.01311 -0.00157
F33 0.00356 0.00325 -0.00533
F34 -0.00290 -0.01058 0.00096
F35 0.00227 0.00143 -0.00058
F36 -0.08427 0.12259 0.03690
K1 0.00073 -0.00069 -0.00656
K2 -0.00076 -0.00298 0.00607
K3 -0.00223 0.01053 -0.01696
K4 0.00036 0.00176 0.00054
Ca1 -0.00354 0.01012 0.03114
Ca2 0.00036 0.00422 0.00059
Ca3 0.00784 0.05077 0.01584
Ca4 -0.00032 -0.00112 -0.00012
Ge1 -0.00163 0.02739 0.01086
Ge2 -0.00162 -0.00756 0.00596
Ge3 -0.02121 -0.61646 0.01568
Ge4 -0.00156 0.00112 0.00016
Ge5 0.00109 0.04725 -0.00365
Ge6 0.00064 -0.00318 -0.00058

Ge3 moved by 0.00000 -0.01500 0.00000
F1 -0.00082 -0.00125 -0.00141
F2 -0.00009 0.00004 0.00173
F3 -0.00015 -0.00125 -0.00177
F4 -0.02522 -0.05586 -0.02435
F5 -0.00027 0.00771 0.00247
F6 -0.00058 0.00002 -0.00172
F7 0.00152 0.01137 0.00364
F8 -0.00561 0.01622 -0.00778
F9 -0.00087 0.00035 0.00131
F10 -0.05277 -0.11129 0.06271
F11 0.00016 -0.00731 0.00102
F12 -0.00057 0.00357 0.00043
F13 -0.00120 -0.00013 0.00103
F14 0.00070 -0.00037 -0.00038
F15 -0.00562 0.01090 0.00898
F16 0.00164 0.00730 0.00736
F17 -0.00110 -0.00270 0.00120
F18 0.00077 -0.00058 0.00271
F19 0.07264 -0.10467 -0.02337
F20 -0.06425 -0.14164 0.09328
F21 0.00130 -0.00385 0.00045
F22 -0.02846 -0.04753 -0.03447
F23 0.00101 -0.00049 0.00240
F24 0.00026 0.00373 0.00175
F25 -0.00216 0.00126 -0.00030
F26 0.00094 0.00070 -0.00097
F27 -0.00134 -0.00337 0.00134
F28 0.00172 -0.00181 -0.00039
F29 0.00711 0.01677 -0.00850
F30 -0.00318 0.01764 0.00529
F31 -0.00137 0.00828 -0.00200
F32 0.00162 0.01072 0.00235
F33 -0.00232 -0.00067 0.00438
F34 0.00185 0.00870 -0.00201
F35 0.00187 0.00096 -0.00013
F36 0.08063 -0.11853 -0.03436
K1 -0.00156 -0.00040 0.00761
K2 0.00000 0.00384 -0.00506
K3 0.00307 -0.01140 0.01605
K4 0.00046 -0.00075 -0.00159
Ca1 0.00428 -0.01082 -0.02908
Ca2 0.00035 -0.00325 0.00157
Ca3 -0.00819 -0.05156 -0.01779
Ca4 -0.00039 0.00206 -0.00200
Ge1 0.00159 -0.02742 -0.01072
Ge2 0.00162 0.00758 -0.00588
Ge3 0.01849 0.61421 -0.02121
Ge4 -0.00109 -0.00104 -0.00251
Ge5 0.00157 -0.04736 0.00579
Ge6 0.00201 0.00331 0.00293

Ge3 moved by 0.00153 0.00000 0.01492
F1 -0.00359 -0.00248 -0.00963
F2 -0.00008 -0.00219 -0.00647
F3 -0.00105 0.00113 -0.00625
F4 0.06420 0.02056 0.12232
F5 0.00096 -0.00238 0.00212
F6 -0.00191 0.00098 -0.00763
F7 0.00248 -0.00028 0.00800
F8 0.00350 -0.00125 0.00982
F9 -0.00032 -0.00023 -0.00486
F10 -0.03104 -0.04642 0.09245
F11 -0.00192 -0.00179 -0.01501
F12 0.00157 -0.00186 -0.00257
F13 -0.00009 0.00048 -0.00469
F14 0.00167 -0.00240 -0.00567
F15 0.00027 -0.00423 0.00173
F16 -0.00156 -0.00617 0.00030
F17 0.00254 0.00057 -0.00787
F18 -0.00150 0.00028 -0.00752
F19 -0.02625 0.02248 0.05697
F20 -0.05096 -0.08841 0.11970
F21 -0.00074 0.00098 -0.00675
F22 0.09174 0.03283 0.16105
F23 -0.00119 0.00051 -0.00433
F24 -0.00162 -0.00088 -0.00590
F25 -0.00195 0.00167 -0.00368
F26 0.00137 0.00135 -0.00638
F27 0.00073 0.00158 -0.00706
F28 0.00303 -0.00182 -0.00786
F29 0.00005 0.00089 0.00758
F30 0.00142 -0.00556 0.00778
F31 -0.00204 0.00413 0.00305
F32 -0.00560 -0.00825 0.00343
F33 0.00284 -0.00029 -0.01010
F34 0.00059 0.00182 -0.00221
F35 0.00299 0.00252 -0.00455
F36 -0.02059 0.02246 0.04901
K1 -0.00038 -0.00634 0.00645
K2 -0.00027 0.00431 0.01459
K3 0.00327 -0.01601 -0.00424
K4 0.00022 0.00256 0.00608
Ca1 0.00970 0.02939 0.00970
Ca2 0.00065 -0.00109 0.01230
Ca3 -0.00049 0.01964 -0.04653
Ca4 -0.00018 -0.00069 0.01537
Ge1 -0.00219 0.00668 0.00012
Ge2 -0.00035 0.00156 0.03396
Ge3 -0.04109 0.01800 -0.58166
Ge4 -0.00133 -0.00125 0.01798
Ge5 0.00286 0.00467 -0.01771
Ge6 0.00162 -0.00178 0.02532

Ge3 moved by -0.00153 0.00000 -0.01492
F1 0.00179 0.00073 0.00618
F2 -0.00098 0.00410 0.00546
F3 0.00209 -0.00143 0.00887
F4 -0.05778 -0.01646 -0.11636
F5 0.00007 0.00270 0.00047
F6 0.00087 -0.00130 0.00500
F7 -0.00147 -0.00031 -0.00545
F8 -0.00532 0.00303 -0.01330
F9 -0.00128 0.00105 0.00616
F10 0.03160 0.04855 -0.09206
F11 0.00082 0.00109 0.01265
F12 -0.00035 -0.00075 0.00168
F13 -0.00264 -0.00189 0.00612
F14 0.00011 0.00029 0.00405
F15 -0.00151 0.00682 -0.00075
F16 0.00262 0.00802 0.00077
F17 -0.00377 -0.00318 0.00882
F18 0.00252 0.00043 0.01000
F19 0.02322 -0.02069 -0.05486
F20 0.04927 0.08503 -0.11845
F21 0.00180 -0.00285 0.00778
F22 -0.10035 -0.03569 -0.16953
F23 0.00300 -0.00226 0.00780
F24 0.00065 0.00149 0.00344
F25 -0.00219 0.00073 0.00439
F26 0.00023 -0.00052 0.00509
F27 -0.00249 -0.00368 0.00866
F28 -0.00031 0.00041 0.00643
F29 0.00269 0.00055 -0.00907
F30 0.00018 0.00473 -0.00912
F31 0.00028 -0.00205 -0.00148
F32 0.00146 0.00590 -0.00276
F33 -0.00159 0.00294 0.00918
F34 -0.00163 -0.00369 0.00125
F35 0.00114 -0.00015 0.00384
F36 0.02509 -0.02532 -0.05054
K1 -0.00046 0.00536 -0.00536
K2 -0.00047 -0.00336 -0.01350
K3 -0.00244 0.01500 0.00310
K4 0.00060 -0.00157 -0.00712
Ca1 -0.00902 -0.03049 -0.00739
Ca2 0.00006 0.00201 -0.01021
Ca3 -0.00024 -0.02078 0.04419
Ca4 -0.00053 0.00164 -0.01750
Ge1 0.00217 -0.00666 -0.00026
Ge2 0.00033 -0.00163 -0.03410
Ge3 0.04263 -0.01437 0.58088
Ge4 -0.00132 0.00136 -0.02035
Ge5 -0.00022 -0.00477 0.02025
Ge6 0.00104 0.00185 -0.02295
```

### The modes' shifts

Each relaxed mode's eigenvector was applied to the two cells' dynamical matrices, which gives its frequency in each to first order and keeps the modes paired. The bulk modulus from the two cells is 1.0246/0.02400 = 42.7 GPa. For the highest mode the slope is (672.68 − 666.42)/1.0246 = 6.11 cm⁻¹ per GPa, and its Grüneisen parameter, the modulus times the slope over the frequency, is 42.7 × 6.11/669.6 = 0.39. An error bar is half the difference between the slopes from squeezing and from stretching, so it holds both the noise and the curvature.

| cm⁻¹ | Symmetry | Squeezed | Stretched | Slope (cm⁻¹ per GPa) | Grüneisen parameter | Kinetic energy and motion |
| --- | --- | --- | --- | --- | --- | --- |
| 44.02 | Bg | 43.70 | 44.88 | -1.16 ± 0.54 | -1.12 | F 77% |
| 46.23 | Bu | 46.55 | 46.69 | -0.14 ± 0.77 | -0.13 | F 79%; turns GeF₆ groups |
| 47.14 | Bg | 47.33 | 47.45 | -0.12 ± 0.49 | -0.10 | F 67%, Ge 16% |
| 47.35 | Ag | 48.22 | 46.60 | 1.58 ± 0.10 | 1.42 | F 56%, Ge 31%; shifts GeF₆ groups |
| 48.90 | Au | 49.53 | 48.36 | 1.14 ± 0.08 | 0.99 | F 44%, K 33%, Ge 20% |
| 50.90 | Bu | 51.07 | 51.10 | -0.03 ± 0.37 | -0.03 | F 46%, K 37% |
| 54.33 | Au | 55.25 | 53.63 | 1.58 ± 0.19 | 1.24 | F 51%, K 24%, Ge 24%; shifts GeF₆ groups |
| 56.73 | Ag | 57.88 | 55.71 | 2.12 ± 0.08 | 1.60 | F 48%, K 35% |
| 64.41 | Bg | 65.43 | 63.57 | 1.82 ± 0.14 | 1.20 | F 56%, Ge 33%; shifts GeF₆ groups |
| 66.80 | Au | 66.80 | 67.29 | -0.48 ± 0.48 | -0.31 | F 77%, Ge 17% |
| 70.09 | Ag | 70.47 | 70.16 | 0.30 ± 0.43 | 0.18 | F 71%, Ge 16% |
| 76.23 | Ag | 77.42 | 75.35 | 2.02 ± 0.26 | 1.13 | F 68%, K 20% |
| 79.69 | Bu | 80.35 | 79.14 | 1.18 ± 0.09 | 0.63 | F 49%, Ge 25%, K 22%; shifts GeF₆ groups |
| 82.78 | Bg | 84.74 | 81.04 | 3.61 ± 0.14 | 1.86 | K 57%, F 38% |
| 83.80 | Au | 85.10 | 82.68 | 2.36 ± 0.15 | 1.20 | F 71%, Ge 19% |
| 84.64 | Ag | 87.19 | 82.63 | 4.46 ± 0.45 | 2.25 | F 69%, K 21%; turns GeF₆ groups |
| 94.49 | Bg | 96.71 | 92.46 | 4.15 ± 0.11 | 1.88 | F 54%, K 36% |
| 94.60 | Au | 96.91 | 92.44 | 4.36 ± 0.07 | 1.97 | F 48%, Ge 28%, K 22%; shifts GeF₆ groups |
| 96.27 | Bu | 99.13 | 93.49 | 5.50 ± 0.03 | 2.44 | F 44%, K 31%, Ge 24%; shifts GeF₆ groups |
| 96.73 | Au | 100.07 | 93.87 | 6.05 ± 0.36 | 2.67 | F 49%, K 29% |
| 98.75 | Bu | 100.24 | 97.42 | 2.75 ± 0.10 | 1.19 | F 52%, K 36% |
| 99.48 | Ag | 101.40 | 97.75 | 3.56 ± 0.11 | 1.53 | K 54%, F 34% |
| 102.26 | Bg | 106.51 | 98.29 | 8.01 ± 0.13 | 3.35 | F 46%, K 46% |
| 103.19 | Au | 105.33 | 101.14 | 4.09 ± 0.01 | 1.69 | F 46%, Ge 33%; shifts GeF₆ groups |
| 106.32 | Bu | 109.28 | 103.51 | 5.63 ± 0.04 | 2.26 | F 52%, Ge 39%; shifts GeF₆ groups |
| 107.31 | Au | 110.16 | 104.61 | 5.42 ± 0.06 | 2.16 | F 46%, K 40% |
| 110.31 | Ag | 114.05 | 106.76 | 7.12 ± 0.05 | 2.75 | F 50%, K 38% |
| 111.36 | Bg | 114.01 | 108.88 | 5.00 ± 0.08 | 1.92 | F 56%, Ge 21%, K 16% |
| 116.67 | Bu | 119.77 | 114.05 | 5.58 ± 0.37 | 2.04 | F 71%, K 20%; turns GeF₆ groups |
| 117.46 | Ag | 121.50 | 113.74 | 7.57 ± 0.18 | 2.75 | F 80%; turns GeF₆ groups |
| 121.58 | Bg | 123.65 | 119.85 | 3.71 ± 0.27 | 1.30 | F 81%; turns GeF₆ groups |
| 125.05 | Bu | 128.55 | 121.73 | 6.66 ± 0.05 | 2.27 | F 49%, K 39% |
| 131.92 | Bg | 133.80 | 130.22 | 3.49 ± 0.13 | 1.13 | F 81%; turns GeF₆ groups |
| 132.02 | Au | 136.14 | 128.09 | 7.86 ± 0.04 | 2.54 | F 48%, K 41% |
| 132.54 | Ag | 135.03 | 130.27 | 4.64 ± 0.13 | 1.50 | F 92%; turns GeF₆ groups |
| 138.47 | Bg | 140.81 | 136.32 | 4.38 ± 0.11 | 1.35 | F 88%; turns GeF₆ groups |
| 141.66 | Ag | 144.67 | 138.76 | 5.77 ± 0.01 | 1.74 | F 69%, K 27%; turns GeF₆ groups |
| 143.94 | Au | 146.83 | 141.19 | 5.51 ± 0.04 | 1.63 | F 78% |
| 147.84 | Bu | 150.76 | 145.08 | 5.55 ± 0.05 | 1.60 | F 48%, Ge 35%; shifts GeF₆ groups |
| 148.55 | Bg | 154.16 | 143.14 | 10.76 ± 0.01 | 3.09 | F 54%, K 40% |
| 149.06 | Ag | 154.05 | 144.25 | 9.57 ± 0.01 | 2.74 | F 56%, K 38% |
| 159.16 | Bg | 163.81 | 154.69 | 8.91 ± 0.03 | 2.39 | K 50%, F 44% |
| 159.44 | Ag | 163.90 | 155.17 | 8.52 ± 0.02 | 2.28 | F 66%, K 22% |
| 161.99 | Bu | 167.27 | 156.92 | 10.10 ± 0.02 | 2.66 | K 51%, F 40% |
| 164.81 | Au | 169.90 | 159.94 | 9.72 ± 0.03 | 2.52 | K 55%, F 34% |
| 198.47 | Bu | 199.74 | 197.31 | 2.38 ± 0.07 | 0.51 | F 61%, Ca 37% |
| 198.59 | Au | 200.94 | 196.29 | 4.54 ± 0.04 | 0.98 | Ca 51%, F 43% |
| 199.90 | Au | 201.48 | 198.36 | 3.05 ± 0.02 | 0.65 | Ca 49%, F 48% |
| 203.49 | Ag | 206.12 | 200.91 | 5.08 ± 0.05 | 1.07 | Ca 58%, F 35% |
| 211.29 | Bu | 213.12 | 209.68 | 3.36 ± 0.17 | 0.68 | F 96%; bends GeF₆ groups |
| 211.86 | Bg | 213.84 | 210.11 | 3.64 ± 0.16 | 0.73 | F 86%; bends GeF₆ groups |
| 212.68 | Au | 214.20 | 211.34 | 2.79 ± 0.13 | 0.56 | F 96%; bends GeF₆ groups |
| 213.78 | Ag | 216.24 | 211.44 | 4.69 ± 0.04 | 0.94 | F 60%, Ca 35%; bends GeF₆ groups |
| 214.30 | Bu | 218.20 | 210.55 | 7.47 ± 0.01 | 1.49 | F 59%, Ca 37% |
| 214.85 | Bg | 217.50 | 212.31 | 5.07 ± 0.02 | 1.01 | F 62%, Ca 37% |
| 216.68 | Au | 218.75 | 214.74 | 3.91 ± 0.07 | 0.77 | F 70%, Ca 22%; bends GeF₆ groups |
| 219.87 | Ag | 222.72 | 217.13 | 5.45 ± 0.01 | 1.06 | F 53%, Ca 45% |
| 221.91 | Bu | 223.85 | 220.05 | 3.71 ± 0.01 | 0.71 | F 79%, Ca 19%; bends GeF₆ groups |
| 225.65 | Au | 227.70 | 223.68 | 3.92 ± 0.02 | 0.74 | F 74%, Ca 24%; bends GeF₆ groups |
| 226.56 | Ag | 227.58 | 225.68 | 1.86 ± 0.10 | 0.35 | F 77%, Ca 19%; bends GeF₆ groups |
| 230.00 | Bu | 232.30 | 227.74 | 4.45 ± 0.06 | 0.83 | F 58%, Ca 38% |
| 234.05 | Bg | 236.93 | 231.22 | 5.57 ± 0.06 | 1.02 | F 55%, Ca 39% |
| 241.99 | Au | 244.41 | 239.70 | 4.60 ± 0.04 | 0.81 | F 95%; bends GeF₆ groups |
| 243.13 | Bu | 246.52 | 239.87 | 6.49 ± 0.02 | 1.14 | F 86%; bends GeF₆ groups |
| 243.44 | Bg | 246.04 | 240.93 | 4.99 ± 0.02 | 0.87 | F 50%, Ca 43% |
| 251.94 | Au | 255.37 | 248.66 | 6.55 ± 0.02 | 1.11 | F 91%; bends GeF₆ groups |
| 256.61 | Ag | 260.68 | 252.66 | 7.83 ± 0.03 | 1.30 | F 85%; bends GeF₆ groups |
| 256.77 | Bu | 258.78 | 254.83 | 3.86 ± 0.02 | 0.64 | F 75%, Ca 20%; bends GeF₆ groups |
| 259.61 | Bg | 262.53 | 256.74 | 5.65 ± 0.07 | 0.93 | F 58%, Ca 38% |
| 262.12 | Bu | 264.95 | 259.40 | 5.42 ± 0.02 | 0.88 | F 86%; bends GeF₆ groups |
| 267.36 | Bg | 270.03 | 264.78 | 5.13 ± 0.02 | 0.82 | F 73%, Ca 23%; bends GeF₆ groups |
| 272.05 | Au | 275.13 | 269.12 | 5.86 ± 0.05 | 0.92 | F 86%; bends GeF₆ groups |
| 280.34 | Bu | 283.48 | 277.27 | 6.06 ± 0.05 | 0.92 | F 69%, Ca 22%; bends GeF₆ groups |
| 280.77 | Ag | 283.61 | 278.01 | 5.47 ± 0.03 | 0.83 | F 64%, Ca 34%; bends GeF₆ groups |
| 289.90 | Au | 292.15 | 287.72 | 4.32 ± 0.01 | 0.64 | F 61%, Ca 27%; bends GeF₆ groups |
| 305.70 | Ag | 306.05 | 305.41 | 0.63 ± 0.05 | 0.09 | F 79%, Ge 20%; bends GeF₆ groups |
| 306.39 | Au | 306.78 | 306.05 | 0.71 ± 0.03 | 0.10 | F 79%, Ge 17%; bends GeF₆ groups |
| 308.45 | Ag | 309.25 | 307.69 | 1.53 ± 0.02 | 0.21 | F 66%, Ge 22%; bends GeF₆ groups |
| 308.66 | Bg | 309.90 | 307.49 | 2.35 ± 0.02 | 0.33 | F 81%; bends GeF₆ groups |
| 311.84 | Au | 312.84 | 310.90 | 1.90 ± 0.03 | 0.26 | F 55%, Ge 31%; bends GeF₆ groups |
| 313.76 | Ag | 315.11 | 312.49 | 2.55 ± 0.04 | 0.35 | F 94%; bends GeF₆ groups |
| 314.49 | Bu | 315.47 | 313.60 | 1.82 ± 0.05 | 0.25 | F 64%, Ge 29%; bends GeF₆ groups |
| 317.38 | Bu | 318.19 | 316.60 | 1.55 ± 0.01 | 0.21 | F 92%; bends GeF₆ groups |
| 319.21 | Bg | 320.22 | 318.24 | 1.93 ± 0.01 | 0.26 | F 92%; bends GeF₆ groups |
| 321.34 | Bg | 322.34 | 320.41 | 1.89 ± 0.03 | 0.25 | F 77%, Ge 17%; bends GeF₆ groups |
| 323.02 | Bu | 324.44 | 321.68 | 2.70 ± 0.03 | 0.36 | F 83%; bends GeF₆ groups |
| 324.09 | Bg | 325.67 | 322.62 | 2.98 ± 0.06 | 0.39 | F 91%; bends GeF₆ groups |
| 326.17 | Au | 327.40 | 324.98 | 2.36 ± 0.01 | 0.31 | F 91%; bends GeF₆ groups |
| 327.13 | Ag | 328.32 | 325.97 | 2.28 ± 0.01 | 0.30 | F 93%; bends GeF₆ groups |
| 332.00 | Bu | 333.25 | 330.80 | 2.39 ± 0.01 | 0.31 | F 63%, Ge 34%; bends GeF₆ groups |
| 333.26 | Bg | 334.67 | 331.92 | 2.69 ± 0.02 | 0.34 | F 96%; bends GeF₆ groups |
| 333.88 | Au | 335.39 | 332.41 | 2.91 ± 0.01 | 0.37 | F 55%, Ge 36%; bends GeF₆ groups |
| 335.71 | Ag | 337.40 | 334.09 | 3.23 ± 0.03 | 0.41 | F 92%; bends GeF₆ groups |
| 339.15 | Bu | 339.98 | 338.38 | 1.56 ± 0.02 | 0.20 | F 66%, Ge 32%; bends GeF₆ groups |
| 342.97 | Au | 344.99 | 340.98 | 3.91 ± 0.05 | 0.49 | F 76%, Ge 20%; bends GeF₆ groups |
| 348.03 | Bu | 349.29 | 346.82 | 2.41 ± 0.02 | 0.30 | F 75%, Ge 23%; bends GeF₆ groups |
| 348.60 | Ag | 350.88 | 346.38 | 4.39 ± 0.03 | 0.54 | F 78%, Ge 17%; bends GeF₆ groups |
| 352.47 | Bg | 354.13 | 350.83 | 3.22 ± 0.03 | 0.39 | F 80%, Ge 16%; bends GeF₆ groups |
| 353.91 | Au | 355.14 | 352.75 | 2.33 ± 0.04 | 0.28 | F 70%, Ge 28%; bends GeF₆ groups |
| 365.94 | Ag | 368.76 | 363.18 | 5.45 ± 0.05 | 0.64 | F 82%; bends GeF₆ groups |
| 367.79 | Bg | 371.23 | 364.41 | 6.66 ± 0.07 | 0.77 | F 89%; bends GeF₆ groups |
| 371.03 | Au | 373.48 | 368.65 | 4.71 ± 0.03 | 0.54 | F 79%; bends GeF₆ groups |
| 372.79 | Ag | 375.92 | 369.72 | 6.04 ± 0.05 | 0.69 | F 87%; bends GeF₆ groups |
| 373.71 | Bu | 376.11 | 371.38 | 4.62 ± 0.03 | 0.53 | F 67%, Ge 25%; bends GeF₆ groups |
| 379.84 | Au | 382.71 | 377.03 | 5.54 ± 0.04 | 0.62 | F 74%, Ge 18%; bends GeF₆ groups |
| 383.16 | Bg | 385.39 | 381.00 | 4.29 ± 0.01 | 0.48 | F 81%, Ge 16%; bends GeF₆ groups |
| 387.22 | Ag | 391.05 | 383.51 | 7.36 ± 0.03 | 0.81 | F 78%; bends GeF₆ groups |
| 392.40 | Bu | 394.60 | 390.27 | 4.23 ± 0.01 | 0.46 | F 81%, Ge 17%; bends GeF₆ groups |
| 396.45 | Bu | 400.73 | 392.25 | 8.27 ± 0.08 | 0.89 | F 78%; bends GeF₆ groups |
| 396.59 | Au | 400.14 | 393.14 | 6.83 ± 0.04 | 0.74 | F 78%; bends GeF₆ groups |
| 412.38 | Bg | 417.03 | 407.81 | 9.00 ± 0.09 | 0.93 | F 79%, Ca 15%; bends GeF₆ groups |
| 460.29 | Bu | 461.58 | 458.79 | 2.71 ± 0.25 | 0.25 | F 97%; stretches Ge–F out of phase |
| 460.92 | Bg | 462.56 | 459.10 | 3.38 ± 0.24 | 0.31 | F 98%; stretches Ge–F out of phase |
| 464.29 | Ag | 465.95 | 462.47 | 3.40 ± 0.23 | 0.31 | F 96%; stretches Ge–F out of phase |
| 470.02 | Au | 471.69 | 468.17 | 3.43 ± 0.25 | 0.31 | F 95%; stretches Ge–F out of phase |
| 485.64 | Ag | 489.05 | 482.10 | 6.79 ± 0.25 | 0.60 | F 99%; stretches Ge–F out of phase |
| 487.76 | Bg | 491.36 | 484.03 | 7.16 ± 0.27 | 0.63 | F 99%; stretches Ge–F out of phase |
| 488.29 | Au | 491.80 | 484.64 | 6.99 ± 0.26 | 0.61 | F 98%; stretches Ge–F out of phase |
| 488.58 | Bu | 492.32 | 484.69 | 7.45 ± 0.28 | 0.65 | F 98%; stretches Ge–F out of phase |
| 493.34 | Ag | 496.51 | 490.13 | 6.23 ± 0.16 | 0.54 | F 99%; stretches Ge–F out of phase |
| 495.10 | Bg | 498.20 | 491.99 | 6.06 ± 0.14 | 0.52 | F 99%; stretches Ge–F out of phase |
| 505.85 | Ag | 509.72 | 502.02 | 7.52 ± 0.11 | 0.63 | F 99%; stretches Ge–F out of phase |
| 506.72 | Bg | 510.71 | 502.76 | 7.76 ± 0.12 | 0.65 | F 99%; stretches Ge–F out of phase |
| 574.11 | Au | 576.97 | 571.01 | 5.81 ± 0.34 | 0.43 | F 81%, Ge 19%; stretches Ge–F out of phase |
| 574.24 | Bu | 577.01 | 571.22 | 5.65 ± 0.35 | 0.42 | F 80%, Ge 20%; stretches Ge–F out of phase |
| 575.26 | Ag | 578.18 | 572.10 | 5.94 ± 0.34 | 0.44 | F 81%, Ge 19%; stretches Ge–F out of phase |
| 575.79 | Bg | 578.59 | 572.74 | 5.71 ± 0.35 | 0.42 | F 80%, Ge 20%; stretches Ge–F out of phase |
| 590.62 | Au | 594.26 | 586.72 | 7.36 ± 0.40 | 0.53 | F 77%, Ge 23%; stretches Ge–F out of phase |
| 591.04 | Bu | 594.48 | 587.49 | 6.83 ± 0.24 | 0.49 | F 77%, Ge 22%; stretches Ge–F out of phase |
| 599.29 | Ag | 603.03 | 595.17 | 7.68 ± 0.51 | 0.55 | F 76%, Ge 23%; stretches Ge–F out of phase |
| 604.75 | Au | 608.18 | 601.22 | 6.80 ± 0.24 | 0.48 | F 78%, Ge 22%; stretches Ge–F out of phase |
| 610.14 | Bu | 613.02 | 607.14 | 5.74 ± 0.23 | 0.40 | F 75%, Ge 25%; stretches Ge–F out of phase |
| 614.24 | Bu | 617.97 | 610.48 | 7.31 ± 0.18 | 0.51 | F 74%, Ge 26%; stretches Ge–F out of phase |
| 615.74 | Au | 618.37 | 613.01 | 5.23 ± 0.21 | 0.36 | F 75%, Ge 25%; stretches Ge–F out of phase |
| 628.42 | Au | 632.14 | 624.63 | 7.33 ± 0.21 | 0.50 | F 70%, Ge 29%; stretches Ge–F out of phase |
| 631.01 | Ag | 634.02 | 627.86 | 6.01 ± 0.26 | 0.41 | F 78%, Ge 22%; stretches Ge–F out of phase |
| 634.30 | Bu | 637.72 | 630.65 | 6.90 ± 0.36 | 0.46 | F 83%, Ge 16%; stretches Ge–F |
| 634.52 | Bg | 637.65 | 631.37 | 6.13 ± 0.14 | 0.41 | F 99%; stretches Ge–F symmetrically |
| 635.54 | Ag | 638.73 | 632.31 | 6.26 ± 0.16 | 0.42 | F 97%; stretches Ge–F symmetrically |
| 639.45 | Bg | 642.93 | 635.60 | 7.15 ± 0.50 | 0.48 | F 91%; stretches Ge–F |
| 644.10 | Au | 647.22 | 640.74 | 6.33 ± 0.36 | 0.42 | F 95%; stretches Ge–F |
| 644.30 | Ag | 647.38 | 641.01 | 6.22 ± 0.32 | 0.41 | F 93%; stretches Ge–F |
| 646.59 | Bu | 649.91 | 643.11 | 6.65 ± 0.28 | 0.44 | F 82%, Ge 17%; stretches Ge–F |
| 651.54 | Bg | 654.71 | 648.16 | 6.39 ± 0.33 | 0.42 | F 77%, Ge 22%; stretches Ge–F out of phase |
| 656.83 | Au | 660.25 | 653.39 | 6.69 ± 0.15 | 0.44 | F 70%, Ge 30%; stretches Ge–F out of phase |
| 660.43 | Bg | 663.54 | 657.20 | 6.19 ± 0.24 | 0.40 | F 69%, Ge 29%; stretches Ge–F out of phase |
| 669.62 | Bu | 672.68 | 666.42 | 6.11 ± 0.25 | 0.39 | F 71%, Ge 29%; stretches Ge–F out of phase |

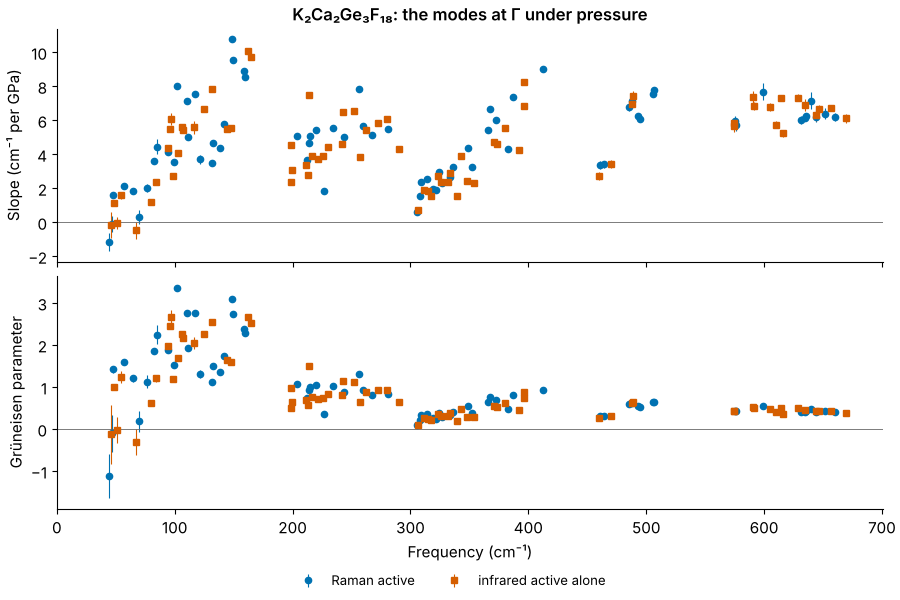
The slope with pressure (top) and the Grüneisen parameter (bottom) of each mode at Γ of polymorph F3-1 of K2Ca2Ge3F18. An error bar is half the difference between the slopes from squeezing and from stretching.

The error bars are numerical, and rounded up. They leave out the functional's own error, which is usually the larger, and all effects of temperature.

```
Our DFT code, r²SCAN+rVV10, the forces in the squeezed cell: 50 atoms (P2_1/c at rest), 5×3×2 k-points, 500 eV, 4 s (median of 76 runs) on one NVIDIA H100 GPU
Our DFT code, r²SCAN+rVV10, the forces in the stretched cell: 50 atoms (P2_1/c at rest), 5×3×2 k-points, 500 eV, 4 s (median of 76 runs) on one NVIDIA H100 GPU
```

## Optical properties of K2Ca2Ge3F18 in polymorph F3-1

Values are for ordering F1-1 (P21/c) alone. It stands for 100% of this polymorph's weight at 300 K, which includes any orderings that have no DFT of their own or relax to nearly the same structure.

#### Set-up

The cell has 50 atoms, and these vectors in Å, which fix the axes x, y and z and all fractional coordinates: a₁ = (4.8317, 0.0000, -0.0028); a₂ = (0.0000, 9.2087, 0.0000); a₃ = (1.5941, 0.0000, 15.5798). The ground state is that of r²SCAN+rVV10 in VASP, at 600 eV on a 4×2×1 mesh, with 412 valence electrons.

```
       N       E                     dE             d eps       ncg     rms          rms(c)
DAV:   1    -0.422408866362E+03   -0.42241E+03   -0.95059E+00  4232   0.213E+01    0.273E+00
DAV:   2    -0.422448483832E+03   -0.39617E-01   -0.13365E+00  5352   0.972E+00    0.511E+00
DAV:   3    -0.422467688711E+03   -0.19205E-01   -0.16855E-01  4832   0.207E+00    0.491E+00
DAV:   4    -0.422467447701E+03    0.24101E-03   -0.11447E-02  5752   0.583E-01    0.507E+00
DAV:   5    -0.422466631065E+03    0.81664E-03   -0.26111E-03  4888   0.557E-01    0.518E+00
DAV:   6    -0.422463630351E+03    0.30007E-02   -0.23997E-01  4424   0.654E+00    0.141E+01
DAV:   7    -0.422495501283E+03   -0.31871E-01   -0.23927E-01  4912   0.520E+00    0.226E+01
DAV:   8    -0.422478490928E+03    0.17010E-01   -0.52264E-02  5224   0.217E+00    0.194E+01
DAV:   9    -0.422472498197E+03    0.59927E-02   -0.67830E-03  5176   0.750E-01    0.178E+01
DAV:  10    -0.422466265619E+03    0.62326E-02   -0.53949E-03  4376   0.133E+00    0.153E+01
DAV:  11    -0.422457102673E+03    0.91629E-02   -0.18434E-02  4488   0.178E+00    0.117E+01
DAV:  12    -0.422457971811E+03   -0.86914E-03   -0.44267E-03  5312   0.513E-01    0.121E+01
DAV:  13    -0.422457917403E+03    0.54407E-04   -0.21096E-04  4248   0.831E-02    0.122E+01
DAV:  14    -0.422457627700E+03    0.28970E-03   -0.17777E-05  2192   0.514E-02    0.121E+01
DAV:  15    -0.422458303022E+03   -0.67532E-03   -0.65722E-05  2960   0.101E-01    0.121E+01
DAV:  16    -0.422458719467E+03   -0.41645E-03   -0.11843E-03  3992   0.567E-01    0.108E+01
DAV:  17    -0.422458021055E+03    0.69841E-03   -0.27975E-03  4248   0.727E-01    0.911E+00
DAV:  18    -0.422455928672E+03    0.20924E-02   -0.81506E-03  4424   0.128E+00    0.642E+00
DAV:  19    -0.422455191200E+03    0.73747E-03   -0.88548E-03  4784   0.138E+00    0.358E+00
DAV:  20    -0.422455496221E+03   -0.30502E-03   -0.38453E-03  5312   0.697E-01    0.204E+00
DAV:  21    -0.422455715241E+03   -0.21902E-03   -0.20786E-03  5184   0.274E-01    0.148E+00
DAV:  22    -0.422455805556E+03   -0.90316E-04   -0.32947E-04  4504   0.208E-01    0.860E-01
DAV:  23    -0.422455596721E+03    0.20884E-03   -0.57202E-04  4712   0.270E-01    0.269E-01
DAV:  24    -0.422455601248E+03   -0.45274E-05   -0.32016E-04  4520   0.874E-02    0.200E-01
DAV:  25    -0.422455599008E+03    0.22402E-05   -0.24128E-05  2344   0.347E-02
   1 F= -.42245560E+03 E0= -.42245560E+03  d E =-.106640E-34
```

Its density was then held while many empty bands were found on other meshes. ε₂ is the sum of the squared dipoles of all the vertical transitions at each energy, integrated by tetrahedra, and ε₁ follows from it by the Kramers–Kronig relation. This treats electrons and holes as independent, so it has no excitons, no local fields and no transitions that need a phonon. These are the optical run's main settings.

```
ENCUT = 600
NBANDS = 406
ISMEAR = -5
SIGMA = 0.03
METAGGA = R2SCAN
LUSE_VDW = True
BPARAM = 11.95
CPARAM = 0.0093
ICHARG = 11
LOPTICS = True
OMEGAMAX = 120
NEDOS = 12001
CSHIFT = 1e-06
```

#### Convergence

On the 4×2×1 mesh VASP's real part begins with the static tensor:

```
  frequency dependent      REAL DIELECTRIC FUNCTION (independent particle, no local field effects) density-density
     E(ev)        X           Y           Z          XY          YZ          ZX
    0.000000    1.940962    1.959493    1.948127    0.000000    0.000000    0.005665
```

On the 6×3×2 mesh VASP's real part begins with the static tensor:

```
  frequency dependent      REAL DIELECTRIC FUNCTION (independent particle, no local field effects) density-density
     E(ev)        X           Y           Z          XY          YZ          ZX
    0.000000    1.949109    1.965695    1.954379    0.000000    0.000000    0.005508
```

| Mesh | Distinct points | Bands | Complete to (eV) | Least direct gap (eV) | ε₁(0) along x | Along y | Along z | Mean |
| --- | --- | --- | --- | --- | --- | --- | --- | --- |
| 4×2×1 | 6 | 408 | 27.94 | 7.062 | 1.941 | 1.960 | 1.948 | 1.950 |
| 6×3×2 | 16 | 416 | 28.66 | 7.062 | 1.949 | 1.966 | 1.954 | 1.956 |

A run is complete up to its top band's lowest level, measured from the valence top. VASP rounds the number of bands up to suit its processors, so two meshes can have unlike numbers. The finer mesh is the one used from here on. As a check, the static limit was also summed directly from the dipoles at the mesh's points, as ε = 1 + (8π e²/V) Σ w r²/ΔE, where r² is the squared dipole as a mean over x, y and z, with e² = 14.400 eV Å, V = 693.25 Å³ and w each point's weight with its spins. That gives 1.955, against 1.956 from VASP. Up to 25 eV, where both runs are complete, this sum is 1.832 on the coarser mesh and 1.832 on the finer. The table shows how this sum and the oscillator strengths build up with the transitions' energy.

| Up to (eV) | ε₁(0) so far | Electrons' worth of strength |
| --- | --- | --- |
| 8 | 1.008 | 0.26 |
| 9 | 1.058 | 2.11 |
| 10 | 1.116 | 4.67 |
| 11 | 1.142 | 6.14 |
| 12 | 1.235 | 12.47 |
| 13 | 1.336 | 20.23 |
| 14 | 1.399 | 26.07 |
| 15 | 1.452 | 31.67 |
| 16 | 1.498 | 37.20 |
| 18 | 1.578 | 48.74 |
| 20 | 1.643 | 60.56 |
| 22 | 1.724 | 78.79 |
| 24 | 1.807 | 100.50 |
| 26 | 1.852 | 114.78 |
| 28 | 1.899 | 132.27 |
| 30 | 1.937 | 147.77 |
| all | 1.955 | 159.72 |

A complete set of bands would give about the cell's 412 electrons, so 252 are missing, all in transitions above 28.66 eV. One electron's strength at the energy ΔE adds (4π e² ħ²/mV)/ΔE² = 1.99 eV²/ΔE² to the static permittivity. So the permittivity here is too low, by at most 252 × 1.99/28.66² = 0.61, and by less as far as those transitions lie higher.

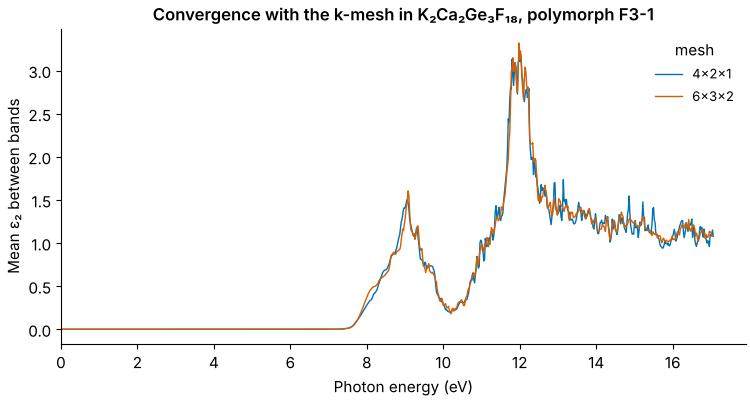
The mean ε₂ of transitions between bands on each k-mesh, as calculated, with no shift and no further smoothing.

#### The gap

The band edges were sought on the finer mesh and in a further run at the held density, at Γ and at the band edges' own points. These are VASP's levels in eV round the gap, where the edges and the least direct gap lie.

```
 k-point     1 :       0.0000    0.0000    0.0000
  band No.  band energies     occupation
    205      -1.7988      2.00000
    206      -1.7888      2.00000
    207       5.2728      0.00000
    208       6.0154      0.00000
```

So r²SCAN+rVV10 has the valence top at Γ and the conduction bottom at Γ, and its gap is 5.2728 − (-1.7888) = 7.062 eV. The least direct gap is 7.062 eV, at Γ.

A semilocal functional tends to make gaps too narrow, so the levels were calculated again in the hybrid HSE06. A gap needs fewer k-points than a spectrum does. It was run at 500 eV on a 3×2×1 mesh, with the band edges' own points added at no weight where the mesh lacks them. r²SCAN was run first with the same settings and no rVV10, to give the starting orbitals and a gap to compare with.

```
 k-point     1 :       0.0000    0.0000    0.0000
  band No.  band energies     occupation
    205      -1.7913      2.00000
    206      -1.7815      2.00000
    207       5.3399      0.00000
    208       6.0572      0.00000
```

Its gap is 5.3399 − (-1.7815) = 7.121 eV, and its least direct gap among these few points 7.121 eV. The hybrid then took these settings and cycles.

```
ENCUT = 500
NBANDS = 216
GGA = PE
LHFCALC = True
HFSCREEN = 0.20787
PRECFOCK = Fast
```

```
       N       E                     dE             d eps       ncg     rms          rms(c)
DAV:   1    -0.348879922447E+03   -0.34888E+03   -0.41524E+00  2988   0.298E+01    0.561E+00
DAV:   2    -0.348990102319E+03   -0.11018E+00   -0.94718E-01  2924   0.430E+00    0.316E+00
DAV:   3    -0.348995302445E+03   -0.52001E-02   -0.46279E-02  3072   0.106E+00    0.229E+00
DAV:   4    -0.348993578628E+03    0.17238E-02   -0.21551E-03  1124   0.394E-01    0.173E+00
DAV:   5    -0.348992607444E+03    0.97118E-03   -0.11299E-03  1016   0.231E-01    0.129E+00
DAV:   6    -0.348992122028E+03    0.48542E-03   -0.88731E-04  1008   0.206E-01    0.970E-01
DAV:   7    -0.348991875424E+03    0.24660E-03   -0.68615E-04  1004   0.186E-01
   1 F= -.34899188E+03 E0= -.34899188E+03  d E =-.494246E-12
```

These are its levels at every point that was run.

```
 k-point     1 :       0.0000    0.0000    0.0000
  band No.  band energies     occupation
    205      -2.9395      2.00000
    206      -2.9303      2.00000
    207       5.7061      0.00000
    208       6.4951      0.00000
 k-point     2 :       0.3333    0.0000    0.0000
  band No.  band energies     occupation
    205      -3.0008      2.00000
    206      -2.9955      2.00000
    207       6.6246      0.00000
    208       6.8880      0.00000
 k-point     3 :       0.0000    0.5000    0.0000
  band No.  band energies     occupation
    205      -2.9617      2.00000
    206      -2.9617      2.00000
    207       6.3024      0.00000
    208       6.3024      0.00000
 k-point     4 :       0.3333    0.5000    0.0000
  band No.  band energies     occupation
    205      -3.0132      2.00000
    206      -3.0132      2.00000
    207       6.8783      0.00000
    208       6.8783      0.00000
```

The valence top lies at Γ and the conduction bottom at Γ, so the gap is 5.7061 − (-2.9303) = 8.636 eV. Among these points the least direct gap is 8.636 eV, at Γ. At the same settings the hybrid thus changes the gap by +1.515 eV. Those settings, with no rVV10, a lower cutoff and fewer points, take the gap from r²SCAN+rVV10's 7.062 to 7.121 eV, which no error bar here covers. Against the gap of the spectrum's own bands, HSE06's lies 8.6364 − 7.0616 = 1.5748 eV higher. Moving all their empty levels up by that puts their least direct gap at 7.062 + 1.575 = 8.64 eV.

For an error bar both were run again on a 2×1×1 mesh. First r²SCAN, then HSE06:

```
 k-point     1 :       0.0000    0.0000    0.0000
  band No.  band energies     occupation
    205      -1.7900      2.00000
    206      -1.7802      2.00000
    207       5.3408      0.00000
    208       6.0583      0.00000
```

```
 k-point     1 :       0.0000    0.0000    0.0000
  band No.  band energies     occupation
    205      -2.9410      2.00000
    206      -2.9318      2.00000
    207       5.7110      0.00000
    208       6.5000      0.00000
```

Here the gaps are 5.3408 − (-1.7802) = 7.121 eV and 5.7110 − (-2.9318) = 8.643 eV, so the hybrid's change is +1.522 eV. HSE06's gaps on the two meshes differ by |8.6364 − 8.6428| = 0.0064 eV.

Spin–orbit coupling was left out, since no p, d or f shell of arsenic or a heavier element makes up 5% of either band edge.

#### Which transitions are allowed

A transition's oscillator strength along an axis is f = ΔE |r|² / (ħ²/2m), with r the dipole between its two states, read from VASP's file WAVEDER. It is added up over degenerate levels, for one spin. ħ²/2m is 3.810 eV Å². Here and below, physical constants are CODATA's. V1 is the highest filled band and C1 the lowest empty one. Here a transition counts as allowed if f reaches 0.05 along some axis, as forbidden if it stays under 0.001, and as weak in between. These are the lowest at the points of the further run, among those from at most the 11 highest filled bands to at most the 7 lowest empty ones, with r²SCAN+rVV10's own energies.

At Γ:

| ΔE (eV) | From | To | r² along x, y, z (Å²) | f along x | f along y | f along z | Kind |
| --- | --- | --- | --- | --- | --- | --- | --- |
| 7.062 | V1 (F p 100%) | C1 (Ge s 39%, F p 20%, F s 17% and K s 13%) | 0.0017, 0.0000, 0.0009 | 0.0032 | 0.0000 | 0.0016 | weak |
| 7.072 | V2 (F p 100%) | C1 (Ge s 39%, F p 20%, F s 17% and K s 13%) | 0.0000, 0.0000, 0.0000 | 0.0000 | 0.0000 | 0.0000 | forbidden |
| 7.120 | V3 (F p 99%) | C1 (Ge s 39%, F p 20%, F s 17% and K s 13%) | 0.0000, 0.0052, 0.0000 | 0.0000 | 0.0097 | 0.0000 | weak |
| 7.126 | V4 (F p 100%) | C1 (Ge s 39%, F p 20%, F s 17% and K s 13%) | 0.0000, 0.0000, 0.0000 | 0.0000 | 0.0000 | 0.0000 | forbidden |
| 7.244 | V5+6 (F p 100%) | C1 (Ge s 39%, F p 20%, F s 17% and K s 13%) | 0.0000, 0.0014, 0.0000 | 0.0000 | 0.0026 | 0.0000 | weak |
| 7.304 | V7 (F p 99%) | C1 (Ge s 39%, F p 20%, F s 17% and K s 13%) | 0.0000, 0.0000, 0.0000 | 0.0000 | 0.0000 | 0.0000 | forbidden |
| 7.317 | V8 (F p 99%) | C1 (Ge s 39%, F p 20%, F s 17% and K s 13%) | 0.0001, 0.0000, 0.0214 | 0.0003 | 0.0000 | 0.0411 | weak |
| 7.322 | V9 (F p 99%) | C1 (Ge s 39%, F p 20%, F s 17% and K s 13%) | 0.0000, 0.0000, 0.0000 | 0.0000 | 0.0000 | 0.0000 | forbidden |
| 7.343 | V10 (F p 99%) | C1 (Ge s 39%, F p 20%, F s 17% and K s 13%) | 0.0000, 0.0083, 0.0000 | 0.0000 | 0.0160 | 0.0000 | weak |
| 7.388 | V11 (F p 99%) | C1 (Ge s 39%, F p 20%, F s 17% and K s 13%) | 0.0000, 0.0000, 0.0000 | 0.0000 | 0.0000 | 0.0000 | forbidden |
| 7.804 | V1 (F p 100%) | C2 (Ge s 43%, F p 30% and F s 13%) | 0.0000, 0.0000, 0.0000 | 0.0000 | 0.0000 | 0.0000 | forbidden |
| 7.814 | V2 (F p 100%) | C2 (Ge s 43%, F p 30% and F s 13%) | 0.0025, 0.0000, 0.0001 | 0.0052 | 0.0000 | 0.0002 | weak |

The lowest transition, at Γ, goes from F p 100% to Ge s 39%, F p 20%, F s 17% and K s 13%. It is weak, with f = 0.003 along x. None of the transitions listed is allowed.

#### The spectrum

These are rows of VASP's imaginary part, every 0.1 eV and then every 0.5, on the 6×3×2 mesh, from just under the gap, before any shift.

```
  frequency dependent IMAGINARY DIELECTRIC FUNCTION (independent particle, no local field effects) density-density
     E(ev)      X         Y         Z        XY        YZ        ZX
    6.800000    0.000000    0.000000    0.000000    0.000000    0.000000    0.000000
    6.900000    0.000000    0.000000    0.000000    0.000000    0.000000    0.000000
    7.000000    0.000000    0.000000    0.000000    0.000000    0.000000    0.000000
    7.100000    0.000028    0.000011    0.000007    0.000000    0.000000    0.000010
    7.200000    0.000449    0.000469    0.000149    0.000000    0.000000    0.000146
    7.300000    0.001478    0.002035    0.000580    0.000000    0.000000    0.000450
    7.400000    0.004263    0.005653    0.003300    0.000000    0.000000    0.000483
    7.500000    0.009553    0.011177    0.014068    0.000000    0.000000   -0.000658
    7.600000    0.024383    0.018551    0.038485    0.000000    0.000000   -0.007895
    7.700000    0.074121    0.033817    0.098177    0.000000    0.000000   -0.026184
    7.800000    0.166417    0.083429    0.190402    0.000000    0.000000   -0.040742
    7.900000    0.296411    0.179357    0.290283    0.000000    0.000000   -0.046534
    8.000000    0.418632    0.277511    0.411217    0.000000    0.000000   -0.049949
    8.100000    0.498597    0.369281    0.510324    0.000000    0.000000   -0.023113
    8.200000    0.500640    0.451569    0.532917    0.000000    0.000000   -0.013139
    8.300000    0.515689    0.523058    0.580485    0.000000    0.000000   -0.032581
    8.400000    0.556505    0.583903    0.646397    0.000000    0.000000   -0.006575
    8.500000    0.603820    0.669424    0.648658    0.000000    0.000000    0.009145
    8.600000    0.772516    0.705792    0.735673    0.000000    0.000000   -0.035260
    8.700000    0.946304    0.858054    0.883146    0.000000    0.000000   -0.012908
    8.800000    0.898776    0.869641    0.950820    0.000000    0.000000    0.004450
    8.900000    1.175086    0.948956    0.979345    0.000000    0.000000    0.023262
    9.000000    1.256154    1.388520    1.162272    0.000000    0.000000   -0.043557
    9.100000    1.143983    1.598705    1.903176    0.000000    0.000000    0.090524
    9.200000    1.056103    1.115565    1.122526    0.000000    0.000000    0.060997
    9.300000    1.044841    1.297873    1.089981    0.000000    0.000000    0.122332
    9.400000    0.839418    1.102532    0.818555    0.000000    0.000000    0.057886
    9.500000    0.556585    0.943862    0.642168    0.000000    0.000000    0.067087
    9.600000    0.641804    0.949758    0.499638    0.000000    0.000000   -0.042154
    9.700000    0.579480    0.672827    0.676174    0.000000    0.000000    0.044649
    9.800000    0.376743    0.654754    0.575207    0.000000    0.000000    0.057176
    9.900000    0.283640    0.401806    0.304719    0.000000    0.000000    0.017253
   10.000000    0.235896    0.290121    0.287443    0.000000    0.000000    0.068965
   10.100000    0.355097    0.195992    0.201209    0.000000    0.000000    0.080451
   10.200000    0.191016    0.204358    0.132071    0.000000    0.000000    0.020921
   10.300000    0.242938    0.249848    0.171942    0.000000    0.000000    0.037793
   10.400000    0.500570    0.272655    0.174077    0.000000    0.000000   -0.067315
   10.500000    0.404847    0.355730    0.197582    0.000000    0.000000   -0.036833
   10.600000    0.376118    0.414153    0.347586    0.000000    0.000000   -0.069833
   10.700000    0.761789    0.488962    0.362090    0.000000    0.000000   -0.136127
   10.800000    0.677966    0.772168    0.526214    0.000000    0.000000   -0.036019
   10.900000    0.910708    0.815070    0.535976    0.000000    0.000000   -0.132281
   11.000000    0.895820    1.159983    0.923416    0.000000    0.000000   -0.030539
   11.100000    0.922957    1.012303    1.046511    0.000000    0.000000    0.069980
   11.200000    0.871375    1.069298    1.177893    0.000000    0.000000    0.100152
   11.300000    0.989848    1.119331    1.365803    0.000000    0.000000    0.209733
   11.400000    1.190181    1.291886    1.397610    0.000000    0.000000    0.087261
   11.500000    1.245307    1.333713    1.413960    0.000000    0.000000   -0.029255
   11.600000    1.498705    1.678383    1.446156    0.000000    0.000000   -0.117406
   11.700000    2.206440    1.804079    1.944699    0.000000    0.000000    0.031242
   11.800000    2.661748    3.240971    2.978912    0.000000    0.000000   -0.245875
   11.900000    2.894398    2.710874    3.416782    0.000000    0.000000    0.105208
   12.000000    2.521357    2.895072    3.571326    0.000000    0.000000    0.912939
   12.100000    2.961306    2.477201    2.428270    0.000000    0.000000   -0.011769
   12.200000    2.517234    3.220162    2.556358    0.000000    0.000000    0.168662
   12.300000    1.922829    2.199705    2.404841    0.000000    0.000000    0.194474
   12.400000    1.827499    1.843935    2.299692    0.000000    0.000000    0.236509
   12.500000    1.553039    1.314205    1.520506    0.000000    0.000000    0.032893
   12.600000    1.519209    1.574027    1.515778    0.000000    0.000000   -0.087601
   12.700000    1.451436    1.516291    1.772112    0.000000    0.000000   -0.284871
   12.800000    1.562920    1.316036    1.542164    0.000000    0.000000   -0.125928
   12.900000    1.710440    1.422819    1.440338    0.000000    0.000000   -0.030892
   13.000000    1.400501    1.406216    1.147709    0.000000    0.000000   -0.009298
   13.100000    1.667323    1.384682    1.205240    0.000000    0.000000    0.011474
   13.200000    1.590920    1.517648    1.178341    0.000000    0.000000    0.087745
   13.300000    1.248107    1.358231    1.157881    0.000000    0.000000    0.069930
   13.400000    1.322543    1.362797    1.160317    0.000000    0.000000   -0.012793
   13.500000    1.429947    1.330733    1.244800    0.000000    0.000000   -0.080772
   13.600000    1.465379    1.445509    1.370737    0.000000    0.000000    0.111345
   13.700000    1.507182    1.237920    1.193933    0.000000    0.000000   -0.008691
   13.800000    1.438551    1.456550    1.290631    0.000000    0.000000   -0.181497
   13.900000    1.209810    1.379293    1.063236    0.000000    0.000000   -0.020781
   14.000000    1.311362    1.310900    1.153170    0.000000    0.000000    0.013953
   14.100000    1.153483    1.193385    1.122580    0.000000    0.000000   -0.018313
   14.200000    1.188203    1.265167    1.153210    0.000000    0.000000    0.013774
   14.300000    1.207574    1.251583    1.307385    0.000000    0.000000   -0.124007
   14.400000    1.110110    1.136140    1.111519    0.000000    0.000000   -0.087945
   14.500000    1.118530    1.146918    1.190525    0.000000    0.000000   -0.061924
   14.600000    1.233592    1.303271    1.370512    0.000000    0.000000   -0.040973
   14.700000    1.268603    1.357386    1.393375    0.000000    0.000000   -0.000545
   14.800000    1.158570    1.281616    1.282882    0.000000    0.000000   -0.020645
   14.900000    1.155078    1.339000    1.298134    0.000000    0.000000    0.028650
   15.000000    1.110179    1.449809    1.166174    0.000000    0.000000   -0.020310
   15.100000    1.163142    1.299686    1.118796    0.000000    0.000000   -0.007803
   15.200000    1.188392    1.456298    1.125848    0.000000    0.000000   -0.019739
   15.300000    1.061070    1.326590    1.089372    0.000000    0.000000    0.040542
   15.400000    0.983478    1.306120    1.117456    0.000000    0.000000    0.004111
   15.500000    1.034642    1.174436    1.051086    0.000000    0.000000    0.104339
   15.600000    0.998757    1.111467    1.036736    0.000000    0.000000    0.008787
   15.700000    1.009527    1.068362    0.961193    0.000000    0.000000   -0.024727
   15.800000    1.003240    1.118797    0.947958    0.000000    0.000000    0.055139
   15.900000    0.990215    1.092375    0.980895    0.000000    0.000000    0.082379
   16.000000    1.027812    1.029782    1.040215    0.000000    0.000000    0.081905
   16.100000    1.075584    1.118198    1.081221    0.000000    0.000000    0.050445
   16.200000    1.207143    1.302942    1.013025    0.000000    0.000000    0.077587
   16.300000    1.200931    1.264498    1.024121    0.000000    0.000000    0.164640
   16.400000    1.270371    1.106253    1.058493    0.000000    0.000000    0.117489
   16.500000    1.205881    1.133385    1.027402    0.000000    0.000000    0.119180
   16.600000    1.204394    1.080086    0.915113    0.000000    0.000000    0.094442
   16.700000    1.088011    1.069666    1.027121    0.000000    0.000000    0.018744
   16.800000    1.279881    1.128026    0.972262    0.000000    0.000000    0.021341
   16.900000    1.156041    1.025714    1.012597    0.000000    0.000000    0.052497
   17.000000    1.176867    1.084638    1.128717    0.000000    0.000000   -0.018954
   17.500000    0.950285    1.249025    1.084905    0.000000    0.000000   -0.012080
   18.000000    0.971304    0.953732    0.851815    0.000000    0.000000   -0.013826
   18.500000    0.915707    0.774161    0.974054    0.000000    0.000000   -0.010014
   19.000000    1.003846    1.036566    0.990573    0.000000    0.000000    0.022685
   19.500000    0.937465    1.069731    0.880112    0.000000    0.000000    0.028617
   20.000000    1.034536    1.029410    1.106389    0.000000    0.000000    0.159017
   20.500000    1.092032    1.037790    0.954363    0.000000    0.000000    0.063094
   21.000000    1.453907    1.482578    1.221104    0.000000    0.000000   -0.037486
   21.500000    1.732435    1.511083    1.693121    0.000000    0.000000    0.109303
   22.000000    1.495279    1.893748    1.893175    0.000000    0.000000   -0.098152
   22.500000    1.479777    1.457049    1.627691    0.000000    0.000000    0.037943
   23.000000    1.349819    1.182335    1.421948    0.000000    0.000000    0.044821
```

Every transition under 30 eV was moved up by the 1.575 eV that brings the gap to HSE06's, with its dipole kept, and ε₁ was found again. That takes the mean static permittivity from 1.96 to 1.87, with principal values from 1.86 to 1.88.

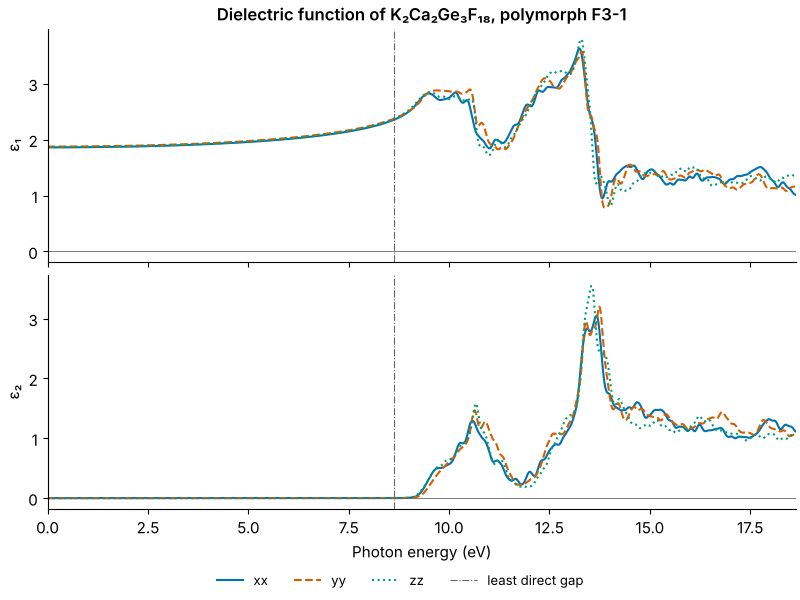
The real (top) and imaginary (bottom) diagonal parts of the dielectric tensor from independent transitions in r²SCAN+rVV10, moved up by 1.57 eV to HSE06's gap, smoothed by 0.05 eV.

The table gives the tensor that results, in the axes above, each value as a mean over 0.02 eV. The complex index is n + ik = √ε, the absorption coefficient is α = 4πk/λ, and the reflectance face on is |(√ε − 1)/(√ε + 1)|². In the table n, k and α are those of the mean of the tensor's diagonal, and R is the mean over its three principal polarisations.

| Energy (eV) | ε₁ xx | ε₁ yy | ε₁ zz | ε₁ xz | ε₂ xx | ε₂ yy | ε₂ zz | ε₂ xz | n | k | α (1/µm) | R (%) |
| --- | --- | --- | --- | --- | --- | --- | --- | --- | --- | --- | --- | --- |
| 0.0 | 1.86 | 1.88 | 1.87 | 0.00 | 0.00 | 0.00 | 0.00 | 0.00 | 1.366 | 0.000 | 0.00 | 2.4 |
| 0.5 | 1.86 | 1.88 | 1.87 | 0.00 | 0.00 | 0.00 | 0.00 | 0.00 | 1.367 | 0.000 | 0.00 | 2.4 |
| 1.0 | 1.86 | 1.88 | 1.87 | 0.00 | 0.00 | 0.00 | 0.00 | 0.00 | 1.368 | 0.000 | 0.00 | 2.4 |
| 1.5 | 1.87 | 1.88 | 1.87 | 0.00 | 0.00 | 0.00 | 0.00 | 0.00 | 1.369 | 0.000 | 0.00 | 2.4 |
| 2.0 | 1.87 | 1.89 | 1.88 | 0.00 | 0.00 | 0.00 | 0.00 | 0.00 | 1.371 | 0.000 | 0.00 | 2.5 |
| 2.5 | 1.88 | 1.90 | 1.89 | 0.00 | 0.00 | 0.00 | 0.00 | 0.00 | 1.374 | 0.000 | 0.00 | 2.5 |
| 3.0 | 1.89 | 1.91 | 1.90 | 0.01 | 0.00 | 0.00 | 0.00 | 0.00 | 1.378 | 0.000 | 0.00 | 2.5 |
| 3.5 | 1.90 | 1.92 | 1.91 | 0.01 | 0.00 | 0.00 | 0.00 | 0.00 | 1.382 | 0.000 | 0.00 | 2.6 |
| 4.0 | 1.92 | 1.93 | 1.92 | 0.01 | 0.00 | 0.00 | 0.00 | 0.00 | 1.388 | 0.000 | 0.00 | 2.6 |
| 4.5 | 1.94 | 1.95 | 1.94 | 0.01 | 0.00 | 0.00 | 0.00 | 0.00 | 1.394 | 0.000 | 0.00 | 2.7 |
| 5.0 | 1.96 | 1.97 | 1.96 | 0.01 | 0.00 | 0.00 | 0.00 | 0.00 | 1.402 | 0.000 | 0.00 | 2.8 |
| 5.5 | 1.98 | 2.00 | 1.99 | 0.01 | 0.00 | 0.00 | 0.00 | 0.00 | 1.411 | 0.000 | 0.00 | 2.9 |
| 6.0 | 2.01 | 2.03 | 2.02 | 0.01 | 0.00 | 0.00 | 0.00 | 0.00 | 1.421 | 0.000 | 0.00 | 3.0 |
| 6.5 | 2.05 | 2.07 | 2.05 | 0.01 | 0.00 | 0.00 | 0.00 | 0.00 | 1.434 | 0.000 | 0.00 | 3.2 |
| 7.0 | 2.09 | 2.11 | 2.10 | 0.01 | 0.00 | 0.00 | 0.00 | 0.00 | 1.449 | 0.000 | 0.00 | 3.4 |
| 7.5 | 2.14 | 2.17 | 2.15 | 0.01 | 0.00 | 0.00 | 0.00 | 0.00 | 1.468 | 0.000 | 0.00 | 3.6 |
| 7.7 | 2.17 | 2.19 | 2.18 | 0.01 | 0.00 | 0.00 | 0.00 | 0.00 | 1.477 | 0.000 | 0.00 | 3.7 |
| 7.8 | 2.19 | 2.21 | 2.20 | 0.01 | 0.00 | 0.00 | 0.00 | 0.00 | 1.482 | 0.000 | 0.00 | 3.8 |
| 7.9 | 2.20 | 2.22 | 2.21 | 0.01 | 0.00 | 0.00 | 0.00 | 0.00 | 1.487 | 0.000 | 0.00 | 3.8 |
| 8.0 | 2.22 | 2.24 | 2.23 | 0.01 | 0.00 | 0.00 | 0.00 | 0.00 | 1.493 | 0.000 | 0.00 | 3.9 |
| 8.1 | 2.23 | 2.26 | 2.25 | 0.01 | 0.00 | 0.00 | 0.00 | 0.00 | 1.498 | 0.000 | 0.00 | 4.0 |
| 8.2 | 2.25 | 2.27 | 2.27 | 0.01 | 0.00 | 0.00 | 0.00 | 0.00 | 1.505 | 0.000 | 0.00 | 4.1 |
| 8.3 | 2.27 | 2.29 | 2.29 | 0.01 | 0.00 | 0.00 | 0.00 | 0.00 | 1.511 | 0.000 | 0.00 | 4.1 |
| 8.4 | 2.29 | 2.32 | 2.31 | 0.01 | 0.00 | 0.00 | 0.00 | 0.00 | 1.519 | 0.000 | 0.00 | 4.2 |
| 8.5 | 2.32 | 2.34 | 2.33 | 0.00 | 0.00 | 0.00 | 0.00 | 0.00 | 1.527 | 0.000 | 0.00 | 4.3 |
| 8.6 | 2.35 | 2.37 | 2.36 | 0.00 | 0.00 | 0.00 | 0.00 | 0.00 | 1.535 | 0.000 | 0.00 | 4.5 |
| 8.7 | 2.38 | 2.39 | 2.39 | 0.00 | 0.00 | 0.00 | 0.00 | 0.00 | 1.545 | 0.000 | 0.00 | 4.6 |
| 8.8 | 2.41 | 2.43 | 2.43 | 0.00 | 0.00 | 0.00 | 0.00 | 0.00 | 1.556 | 0.000 | 0.02 | 4.7 |
| 8.9 | 2.45 | 2.46 | 2.47 | 0.00 | 0.00 | 0.00 | 0.00 | 0.00 | 1.569 | 0.001 | 0.05 | 4.9 |
| 9.0 | 2.50 | 2.51 | 2.53 | 0.00 | 0.01 | 0.01 | 0.01 | 0.00 | 1.585 | 0.002 | 0.17 | 5.1 |
| 9.1 | 2.56 | 2.56 | 2.59 | -0.01 | 0.01 | 0.01 | 0.02 | 0.00 | 1.603 | 0.004 | 0.41 | 5.4 |
| 9.2 | 2.64 | 2.62 | 2.67 | -0.02 | 0.03 | 0.02 | 0.05 | -0.01 | 1.626 | 0.011 | 0.99 | 5.7 |
| 9.3 | 2.74 | 2.70 | 2.76 | -0.02 | 0.09 | 0.04 | 0.12 | -0.03 | 1.652 | 0.026 | 2.42 | 6.1 |
| 9.4 | 2.81 | 2.79 | 2.81 | 0.00 | 0.20 | 0.10 | 0.21 | -0.04 | 1.675 | 0.051 | 4.87 | 6.4 |
| 9.5 | 2.83 | 2.85 | 2.84 | 0.01 | 0.33 | 0.21 | 0.32 | -0.05 | 1.688 | 0.084 | 8.08 | 6.6 |
| 9.6 | 2.80 | 2.88 | 2.84 | 0.04 | 0.45 | 0.30 | 0.44 | -0.04 | 1.689 | 0.118 | 11.47 | 6.8 |
| 9.7 | 2.72 | 2.88 | 2.78 | 0.04 | 0.51 | 0.39 | 0.52 | -0.02 | 1.678 | 0.141 | 13.86 | 6.7 |
| 9.8 | 2.70 | 2.87 | 2.76 | 0.02 | 0.50 | 0.47 | 0.54 | -0.02 | 1.673 | 0.150 | 14.87 | 6.6 |
| 9.9 | 2.73 | 2.87 | 2.78 | 0.04 | 0.54 | 0.54 | 0.63 | -0.04 | 1.679 | 0.169 | 17.00 | 6.8 |
| 10.0 | 2.74 | 2.87 | 2.72 | 0.05 | 0.56 | 0.62 | 0.65 | 0.00 | 1.676 | 0.182 | 18.44 | 6.8 |
| 10.1 | 2.81 | 2.83 | 2.76 | 0.02 | 0.63 | 0.68 | 0.66 | 0.00 | 1.685 | 0.195 | 19.97 | 7.0 |
| 10.2 | 2.86 | 2.88 | 2.81 | 0.02 | 0.89 | 0.75 | 0.85 | -0.06 | 1.706 | 0.242 | 25.04 | 7.6 |
| 10.3 | 2.65 | 2.80 | 2.70 | 0.07 | 0.93 | 0.82 | 0.88 | 0.00 | 1.669 | 0.264 | 27.52 | 7.2 |
| 10.4 | 2.66 | 2.83 | 2.68 | 0.06 | 0.89 | 0.89 | 0.95 | 0.00 | 1.672 | 0.272 | 28.72 | 7.3 |
| 10.5 | 2.71 | 2.88 | 2.73 | 0.01 | 1.27 | 1.00 | 1.09 | 0.01 | 1.697 | 0.329 | 35.04 | 8.1 |
| 10.6 | 2.36 | 2.80 | 2.77 | 0.12 | 1.29 | 1.48 | 1.40 | 0.00 | 1.678 | 0.414 | 44.45 | 8.6 |
| 10.7 | 2.08 | 2.04 | 1.87 | 0.04 | 1.03 | 1.25 | 1.71 | 0.09 | 1.482 | 0.449 | 48.74 | 7.0 |
| 10.8 | 1.98 | 2.32 | 1.92 | 0.07 | 1.01 | 1.20 | 1.10 | 0.07 | 1.487 | 0.371 | 40.66 | 5.9 |
| 10.9 | 1.90 | 2.21 | 1.86 | 0.01 | 1.05 | 1.41 | 1.13 | 0.09 | 1.469 | 0.407 | 44.96 | 6.2 |
| 11.0 | 1.82 | 1.99 | 1.73 | 0.02 | 0.85 | 1.13 | 0.78 | 0.09 | 1.398 | 0.329 | 36.64 | 4.6 |
| 11.1 | 1.98 | 1.90 | 1.79 | -0.06 | 0.54 | 0.96 | 0.58 | 0.02 | 1.397 | 0.248 | 27.88 | 3.8 |
| 11.2 | 1.96 | 1.77 | 2.05 | 0.03 | 0.70 | 0.91 | 0.61 | -0.03 | 1.412 | 0.262 | 29.77 | 4.1 |
| 11.3 | 1.95 | 1.91 | 1.91 | 0.05 | 0.60 | 0.70 | 0.67 | 0.08 | 1.407 | 0.233 | 26.69 | 3.8 |
| 11.4 | 1.95 | 1.79 | 1.82 | -0.04 | 0.40 | 0.63 | 0.56 | 0.04 | 1.375 | 0.193 | 22.31 | 3.2 |
| 11.5 | 2.11 | 1.95 | 1.98 | 0.05 | 0.32 | 0.36 | 0.31 | 0.04 | 1.422 | 0.115 | 13.37 | 3.3 |
| 11.6 | 2.28 | 2.00 | 2.09 | 0.02 | 0.27 | 0.27 | 0.31 | 0.10 | 1.459 | 0.096 | 11.33 | 3.6 |
| 11.7 | 2.25 | 2.23 | 2.18 | -0.05 | 0.34 | 0.22 | 0.22 | 0.09 | 1.493 | 0.086 | 10.23 | 4.0 |
| 11.8 | 2.43 | 2.36 | 2.39 | -0.04 | 0.21 | 0.21 | 0.20 | 0.02 | 1.548 | 0.067 | 7.99 | 4.7 |
| 11.9 | 2.61 | 2.50 | 2.42 | -0.08 | 0.28 | 0.26 | 0.19 | 0.03 | 1.586 | 0.076 | 9.21 | 5.2 |
| 12.0 | 2.58 | 2.65 | 2.58 | -0.05 | 0.47 | 0.30 | 0.18 | -0.06 | 1.616 | 0.099 | 11.98 | 5.7 |
| 12.1 | 2.58 | 2.71 | 2.73 | -0.04 | 0.35 | 0.30 | 0.20 | -0.05 | 1.638 | 0.087 | 10.64 | 5.9 |
| 12.2 | 2.90 | 2.91 | 2.86 | -0.05 | 0.43 | 0.40 | 0.37 | -0.11 | 1.704 | 0.118 | 14.60 | 7.0 |
| 12.3 | 2.79 | 3.08 | 3.00 | 0.07 | 0.66 | 0.56 | 0.43 | -0.10 | 1.726 | 0.160 | 19.96 | 7.4 |
| 12.4 | 2.87 | 3.12 | 3.04 | 0.04 | 0.60 | 0.76 | 0.52 | -0.05 | 1.744 | 0.179 | 22.54 | 7.8 |
| 12.5 | 2.91 | 3.10 | 3.25 | 0.12 | 0.73 | 0.86 | 0.73 | -0.09 | 1.770 | 0.219 | 27.70 | 8.3 |
| 12.6 | 2.93 | 2.88 | 3.10 | 0.14 | 0.87 | 1.17 | 0.86 | -0.01 | 1.745 | 0.277 | 35.36 | 8.3 |
| 12.7 | 2.91 | 3.01 | 3.20 | 0.12 | 0.90 | 1.13 | 1.02 | 0.04 | 1.766 | 0.288 | 37.02 | 8.7 |
| 12.8 | 3.15 | 2.97 | 3.23 | 0.13 | 0.91 | 1.04 | 1.07 | 0.05 | 1.788 | 0.281 | 36.52 | 8.9 |
| 12.9 | 3.12 | 3.07 | 3.18 | 0.00 | 0.99 | 1.10 | 1.26 | 0.17 | 1.795 | 0.312 | 40.83 | 9.2 |
| 13.0 | 3.16 | 3.13 | 3.11 | -0.09 | 1.18 | 1.29 | 1.40 | 0.06 | 1.806 | 0.356 | 46.95 | 9.7 |
| 13.1 | 3.36 | 3.29 | 3.22 | -0.04 | 1.39 | 1.42 | 1.42 | -0.10 | 1.853 | 0.381 | 50.54 | 10.5 |
| 13.2 | 3.59 | 3.45 | 3.60 | 0.12 | 1.55 | 1.76 | 1.52 | -0.09 | 1.929 | 0.417 | 55.79 | 11.9 |
| 13.3 | 3.58 | 3.69 | 3.95 | -0.03 | 2.36 | 2.02 | 2.25 | -0.05 | 2.010 | 0.549 | 74.04 | 14.1 |
| 13.4 | 2.99 | 2.82 | 3.19 | 0.48 | 2.79 | 3.42 | 3.14 | -0.22 | 1.914 | 0.814 | 110.58 | 16.5 |
| 13.5 | 2.35 | 2.38 | 2.60 | 0.78 | 2.58 | 2.46 | 3.29 | 0.48 | 1.752 | 0.792 | 108.30 | 14.5 |
| 13.6 | 2.36 | 2.16 | 1.26 | -0.30 | 3.03 | 2.96 | 3.64 | 0.99 | 1.683 | 0.953 | 131.41 | 17.1 |
| 13.7 | 1.58 | 2.45 | 1.27 | -0.36 | 3.50 | 2.93 | 2.36 | -0.31 | 1.611 | 0.909 | 126.25 | 16.0 |
| 13.8 | 0.85 | 0.77 | 1.28 | 0.00 | 2.55 | 3.11 | 2.54 | 0.20 | 1.390 | 0.983 | 137.49 | 16.7 |
| 13.9 | 1.12 | 0.82 | 1.22 | -0.16 | 1.80 | 2.25 | 2.42 | 0.24 | 1.314 | 0.820 | 115.58 | 12.8 |
| 14.0 | 1.26 | 0.79 | 0.70 | -0.24 | 1.91 | 1.79 | 2.05 | 0.33 | 1.233 | 0.777 | 110.32 | 12.0 |
| 14.1 | 1.27 | 1.30 | 1.00 | -0.33 | 1.54 | 1.52 | 1.52 | -0.03 | 1.251 | 0.610 | 87.22 | 8.3 |
| 14.2 | 1.39 | 1.36 | 1.32 | -0.24 | 1.54 | 1.65 | 1.65 | -0.13 | 1.315 | 0.612 | 88.02 | 8.3 |
| 14.3 | 1.48 | 1.15 | 1.00 | 0.04 | 1.43 | 1.36 | 1.53 | -0.18 | 1.242 | 0.579 | 83.98 | 7.5 |
| 14.4 | 1.47 | 1.37 | 1.04 | 0.05 | 1.41 | 1.23 | 1.41 | -0.07 | 1.258 | 0.536 | 78.25 | 6.7 |
| 14.5 | 1.42 | 1.56 | 1.05 | 0.00 | 1.54 | 1.44 | 1.31 | -0.06 | 1.285 | 0.556 | 81.67 | 7.2 |
| 14.6 | 1.59 | 1.54 | 1.30 | 0.06 | 1.58 | 1.66 | 1.30 | 0.01 | 1.339 | 0.564 | 83.43 | 7.5 |
| 14.7 | 1.38 | 1.46 | 1.23 | 0.07 | 1.68 | 1.38 | 1.18 | 0.05 | 1.287 | 0.548 | 81.70 | 6.9 |
| 14.8 | 1.27 | 1.41 | 1.39 | -0.03 | 1.59 | 1.48 | 1.21 | 0.09 | 1.289 | 0.553 | 82.98 | 7.1 |
| 14.9 | 1.45 | 1.36 | 1.46 | -0.08 | 1.28 | 1.44 | 1.22 | 0.05 | 1.296 | 0.507 | 76.64 | 6.3 |
| 15.0 | 1.47 | 1.38 | 1.38 | 0.01 | 1.36 | 1.39 | 1.15 | 0.08 | 1.290 | 0.503 | 76.55 | 6.1 |
| 15.1 | 1.47 | 1.38 | 1.48 | -0.03 | 1.50 | 1.35 | 1.23 | -0.06 | 1.310 | 0.520 | 79.63 | 6.6 |
| 15.2 | 1.38 | 1.32 | 1.33 | -0.12 | 1.42 | 1.35 | 1.31 | 0.07 | 1.275 | 0.532 | 82.00 | 6.6 |
| 15.3 | 1.27 | 1.46 | 1.33 | -0.15 | 1.48 | 1.23 | 1.12 | 0.01 | 1.268 | 0.505 | 78.29 | 6.1 |
| 15.4 | 1.18 | 1.35 | 1.30 | 0.00 | 1.42 | 1.49 | 1.26 | -0.10 | 1.258 | 0.552 | 86.15 | 6.9 |
| 15.5 | 1.29 | 1.28 | 1.42 | -0.01 | 1.30 | 1.34 | 1.10 | -0.05 | 1.255 | 0.496 | 77.93 | 5.9 |
| 15.6 | 1.11 | 1.31 | 1.32 | 0.00 | 1.20 | 1.23 | 1.07 | 0.02 | 1.215 | 0.480 | 75.86 | 5.4 |
| 15.7 | 1.31 | 1.35 | 1.46 | -0.04 | 1.21 | 1.17 | 1.11 | -0.03 | 1.260 | 0.461 | 73.41 | 5.3 |
| 15.8 | 1.28 | 1.33 | 1.49 | -0.10 | 1.14 | 1.23 | 1.13 | -0.02 | 1.258 | 0.463 | 74.20 | 5.3 |
| 15.9 | 1.21 | 1.25 | 1.30 | 0.03 | 1.14 | 1.14 | 1.22 | -0.08 | 1.218 | 0.479 | 77.18 | 5.4 |
| 16.0 | 1.41 | 1.46 | 1.58 | 0.04 | 1.16 | 1.22 | 1.18 | -0.04 | 1.300 | 0.457 | 74.12 | 5.4 |
| 16.1 | 1.27 | 1.46 | 1.50 | 0.01 | 1.04 | 1.14 | 1.22 | -0.09 | 1.269 | 0.447 | 72.92 | 5.1 |
| 16.2 | 1.43 | 1.44 | 1.49 | 0.07 | 1.23 | 1.23 | 1.37 | -0.03 | 1.300 | 0.490 | 80.42 | 6.0 |
| 16.3 | 1.21 | 1.38 | 1.26 | 0.09 | 1.13 | 1.21 | 1.28 | 0.03 | 1.234 | 0.489 | 80.79 | 5.6 |
| 16.4 | 1.34 | 1.48 | 1.34 | 0.05 | 1.07 | 1.33 | 1.28 | 0.02 | 1.273 | 0.482 | 80.09 | 5.7 |
| 16.5 | 1.31 | 1.40 | 1.20 | 0.00 | 1.11 | 1.31 | 1.36 | 0.01 | 1.249 | 0.505 | 84.38 | 6.0 |
| 16.6 | 1.35 | 1.29 | 1.17 | 0.04 | 1.18 | 1.38 | 1.16 | -0.01 | 1.233 | 0.502 | 84.41 | 5.9 |
| 16.7 | 1.31 | 1.40 | 1.22 | 0.01 | 1.14 | 1.31 | 1.10 | -0.04 | 1.240 | 0.478 | 80.85 | 5.5 |
| 16.8 | 1.24 | 1.29 | 1.22 | 0.07 | 1.20 | 1.54 | 1.17 | -0.03 | 1.237 | 0.528 | 89.94 | 6.4 |
| 16.9 | 1.20 | 1.18 | 1.24 | 0.04 | 1.02 | 1.35 | 1.09 | 0.02 | 1.199 | 0.481 | 82.40 | 5.4 |
| 17.0 | 1.32 | 1.08 | 1.21 | 0.07 | 1.04 | 1.25 | 1.10 | 0.03 | 1.193 | 0.473 | 81.57 | 5.3 |
| 17.1 | 1.27 | 1.17 | 1.27 | 0.02 | 0.99 | 1.26 | 1.06 | 0.09 | 1.202 | 0.459 | 79.56 | 5.0 |
| 17.2 | 1.38 | 1.12 | 1.23 | 0.02 | 1.06 | 1.12 | 1.05 | 0.04 | 1.202 | 0.448 | 78.15 | 4.8 |
| 17.3 | 1.36 | 1.19 | 1.25 | 0.07 | 0.98 | 1.06 | 1.00 | 0.00 | 1.202 | 0.422 | 74.04 | 4.4 |
| 17.4 | 1.38 | 1.20 | 1.28 | 0.06 | 1.03 | 1.12 | 0.94 | 0.06 | 1.211 | 0.425 | 75.03 | 4.5 |
| 17.5 | 1.42 | 1.22 | 1.35 | 0.02 | 0.99 | 1.12 | 0.98 | 0.08 | 1.228 | 0.419 | 74.40 | 4.5 |
| 17.6 | 1.45 | 1.27 | 1.32 | 0.02 | 1.04 | 1.04 | 1.06 | 0.08 | 1.236 | 0.424 | 75.61 | 4.6 |
| 17.7 | 1.49 | 1.40 | 1.27 | 0.02 | 1.12 | 1.17 | 1.10 | 0.05 | 1.261 | 0.447 | 80.17 | 5.1 |
| 17.8 | 1.53 | 1.32 | 1.29 | 0.04 | 1.22 | 1.38 | 0.96 | 0.06 | 1.265 | 0.469 | 84.68 | 5.5 |
| 17.9 | 1.46 | 1.17 | 1.33 | -0.01 | 1.29 | 1.31 | 1.04 | 0.12 | 1.247 | 0.487 | 88.36 | 5.7 |
| 18.0 | 1.27 | 1.14 | 1.27 | 0.00 | 1.38 | 1.18 | 1.17 | 0.21 | 1.220 | 0.511 | 93.20 | 6.0 |
| 18.1 | 1.30 | 1.13 | 1.29 | -0.09 | 1.33 | 1.17 | 1.11 | 0.12 | 1.218 | 0.495 | 90.81 | 5.7 |
| 18.2 | 1.11 | 1.13 | 1.25 | -0.10 | 1.21 | 1.19 | 0.93 | 0.09 | 1.177 | 0.470 | 86.79 | 5.2 |
| 18.3 | 1.29 | 1.19 | 1.32 | -0.06 | 1.18 | 1.13 | 1.04 | 0.06 | 1.214 | 0.459 | 85.12 | 5.1 |
| 18.4 | 1.13 | 1.04 | 1.32 | -0.07 | 1.27 | 1.07 | 0.98 | 0.05 | 1.176 | 0.470 | 87.64 | 5.2 |
| 18.5 | 1.15 | 1.14 | 1.39 | -0.12 | 1.21 | 1.00 | 1.01 | 0.08 | 1.196 | 0.449 | 84.18 | 4.9 |
| 18.6 | 1.00 | 1.15 | 1.32 | -0.08 | 1.11 | 1.07 | 1.08 | 0.01 | 1.172 | 0.464 | 87.40 | 5.1 |
| 19.0 | 1.13 | 1.17 | 1.06 | -0.01 | 0.99 | 1.01 | 1.11 | -0.09 | 1.151 | 0.450 | 86.72 | 4.7 |
| 19.5 | 1.31 | 1.12 | 1.20 | 0.04 | 0.92 | 0.96 | 0.86 | -0.01 | 1.168 | 0.391 | 77.36 | 3.8 |
| 20.0 | 1.18 | 1.14 | 1.27 | 0.02 | 1.03 | 0.83 | 0.96 | 0.01 | 1.166 | 0.403 | 81.78 | 3.9 |
| 20.5 | 1.40 | 1.42 | 1.38 | 0.03 | 0.92 | 0.83 | 0.92 | -0.01 | 1.236 | 0.360 | 74.90 | 3.6 |
| 21.0 | 1.17 | 1.29 | 1.30 | 0.00 | 0.99 | 1.04 | 0.83 | 0.06 | 1.190 | 0.401 | 85.34 | 4.0 |
| 21.5 | 1.28 | 1.13 | 1.32 | -0.06 | 0.98 | 1.01 | 0.94 | 0.00 | 1.190 | 0.411 | 89.66 | 4.2 |
| 22.0 | 1.51 | 1.38 | 1.42 | -0.07 | 1.06 | 0.98 | 0.97 | 0.06 | 1.263 | 0.399 | 88.88 | 4.3 |
| 22.5 | 1.66 | 1.59 | 1.62 | 0.01 | 1.68 | 1.49 | 1.34 | 0.01 | 1.385 | 0.542 | 123.62 | 7.4 |
| 23.0 | 1.21 | 1.44 | 1.73 | -0.04 | 1.63 | 1.39 | 1.59 | 0.14 | 1.337 | 0.576 | 134.21 | 7.8 |
| 23.5 | 1.11 | 1.14 | 1.20 | -0.30 | 1.60 | 2.30 | 2.32 | 0.06 | 1.328 | 0.781 | 186.04 | 11.9 |
| 24.0 | 0.83 | 0.63 | 0.74 | 0.00 | 1.62 | 1.60 | 1.94 | 0.00 | 1.141 | 0.753 | 183.16 | 11.4 |
| 24.5 | 0.53 | 0.24 | 0.46 | -0.01 | 1.52 | 1.52 | 1.46 | 0.02 | 0.991 | 0.757 | 187.98 | 12.7 |
| 25.0 | 0.14 | 0.41 | 0.28 | -0.10 | 1.34 | 1.26 | 1.59 | -0.10 | 0.922 | 0.756 | 191.56 | 13.7 |

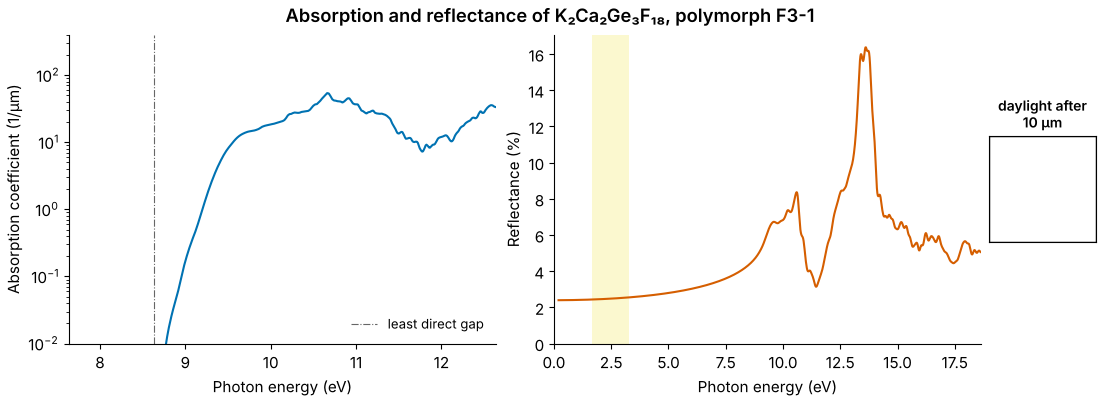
The absorption coefficient of the mean permittivity (left), and the reflectance face on as a mean over polarisations, smoothed by 0.05 eV (middle), moved up by 1.57 eV to HSE06's gap. Yellow marks the visible range. The square is the colour of daylight after 10 µm of the crystal, with no loss to reflection.

Daylight that has passed 10 µm of the crystal has the CIELAB coordinates L* 100, a* 0, b* 0, which is colourless. With no shift it has L* 100, a* 0, b* 0, which is colourless. Daylight and the eye are the CIE's standards, D65 and the observer of 1931.

These are the most prominent peaks of the mean ε₂ between bands below 19 eV, after smoothing by 0.1 eV. The shares are those of the transitions within 0.25 eV of each, by the shells on which they start and end.

| Energy (eV) | ε₂ | Largest shares |
| --- | --- | --- |
| 10.66 | 1.29 | F p → Ge s 44%, F p → F p 34% and F p → F s 9% |
| 13.56 | 2.98 | F p → Ca d 34%, F p → Ge s 20% and F p → F p 19% |

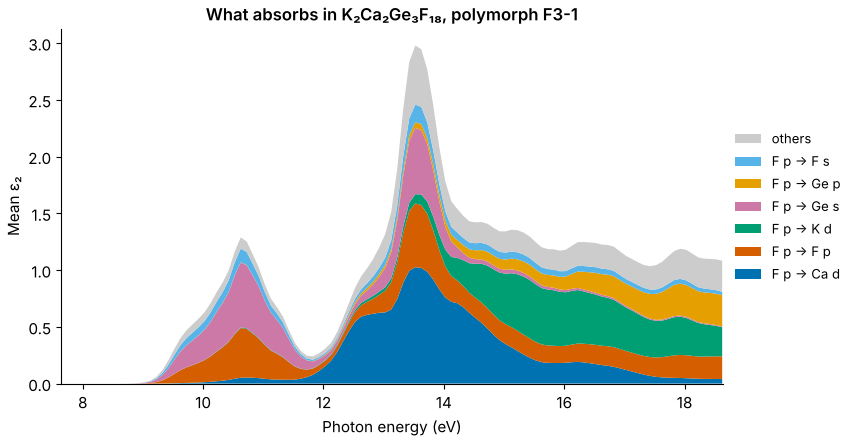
The mean ε₂, moved up by 1.57 eV to HSE06's gap, smoothed by 0.1 eV and split by the shells on which its transitions start and end. The shares are those at the coarser mesh's points, by the states' weights in the atoms' spheres.

#### Energy loss and films

A fast electron loses energy in proportion to −Im(1/ε), which peaks at a plasmon, where ε₁ passes through zero. A peak at which ε₁ stays far from zero comes from transitions between bands, and the main plasmon can lie above the range shown. Local fields, which are left out, move such peaks, and transitions above 30 eV count here only by their static part. The curve is highest near the end of its range, and isn't reliable there, since local fields can damp such a rise strongly and the calculated bands are running out.

A free-standing film of thickness d passes the share |(1 − r²) e^(iδ) / (1 − r² e^(2iδ))|² of the light, with r = (√ε − 1)/(√ε + 1) and δ = 2π √ε d/λ. The table gives it in %, for the mean permittivity.

| Wavelength (nm) | 50 nm | 200 nm | 1000 nm |
| --- | --- | --- | --- |
| 193 | 93.4 | 99.9 | 96.8 |
| 248 | 89.8 | 94.1 | 92.7 |
| 355 | 91.2 | 90.5 | 96.0 |
| 405 | 92.4 | 91.9 | 96.7 |
| 486 | 94.1 | 98.3 | 92.5 |
| 589 | 95.6 | 99.5 | 92.6 |
| 656 | 96.3 | 97.6 | 97.2 |
| 1064 | 98.5 | 90.8 | 91.2 |
| 1550 | 99.2 | 92.5 | 95.6 |
| 2500 | 99.7 | 96.1 | 99.2 |

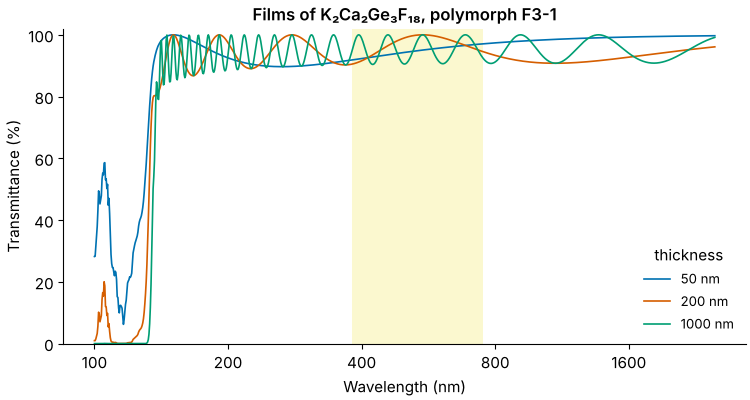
The transmittance of free-standing films of fine grains, with their interference fringes, moved up by 1.57 eV to HSE06's gap. Yellow marks the visible range.

#### Refractive index

Under the gap the principal indices are the roots of the tensor's eigenvalues, and the birefringence is the greatest less the least. The lattice's part, which lowers the index in the infrared, is left out.

| Wavelength (nm) | Least | Middle | Greatest | Mean | Birefringence |
| --- | --- | --- | --- | --- | --- |
| 193 | 1.427 | 1.432 | 1.435 | 1.432 | 0.008 |
| 248 | 1.398 | 1.402 | 1.405 | 1.402 | 0.007 |
| 355 | 1.379 | 1.383 | 1.385 | 1.382 | 0.007 |
| 405 | 1.375 | 1.379 | 1.382 | 1.378 | 0.007 |
| 486 | 1.371 | 1.375 | 1.378 | 1.375 | 0.007 |
| 589 | 1.368 | 1.372 | 1.375 | 1.372 | 0.007 |
| 656 | 1.367 | 1.371 | 1.374 | 1.371 | 0.007 |
| 1064 | 1.365 | 1.368 | 1.371 | 1.368 | 0.006 |
| 1550 | 1.364 | 1.368 | 1.370 | 1.367 | 0.006 |
| 2500 | 1.363 | 1.367 | 1.370 | 1.367 | 0.006 |
| 5000 | 1.363 | 1.367 | 1.369 | 1.366 | 0.006 |

The Abbe number is (n₅₈₉ − 1)/(n₄₈₆ − n₆₅₆) = 0.3719/0.00379 = 98. Infrared phonons and excitons, which are missing, would both lower it.

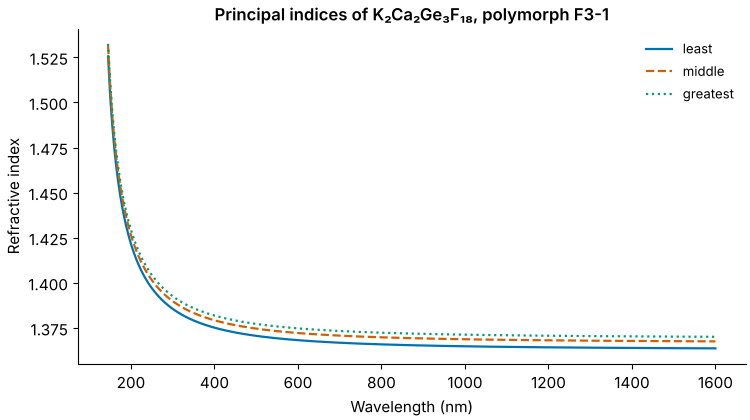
The three principal refractive indices where the crystal doesn't absorb by direct transitions, moved up by 1.57 eV to HSE06's gap. The lattice's part is left out.

Up to 6.48 eV the mean permittivity fits Sellmeier's form n² = 1.3211 + 0.5459 λ²/(λ² − 0.00933), with λ in µm, and misses by 9.1e-05 as a root mean square. From it come the group index, n − λ dn/dλ, and the dispersion of the group velocity, λ³/(2πc²) d²n/dλ². The lattice's part, which turns the dispersion negative in the infrared, is left out.

| Wavelength (nm) | Index | Group index | Dispersion (fs²/mm) |
| --- | --- | --- | --- |
| 193 | 1.432 | 1.601 | 245 |
| 248 | 1.402 | 1.484 | 132 |
| 355 | 1.382 | 1.416 | 71 |
| 405 | 1.378 | 1.404 | 59 |
| 486 | 1.375 | 1.392 | 46 |
| 589 | 1.372 | 1.383 | 37 |
| 656 | 1.371 | 1.380 | 32 |
| 1064 | 1.368 | 1.371 | 19 |
| 1550 | 1.367 | 1.369 | 13 |
| 2500 | 1.367 | 1.367 | 8 |

#### Excitons

The band structure's run gave the edges' curvatures along x, y and z, as inverse masses in units of the free electron's: 0.178, 0.115, 0.042 for holes and 1.554, 1.491, 1.501 for electrons. Their means are 0.112 and 1.515, so the reduced mass is μ = 1/(0.112 + 1.515) = 0.615. With the electronic permittivity ε = 1.87, the hydrogen model binds an exciton by 13.606 eV × μ/ε² = 2399 meV, at a radius of 0.529 Å × ε/μ = 1.6 Å. That radius is under 8 Å, the least at which the model is trusted here, so the number only says that the exciton is tightly bound.

#### Error bars

Each value was found again from the coarser mesh's spectrum, and with the gap raised by its own error bar. Its error bar is the root of the sum of the two changes' squares. That covers the sampling of the Brillouin zone alone. The last column has each value with r²SCAN+rVV10's own gap, and so shows how much it hangs on the functional. Neither covers excitons, local fields or the lattice's motion.

|  | Finer mesh | Coarser mesh | Gap raised by its error bar | ± | With no shift |
| --- | --- | --- | --- | --- | --- |
| Mean electronic permittivity after the shift | 1.867 | 1.866 | 1.867 | 0.001 | 1.956 |
| Least principal permittivity | 1.858 | 1.856 | 1.857 | 0.001 | 1.946 |
| Greatest principal permittivity | 1.875 | 1.874 | 1.875 | 0.001 | 1.966 |
| Mean index at 589 nm | 1.3719 | 1.3715 | 1.3718 | 0.0004 | 1.4066 |
| Birefringence at 589 nm without local fields | 0.0065 | 0.0066 | 0.0065 | 0.0001 | 0.0074 |
| Abbe number | 98.1 | 98.2 | 98.2 | 0.1 | 74.6 |
| Energy at which absorption first reaches 1 per µm (eV) | 9.201 | 9.192 | 9.207 | 0.011 | 7.646 |
| Absorption 0.5 eV above the least direct gap (1/µm) | 0.55 | 0.59 | 0.55 | 0.04 | 0.45 |
| Absorption 1 eV above the least direct gap (1/µm) | 12.53 | 9.31 | 12.55 | 3.22 | 10.43 |
| Reflectance at 589 nm (%) | 2.46 | 2.45 | 2.46 | 0.00 | 2.85 |

The error bar of HSE06's gaps is the 0.0064 eV between its two meshes, and covers the mesh alone.

#### Limits

The shift rests on HSE06. Another hybrid can give another gap, which the error bars don't cover.

The exciton's radius is too small for the hydrogen model, so its binding is only a rough size.

Local fields differ between the axes, so they can change the birefringence by far more than its error bar here. A self-consistent response to a field includes them, and this spectrum doesn't.

```

mean index at 589 nm: 1.413, not 1.372 (3% more)
local fields are still left out, and the other values, tables and pictures keep the first bands
```

Further known sources of error: the limited number of empty bands.

## Carrier masses, polarons and mobility of K2Ca2Ge3F18 (F3-1)

The bands are VASP's, in r²SCAN, with a Hubbard U where the polymorph has one.

The values are those of state F1-1, which stands for the polymorph. The share of F1-1 includes that of F3-1, which relaxed to nearly the same energy, volume and gap.

### The bands

The cell, in Å, is the one relaxed in r²SCAN+rVV10, with 50 atoms. Tensors below are in its Cartesian frame, directions in square brackets are the nearest short multiples of its vectors, within 8°, and k-points are fractions of its reciprocal vectors.

```
    4.8317     0.0000    -0.0028
    0.0000     9.2087     0.0000
    1.5941     0.0000    15.5798
```

The density was found in r²SCAN without spin–orbit coupling, in VASP, with plane waves to 500 eV on a 5×3×2 mesh. rVV10, which serves the forces, is left out.

VASP printed these iterations, with the energy, its change and the residuals:

```
       N       E                     dE             d eps       ncg     rms          rms(c)
DAV:   1    -0.436468337751E+03   -0.43647E+03   -0.96708E+00  8528   0.179E+01    0.366E+00
DAV:   2    -0.436441212595E+03    0.27125E-01   -0.10261E+00 10304   0.641E+00    0.280E+00
DAV:   3    -0.436428935082E+03    0.12278E-01   -0.16226E-01 10368   0.221E+00    0.195E+00
DAV:   4    -0.436430837825E+03   -0.19027E-02   -0.31107E-02 10168   0.163E+00    0.821E-01
DAV:   5    -0.436430231011E+03    0.60681E-03   -0.54665E-03 10152   0.938E-01    0.287E-01
DAV:   6    -0.436430496752E+03   -0.26574E-03   -0.31709E-03  9320   0.224E-01    0.115E-01
DAV:   7    -0.436430546787E+03   -0.50035E-04   -0.17276E-04  5112   0.843E-02    0.110E-01
DAV:   8    -0.436430629712E+03   -0.82926E-04   -0.55538E-05  4280   0.141E-01    0.549E-02
DAV:   9    -0.436430683919E+03   -0.54207E-04   -0.45058E-05  4240   0.537E-02    0.298E-02
DAV:  10    -0.436430678543E+03    0.53764E-05   -0.20154E-05  3976   0.348E-02
   1 F= -.43643068E+03 E0= -.43643068E+03  d E =-.202290E-15
```

Transport needs the bands' slopes within a few kT of each edge, which a uniform mesh smooths over where a valley is narrow. So the levels were found on an 8×6×4 mesh, and its spacing was then halved, up to three times, wherever a band bends sharply near an edge. That gave 93 distinct k-points, 72 of them on the uniform mesh. 47 valence and 6 conduction bands come within 1.2 eV of the edges, and BoltzTraP2 fitted each by a Fourier series that reaches 115 Å in real space.

These are the levels in eV that VASP returned at those k-points, beginning with the nearest to either edge. V1 is the highest valence level and C1 the lowest conduction level.

| k | V3 | V2 | V1 | C1 | C2 | C3 |
| --- | --- | --- | --- | --- | --- | --- |
| (0, 0, 0) | −1.8391 | −1.7916 | −1.7818 | 5.3394 | 6.0567 | 6.0818 |
| (0, 0, 0.125) | −1.8393 | −1.7912 | −1.7820 | 5.3536 | 5.9279 | 6.2083 |
| (0, 0, 0.25) | −1.8400 | −1.7900 | −1.7830 | 5.3954 | 5.7917 | 6.3374 |
| (0, 0.083, 0) | −1.8380 | −1.7923 | −1.7830 | 5.3573 | 6.0689 | 6.0894 |
| (0, 0.083, 0.125) | −1.8384 | −1.7919 | −1.7833 | 5.3713 | 5.9399 | 6.2155 |
| (0, 0, 0.375) | −1.8413 | −1.7883 | −1.7846 | 5.4632 | 5.6654 | 6.4506 |
| (0, 0.083, 0.375) | −1.8402 | −1.7893 | −1.7857 | 5.4800 | 5.6802 | 6.4505 |
| (0.062, 0, 0) | −1.8447 | −1.7950 | −1.7859 | 5.3779 | 6.0658 | 6.1152 |
| (0.062, 0, 0.125) | −1.8447 | −1.7953 | −1.7859 | 5.3869 | 5.9764 | 6.2028 |
| (0, 0, 0.5) | −1.8422 | −1.7865 | −1.7865 | 5.5544 | 5.5544 | 6.5429 |
| (0, 0.167, 0) | −1.8354 | −1.7945 | −1.7868 | 5.4099 | 6.1042 | 6.1099 |
| (0.062, 0.083, 0.125) | −1.8435 | −1.7961 | −1.7871 | 5.4042 | 5.9878 | 6.2101 |
| (0.062, 0.083, 0) | −1.8435 | −1.7958 | −1.7872 | 5.3953 | 6.0762 | 6.1238 |
| (0, 0.083, 0.5) | −1.8414 | −1.7876 | −1.7876 | 5.5703 | 5.5703 | 6.5381 |
| (0, 0.167, 0.25) | −1.8364 | −1.7933 | −1.7877 | 5.4640 | 5.8449 | 6.3490 |
| (0, 0.167, 0.375) | −1.8375 | −1.7918 | −1.7889 | 5.5293 | 5.7239 | 6.4435 |
| (0.062, 0, 0.5) | −1.8473 | −1.7918 | −1.7892 | 5.5711 | 5.6054 | 6.5331 |
| (0.062, 0, −0.375) | −1.8472 | −1.7909 | −1.7898 | 5.5126 | 5.6768 | 6.4768 |
| (0.062, 0.083, 0.5) | −1.8461 | −1.7927 | −1.7900 | 5.5867 | 5.6209 | 6.5293 |
| (0, 0.167, 0.5) | −1.8385 | −1.7904 | −1.7904 | 5.6172 | 5.6172 | 6.5161 |
| (0.062, 0.083, −0.375) | −1.8462 | −1.7918 | −1.7910 | 5.5288 | 5.6914 | 6.4757 |
| (0.062, 0.167, 0.5) | −1.8431 | −1.7958 | −1.7930 | 5.6326 | 5.6664 | 6.5091 |
| (0, 0.25, 0.375) | −1.8335 | −1.7961 | −1.7938 | 5.6086 | 5.7932 | 6.4020 |
| (0.062, 0.167, −0.375) | −1.8433 | −1.7945 | −1.7943 | 5.5767 | 5.7345 | 6.4651 |
| (0, 0.25, 0.5) | −1.8343 | −1.7948 | −1.7948 | 5.6922 | 5.6922 | 6.4549 |
| (0.062, 0.25, 0.5) | −1.8384 | −1.8003 | −1.7974 | 5.7061 | 5.7392 | 6.4497 |
| (0.125, 0, 0.25) | −1.8606 | −1.8058 | −1.7977 | 5.5230 | 5.9425 | 6.3494 |
| (0.125, 0, 0) | −1.8610 | −1.8053 | −1.7980 | 5.4890 | 6.1085 | 6.1930 |
| (0.062, 0.25, −0.375) | −1.8390 | −1.7992 | −1.7985 | 5.6535 | 5.8029 | 6.4198 |
| (0.125, 0, 0.5) | −1.8625 | −1.8037 | −1.7993 | 5.6543 | 5.7178 | 6.5359 |
| (0, 0.333, 0) | −1.8268 | −1.8031 | −1.7997 | 5.6073 | 6.1208 | 6.2339 |
| (0, 0.333, 0.25) | −1.8279 | −1.8020 | −1.7997 | 5.6553 | 5.9813 | 6.2679 |
| (0, 0.333, 0.5) | −1.8293 | −1.8003 | −1.8003 | 5.7902 | 5.7902 | 6.3516 |
| (0.125, 0, −0.25) | −1.8629 | −1.8024 | −1.8006 | 5.5578 | 5.8614 | 6.4219 |
| (0.125, 0.167, 0.25) | −1.8555 | −1.8091 | −1.8021 | 5.5857 | 5.9879 | 6.3636 |
| (0.125, 0.167, 0.5) | −1.8569 | −1.8079 | −1.8029 | 5.7115 | 5.7741 | 6.5150 |
| (0.125, 0.167, 0) | −1.8561 | −1.8082 | −1.8031 | 5.5532 | 6.1427 | 6.2245 |
| (0.125, 0.167, −0.25) | −1.8578 | −1.8057 | −1.8051 | 5.6195 | 5.9105 | 6.4247 |
| (0, 0.5, 0.5) | −1.8217 | −1.8086 | −1.8086 | 5.9714 | 5.9714 | 6.1562 |
| (0, 0.5, 0.25) | −1.8198 | −1.8104 | −1.8104 | 5.9199 | 5.9199 | 6.2560 |
| (0.125, 0.333, 0.5) | −1.8450 | −1.8179 | −1.8130 | 5.8688 | 5.9272 | 6.3703 |
| (0.125, 0.333, −0.25) | −1.8459 | −1.8172 | −1.8140 | 5.7906 | 6.0380 | 6.3316 |
| (0.125, 0.333, 0.25) | −1.8444 | −1.8182 | −1.8141 | 5.7603 | 6.0981 | 6.3141 |
| (0, 0.5, 0) | −1.8152 | −1.8147 | −1.8147 | 5.8869 | 5.8869 | 6.3792 |
| (0.125, 0.333, 0) | −1.8459 | −1.8167 | −1.8158 | 5.7319 | 6.1796 | 6.3067 |
| (0.125, 0.5, 0.5) | −1.8376 | −1.8242 | −1.8242 | 6.0530 | 6.0530 | 6.2318 |
| (0.125, 0.5, −0.25) | −1.8378 | −1.8244 | −1.8244 | 6.0206 | 6.0206 | 6.2926 |
| (0.125, 0.5, 0.25) | −1.8336 | −1.8279 | −1.8279 | 6.0015 | 6.0015 | 6.3370 |
| (0.125, 0.5, 0) | −1.8339 | −1.8282 | −1.8282 | 5.9821 | 5.9821 | 6.4142 |
| (0.25, 0, 0.25) | −1.9141 | −1.8376 | −1.8319 | 5.8895 | 6.2240 | 6.4636 |
| (0.25, 0, 0.5) | −1.9150 | −1.8370 | −1.8324 | 5.9766 | 6.0654 | 6.5755 |
| (0.25, 0, 0) | −1.9153 | −1.8363 | −1.8331 | 5.8763 | 6.2758 | 6.4197 |
| (0.25, 0, −0.25) | −1.9167 | −1.8352 | −1.8341 | 5.9397 | 6.1189 | 6.5431 |
| (0.25, 0.167, 0.5) | −1.8991 | −1.8401 | −1.8354 | 6.0168 | 6.1044 | 6.5635 |
| (0.25, 0.167, −0.25) | −1.9007 | −1.8401 | −1.8357 | 5.9826 | 6.1539 | 6.5311 |
| (0.25, 0.167, 0.25) | −1.9007 | −1.8403 | −1.8359 | 5.9349 | 6.2510 | 6.4770 |
| (0.25, 0.167, 0) | −1.9025 | −1.8401 | −1.8360 | 5.9226 | 6.2981 | 6.4369 |
| (0.25, 0.333, −0.25) | −1.8807 | −1.8507 | −1.8436 | 6.0988 | 6.2438 | 6.4498 |
| (0.25, 0.333, 0) | −1.8815 | −1.8511 | −1.8442 | 6.0489 | 6.3306 | 6.4596 |
| (0.25, 0.333, 0.5) | −1.8800 | −1.8495 | −1.8452 | 6.1256 | 6.2061 | 6.4636 |
| (0.5, 0, 0.5) | −1.8748 | −1.8543 | −1.8458 | 6.5115 | 6.5161 | 6.5341 |
| (0.25, 0.333, 0.25) | −1.8812 | −1.8497 | −1.8461 | 6.0592 | 6.3067 | 6.4577 |
| (0.375, 0, 0.25) | −1.8936 | −1.8542 | −1.8467 | 6.3219 | 6.4401 | 6.5924 |
| (0.5, 0, 0.25) | −1.8767 | −1.8530 | −1.8469 | 6.5125 | 6.5160 | 6.5423 |
| (0.375, 0, 0) | −1.8953 | −1.8528 | −1.8471 | 6.3256 | 6.4338 | 6.5956 |
| (0.5, 0.167, 0.5) | −1.8745 | −1.8548 | −1.8474 | 6.5111 | 6.5352 | 6.5393 |
| (0.375, 0, 0.5) | −1.8915 | −1.8529 | −1.8481 | 6.3492 | 6.4065 | 6.5935 |
| (0.375, 0.167, 0.25) | −1.8911 | −1.8560 | −1.8483 | 6.3419 | 6.4533 | 6.5845 |
| (0.5, 0.167, 0.25) | −1.8753 | −1.8536 | −1.8484 | 6.5139 | 6.5275 | 6.5526 |
| (0.375, 0.167, 0) | −1.8906 | −1.8556 | −1.8486 | 6.3446 | 6.4494 | 6.5836 |
| (0.5, 0, 0) | −1.8795 | −1.8497 | −1.8497 | 6.5145 | 6.5145 | 6.5655 |
| (0.375, 0, −0.25) | −1.8921 | −1.8504 | −1.8498 | 6.3591 | 6.3944 | 6.5963 |
| (0.375, 0.167, 0.5) | −1.8891 | −1.8542 | −1.8502 | 6.3655 | 6.4245 | 6.5836 |
| (0.375, 0.167, −0.25) | −1.8887 | −1.8532 | −1.8507 | 6.3716 | 6.4175 | 6.5831 |
| (0.5, 0.167, 0) | −1.8769 | −1.8508 | −1.8508 | 6.5202 | 6.5202 | 6.5755 |
| (0.5, 0.333, 0.5) | −1.8676 | −1.8585 | −1.8514 | 6.5223 | 6.5363 | 6.5848 |
| (0.5, 0.333, 0.25) | −1.8686 | −1.8573 | −1.8524 | 6.5244 | 6.5342 | 6.5908 |
| (0.375, 0.333, 0.25) | −1.8783 | −1.8622 | −1.8537 | 6.3935 | 6.4776 | 6.5684 |
| (0.375, 0.333, 0) | −1.8787 | −1.8618 | −1.8538 | 6.3938 | 6.4791 | 6.5606 |
| (0.5, 0.333, 0) | −1.8706 | −1.8547 | −1.8547 | 6.5293 | 6.5293 | 6.6064 |
| (0.25, 0.5, −0.25) | −1.8719 | −1.8558 | −1.8558 | 6.2451 | 6.2451 | 6.4275 |
| (0.375, 0.333, 0.5) | −1.8798 | −1.8597 | −1.8559 | 6.4086 | 6.4633 | 6.5612 |
| (0.375, 0.333, −0.25) | −1.8800 | −1.8593 | −1.8560 | 6.4091 | 6.4648 | 6.5546 |
| (0.25, 0.5, 0) | −1.8704 | −1.8574 | −1.8574 | 6.2174 | 6.2174 | 6.4979 |
| (0.5, 0.5, 0.5) | −1.8658 | −1.8574 | −1.8574 | 6.5329 | 6.5329 | 6.6392 |
| (0.25, 0.5, 0.5) | −1.8690 | −1.8581 | −1.8581 | 6.2556 | 6.2556 | 6.4066 |
| (0.5, 0.5, 0.25) | −1.8654 | −1.8582 | −1.8582 | 6.5330 | 6.5330 | 6.6405 |
| (0.5, 0.5, 0) | −1.8650 | −1.8588 | −1.8588 | 6.5332 | 6.5332 | 6.6421 |
| (0.25, 0.5, 0.25) | −1.8660 | −1.8613 | −1.8613 | 6.2240 | 6.2240 | 6.4720 |
| (0.375, 0.5, 0) | −1.8742 | −1.8630 | −1.8630 | 6.4531 | 6.4531 | 6.5834 |
| (0.375, 0.5, 0.25) | −1.8732 | −1.8635 | −1.8635 | 6.4539 | 6.4539 | 6.5795 |
| (0.375, 0.5, −0.25) | −1.8726 | −1.8643 | −1.8643 | 6.4579 | 6.4579 | 6.5745 |
| (0.375, 0.5, 0.5) | −1.8714 | −1.8652 | −1.8652 | 6.4589 | 6.4590 | 6.5709 |

BoltzTraP2 returned −1.7818 eV for the valence band's top and 5.3394 eV for the conduction band's bottom. Their difference is a gap of 7.121 eV, against 7.061 eV in the run that relaxed the cell, which had rVV10 and other settings. A semilocal gap is too narrow, and a hybrid functional widens it by mixing in exact exchange. In separate runs in our DFT code, the dielectric-dependent hybrid of r²SCAN made this state's gap 5.738 eV wider than r²SCAN did, so for transport the two sides were moved that much further apart. That matters only for carriers that heat excites across it, and leaves the masses as they are.

A series can swing between its points, so 24 further k-points beside the edges were calculated and kept out of the fit:

| k | V1 calculated | V1 fitted | C1 calculated | C1 fitted |
| --- | --- | --- | --- | --- |
| (0.004, −0.012, −0.011) | −1.7818 | −1.7818 | 5.3400 | 5.3399 |
| (−0.02, −0.009, 0.028) | −1.7822 | −1.7822 | 5.3445 | 5.3441 |
| (−0.012, 0.032, −0.071) | −1.7822 | −1.7821 | 5.3475 | 5.3472 |
| (−0.051, 0.059, 0.057) | −1.7854 | −1.7855 | 5.3787 | 5.3776 |
| (0.004, −0.012, 0.239) | −1.7829 | −1.7829 | 5.3907 | 5.3925 |
| (−0.02, −0.009, 0.278) | −1.7841 | −1.7842 | 5.4158 | 5.4062 |
| (−0.012, 0.032, 0.179) | −1.7828 | −1.7829 | 5.3738 | 5.3722 |
| (−0.051, 0.059, 0.307) | −1.7879 | −1.7885 | 5.4654 | 5.4566 |
| (0.004, −0.012, 0.489) | −1.7862 | −1.7865 | 5.5452 | 5.5536 |
| (−0.02, −0.009, −0.472) | −1.7860 | −1.7864 | 5.5303 | 5.5467 |
| (−0.012, 0.032, 0.429) | −1.7860 | −1.7862 | 5.5069 | 5.5200 |
| (−0.051, 0.059, −0.443) | −1.7878 | −1.7877 | 5.5289 | 5.5564 |
| (0.004, 0.155, −0.011) | −1.7862 | −1.7862 | 5.4007 | 5.4017 |
| (−0.02, 0.158, 0.028) | −1.7868 | −1.7868 | 5.4076 | 5.4073 |
| (−0.012, 0.199, −0.071) | −1.7890 | −1.7888 | 5.4439 | 5.4390 |
| (−0.051, 0.226, 0.057) | −1.7938 | −1.7936 | 5.4949 | 5.4802 |
| (0.004, 0.155, 0.239) | −1.7870 | −1.7869 | 5.4498 | 5.4525 |
| (−0.02, 0.158, 0.278) | −1.7882 | −1.7885 | 5.4766 | 5.4675 |
| (−0.012, 0.199, 0.179) | −1.7895 | −1.7895 | 5.4689 | 5.4632 |
| (−0.051, 0.226, 0.307) | −1.7954 | −1.7957 | 5.5765 | 5.5656 |
| (0.129, −0.012, −0.011) | −1.7991 | −1.7991 | 5.4987 | 5.4992 |
| (0.105, −0.009, 0.028) | −1.7933 | −1.7932 | 5.4459 | 5.4447 |
| (0.113, 0.032, −0.071) | −1.7959 | −1.7960 | 5.4735 | 5.4745 |
| (0.074, 0.059, 0.057) | −1.7881 | −1.7880 | 5.4019 | 5.4009 |

Over all the bands, weighted by how near each level is to its edge, the root mean square miss is 2.2 meV. The series doesn't overshoot the calculated edges.

### Valleys and band edges

A valley is a minimum of a band's distance from the gap. Minima with a barrier of under 15 meV between them count as one valley, which is placed at a point of symmetry if it holds one, and its depth is that of its lowest point. These lie within 0.3 eV of their edge. Copies are those that symmetry makes, less any that are joined in that way, and more copies or bands hold more carriers at the same energy.

| Carriers | k | Depth (eV) | Copies | Bands |
| --- | --- | --- | --- | --- |
| holes | (0, 0, 0) | 0.000 | 1 | 1 |
| holes | (0, 0, 0.5) | 0.005 | 1 | 1 |
| holes | (0, 0.5, 0) | 0.033 | 1 | 2 |
| holes | (0.238, 0, 0.5) | 0.155 | 2 | 1 |
| holes | (0.25, 0.5, 0) | 0.210 | 2 | 2 |
| holes | (−0.202, 0, 0.208) | 0.237 | 2 | 1 |
| holes | (0.202, 0, 0.333) | 0.241 | 2 | 1 |
| holes | (0, 0.5, 0.5) | 0.279 | 1 | 2 |
| electrons | (0, 0, 0) | 0.000 | 1 | 1 |

The highest valence band is 0.08 eV wide among the calculated points, and the lowest conduction band 1.19 eV.

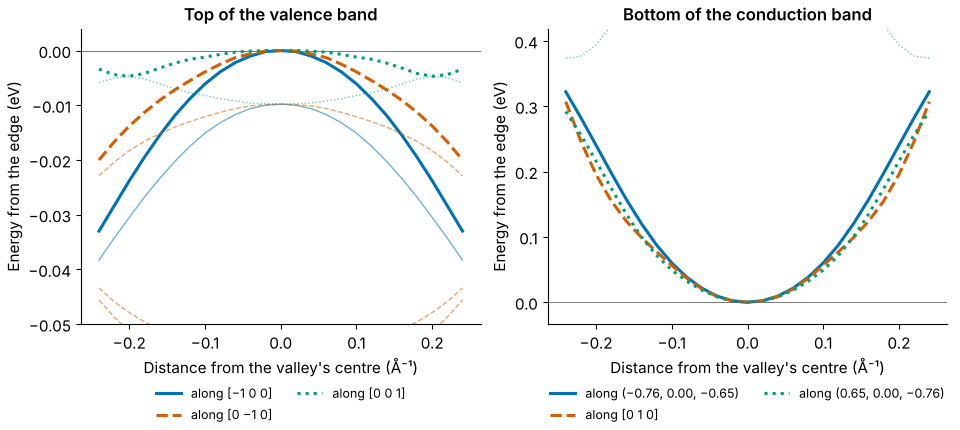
The interpolated bands of K2Ca2Ge3F18 (F3-1) near each edge, in r²SCAN, along the three principal axes of that side's conductivity. Thick lines are the band at the edge, and thin ones any of the next three that come into view. The two panels have their own scales.

The band at the holes' edge, in eV from that edge, through k = (0, 0, 0):

| Distance (Å⁻¹) | Along [−1 0 0] | Along [0 −1 0] | Along [0 0 1] |
| --- | --- | --- | --- |
| −0.24 | −0.0330 | −0.0200 | −0.0034 |
| −0.22 | −0.0284 | −0.0167 | −0.0044 |
| −0.20 | −0.0238 | −0.0138 | −0.0047 |
| −0.18 | −0.0195 | −0.0113 | −0.0042 |
| −0.16 | −0.0155 | −0.0091 | −0.0032 |
| −0.14 | −0.0119 | −0.0072 | −0.0023 |
| −0.12 | −0.0088 | −0.0055 | −0.0016 |
| −0.10 | −0.0061 | −0.0039 | −0.0012 |
| −0.08 | −0.0039 | −0.0025 | −0.0007 |
| −0.06 | −0.0022 | −0.0013 | −0.0003 |
| −0.04 | −0.0010 | −0.0006 | −0.0001 |
| −0.02 | −0.0002 | −0.0001 | 0.0000 |
| 0.00 | 0.0000 | 0.0000 | 0.0000 |
| 0.02 | −0.0002 | −0.0001 | 0.0000 |
| 0.04 | −0.0010 | −0.0006 | −0.0001 |
| 0.06 | −0.0022 | −0.0013 | −0.0003 |
| 0.08 | −0.0039 | −0.0025 | −0.0007 |
| 0.10 | −0.0061 | −0.0039 | −0.0012 |
| 0.12 | −0.0088 | −0.0055 | −0.0016 |
| 0.14 | −0.0119 | −0.0072 | −0.0023 |
| 0.16 | −0.0155 | −0.0091 | −0.0032 |
| 0.18 | −0.0195 | −0.0113 | −0.0042 |
| 0.20 | −0.0238 | −0.0138 | −0.0047 |
| 0.22 | −0.0284 | −0.0167 | −0.0044 |
| 0.24 | −0.0330 | −0.0200 | −0.0034 |

Its rise is its mean move away from the gap at ±0.04 Å⁻¹, and a parabola has m/mₑ = 3.81 eV Å² × k² over that rise. These masses are the fitted series' at this one point, and the next section's average over all the warm carriers. A rise that is smaller than the fit's miss of 2.2 meV gives only a rough one.

| Along | Rise (meV) | Mass (mₑ) |
| --- | --- | --- |
| [−1 0 0] | 1.00 | 6.1 |
| [0 −1 0] | 0.60 | 10 |
| [0 0 1] | 0.10 | flat |

The band at the electrons' edge, in eV from that edge, through k = (0, 0, 0):

| Distance (Å⁻¹) | Along (−0.76, 0.00, −0.65) | Along [0 1 0] | Along (0.65, 0.00, −0.76) |
| --- | --- | --- | --- |
| −0.24 | 0.3222 | 0.3071 | 0.2920 |
| −0.22 | 0.2824 | 0.2463 | 0.2563 |
| −0.20 | 0.2404 | 0.1955 | 0.2161 |
| −0.18 | 0.1981 | 0.1553 | 0.1745 |
| −0.16 | 0.1574 | 0.1241 | 0.1349 |
| −0.14 | 0.1202 | 0.0990 | 0.1000 |
| −0.12 | 0.0875 | 0.0771 | 0.0714 |
| −0.10 | 0.0601 | 0.0563 | 0.0492 |
| −0.08 | 0.0382 | 0.0366 | 0.0320 |
| −0.06 | 0.0213 | 0.0201 | 0.0183 |
| −0.04 | 0.0093 | 0.0085 | 0.0081 |
| −0.02 | 0.0022 | 0.0020 | 0.0020 |
| 0.00 | 0.0000 | 0.0000 | 0.0000 |
| 0.02 | 0.0022 | 0.0020 | 0.0020 |
| 0.04 | 0.0093 | 0.0085 | 0.0081 |
| 0.06 | 0.0213 | 0.0201 | 0.0183 |
| 0.08 | 0.0382 | 0.0366 | 0.0320 |
| 0.10 | 0.0601 | 0.0563 | 0.0492 |
| 0.12 | 0.0875 | 0.0771 | 0.0714 |
| 0.14 | 0.1202 | 0.0990 | 0.1000 |
| 0.16 | 0.1574 | 0.1241 | 0.1349 |
| 0.18 | 0.1981 | 0.1553 | 0.1745 |
| 0.20 | 0.2404 | 0.1955 | 0.2161 |
| 0.22 | 0.2824 | 0.2463 | 0.2563 |
| 0.24 | 0.3222 | 0.3071 | 0.2920 |

Its rises and masses are found in the same way.

| Along | Rise (meV) | Mass (mₑ) |
| --- | --- | --- |
| (−0.76, 0.00, −0.65) | 9.30 | 0.66 |
| [0 1 0] | 8.50 | 0.72 |
| (0.65, 0.00, −0.76) | 8.10 | 0.75 |

### Effective masses

The mass that counts for conduction averages over every valley and band that the carriers occupy. With one time τ between collisions, σ = ne²τ/m, so the calculated σ/τ and n give the tensor 1/m without any knowledge of τ.

For holes at 300 K, BoltzTraP2 returned these densities and conductivities, with σ/τ in 10¹⁶ S/(m s):

| Fermi level into the band (eV) | Holes per cm³ | xx | xy | xz | yy | yz | zz |
| --- | --- | --- | --- | --- | --- | --- | --- |
| −0.300 | 1.33×10¹⁶ | 0.0033 | 0.0000 | 0.0000 | 0.0011 | 0.0000 | 0.0001 |
| −0.280 | 2.88×10¹⁶ | 0.0071 | 0.0000 | −0.0001 | 0.0025 | 0.0000 | 0.0001 |
| −0.260 | 6.25×10¹⁶ | 0.0155 | 0.0000 | −0.0001 | 0.0054 | 0.0000 | 0.0003 |
| −0.240 | 1.36×10¹⁷ | 0.0336 | 0.0000 | −0.0003 | 0.0117 | 0.0000 | 0.0007 |
| −0.220 | 2.94×10¹⁷ | 0.0728 | 0.0000 | −0.0006 | 0.0253 | 0.0000 | 0.0015 |
| −0.200 | 6.37×10¹⁷ | 0.1577 | 0.0000 | −0.0013 | 0.0548 | 0.0000 | 0.0033 |
| −0.180 | 1.38×10¹⁸ | 0.3419 | 0.0000 | −0.0029 | 0.1186 | 0.0000 | 0.0072 |
| −0.160 | 2.99×10¹⁸ | 0.7406 | 0.0000 | −0.0063 | 0.2570 | 0.0000 | 0.0155 |
| −0.140 | 6.48×10¹⁸ | 1.6034 | 0.0000 | −0.0137 | 0.5563 | 0.0000 | 0.0336 |
| −0.120 | 1.40×10¹⁹ | 3.4664 | 0.0000 | −0.0295 | 1.2023 | 0.0000 | 0.0725 |
| −0.100 | 3.03×10¹⁹ | 7.4713 | 0.0000 | −0.0632 | 2.5894 | 0.0000 | 0.1556 |
| −0.080 | 6.50×10¹⁹ | 15.9993 | 0.0000 | −0.1342 | 5.5360 | 0.0000 | 0.3309 |

Between those rows, the 1.0×10¹⁷ holes per cm³ of a net doping of 10¹⁷ have this σ/τ, in the same unit:

```
    0.024780     0.000000    -0.000211
    0.000000     0.008601     0.000000
   -0.000211     0.000000     0.000520
```

Dividing by ne²/mₑ = 0.2818, also in that unit, gives 1/m in 1/mₑ:

```
    0.08794     0.00000    -0.00075
    0.00000     0.03052     0.00000
   -0.00075     0.00000     0.00184
```

Its principal masses are 11 along [1 0 0], over 30 along [0 1 0] and over 30 along [0 0 1]. The conductivity mass of grains side by side is their harmonic mean, 24.9 mₑ. The Fermi level lies 0.248 eV from the edge, inside the gap, where one parabolic band of free electrons would hold 1.72×10¹⁵ per cm³. The density-of-states mass is therefore (1.00×10¹⁷/1.72×10¹⁵)^(2/3) = 15.0 mₑ.

With four different tenths of the k-points left out of the fit, though never the two at the edges, the conductivity mass is 24.88, 24.96, 24.96 and 24.87. Its largest change, 0.065 mₑ, is taken as the error from the sampling.

For electrons at 300 K, BoltzTraP2 returned these densities and conductivities, with σ/τ in 10¹⁶ S/(m s):

| Fermi level into the band (eV) | Electrons per cm³ | xx | xy | xz | yy | yz | zz |
| --- | --- | --- | --- | --- | --- | --- | --- |
| −0.180 | 1.38×10¹⁶ | 0.0578 | 0.0000 | 0.0047 | 0.0537 | 0.0000 | 0.0562 |
| −0.160 | 2.98×10¹⁶ | 0.1252 | 0.0000 | 0.0102 | 0.1163 | 0.0000 | 0.1218 |
| −0.140 | 6.45×10¹⁶ | 0.2712 | 0.0000 | 0.0220 | 0.2519 | 0.0000 | 0.2639 |
| −0.120 | 1.40×10¹⁷ | 0.5867 | 0.0000 | 0.0477 | 0.5449 | 0.0000 | 0.5710 |
| −0.100 | 3.01×10¹⁷ | 1.2667 | 0.0000 | 0.1029 | 1.1764 | 0.0000 | 1.2329 |
| −0.080 | 6.48×10¹⁷ | 2.7228 | 0.0000 | 0.2213 | 2.5275 | 0.0000 | 2.6502 |
| −0.060 | 1.38×10¹⁸ | 5.7980 | 0.0000 | 0.4710 | 5.3773 | 0.0000 | 5.6447 |
| −0.040 | 2.88×10¹⁸ | 12.1187 | 0.0000 | 0.9837 | 11.2182 | 0.0000 | 11.8034 |
| −0.020 | 5.83×10¹⁸ | 24.4768 | 0.0000 | 1.9822 | 22.5702 | 0.0000 | 23.8615 |
| 0.000 | 1.11×10¹⁹ | 46.7821 | 0.0000 | 3.7630 | 42.8169 | 0.0000 | 45.6941 |
| +0.020 | 1.98×10¹⁹ | 83.0170 | 0.0000 | 6.5719 | 75.0103 | 0.0000 | 81.4285 |
| +0.040 | 3.23×10¹⁹ | 135.6800 | 0.0000 | 10.4240 | 120.3160 | 0.0000 | 134.2400 |
| +0.060 | 4.88×10¹⁹ | 205.0840 | 0.0000 | 15.0702 | 177.8490 | 0.0000 | 205.9500 |
| +0.080 | 6.90×10¹⁹ | 289.7140 | 0.0000 | 20.1521 | 246.0990 | 0.0000 | 296.8460 |
| +0.100 | 9.25×10¹⁹ | 386.9730 | 0.0000 | 25.3170 | 324.4970 | 0.0000 | 404.8940 |

Between those rows, the 1.0×10¹⁷ electrons per cm³ of a net doping of 10¹⁷ have this σ/τ, in the same unit:

```
    0.4202     0.0000     0.0342
    0.0000     0.3903     0.0000
    0.0342     0.0000     0.4090
```

Dividing by ne²/mₑ = 0.2818, also in that unit, gives 1/m in 1/mₑ:

```
    1.491     0.000     0.121
    0.000     1.385     0.000
    0.121     0.000     1.451
```

Its principal masses are 0.63 along (0.76, 0.00, 0.65), 0.72 along [0 1 0] and 0.74 along (−0.65, 0.00, 0.76). The conductivity mass of grains side by side is their harmonic mean, 0.693 mₑ. The Fermi level lies 0.129 eV from the edge, inside the gap, where one parabolic band of free electrons would hold 1.73×10¹⁷ per cm³. The density-of-states mass is therefore (1.00×10¹⁷/1.73×10¹⁷)^(2/3) = 0.695 mₑ.

With four different tenths of the k-points left out of the fit, though never the two at the edges, the conductivity mass is 0.6992, 0.6855, 0.6934 and 0.6926. Its largest change, 0.0077 mₑ, is taken as the error from the sampling. BoltzTraP2's four fits and sums, for both carriers, took 29 s on 4 CPUs (AMD EPYC).

Hotter carriers reach further from the edge, where a band is no longer a parabola and other valleys begin:

| Carriers | T (K) | Lightest | Middle | Heaviest | Conductivity mass | Density-of-states mass |
| --- | --- | --- | --- | --- | --- | --- |
| holes | 300 | 11.4 | over 30 | over 30 | 24.9 | 15.0 |
| holes | 600 | 20.3 | over 30 | over 30 | over 30 | 14.0 |
| holes | 900 | 29.5 | over 30 | over 30 | over 30 | 12.9 |
| electrons | 300 | 0.627 | 0.722 | 0.742 | 0.693 | 0.695 |
| electrons | 600 | 0.643 | 0.735 | 0.764 | 0.710 | 0.705 |
| electrons | 900 | 0.686 | 0.766 | 0.774 | 0.740 | 0.716 |

### Polarons

A carrier in a polar crystal polarises the ions round it, and drags that cloud along. The coupling comes from the gap between the electronic permittivity ε∞ and the static one ε₀, which were calculated with the infrared response:

```
    2.018     0.000     0.006
    0.000     2.013     0.000
    0.006     0.000     1.987
```

```
    5.743     0.000     0.329
    0.000     5.800     0.000
    0.329     0.000     6.162
```

For long waves along x, y and z the longitudinal modes are the zeros of ε(ω), and each contributes a part of 1/ε∞ − 1/ε₀, here divided by three for the mean over the directions. The strongest are:

| Wave along | Energy (meV) | Frequency (THz) | Part of 1/ε∞ − 1/ε₀ |
| --- | --- | --- | --- |
| y | 83.4 | 20.16 | 0.0336 |
| x | 84.5 | 20.44 | 0.0282 |
| y | 50.8 | 12.28 | 0.0261 |
| z | 82.0 | 19.83 | 0.0256 |
| x | 44.8 | 10.82 | 0.0168 |
| z | 51.1 | 12.36 | 0.0151 |
| x | 36.5 | 8.83 | 0.0122 |
| z | 13.0 | 3.15 | 0.0094 |
| z | 44.9 | 10.86 | 0.0091 |
| z | 6.7 | 1.63 | 0.0070 |
| x | 49.9 | 12.06 | 0.0065 |
| y | 21.7 | 5.25 | 0.0062 |
| y | 7.1 | 1.71 | 0.0058 |
| x | 33.4 | 8.07 | 0.0056 |
| z | 83.2 | 20.12 | 0.0052 |
| y | 26.0 | 6.29 | 0.0051 |
| x | 16.2 | 3.91 | 0.0045 |
| x | 77.8 | 18.80 | 0.0044 |
| z | 30.8 | 7.44 | 0.0043 |
| y | 37.0 | 8.94 | 0.0042 |
| y | 28.4 | 6.87 | 0.0040 |
| z | 10.3 | 2.49 | 0.0040 |
| x | 29.3 | 7.09 | 0.0039 |
| z | 28.0 | 6.78 | 0.0039 |
| z | 46.8 | 11.32 | 0.0037 |
| z | 18.8 | 4.54 | 0.0035 |
| x | 82.8 | 20.02 | 0.0031 |
| x | 30.9 | 7.47 | 0.0031 |
| z | 35.3 | 8.53 | 0.0030 |
| z | 57.5 | 13.91 | 0.0029 |

All of them add up to 0.3289. They are replaced by the one phonon that a slow carrier would absorb as often, which is 35.2 meV at 300 K.

For holes, with their conductivity mass at 300 K, Fröhlich's coupling is α = (1/ε∞ − 1/ε₀) √(m Ry/ħω) = 0.3289 × √(24.9 × 13.606/0.0352) = 32.31. Feynman's model ties the carrier by a spring to a second particle that stands for the cloud, and chooses its two frequencies v and w, in units of ω, to make the energy least. At 0 K they are 145.94 and 1.01, which binds the polaron by 3990 meV. At 300 K the free energy is least for 149.22 and 1.13. The length √(ħ/mω) is 2.9 Å, so the radius is 2.9 × √(3v/(2(v² − w²))) = 0.30 Å. That is under 5 Å, no more than a few bonds, so the continuum fails: its binding isn't to be believed, and its mass and mobility aren't given. Such a carrier is likely to trap itself on one site and move by hopping.

For electrons, with their conductivity mass at 300 K, Fröhlich's coupling is α = (1/ε∞ − 1/ε₀) √(m Ry/ħω) = 0.3289 × √(0.693 × 13.606/0.0352) = 5.39. Feynman's model ties the carrier by a spring to a second particle that stands for the cloud, and chooses its two frequencies v and w, in units of ω, to make the energy least. At 0 K they are 4.24 and 2.04, which binds the polaron by 208 meV. At 300 K the free energy is least for 8.33 and 3.58. The length √(ħ/mω) is 17.7 Å, so the radius is 17.7 × √(3v/(2(v² − w²))) = 8.3 Å. That is only a few atoms, so the continuum is marginal. The mass rises by a factor of about (v/w)² = 5.40, and Hellwarth and Biaggio's formula gives a mobility of 2.7 cm²/(V s).

| Carriers | T (K) | Phonon (meV) | α | v | w | Radius (Å) | Mobility (cm²/(V s)) |
| --- | --- | --- | --- | --- | --- | --- | --- |
| holes | 300 | 35.2 | 32.31 | 149.22 | 1.13 | 0.30 | none |
| holes | 600 | 36.9 | 31.55 | 144.30 | 1.64 | 0.29 | none |
| holes | 900 | 37.0 | 31.49 | 145.86 | 2.58 | 0.29 | none |
| electrons | 300 | 35.2 | 5.39 | 8.33 | 3.58 | 8.3 | 2.7 |
| electrons | 600 | 36.9 | 5.26 | 12.86 | 7.28 | 7.2 | 2.1 |
| electrons | 900 | 37.0 | 5.25 | 17.75 | 11.33 | 6.5 | 1.9 |

The model takes one round, parabolic band, with its mass at 300 K in every row, and one phonon, and leaves out the short-range pull of the lattice, which can trap a carrier even where the radius is large. Unlike the Boltzmann solver below, it allows for a collision that only deflects a carrier slightly, and doesn't follow hot carriers into other parts of the bands.

### Deformation potentials

A sound wave scatters a carrier by moving its level. So the cell was stretched and sheared by 1% in each of the six ways, which takes 6 distinct runs, and every level was followed on a 5×3×3 mesh, without spin–orbit coupling. The atoms shift with each strain, as they would in a sound wave, by the linear response of the potential PET-MAD, at most 0.036 Å here. Without rVV10 the cell isn't quite at rest, so a strain can lower the energy. A periodic cell has no vacuum to measure from, so levels are measured from the mean electrostatic potential at the atoms' cores. The table has the highest valence and lowest conduction levels on that mesh.

For the unstrained cell VASP printed:

```
       N       E                     dE             d eps       ncg     rms          rms(c)
DAV:   1    -0.436408113981E+03   -0.43641E+03   -0.93587E+00 16160   0.184E+01    0.398E+00
DAV:   2    -0.436405787717E+03    0.23263E-02   -0.10871E+00 19976   0.587E+00    0.336E+00
DAV:   3    -0.436394761958E+03    0.11026E-01   -0.21937E-01 19752   0.240E+00    0.172E+00
DAV:   4    -0.436397203314E+03   -0.24414E-02   -0.15189E-02 19456   0.874E-01    0.714E-01
DAV:   5    -0.436396888301E+03    0.31501E-03   -0.68535E-03 19640   0.354E-01    0.289E-01
DAV:   6    -0.436396952912E+03   -0.64611E-04   -0.71128E-04 13088   0.124E-01    0.155E-01
DAV:   7    -0.436397048549E+03   -0.95637E-04   -0.37496E-04 10840   0.115E-01    0.293E-02
DAV:   8    -0.436397068328E+03   -0.19779E-04   -0.94673E-05  8280   0.891E-02    0.140E-02
DAV:   9    -0.436397053083E+03    0.15245E-04   -0.32589E-05  8048   0.375E-02    0.139E-02
DAV:  10    -0.436397047764E+03    0.53186E-05   -0.17426E-05  7696   0.324E-02
   1 F= -.43639705E+03 E0= -.43639705E+03  d E =-.884044E-22
```

Its potentials at the cores, in eV, are F −121.0213, F −120.5555, F −121.0213, F −120.6509, F −121.0206, F −120.3397, F −120.6513, F −121.0206, F −120.6065, F −120.5981, F −120.6062, F −120.5987, F −120.7230, F −120.6513, F −120.7230, F −120.3396, F −120.7226, F −120.6509, F −120.3391, F −120.7226, F −120.3391, F −120.6062, F −120.5553, F −120.6065, F −120.8544, F −120.7917, F −120.7917, F −120.8544, F −120.7909, F −120.8539, F −120.8539, F −120.7909, F −120.5981, F −120.5552, F −120.5988, F −120.5555, K −83.1943, K −83.1945, K −83.1943, K −83.1945, Ca −100.7417, Ca −100.7421, Ca −100.7421, Ca −100.7417, Ge −38.5651, Ge −38.5649, Ge −38.5647, Ge −38.5652, Ge −38.8430 and Ge −38.8436. A shift in the table is the change in a level less the change in their mean.

| Strain | Energy change (meV) | Core potential (eV) | Valence top (eV) | Conduction bottom (eV) | Top's shift (meV) | Bottom's shift (meV) |
| --- | --- | --- | --- | --- | --- | --- |
| none | 0.0 | −106.2450 | −1.7812 | 5.3409 | 0.0 | 0.0 |
| +xx | −35.6 | −106.3128 | −1.8353 | 5.2372 | +13.7 | −35.9 |
| +yy | −3.1 | −106.3124 | −1.8407 | 5.2470 | +7.9 | −26.5 |
| +zz | −33.3 | −106.3124 | −1.8408 | 5.2474 | +7.8 | −26.1 |
| +yz | 3.2 | −106.2439 | −1.7787 | 5.3410 | +1.3 | −1.1 |
| +xz | 7.4 | −106.2450 | −1.7872 | 5.3450 | −6.1 | +4.0 |
| +xy | 4.0 | −106.2446 | −1.7792 | 5.3404 | +1.6 | −0.9 |

A deformation potential is the size of a level's shift over the strain. AMSET takes each level's own. To sum them up, each level counts by exp(−ΔE/30 meV), where ΔE is its distance from the edge. These levels have 37% of the weight at the holes' edge, with their potentials in eV:

| Level | k | ΔE (meV) | Weight | xx | yy | zz | yz | xz | xy |
| --- | --- | --- | --- | --- | --- | --- | --- | --- | --- |
| V1 | (0, 0, 0) | 0 | 0.035 | 1.37 | 0.79 | 0.78 | 0.13 | 0.61 | 0.16 |
| V1 | (0, 0, 0.333) | 2 | 0.033 | 1.35 | 0.81 | 0.83 | 0.16 | 0.66 | 0.17 |
| V1 | (0, 0, −0.333) | 2 | 0.033 | 1.35 | 0.81 | 0.83 | 0.16 | 0.66 | 0.17 |
| V2 | (0, 0, 0.333) | 7 | 0.028 | 1.35 | 0.78 | 0.87 | 0.08 | 0.73 | 0.17 |
| V2 | (0, 0, −0.333) | 7 | 0.028 | 1.35 | 0.78 | 0.87 | 0.08 | 0.73 | 0.17 |
| V2 | (0, 0, 0) | 10 | 0.025 | 1.37 | 0.78 | 0.94 | 0.14 | 0.76 | 0.19 |
| V1 | (0, 0.333, 0.333) | 18 | 0.019 | 1.20 | 0.79 | 0.74 | 0.44 | 0.53 | 0.35 |
| V1 | (0, 0.333, −0.333) | 18 | 0.019 | 1.20 | 0.79 | 0.74 | 0.44 | 0.52 | 0.35 |
| V1 | (0, −0.333, 0.333) | 18 | 0.019 | 1.20 | 0.79 | 0.74 | 0.44 | 0.52 | 0.35 |
| V1 | (0, −0.333, −0.333) | 18 | 0.019 | 1.20 | 0.79 | 0.74 | 0.44 | 0.53 | 0.35 |
| V1 | (0, 0.333, 0) | 18 | 0.019 | 1.23 | 0.87 | 0.78 | 0.23 | 0.52 | 0.25 |
| V1 | (0, −0.333, 0) | 18 | 0.019 | 1.23 | 0.87 | 0.78 | 0.23 | 0.52 | 0.25 |
| V2 | (0, 0.333, 0.333) | 20 | 0.018 | 1.21 | 0.74 | 0.78 | 0.02 | 0.58 | 0.13 |
| V2 | (0, 0.333, −0.333) | 20 | 0.018 | 1.21 | 0.75 | 0.78 | 0.02 | 0.58 | 0.13 |
| V2 | (0, −0.333, 0.333) | 20 | 0.018 | 1.21 | 0.75 | 0.78 | 0.02 | 0.58 | 0.13 |
| V2 | (0, −0.333, −0.333) | 20 | 0.018 | 1.21 | 0.74 | 0.78 | 0.02 | 0.58 | 0.13 |

The mean over all the levels is:

```
    1.17     0.21     0.53
    0.21     0.67     0.16
    0.53     0.16     0.78
```

These levels have 100% of the weight at the electrons' edge, with their potentials in eV:

| Level | k | ΔE (meV) | Weight | xx | yy | zz | yz | xz | xy |
| --- | --- | --- | --- | --- | --- | --- | --- | --- | --- |
| C1 | (0, 0, 0) | 0 | 0.930 | 3.59 | 2.65 | 2.61 | 0.11 | 0.40 | 0.09 |
| C1 | (0, 0, 0.333) | 98 | 0.035 | 3.62 | 2.63 | 2.78 | 0.12 | 0.38 | 0.09 |
| C1 | (0, 0, −0.333) | 98 | 0.035 | 3.62 | 2.63 | 2.78 | 0.12 | 0.38 | 0.09 |

The mean over all the levels is:

```
    3.59     0.09     0.40
    0.09     2.65     0.11
    0.40     0.11     2.62
```

### Mobility from the Boltzmann equation

AMSET 0.6.0 sums each state's rate of scattering into all the others, weighted by the overlaps of their orbitals (from the strained runs' mesh, without spin–orbit coupling), and then solves the Boltzmann equation with each state's own time. It counts polar optical phonons, from the permittivities and the one effective phonon above; sound waves, from the deformation potentials and the elastic constants; and ionised dopants, screened by the carriers. The carriers aren't allowed to screen the phonons' fields. To shorten its table of energies, AMSET is given a gap of 25 kT at most, which shows in the Fermi levels that it prints and lets heat excite too many carriers. That can spoil the conductivity and the Seebeck coefficient of the lightest doping, of which only the mobility is used. The elastic constants from the calculation of the elasticity, in GPa, were:

```
   76.7    32.8    32.2     0.0    -5.6     0.0
   32.8    54.2    33.7     0.0     0.7     0.0
   32.2    33.7    62.7     0.0    -4.1     0.0
    0.0     0.0     0.0    23.1     0.0     1.6
   -5.6     0.7    -4.1     0.0    22.5     0.0
    0.0     0.0     0.0     1.6     0.0    32.1
```

For electrons at 300 K the rates were summed on a 45×23×15 mesh. Its first doping is so light that it stands for the pure crystal, and a negative one means electrons. AMSET printed:

```
DOS parameters:
  ├── emin: -0.08 eV
  ├── emax: 1.36 eV
  ├── dos weight: 2
  └── n points: 334
Generating tetrahedral DOS:
  └── time: 0.4249 s
Intrinsic DOS Fermi level: 0.3231 eV
Calculated Fermi levels:
  conc [cm⁻³]    temp [K]    E_fermi [eV]
-------------  ----------  --------------
    -1.00e+15         300          0.4034
    -3.00e+17         300          0.5484
    -1.00e+18         300          0.5800
    -3.00e+18         300          0.6096
    -1.00e+19         300          0.6450
    -3.00e+19         300          0.6852
    -1.00e+20         300          0.7543
    -3.00e+20         300          0.8726
Calculated Fermi–Dirac cut-offs:
  ├── min: 0.615 eV
  └── max: 1.144 eV
Scattering mechanisms to be calculated: ADP, IMP, POP
Initializing deformation potential interpolator
Inverse screening length (β) and impurity concentration (Nᵢᵢ):
  conc [cm⁻³]    temp [K]    β² [a₀⁻²]    Nᵢᵢ [cm⁻³]
-------------  ----------  -----------  ------------
    -1.00e+15         300     4.03e-07      1.00e+15
    -3.00e+17         300     9.89e-05      3.00e+17
    -1.00e+18         300     3.24e-04      1.00e+18
    -3.00e+18         300     9.30e-04      3.00e+18
    -1.00e+19         300     2.69e-03      1.00e+19
    -3.00e+19         300     5.97e-03      3.00e+19
    -1.00e+20         300     1.11e-02      1.00e+20
    -3.00e+20         300     1.79e-02      3.00e+20
Initializing POP scattering
  ├── average N_po: 0.3445
  ├── ω_po: 53.48 2π THz
  └── ħω: 0.0352 eV
Forking 16 processes to calculate scattering
  └── time: 0.5215 s
Scattering information:
  └── # ir k-points: 4056
Calculating rates for spin-up band 1
  ├── # k-points within Fermi–Dirac cut-offs: 0
  └── time: 0.0051 s
Calculating rates for spin-up band 2
  ├── # k-points within Fermi–Dirac cut-offs: 5391
  └── time: 565.9589 s
Calculating rates for spin-up band 3
  ├── # k-points within Fermi–Dirac cut-offs: 1508
  └── time: 245.6715 s
Interpolating missing scattering rates
  └── time: 0.0386 s
Filling scattering rates [s⁻¹] outside FD cutoffs with:
  conc [cm⁻³]    temp [K]       ADP       IMP       POP
-------------  ----------  --------  --------  --------
    -1.00e+15         300  9.17e+12  7.52e+10  6.16e+14
    -3.00e+17         300  9.17e+12  2.00e+12  6.16e+14
    -1.00e+18         300  9.17e+12  4.09e+12  6.15e+14
    -3.00e+18         300  9.17e+12  7.61e+12  6.15e+14
    -1.00e+19         300  9.17e+12  1.43e+13  6.14e+14
    -3.00e+19         300  9.17e+12  2.54e+13  6.11e+14
    -1.00e+20         300  9.17e+12  5.23e+13  6.04e+14
    -3.00e+20         300  9.17e+12  1.02e+14  5.94e+14
Calculating conductivity, Seebeck, and electronic thermal conductivity
  └── time: 0.2435 s
Calculating overall mobility
  └── time: 0.1850 s
Average conductivity (σ), Seebeck (S) and mobility (μ) results:
  conc [cm⁻³]    temp [K]    σ [S/m]    S [µV/K]    μ [cm²/Vs]
-------------  ----------  ---------  ----------  ------------
    -1.00e+15         300   1.23e-01   -9.74e+02           6.9
    -3.00e+17         300   3.12e+01   -5.01e+02           6.5
    -1.00e+18         300   9.88e+01   -4.02e+02           6.2
    -3.00e+18         300   2.78e+02   -3.13e+02           5.8
    -1.00e+19         300   8.43e+02   -2.21e+02           5.3
    -3.00e+19         300   2.25e+03   -1.50e+02           4.7
    -1.00e+20         300   6.99e+03   -8.69e+01           4.4
    -3.00e+20         300   1.81e+04   -4.16e+01           3.8
```

Without the dopants' scattering, the mobility that it returned for the pure crystal is, in cm²/(V s):

```
    7.19     0.00     0.67
    0.00     6.83     0.00
    0.67     0.00     6.91
```

Its mean is 6.98, and a coarser mesh of 35×19×11 gives 7.44. Single entries are less sure, and any that symmetry forbids come from the mesh. By how much the mobility falls as each cause's rates rise, the scattering is 99% by polar optical phonons and 1% by sound waves' deformation of the bands. With a mass of 0.693 mₑ the time between collisions is τ = μm/e = 2.7 fs. The thermal speed √(3kT/m) is 1.4 Å/fs, so the free path is 3.9 Å. That is only a few atomic spacings, so band transport is doubtful here. AMSET's two meshes together took 1068 s on 16 CPUs (Intel Xeon).

| Electrons per cm³ | Fermi level into the band (eV) | μ xx | μ yy | μ zz | Mean μ | Mean without the dopants' scattering |
| --- | --- | --- | --- | --- | --- | --- |
| 3×10¹⁷ | −0.098 | 6.69 | 6.33 | 6.42 | 6.48 | 6.93 |
| 10¹⁸ | −0.066 | 6.36 | 6.01 | 6.12 | 6.17 | 6.84 |
| 3×10¹⁸ | −0.037 | 5.97 | 5.63 | 5.77 | 5.79 | 6.59 |
| 10¹⁹ | −0.001 | 5.44 | 5.06 | 5.29 | 5.26 | 5.97 |
| 3×10¹⁹ | +0.039 | 4.87 | 4.38 | 4.81 | 4.69 | 5.24 |
| 10²⁰ | +0.108 | 4.52 | 3.83 | 4.74 | 4.36 | 5.01 |
| 3×10²⁰ | +0.226 | 3.93 | 3.96 | 3.39 | 3.76 | 4.65 |

For electrons at 600 K the rates were summed on a 33×17×11 mesh. Its first doping is so light that it stands for the pure crystal, and a negative one means electrons. AMSET printed:

```
Average conductivity (σ), Seebeck (S) and mobility (μ) results:
  conc [cm⁻³]    temp [K]    σ [S/m]    S [µV/K]    μ [cm²/Vs]
-------------  ----------  ---------  ----------  ------------
    -1.00e+15         600   5.99e-02   -1.07e+03           2.5
    -3.00e+17         600   1.19e+01   -6.23e+02           2.5
    -1.00e+18         600   3.92e+01   -5.21e+02           2.4
    -3.00e+18         600   1.16e+02   -4.28e+02           2.4
    -1.00e+19         600   3.75e+02   -3.28e+02           2.3
    -3.00e+19         600   1.08e+03   -2.41e+02           2.3
    -1.00e+20         600   3.42e+03   -1.54e+02           2.1
    -3.00e+20         600   9.42e+03   -8.82e+01           2.0
```

Without the dopants' scattering, the mobility that it returned for the pure crystal is, in cm²/(V s):

```
    2.59     0.00     0.21
    0.00     2.36     0.00
    0.21     0.00     2.61
```

Its mean is 2.52, and a coarser mesh of 25×13×9 gives 2.65. By how much the mobility falls as each cause's rates rise, the scattering is 99% by polar optical phonons and 1% by sound waves' deformation of the bands. With a mass of 0.710 mₑ the time between collisions is τ = μm/e = 1.0 fs. The thermal speed √(3kT/m) is 2.0 Å/fs, so the free path is 2.0 Å. That is no more than an atomic spacing, so the Boltzmann equation has failed here, and the value shows only that the mobility is low. AMSET's two meshes together took 520 s on 16 CPUs (AMD EPYC).

| Electrons per cm³ | Fermi level into the band (eV) | μ xx | μ yy | μ zz | Mean μ | Mean without the dopants' scattering |
| --- | --- | --- | --- | --- | --- | --- |
| 3×10¹⁷ | −0.251 | 2.56 | 2.32 | 2.56 | 2.48 | 2.52 |
| 10¹⁸ | −0.189 | 2.53 | 2.30 | 2.53 | 2.45 | 2.51 |
| 3×10¹⁸ | −0.131 | 2.48 | 2.26 | 2.48 | 2.41 | 2.50 |
| 10¹⁹ | −0.066 | 2.41 | 2.19 | 2.41 | 2.34 | 2.46 |
| 3×10¹⁹ | −0.001 | 2.32 | 2.11 | 2.32 | 2.25 | 2.39 |
| 10²⁰ | +0.089 | 2.19 | 2.03 | 2.18 | 2.14 | 2.30 |
| 3×10²⁰ | +0.217 | 2.01 | 2.08 | 1.79 | 1.96 | 2.17 |

For electrons at 900 K the rates were summed on a 25×13×9 mesh. Its first doping is so light that it stands for the pure crystal, and a negative one means electrons. AMSET printed:

```
Average conductivity (σ), Seebeck (S) and mobility (μ) results:
  conc [cm⁻³]    temp [K]    σ [S/m]    S [µV/K]    μ [cm²/Vs]
-------------  ----------  ---------  ----------  ------------
    -1.00e+15         900   4.56e-02   -1.11e+03           1.6
    -3.00e+17         900   7.47e+00   -6.83e+02           1.6
    -1.00e+18         900   2.47e+01   -5.80e+02           1.5
    -3.00e+18         900   7.35e+01   -4.86e+02           1.5
    -1.00e+19         900   2.41e+02   -3.84e+02           1.5
    -3.00e+19         900   7.07e+02   -2.93e+02           1.5
    -1.00e+20         900   2.26e+03   -1.98e+02           1.4
    -3.00e+20         900   6.26e+03   -1.20e+02           1.3
    -1.00e+21         900   1.60e+04   -4.36e+01           1.0
```

Without the dopants' scattering, the mobility that it returned for the pure crystal is, in cm²/(V s):

```
    1.61     0.00     0.11
    0.00     1.53     0.00
    0.11     0.00     1.57
```

Its mean is 1.57, and a coarser mesh of 19×11×7 gives 1.67. By how much the mobility falls as each cause's rates rise, the scattering is 99% by polar optical phonons and 1% by sound waves' deformation of the bands. With a mass of 0.740 mₑ the time between collisions is τ = μm/e = 0.66 fs. The thermal speed √(3kT/m) is 2.4 Å/fs, so the free path is 1.6 Å. That is no more than an atomic spacing, so the Boltzmann equation has failed here, and the value shows only that the mobility is low. AMSET's two meshes together took 791 s on 16 CPUs (AMD EPYC).

| Electrons per cm³ | Fermi level into the band (eV) | μ xx | μ yy | μ zz | Mean μ | Mean without the dopants' scattering |
| --- | --- | --- | --- | --- | --- | --- |
| 3×10¹⁷ | −0.426 | 1.60 | 1.52 | 1.55 | 1.55 | 1.57 |
| 10¹⁸ | −0.332 | 1.59 | 1.51 | 1.53 | 1.54 | 1.57 |
| 3×10¹⁸ | −0.246 | 1.57 | 1.50 | 1.52 | 1.53 | 1.56 |
| 10¹⁹ | −0.151 | 1.55 | 1.47 | 1.49 | 1.50 | 1.56 |
| 3×10¹⁹ | −0.059 | 1.51 | 1.45 | 1.45 | 1.47 | 1.53 |
| 10²⁰ | +0.057 | 1.44 | 1.41 | 1.38 | 1.41 | 1.49 |
| 3×10²⁰ | +0.200 | 1.33 | 1.38 | 1.20 | 1.30 | 1.40 |
| 10²¹ | +0.454 | 1.09 | 0.998 | 0.897 | 0.996 | 1.11 |

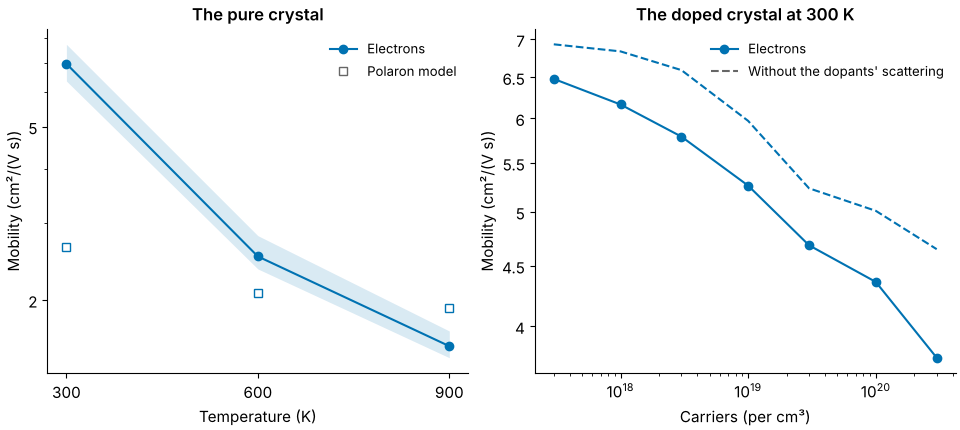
The mobility of electrons in K2Ca2Ge3F18 (F3-1), from the Boltzmann equation with calculated scattering rates. Lines are means over the three directions, and the shading on the left runs from the worst direction to the best. Open squares are the polaron model's values, which count polar phonons alone and keep the mass at 300 K. On the right each carrier comes from one singly charged dopant. The free path is too short for the Boltzmann equation for electrons at 600 and 900 K.

### Rates of scattering

A carrier can emit a polar phonon only once it has that much energy, so that rate steps up there. Dopants scatter slow carriers most.

At 300 K AMSET returned these rates for electrons, per ps, averaged over the states in each range of energy. The dopants' are for 10¹⁹ per cm³.

| Energy from the edge (eV) | States | Deformation | Dopants | Polar phonons |
| --- | --- | --- | --- | --- |
| 0.007 | 19 | 0.763 | 78.9 | 202 |
| 0.014 | 10 | 1.08 | 76.8 | 198 |
| 0.024 | 52 | 1.65 | 70.2 | 190 |
| 0.037 | 18 | 2.21 | 58.0 | 236 |
| 0.043 | 46 | 2.34 | 53.3 | 434 |
| 0.053 | 52 | 2.65 | 46.9 | 541 |
| 0.063 | 62 | 3.06 | 40.7 | 585 |
| 0.074 | 42 | 3.52 | 36.2 | 625 |
| 0.082 | 76 | 3.62 | 32.6 | 635 |
| 0.094 | 74 | 3.97 | 29.5 | 648 |
| 0.102 | 50 | 4.09 | 27.2 | 649 |
| 0.112 | 66 | 4.42 | 24.8 | 650 |
| 0.121 | 98 | 4.79 | 22.8 | 648 |
| 0.131 | 60 | 4.93 | 21.2 | 651 |
| 0.141 | 70 | 5.31 | 19.7 | 641 |
| 0.150 | 86 | 5.21 | 19.2 | 638 |
| 0.160 | 92 | 5.71 | 18.3 | 636 |
| 0.170 | 92 | 5.88 | 17.7 | 631 |
| 0.179 | 84 | 6.41 | 16.5 | 639 |
| 0.188 | 104 | 6.24 | 15.7 | 623 |
| 0.199 | 74 | 6.71 | 17.6 | 630 |
| 0.208 | 92 | 7.36 | 34.6 | 644 |
| 0.218 | 138 | 7.52 | 22.2 | 626 |
| 0.228 | 108 | 7.85 | 24.4 | 641 |

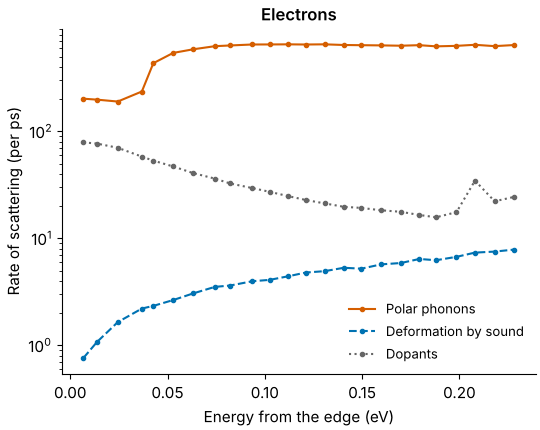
The rates at which electrons in K2Ca2Ge3F18 (F3-1) are scattered at 300 K, by cause, averaged over the states at each energy. The dopants' rate is for the doping that the table gives.

### The undoped crystal, and its dopants

A band holds carriers as N = 2(m kT/2πħ²)^(3/2) levels at its edge would, with m the density-of-states mass above. Heat then excites nᵢ = √(N_c N_v) exp(−E_g/2kT) of each kind. The gap is 7.121 + 5.738 = 12.859 eV, with the correction from the dielectric-dependent hybrid of r²SCAN, and is kept at its value for atoms at rest. Hybrids differ in how much exact exchange they mix in, and so in the gap. In the calculation of this polymorph's optics, HSE06 widens it by 8.636 − 7.062 = 1.574 eV. That would multiply nᵢ at 300 K by exp((5.738 − 1.574) eV/2kT), which is about 9.5×10³⁴, and shows how uncertain nᵢ is.

| T (K) | N_c (per cm³) | N_v (per cm³) | E_g/2kT | nᵢ (per cm³) | Fermi level above the valence top (eV) |
| --- | --- | --- | --- | --- | --- |
| 300 | 1.45×10¹⁹ | 1.46×10²¹ | 248.71 | 1.41×10⁻⁸⁸ | 6.489 |
| 600 | 4.20×10¹⁹ | 3.72×10²¹ | 124.35 | 3.90×10⁻³⁴ | 6.546 |
| 900 | 7.90×10¹⁹ | 6.06×10²¹ | 82.90 | 6.85×10⁻¹⁶ | 6.598 |

A singly charged acceptor that kept the band's shape would hold one of its holes as a hydrogen atom does. With the mean static permittivity of 5.902, it is bound by 13.606 eV × 24.9/5.902² = 9740 meV, at a radius of 0.529 Å × 5.902/24.9 = 0.13 Å. That is under 5 Å, too small for this picture, so the real level depends on the dopant and is likely to be deep.

A singly charged donor that kept the band's shape would hold one of its electrons as a hydrogen atom does. With the mean static permittivity of 5.902, it is bound by 13.606 eV × 0.693/5.902² = 271 meV, at a radius of 0.529 Å × 5.902/0.693 = 4.5 Å. That is under 5 Å, too small for this picture, so the real level depends on the dopant and is likely to be deep.

Doping fills the band, which moves the absorption edge up once the Fermi level is inside it, and the free carriers reflect light below their plasma energy ħ√((σ/τ)/(ε_vac ε∞)), where ε_vac is the vacuum's permittivity. Carriers with a mass over 3 are left out. With a mean ε∞ of 2.01, at 300 K:

| Carriers | Per cm³ | Fermi level into the band (eV) | Mean σ/τ (10¹⁶ S/(m s)) | Plasma energy (eV) |
| --- | --- | --- | --- | --- |
| electrons | 10¹⁸ | −0.069 | 4.06 | 0.0315 |
| electrons | 10¹⁹ | −0.003 | 40.5 | 0.0994 |
| electrons | 10²⁰ | +0.106 | 402 | 0.313 |
| electrons | 10²¹ | +0.473 | 3160 | 0.878 |

### The Hall effect

With one kind of carrier alone, a Hall measurement gives n/r in place of the carriers' density n. With one time between collisions, the factor r is 1 for a single parabolic band, and departs from it where bands are warped or where light and heavy carriers conduct together. The sums were taken on a mesh of 105×55×33. For each carrier, S is the sum of v²(−∂f/∂E) along an axis, in 1/mₑ, and A is that of the slopes times the band's curvature in the plane of two axes, in 1/mₑ². For a field along axis 3, r₃ = A₁₂/(S₁S₂), and likewise for the others. None is given where the carriers would have to move along an axis with a mass over 3, since they would hop. A time that changes with energy would raise r.

For electrons, axes 1, 2 and 3 lie along (−0.76, 0.00, −0.65), [0 −1 0] and (−0.65, 0.00, 0.76).

| T (K) | Per cm³ | S₁ | S₂ | S₃ | A₂₃ | A₁₃ | A₁₂ | r₁ | r₂ | r₃ |
| --- | --- | --- | --- | --- | --- | --- | --- | --- | --- | --- |
| 300 | 10¹⁷ | 1.595 | 1.385 | 1.349 | 1.861 | 2.097 | 2.212 | 1.00 | 0.98 | 1.00 |
| 300 | 10¹⁹ | 1.594 | 1.366 | 1.351 | 1.839 | 2.099 | 2.182 | 1.00 | 0.97 | 1.00 |
| 300 | 10²⁰ | 1.608 | 1.241 | 1.433 | 1.789 | 2.283 | 2.009 | 1.01 | 0.99 | 1.01 |
| 600 | 10¹⁷ | 1.553 | 1.309 | 1.362 | 1.783 | 2.106 | 2.041 | 1.00 | 1.00 | 1.00 |
| 600 | 10¹⁹ | 1.550 | 1.303 | 1.364 | 1.777 | 2.107 | 2.028 | 1.00 | 1.00 | 1.00 |
| 600 | 10²⁰ | 1.501 | 1.281 | 1.353 | 1.736 | 2.065 | 1.930 | 1.00 | 1.02 | 1.00 |
| 900 | 10¹⁷ | 1.458 | 1.292 | 1.306 | 1.696 | 1.953 | 1.900 | 1.01 | 1.03 | 1.01 |
| 900 | 10¹⁹ | 1.453 | 1.291 | 1.303 | 1.691 | 1.945 | 1.891 | 1.01 | 1.03 | 1.01 |
| 900 | 10²⁰ | 1.397 | 1.286 | 1.269 | 1.644 | 1.853 | 1.814 | 1.01 | 1.05 | 1.01 |

### Limits

A mass's error bar is its largest change when a tenth of the k-points is left out of the fit. An error bar on a value with calculated scattering is its change on a coarser mesh. That covers the sampling alone, and not the functional or the model. The electrons' coupling to polar phonons is α = 5.4, and AMSET's rates are only of the first order in it, so their mobility from the Boltzmann equation is rough. At 600 and 900 K the electrons' free path is no more than an atomic spacing, so the Boltzmann equation fails there, with all that rests on it. Two of the holes' bands meet within 0.1 eV of the edge. The series rounds such a crossing, which can move the mass by more than its error bar. No Boltzmann mobility is given for holes. The holes' conductivity mass is over 3 electron masses, so they would go only about an atomic spacing between collisions, and band transport doesn't describe them. Scattering by optical phonons' short-range forces, by other defects and by grain boundaries is left out, which makes a mobility too high. AMSET counts each collision with a polar phonon in full, though most only deflect a carrier slightly, which makes it too low. These mobilities are of carriers that stay in their bands. One that traps itself on a site hops in every direction, and its band's mobility then doesn't apply. AMSET can't tell whether that happens. Whether the crystal can be doped is a question for its defects.

## The gap against temperature of K2Ca2Ge3F18 in polymorph F3-1

Structure: F1-1 (P21/c), 50 atoms; these results are for that ordering alone

Atoms move even at 0 K, and that moves the band edges. The shift is found here by freezing the motion. In a supercell every phonon is given its root mean square amplitude at a temperature, with a random sign, and DFT gives the levels of that one arrangement. Each pattern of signs is calculated forward and reversed, which cancels every term that is odd in the displacements, and several patterns show how much is left of the cross terms between modes. The same signs serve at every temperature. Freezing the atoms is sound between levels that lie far more than a phonon's energy apart, and is rough for closer ones.

The levels are from VASP with r²SCAN+rVV10 at a cutoff of 500 eV. The density is summed at the one wave vector (¼, ¼, ¼) of the supercell, which can split degenerate levels a little, and the wave vectors of the band edges are added with no weight. The weighted point alone sets the Fermi level, so the occupations that VASP prints at the others mean nothing, and the edges are found by counting bands. Only differences from the same supercell at rest are used. A single edge's shift is measured from the cell's mean electrostatic potential, and only the gap's is free of that reference.

### The supercells and their phonons

A displaced supercell samples only the phonons whose waves fit it, so it should be wide in every direction. Among the multiples of the cell of its size, the roundest was taken, and a smaller one to show how much the size matters.

| Supercell | Atoms | Rows, in the cell's vectors | Lengths (Å) | Volume (Å³) |
| --- | --- | --- | --- | --- |
| Main | 150 | −1 −1 0; −2 1 0; 0 0 −1 | 10.40, 13.35, 15.66 | 2080 |
| Small | 50 | 1 0 0; 0 1 0; 0 0 1 | 4.83, 9.21, 15.66 | 693 |

The phonons come from PET-MAD, a potential learned from r²SCAN, which is the one meant here unless another is named, by displacements of 0.02 Å at DFT's lattice. Its atoms were first relaxed, and moved by at most 0.023 Å. The modes are then laid on DFT's own positions. The main supercell has 447 modes besides the translations, all real. Their frequencies in THz are:

```
1.24 1.24 1.34 1.41 1.44 1.47 1.50 1.50 1.50 1.58 1.67 1.67 1.68 1.68 1.71 1.79
1.81 1.81 1.89 1.89 2.02 2.04 2.04 2.05 2.06 2.06 2.15 2.18 2.18 2.22 2.22 2.33
2.33 2.34 2.34 2.38 2.38 2.39 2.45 2.48 2.48 2.57 2.57 2.57 2.58 2.59 2.61 2.61
2.72 2.72 2.79 2.79 2.90 2.90 2.90 2.91 2.94 2.96 2.96 2.97 3.00 3.00 3.03 3.04
3.06 3.06 3.08 3.08 3.10 3.10 3.11 3.14 3.21 3.21 3.25 3.25 3.26 3.30 3.36 3.37
3.40 3.40 3.46 3.46 3.52 3.52 3.56 3.59 3.60 3.60 3.66 3.66 3.66 3.66 3.67 3.81
3.81 3.82 3.84 3.84 3.94 3.94 3.97 4.00 4.00 4.02 4.02 4.05 4.05 4.17 4.18 4.18
4.25 4.25 4.28 4.28 4.28 4.34 4.41 4.41 4.41 4.47 4.47 4.49 4.50 4.50 4.55 4.55
4.55 4.71 4.71 4.77 4.77 4.81 4.82 4.91 4.93 4.93 4.97 4.97 4.99 5.74 5.74 5.76
5.76 5.91 5.91 5.92 5.95 5.98 6.00 6.00 6.03 6.03 6.08 6.10 6.10 6.17 6.17 6.20
6.20 6.29 6.29 6.31 6.31 6.34 6.34 6.38 6.38 6.39 6.39 6.39 6.42 6.46 6.48 6.51
6.51 6.54 6.60 6.62 6.62 6.66 6.74 6.74 6.77 6.78 6.78 6.79 6.83 6.83 6.85 6.92
6.92 6.97 6.97 6.98 7.05 7.05 7.29 7.29 7.32 7.33 7.33 7.37 7.37 7.52 7.52 7.55
7.55 7.59 7.70 7.71 7.79 7.84 7.84 7.88 7.88 7.91 8.06 8.16 8.25 8.25 8.34 8.34
8.40 8.41 8.48 8.48 8.49 8.49 8.69 8.86 8.86 8.87 8.87 8.93 8.93 8.95 8.95 9.12
9.18 9.21 9.23 9.31 9.33 9.33 9.34 9.34 9.38 9.40 9.47 9.52 9.52 9.54 9.54 9.54
9.57 9.57 9.58 9.64 9.68 9.68 9.69 9.75 9.78 9.79 9.79 9.84 9.84 9.93 9.93 9.93
9.96 9.97 10.02 10.02 10.04 10.07 10.07 10.14 10.14 10.15 10.26 10.33 10.33 10.38 10.38 10.39
10.43 10.54 10.56 10.56 10.63 10.70 10.70 10.74 10.74 10.77 10.77 10.84 10.84 10.90 10.90 10.93
11.02 11.09 11.12 11.12 11.16 11.17 11.17 11.20 11.20 11.20 11.24 11.24 11.26 11.26 11.31 11.31
11.40 11.42 11.57 11.57 11.59 11.66 11.66 11.69 11.75 11.75 11.84 11.84 11.84 11.86 11.93 11.93
12.07 12.07 12.43 13.67 13.69 13.77 13.77 13.79 13.84 13.84 13.88 13.88 13.94 13.94 13.98 14.41
14.43 14.43 14.47 14.49 14.49 14.49 14.51 14.67 14.73 14.75 14.75 14.89 14.89 14.96 14.96 15.01
15.01 15.04 15.07 15.18 15.18 15.27 15.27 16.99 17.01 17.03 17.04 17.25 17.25 17.27 17.27 17.42
17.42 17.48 17.48 17.52 17.53 17.55 17.55 17.66 17.66 17.73 17.73 17.74 17.87 17.87 17.93 18.09
18.09 18.15 18.17 18.17 18.27 18.27 18.28 18.34 18.39 18.39 18.51 18.51 18.60 18.60 18.63 18.63
18.69 18.69 18.71 18.72 18.73 18.76 18.76 18.78 18.80 18.83 18.83 18.92 18.93 18.93 19.07 19.07
19.11 19.14 19.23 19.30 19.30 19.33 19.33 19.37 19.55 19.55 19.70 19.84 19.85 19.85 19.89
```

A mode of angular frequency ω has the mean square amplitude σ² = (ħ/2ω) coth(ħω/2kT), in coordinates weighted by the square root of the mass. Summed over the modes, that gives each element's root mean square displacement along one axis, in pm:

| T (K) | F | K | Ca | Ge |
| --- | --- | --- | --- | --- |
| 0 | 6.5 | 6.5 | 4.7 | 3.7 |
| 75 | 7.5 | 7.9 | 5.1 | 4.5 |
| 150 | 9.3 | 10.3 | 6.1 | 5.8 |
| 300 | 12.4 | 14.2 | 8.1 | 8.0 |
| 600 | 17.3 | 20.0 | 11.3 | 11.1 |

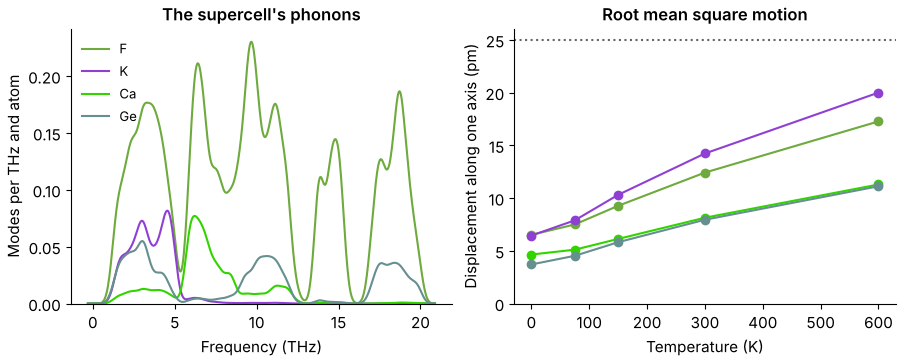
The phonons from which the supercell of 150 atoms is displaced, divided among the elements by their shares of each mode's kinetic energy (left), and each element's harmonic motion (right). Temperatures at which any element passes the dotted line aren't used.

Harmonic motion is taken as a guide only up to 25 pm, and the supercells are displaced as at 0, 300 and 600 K.

### The main supercell, of 150 atoms

At rest its 1236 electrons fill 618 bands. VASP's settings, its cycles and its levels round the gap were:

```
ENCUT = 500
EDIFF = 4.4999999999999996e-05
NBANDS = 753
ISMEAR = 0
SIGMA = 0.02
METAGGA = R2SCAN
LUSE_VDW = True
BPARAM = 11.95
CPARAM = 0.0093
ISYM = -1
```

```
       N       E                     dE             d eps       ncg     rms          rms(c)
DAV:   1    -0.126767888059E+04   -0.12677E+04   -0.29822E+01  4215   0.177E+01    0.509E+00
DAV:   2    -0.126752716000E+04    0.15172E+00   -0.34986E+00  5160   0.866E+00    0.480E+00
DAV:   3    -0.126753505599E+04   -0.78960E-02   -0.49549E-01  5130   0.203E+00    0.491E+00
DAV:   4    -0.126754894834E+04   -0.13892E-01   -0.43116E-02  5055   0.134E+00    0.317E+00
DAV:   5    -0.126751866404E+04    0.30284E-01   -0.14018E-01  4680   0.104E+00    0.318E+00
DAV:   6    -0.126752110931E+04   -0.24453E-02   -0.19321E-02  5205   0.556E-01    0.155E+00
DAV:   7    -0.126752146416E+04   -0.35485E-03   -0.26488E-03  4800   0.137E-01    0.140E+00
DAV:   8    -0.126752154765E+04   -0.83490E-04   -0.22395E-04  3105   0.407E-02    0.137E+00
DAV:   9    -0.126752155875E+04   -0.11099E-04   -0.21289E-05  2340   0.202E-02    0.137E+00
DAV:  10    -0.126752224064E+04   -0.68189E-03   -0.24844E-03  4395   0.360E-01    0.394E-01
DAV:  11    -0.126752212557E+04    0.11508E-03   -0.40687E-04  3255   0.228E-01    0.262E-01
DAV:  12    -0.126752202396E+04    0.10161E-03   -0.60471E-04  4365   0.117E-01    0.195E-01
DAV:  13    -0.126752209048E+04   -0.66526E-04   -0.95932E-05  2400   0.377E-02    0.188E-01
DAV:  14    -0.126752208753E+04    0.29524E-05   -0.20186E-05  1980   0.155E-02
   1 F= -.12675221E+04 E0= -.12675221E+04  d E =-.764672E-30
```

```
 k-point     2 :       0.0000    0.0000    0.0000
  band No.  band energies     occupation
    613      -1.8606      2.00000
    614      -1.8605      2.00000
    615      -1.8523      2.00000
    616      -1.8464      2.00000
    617      -1.7987      2.00000
    618      -1.7886      2.00000
    619       5.2727      0.00000
    620       6.0130      0.00000
    621       6.0371      0.00000
    622       6.2536      0.00000
    623       6.2536      0.00000
    624       6.4158      0.00000
```
The first 12 valence levels, from the gap outwards: −1.7886 −1.7987 −1.8464 −1.8523 −1.8605 −1.8606 −1.8696 −1.8696 −1.8911 −1.8911 −1.8986 −1.8986

In the supercell's zone the valence edge lies at Γ, and the conduction edge at Γ. The gap at rest is 5.2727 − (−1.7886) = 7.0613 eV, the energy is −1267.5221 eV, and the root mean square force 0.009 eV/Å.

Vibrations mix levels that are closer than a phonon's energy, which here reaches 82 meV. So each edge is followed as the mean of a group of levels, cut off at the widest spacing that starts within 82 meV of the edge and ends beyond 35 meV. That is the mean of 2 levels within 0.010 eV for the valence edge, at −1.7936 eV, and one level for the conduction edge, at 5.2727 eV. Their separation at rest is 7.0663 eV, and its change is taken as the gap's shift.

#### Main supercell at 0 K

Pattern 1, forward: 12 cycles, energy −1263.3359 eV, root mean square force 0.601 eV/Å.

```
 k-point     2 :       0.0000    0.0000    0.0000
  band No.  band energies     occupation
    613      -1.6915      2.00000
    614      -1.6885      2.00000
    615      -1.6736      2.00000
    616      -1.6486      2.00000
    617      -1.6333      2.00000
    618      -1.5492      2.00000
    619       4.9727      0.00000
    620       5.3884      0.00000
    621       5.6710      0.00000
    622       5.7281      0.00000
    623       5.9002      0.00000
    624       5.9661      0.00000
```
The first 12 valence levels, from the gap outwards: −1.5492 −1.6333 −1.6486 −1.6736 −1.6885 −1.6915 −1.7292 −1.7395 −1.7483 −1.7663 −1.8041 −1.8092

Pattern 1, reversed: 12 cycles, energy −1263.2000 eV, root mean square force 0.674 eV/Å.

```
 k-point     2 :       0.0000    0.0000    0.0000
  band No.  band energies     occupation
    613      -1.5692      2.00000
    614      -1.5610      2.00000
    615      -1.5524      2.00000
    616      -1.5104      2.00000
    617      -1.4920      2.00000
    618      -1.4294      2.00000
    619       5.2289      0.00000
    620       5.8444      0.00000
    621       5.8843      0.00000
    622       6.0764      0.00000
    623       6.1100      0.00000
    624       6.2825      0.00000
```
The first 12 valence levels, from the gap outwards: −1.4294 −1.4920 −1.5104 −1.5524 −1.5610 −1.5692 −1.6167 −1.6312 −1.7044 −1.7207 −1.7272 −1.7543

Pattern 2, forward: 12 cycles, energy −1263.1908 eV, root mean square force 0.657 eV/Å.

```
 k-point     2 :       0.0000    0.0000    0.0000
  band No.  band energies     occupation
    613      -1.6108      2.00000
    614      -1.5976      2.00000
    615      -1.5948      2.00000
    616      -1.5512      2.00000
    617      -1.4406      2.00000
    618      -1.4239      2.00000
    619       5.1196      0.00000
    620       5.6498      0.00000
    621       5.6833      0.00000
    622       5.9509      0.00000
    623       6.0461      0.00000
    624       6.0816      0.00000
```
The first 12 valence levels, from the gap outwards: −1.4239 −1.4406 −1.5512 −1.5948 −1.5976 −1.6108 −1.6817 −1.7164 −1.7225 −1.7354 −1.7399 −1.7667

Pattern 2, reversed: 12 cycles, energy −1263.3373 eV, root mean square force 0.603 eV/Å.

```
 k-point     2 :       0.0000    0.0000    0.0000
  band No.  band energies     occupation
    613      -1.6790      2.00000
    614      -1.6422      2.00000
    615      -1.6392      2.00000
    616      -1.5984      2.00000
    617      -1.5606      2.00000
    618      -1.5159      2.00000
    619       4.9780      0.00000
    620       5.3573      0.00000
    621       5.6858      0.00000
    622       5.8619      0.00000
    623       5.9713      0.00000
    624       6.0835      0.00000
```
The first 12 valence levels, from the gap outwards: −1.5159 −1.5606 −1.5984 −1.6392 −1.6422 −1.6790 −1.6970 −1.7088 −1.7321 −1.7404 −1.7653 −1.7682

Pattern 3, forward: 13 cycles, energy −1263.2639 eV, root mean square force 0.665 eV/Å.

```
 k-point     2 :       0.0000    0.0000    0.0000
  band No.  band energies     occupation
    613      -1.6164      2.00000
    614      -1.5924      2.00000
    615      -1.5675      2.00000
    616      -1.5579      2.00000
    617      -1.4706      2.00000
    618      -1.4210      2.00000
    619       5.1166      0.00000
    620       5.5984      0.00000
    621       5.7298      0.00000
    622       5.9262      0.00000
    623       5.9640      0.00000
    624       6.1272      0.00000
```
The first 12 valence levels, from the gap outwards: −1.4210 −1.4706 −1.5579 −1.5675 −1.5924 −1.6164 −1.6544 −1.6746 −1.6866 −1.7090 −1.7161 −1.7457

Pattern 3, reversed: 12 cycles, energy −1263.2601 eV, root mean square force 0.669 eV/Å.

```
 k-point     2 :       0.0000    0.0000    0.0000
  band No.  band energies     occupation
    613      -1.6799      2.00000
    614      -1.6192      2.00000
    615      -1.6127      2.00000
    616      -1.5195      2.00000
    617      -1.4557      2.00000
    618      -1.4126      2.00000
    619       5.1256      0.00000
    620       5.7094      0.00000
    621       5.8373      0.00000
    622       5.9126      0.00000
    623       6.0200      0.00000
    624       6.0707      0.00000
```
The first 12 valence levels, from the gap outwards: −1.4126 −1.4557 −1.5195 −1.6127 −1.6192 −1.6799 −1.7060 −1.7085 −1.7282 −1.7374 −1.7465 −1.7682

| Pattern | Separation, forward (eV) | Reversed (eV) | Their mean (eV) | Less that at rest (meV) | Valence edge's shift (meV) | Conduction edge's shift (meV) |
| --- | --- | --- | --- | --- | --- | --- |
| 1 | 6.5640 | 6.6896 | 6.6268 | −439.6 | +267.7 | −171.9 |
| 2 | 6.5518 | 6.5162 | 6.5340 | −532.3 | +308.4 | −223.9 |
| 3 | 6.5624 | 6.5598 | 6.5611 | −505.3 | +353.7 | −151.6 |

The mean shift of the gap is −492.4 meV, with a standard error of 27.5 meV over the 3 patterns.

#### Main supercell at 300 K

Pattern 1, forward: 12 cycles, energy −1260.2913 eV, root mean square force 0.673 eV/Å.

```
 k-point     2 :       0.0000    0.0000    0.0000
  band No.  band energies     occupation
    613      -1.6253      2.00000
    614      -1.6131      2.00000
    615      -1.6046      2.00000
    616      -1.5695      2.00000
    617      -1.5658      2.00000
    618      -1.4862      2.00000
    619       4.8734      0.00000
    620       5.2888      0.00000
    621       5.5488      0.00000
    622       5.6070      0.00000
    623       5.7626      0.00000
    624       5.8131      0.00000
```
The first 12 valence levels, from the gap outwards: −1.4862 −1.5658 −1.5695 −1.6046 −1.6131 −1.6253 −1.6544 −1.6706 −1.6880 −1.6931 −1.7267 −1.7282

Pattern 1, reversed: 12 cycles, energy −1260.2629 eV, root mean square force 0.743 eV/Å.

```
 k-point     2 :       0.0000    0.0000    0.0000
  band No.  band energies     occupation
    613      -1.5360      2.00000
    614      -1.5238      2.00000
    615      -1.4569      2.00000
    616      -1.4528      2.00000
    617      -1.4043      2.00000
    618      -1.3670      2.00000
    619       5.1219      0.00000
    620       5.6844      0.00000
    621       5.7405      0.00000
    622       5.9158      0.00000
    623       5.9697      0.00000
    624       6.1300      0.00000
```
The first 12 valence levels, from the gap outwards: −1.3670 −1.4043 −1.4528 −1.4569 −1.5238 −1.5360 −1.5406 −1.5938 −1.6013 −1.6184 −1.6669 −1.6813

Pattern 2, forward: 12 cycles, energy −1260.2545 eV, root mean square force 0.726 eV/Å.

```
 k-point     2 :       0.0000    0.0000    0.0000
  band No.  band energies     occupation
    613      -1.5181      2.00000
    614      -1.5037      2.00000
    615      -1.4483      2.00000
    616      -1.4320      2.00000
    617      -1.3271      2.00000
    618      -1.2291      2.00000
    619       5.0322      0.00000
    620       5.5463      0.00000
    621       5.5693      0.00000
    622       5.8354      0.00000
    623       5.8871      0.00000
    624       6.0002      0.00000
```
The first 12 valence levels, from the gap outwards: −1.2291 −1.3271 −1.4320 −1.4483 −1.5037 −1.5181 −1.5621 −1.5740 −1.5846 −1.6173 −1.6289 −1.6913

Pattern 2, reversed: 13 cycles, energy −1260.4582 eV, root mean square force 0.674 eV/Å.

```
 k-point     2 :       0.0000    0.0000    0.0000
  band No.  band energies     occupation
    613      -1.5975      2.00000
    614      -1.5519      2.00000
    615      -1.5470      2.00000
    616      -1.5016      2.00000
    617      -1.4769      2.00000
    618      -1.3666      2.00000
    619       4.8625      0.00000
    620       5.2339      0.00000
    621       5.5434      0.00000
    622       5.7705      0.00000
    623       5.8306      0.00000
    624       5.9505      0.00000
```
The first 12 valence levels, from the gap outwards: −1.3666 −1.4769 −1.5016 −1.5470 −1.5519 −1.5975 −1.6226 −1.6335 −1.6422 −1.6670 −1.6845 −1.6956

Pattern 3, forward: 12 cycles, energy −1260.2949 eV, root mean square force 0.734 eV/Å.

```
 k-point     2 :       0.0000    0.0000    0.0000
  band No.  band energies     occupation
    613      -1.5488      2.00000
    614      -1.4820      2.00000
    615      -1.4394      2.00000
    616      -1.3983      2.00000
    617      -1.2927      2.00000
    618      -1.2551      2.00000
    619       4.9018      0.00000
    620       5.2688      0.00000
    621       5.6166      0.00000
    622       5.7367      0.00000
    623       5.8453      0.00000
    624       5.9856      0.00000
```
The first 12 valence levels, from the gap outwards: −1.2551 −1.2927 −1.3983 −1.4394 −1.4820 −1.5488 −1.5554 −1.6151 −1.6256 −1.6406 −1.6567 −1.6784

Pattern 3, reversed: 13 cycles, energy −1260.1130 eV, root mean square force 0.738 eV/Å.

```
 k-point     2 :       0.0000    0.0000    0.0000
  band No.  band energies     occupation
    613      -1.4806      2.00000
    614      -1.4674      2.00000
    615      -1.4300      2.00000
    616      -1.3379      2.00000
    617      -1.3015      2.00000
    618      -1.2389      2.00000
    619       5.0132      0.00000
    620       5.5509      0.00000
    621       5.6989      0.00000
    622       5.7585      0.00000
    623       5.9017      0.00000
    624       5.9735      0.00000
```
The first 12 valence levels, from the gap outwards: −1.2389 −1.3015 −1.3379 −1.4300 −1.4674 −1.4806 −1.5046 −1.5818 −1.6206 −1.6325 −1.6530 −1.6633

| Pattern | Separation, forward (eV) | Reversed (eV) | Their mean (eV) | Less that at rest (meV) | Valence edge's shift (meV) | Conduction edge's shift (meV) |
| --- | --- | --- | --- | --- | --- | --- |
| 1 | 6.3994 | 6.5076 | 6.4535 | −612.9 | +337.8 | −275.1 |
| 2 | 6.3103 | 6.2843 | 6.2973 | −769.1 | +443.7 | −325.4 |
| 3 | 6.1757 | 6.2834 | 6.2295 | −836.8 | +521.6 | −315.2 |

The mean shift of the gap is −739.6 meV, with a standard error of 66.3 meV over the 3 patterns.

#### Main supercell at 600 K

Pattern 1, forward: 12 cycles, energy −1254.5264 eV, root mean square force 0.858 eV/Å.

```
 k-point     2 :       0.0000    0.0000    0.0000
  band No.  band energies     occupation
    613      -1.4720      2.00000
    614      -1.4557      2.00000
    615      -1.4499      2.00000
    616      -1.4267      2.00000
    617      -1.3937      2.00000
    618      -1.3210      2.00000
    619       4.6541      0.00000
    620       5.0110      0.00000
    621       5.2900      0.00000
    622       5.3574      0.00000
    623       5.5140      0.00000
    624       5.5517      0.00000
```
The first 12 valence levels, from the gap outwards: −1.3210 −1.3937 −1.4267 −1.4499 −1.4557 −1.4720 −1.5007 −1.5113 −1.5370 −1.5437 −1.5751 −1.6016

Pattern 1, reversed: 12 cycles, energy −1254.5588 eV, root mean square force 0.946 eV/Å.

```
 k-point     2 :       0.0000    0.0000    0.0000
  band No.  band energies     occupation
    613      -1.3772      2.00000
    614      -1.3551      2.00000
    615      -1.2871      2.00000
    616      -1.2791      2.00000
    617      -1.2567      2.00000
    618      -1.1578      2.00000
    619       4.9257      0.00000
    620       5.3660      0.00000
    621       5.5281      0.00000
    622       5.6593      0.00000
    623       5.7248      0.00000
    624       5.8762      0.00000
```
The first 12 valence levels, from the gap outwards: −1.1578 −1.2567 −1.2791 −1.2871 −1.3551 −1.3772 −1.4046 −1.4223 −1.4766 −1.4889 −1.5249 −1.5548

Pattern 2, forward: 12 cycles, energy −1254.5904 eV, root mean square force 0.933 eV/Å.

```
 k-point     2 :       0.0000    0.0000    0.0000
  band No.  band energies     occupation
    613      -1.3186      2.00000
    614      -1.2932      2.00000
    615      -1.2653      2.00000
    616      -1.1971      2.00000
    617      -1.1457      2.00000
    618      -0.9247      2.00000
    619       4.8510      0.00000
    620       5.3015      0.00000
    621       5.3249      0.00000
    622       5.5562      0.00000
    623       5.6896      0.00000
    624       5.7144      0.00000
```
The first 12 valence levels, from the gap outwards: −0.9247 −1.1457 −1.1971 −1.2653 −1.2932 −1.3186 −1.3248 −1.3523 −1.4001 −1.4169 −1.4833 −1.5427

Pattern 2, reversed: 12 cycles, energy −1255.0185 eV, root mean square force 0.855 eV/Å.

```
 k-point     2 :       0.0000    0.0000    0.0000
  band No.  band energies     occupation
    613      -1.4419      2.00000
    614      -1.3888      2.00000
    615      -1.3860      2.00000
    616      -1.3410      2.00000
    617      -1.3128      2.00000
    618      -1.1373      2.00000
    619       4.5981      0.00000
    620       4.9581      0.00000
    621       5.2546      0.00000
    622       5.5341      0.00000
    623       5.6155      0.00000
    624       5.6622      0.00000
```
The first 12 valence levels, from the gap outwards: −1.1373 −1.3128 −1.3410 −1.3860 −1.3888 −1.4419 −1.4670 −1.4864 −1.4999 −1.5087 −1.5363 −1.5392

Pattern 3, forward: 14 cycles, energy −1254.6613 eV, root mean square force 0.928 eV/Å.

```
 k-point     2 :       0.0000    0.0000    0.0000
  band No.  band energies     occupation
    613      -1.3398      2.00000
    614      -1.2785      2.00000
    615      -1.2476      2.00000
    616      -1.1665      2.00000
    617      -1.0295      2.00000
    618      -0.9877      2.00000
    619       4.4128      0.00000
    620       4.9263      0.00000
    621       5.3356      0.00000
    622       5.4627      0.00000
    623       5.6288      0.00000
    624       5.6956      0.00000
```
The first 12 valence levels, from the gap outwards: −0.9877 −1.0295 −1.1665 −1.2476 −1.2785 −1.3398 −1.3893 −1.4366 −1.4698 −1.4856 −1.5070 −1.5138

Pattern 3, reversed: 12 cycles, energy −1253.7938 eV, root mean square force 0.951 eV/Å.

```
 k-point     2 :       0.0000    0.0000    0.0000
  band No.  band energies     occupation
    613      -1.2484      2.00000
    614      -1.1809      2.00000
    615      -1.1152      2.00000
    616      -1.0315      2.00000
    617      -0.9473      2.00000
    618      -0.8357      2.00000
    619       4.8108      0.00000
    620       5.2369      0.00000
    621       5.3986      0.00000
    622       5.5357      0.00000
    623       5.6735      0.00000
    624       5.7072      0.00000
```
The first 12 valence levels, from the gap outwards: −0.8357 −0.9473 −1.0315 −1.1152 −1.1809 −1.2484 −1.2678 −1.3647 −1.4619 −1.4675 −1.4721 −1.4984

| Pattern | Separation, forward (eV) | Reversed (eV) | Their mean (eV) | Less that at rest (meV) | Valence edge's shift (meV) | Conduction edge's shift (meV) |
| --- | --- | --- | --- | --- | --- | --- |
| 1 | 6.0114 | 6.1330 | 6.0722 | −994.1 | +511.4 | −482.8 |
| 2 | 5.8862 | 5.8232 | 5.8547 | −1211.7 | +663.5 | −548.2 |
| 3 | 5.4214 | 5.7023 | 5.5618 | −1504.5 | +843.6 | −660.9 |

The mean shift of the gap is −1236.8 meV, with a standard error of 147.9 meV over the 3 patterns.

### The small supercell, of 50 atoms

At rest its 412 electrons fill 206 bands. VASP's settings, its cycles and its levels round the gap were:

```
ENCUT = 500
EDIFF = 1.4999999999999999e-05
NBANDS = 251
ISMEAR = 0
SIGMA = 0.02
METAGGA = R2SCAN
LUSE_VDW = True
BPARAM = 11.95
CPARAM = 0.0093
ISYM = -1
```

```
       N       E                     dE             d eps       ncg     rms          rms(c)
DAV:   1    -0.422564398905E+03   -0.42256E+03   -0.91857E+00  1485   0.190E+01    0.426E+00
DAV:   2    -0.422553400749E+03    0.10998E-01   -0.85161E-01  1770   0.505E+00    0.384E+00
DAV:   3    -0.422541976721E+03    0.11424E-01   -0.10346E-01  1725   0.166E+00    0.236E+00
DAV:   4    -0.422543503969E+03   -0.15272E-02   -0.18049E-02  1665   0.878E-01    0.633E-01
DAV:   5    -0.422543163149E+03    0.34082E-03   -0.50618E-03  1905   0.525E-01    0.162E-01
DAV:   6    -0.422543459333E+03   -0.29618E-03   -0.17223E-03  1935   0.185E-01    0.162E-01
DAV:   7    -0.422543545619E+03   -0.86287E-04   -0.14058E-04  1170   0.586E-02    0.947E-02
DAV:   8    -0.422543548516E+03   -0.28964E-05   -0.32362E-05   960   0.563E-02    0.196E-02
DAV:   9    -0.422543539081E+03    0.94347E-05   -0.15644E-05   810   0.370E-02    0.157E-02
DAV:  10    -0.422543540155E+03   -0.10743E-05   -0.87924E-06   720   0.188E-02    0.115E-02
DAV:  11    -0.422543535869E+03    0.42867E-05   -0.55942E-06   705   0.218E-02    0.565E-03
DAV:  12    -0.422543534032E+03    0.18370E-05   -0.41728E-06   690   0.126E-02
   1 F= -.42254353E+03 E0= -.42254353E+03  d E =-.158912E-18
```

```
 k-point     2 :       0.0000    0.0000    0.0000
  band No.  band energies     occupation
    201      -1.9693      2.00000
    202      -1.9684      2.00000
    203      -1.8506      2.00000
    204      -1.8446      2.00000
    205      -1.7971      2.00000
    206      -1.7870      2.00000
    207       5.2756      0.00000
    208       6.0159      0.00000
    209       6.0387      0.00000
    210       6.6518      0.00000
    211       6.6836      0.00000
    212       6.8051      0.00000
```

In the supercell's zone the valence edge lies at Γ, and the conduction edge at Γ. The gap at rest is 5.2756 − (−1.7870) = 7.0626 eV, the energy is −422.5435 eV, and the root mean square force 0.015 eV/Å.

Vibrations mix levels that are closer than a phonon's energy, which here reaches 82 meV. So each edge is followed as the mean of a group of levels, cut off at the widest spacing that starts within 82 meV of the edge and ends beyond 35 meV. That is the mean of 4 levels within 0.064 eV for the valence edge, at −1.8198 eV, and one level for the conduction edge, at 5.2756 eV. Their separation at rest is 7.0954 eV, and its change is taken as the gap's shift.

#### Small supercell at 300 K

Pattern 1, forward: 12 cycles, energy −420.0364 eV, root mean square force 0.739 eV/Å.

```
 k-point     2 :       0.0000    0.0000    0.0000
  band No.  band energies     occupation
    201      -1.7563      2.00000
    202      -1.7505      2.00000
    203      -1.5351      2.00000
    204      -1.3742      2.00000
    205      -1.1700      2.00000
    206      -1.0476      1.99465
    207       5.0145      0.00000
    208       5.5457      0.00000
    209       6.1551      0.00000
    210       6.3273      0.00000
    211       6.8080      0.00000
    212       7.1412      0.00000
```

Pattern 1, reversed: 12 cycles, energy −420.1393 eV, root mean square force 0.705 eV/Å.

```
 k-point     2 :       0.0000    0.0000    0.0000
  band No.  band energies     occupation
    201      -1.7444      2.00000
    202      -1.7189      2.00000
    203      -1.6808      2.00000
    204      -1.4522      2.00000
    205      -1.4122      2.00000
    206      -1.3449      2.00000
    207       4.7977      0.00000
    208       5.3936      0.00000
    209       5.5258      0.00000
    210       5.9351      0.00000
    211       6.1501      0.00000
    212       6.7766      0.00000
```

Pattern 2, forward: 12 cycles, energy −419.9746 eV, root mean square force 0.760 eV/Å.

```
 k-point     2 :       0.0000    0.0000    0.0000
  band No.  band energies     occupation
    201      -1.8004      2.00000
    202      -1.7796      2.00000
    203      -1.7113      2.00000
    204      -1.6182      2.00000
    205      -1.6053      2.00000
    206      -1.4680      2.00000
    207       5.0313      0.00000
    208       5.5476      0.00000
    209       5.9488      0.00000
    210       6.2672      0.00000
    211       6.3717      0.00000
    212       6.7110      0.00000
```

Pattern 2, reversed: 16 cycles, energy −420.2375 eV, root mean square force 0.653 eV/Å.

```
 k-point     2 :       0.0000    0.0000    0.0000
  band No.  band energies     occupation
    201      -1.7163      2.00000
    202      -1.5958      2.00000
    203      -1.5664      2.00000
    204      -1.4986      2.00000
    205      -1.4529      2.00000
    206      -1.2750      2.00000
    207       4.8996      0.00000
    208       5.4263      0.00000
    209       5.7133      0.00000
    210       6.3013      0.00000
    211       6.3603      0.00000
    212       6.9433      0.00000
```

| Pattern | Separation, forward (eV) | Reversed (eV) | Their mean (eV) | Less that at rest (meV) | Valence edge's shift (meV) | Conduction edge's shift (meV) |
| --- | --- | --- | --- | --- | --- | --- |
| 1 | 6.2962 | 6.2702 | 6.2832 | −812.2 | +442.7 | −369.5 |
| 2 | 6.6320 | 6.3478 | 6.4899 | −605.5 | +295.4 | −310.1 |

The mean shift of the gap is −708.9 meV, with a standard error of 103.3 meV over the 2 patterns.

### Wider groups of levels

Displacements also make the edge's levels repel those a little further out. That narrows the gap in the real crystal too, but a supercell holds only a few of those levels, and one that happens to lie close can push far too hard. In a flat band the outermost level is also just that of the site which the displacements favour most. The mean of a wider group, cut off at the widest spacing between 0.15 and 0.35 eV from the edge, has none of these effects among its own levels, real or not, though it keeps those with deeper ones, and may take in other bands that move differently. Its difference from the edge's own shift is counted as an error. In the main supercell the wide groups have 12 and 1 of the valence and conduction levels, whose means lie 7.1332 eV apart at rest. In the small supercell the wide groups have 4 and 1 of the valence and conduction levels, whose means lie 7.0954 eV apart at rest.

| Supercell | T (K) | Pattern | Separation, forward (eV) | Reversed (eV) | Their mean less that at rest (meV) |
| --- | --- | --- | --- | --- | --- |
| Main | 0 | 1 | 6.6795 | 6.8346 | −376.1 |
| Main | 0 | 2 | 6.7514 | 6.6486 | −433.2 |
| Main | 0 | 3 | 6.7343 | 6.7668 | −382.6 |
| Main | 300 | 1 | 6.5089 | 6.6588 | −549.3 |
| Main | 300 | 2 | 6.5419 | 6.4447 | −639.9 |
| Main | 300 | 3 | 6.4175 | 6.5059 | −671.5 |
| Main | 600 | 1 | 6.1365 | 6.3078 | −911.0 |
| Main | 600 | 2 | 6.1564 | 6.0185 | −1045.7 |
| Main | 600 | 3 | 5.7338 | 6.0518 | −1240.4 |
| Small | 300 | 1 | 6.2962 | 6.2702 | −812.2 |
| Small | 300 | 2 | 6.6320 | 6.3478 | −605.5 |

### The amplitudes against DFT's forces

The displaced supercells also test the amplitudes. DFT's forces F do the work W = −F·u against the displacements u, which for harmonic motion is twice the energy E above rest. So 2E − W/2 is the quadratic part of DFT's energy, which should equal the potential's harmonic energy, and W/2 − E is the quartic part.

| T (K) | Pattern | Potential's harmonic energy (eV) | E, mean of the pair (eV) | W, mean of the pair (eV) | Quadratic part (eV) | Quartic part (eV) |
| --- | --- | --- | --- | --- | --- | --- |
| 0 | 1 | 4.181 | 4.254 | 8.550 | 4.233 | 0.021 |
| 0 | 2 | 4.181 | 4.258 | 8.557 | 4.238 | 0.020 |
| 0 | 3 | 4.181 | 4.260 | 8.562 | 4.239 | 0.021 |
| 300 | 1 | 7.034 | 7.245 | 14.868 | 7.056 | 0.189 |
| 300 | 2 | 7.034 | 7.166 | 14.594 | 7.035 | 0.131 |
| 300 | 3 | 7.034 | 7.318 | 15.149 | 7.062 | 0.256 |
| 600 | 1 | 12.225 | 12.979 | 27.395 | 12.261 | 0.718 |
| 600 | 2 | 12.225 | 12.718 | 26.508 | 12.181 | 0.536 |
| 600 | 3 | 12.225 | 13.295 | 28.748 | 12.215 | 1.079 |

The mean work over twice the potential's mean harmonic energy is r = 1.023 at 0 K, r = 1.057 at 300 K and r = 1.127 at 600 K. A ratio above 1, from either part, means that DFT's own amplitudes would be smaller. Their squares, and with them the shift, go as 1/√r at 0 K and nearer to 1/r when warm.

### Polar waves longer than the supercell

The Born charges haven't been calculated, so the part of the polar phonons whose waves are longer than the supercell isn't given. It would narrow the gap further.

### Thermal expansion

The supercells keep the static lattice. In the calculation of compression and biaxial strain, VASP's relaxations under pressure changed this polymorph's gap by dE/d ln V = −3.54 eV. The calculation of thermal expansion and heat capacity works to first order in the phonons' Grüneisen tensors, in the structure search's learned potential, which isn't PET-MAD. It gave the volume's expansion coefficient, in 10⁻⁶/K, as 35.7 at 100 K, 50.5 at 200 K, 56.3 at 300 K, 59.0 at 400 K and 61.3 at 600 K. That is joined by straight lines from zero at 0 K and integrated. This leaves out the expansion by zero-point motion, and takes the cell to swell in the shape in which it shrinks under pressure.

| T (K) | ΔV/V | Shift of the gap (meV) |
| --- | --- | --- |
| 300 | 0.01143 | −3.54 eV × 0.01143 = −40.5 |
| 600 | 0.02923 | −3.54 eV × 0.02923 = −103.6 |

### Error bars and the sum

The sampling error is the standard error over the patterns. The error from the choice of levels is the difference from the wide groups' mean shifts, of −397.3 meV at 0 K, −620.2 meV at 300 K and −1065.7 meV at 600 K. The error from the size is the difference between the two supercells' wide groups at 300 K, |−620.2 − (−708.9)| = 88.6 meV, or that difference's standard error of 109.6 meV if it is more. It includes the smaller supercell's sampling noise and its coarser sum over the electrons' wave vectors, and tests no direction in which the two are equally long. At another temperature it is multiplied by the ratio of the wide groups' shifts, capped at 2. The error from the amplitudes is the shift times |1/√r − 1| at 0 K, and times |1/r − 1| above.

| T (K) | Sampling (meV) | Choice of levels (meV) | Supercell's size, by the wider groups (meV) | Amplitudes (meV) | In quadrature (meV) | DFT's restoring work over the harmonic one |
| --- | --- | --- | --- | --- | --- | --- |
| 0 | 27.5 | 95.1 | 70.2 | 5.6 | 121.5 | 1.02 |
| 300 | 66.3 | 119.4 | 109.6 | 39.9 | 179.6 | 1.06 |
| 600 | 147.9 | 171.1 | 188.4 | 139.1 | 325.5 | 1.13 |

The parts add up as follows, and their bars in quadrature.

| T (K) | In the supercell (meV) | By expansion (meV) | In all (meV) |
| --- | --- | --- | --- |
| 0 | −492 ± 121 | 0 | −492 ± 121 |
| 300 | −740 ± 180 | −41 | −781 ± 180 |
| 600 | −1237 ± 326 | −104 | −1341 ± 326 |

Between 300 and 600 K the slope is (−1341 − (−781))/300 = −1.867 meV/K. The patterns' own slopes in the supercell are −1.271, −1.475 and −2.226 meV/K, with a standard error of 0.290. The errors from the levels, the size and the amplitudes change between those temperatures by 0.172, 0.262 and 0.331 meV/K, and all four in quadrature give ±0.541 meV/K.

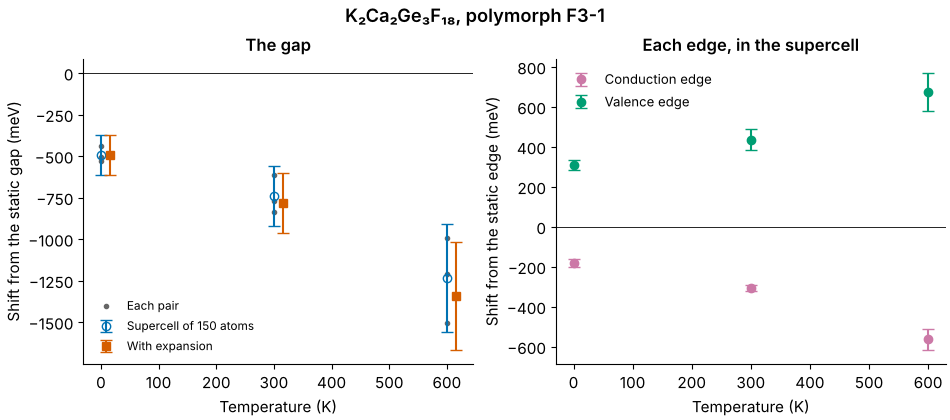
The gap's shift from its value with the atoms at rest, with its error bars (left), and each edge's shift in the main supercell, with its standard error (right). Points of one temperature are set a little apart.

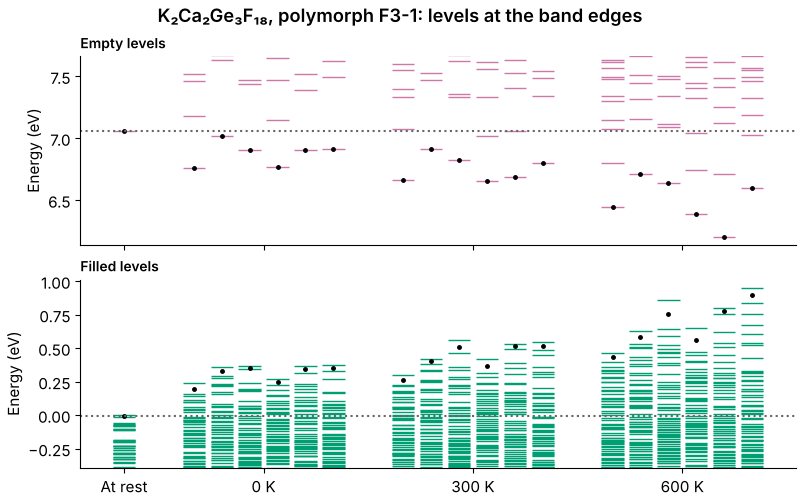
The levels at each band edge's wave vector in the main supercell, at rest and in each displaced arrangement that is used, measured from the highest filled level at rest. Black dots are the means that stand for the edges, and the dotted lines are those at rest.

### Limits

No bar covers the functional's error in the coupling, or the error of the expansion's part. Self-trapping and spin–orbit coupling are left out. Each edge is followed at one wave vector, and another may pass it.

The valence edge lies among many close levels, so its outermost ones pick out whichever sites the displacements favour. Reversal doesn't cancel that, and it grows with the supercell. Its wider group moves by +215, +315 and +502 meV, which that edge's standard errors don't cover, and the error from the choice of levels is one-sided, towards a smaller shift.

The polar waves longer than the supercell are left out, and would narrow the gap further.

The expansion by zero-point motion is left out.

### Wall time and hardware

Phonons by finite displacements in PET-MAD, supercells of 150 and 50 atoms: 202 s of wall time on 16 virtual x86-64 CPUs (AMD EPYC), loading included

## Molecular dynamics of K2Ca2Ge3F18, polymorph F3-1

Classical molecular dynamics in a learned interatomic potential, by velocity Verlet with stochastic rescaling of the velocities and of the cell, which sample the constant-temperature, constant-pressure ensemble. It asks whether the structure survives heat, where it melts, and how its atoms move. The nuclei are classical, which overstates the heat capacity and the expansion of light or stiffly bound atoms near room temperature, and understates their motion. The potential has no explicit electrons. The runs last tens of picoseconds in small boxes, so surviving them shows that nothing happens quickly, and says nothing of slow decomposition.

Polymorph F3-1 has several orderings. Only F1-1 was run, and it stands for orderings that have 100% of the weight at 300 K. No run is long enough for the orderings to come to equilibrium, so each keeps the one that it began with unless atoms are seen to move.

### The box

Relaxed again in the learned potential, the cell has 50 atoms, with a = 4.837, b = 9.236 and c = 15.666 Å, α = 90.0°, β = 83.8° and γ = 90.0°. Its volume is 13.916 Å³ per atom, 0.4% more than in r²SCAN+rVV10. This is the smallest cell with its shortest edges, and all directions below refer to it.

| Atom | Element | x | y | z |
| --- | --- | --- | --- | --- |
| 1 | F | 0.6218 | 0.4511 | 0.5997 |
| 2 | F | 0.4858 | 0.3021 | 0.7486 |
| 3 | F | 0.3782 | 0.5489 | 0.4003 |
| 4 | F | 0.8931 | 0.5137 | 0.2790 |
| 5 | F | 0.8782 | 0.9511 | 0.9003 |
| 6 | F | 0.3834 | 0.0673 | 0.6210 |
| 7 | F | 0.6069 | 0.0137 | 0.2210 |
| 8 | F | 0.1218 | 0.0489 | 0.0997 |
| 9 | F | 0.0234 | 0.8798 | 0.6017 |
| 10 | F | 0.9680 | 0.6974 | 0.1594 |
| 11 | F | 0.4766 | 0.3798 | 0.8983 |
| 12 | F | 0.5320 | 0.1974 | 0.3406 |
| 13 | F | 0.9456 | 0.0686 | 0.7223 |
| 14 | F | 0.3931 | 0.9863 | 0.7790 |
| 15 | F | 0.0544 | 0.9314 | 0.2777 |
| 16 | F | 0.6166 | 0.9327 | 0.3790 |
| 17 | F | 0.5544 | 0.5686 | 0.7777 |
| 18 | F | 0.1069 | 0.4863 | 0.7210 |
| 19 | F | 0.8834 | 0.4327 | 0.1210 |
| 20 | F | 0.4456 | 0.4314 | 0.2223 |
| 21 | F | 0.1166 | 0.5673 | 0.8790 |
| 22 | F | 0.5234 | 0.6202 | 0.1017 |
| 23 | F | 0.0142 | 0.8021 | 0.7514 |
| 24 | F | 0.9766 | 0.1202 | 0.3983 |
| 25 | F | 0.7997 | 0.4133 | 0.4458 |
| 26 | F | 0.3133 | 0.3344 | 0.4947 |
| 27 | F | 0.6867 | 0.6656 | 0.5053 |
| 28 | F | 0.2003 | 0.5867 | 0.5542 |
| 29 | F | 0.1867 | 0.8344 | 0.0053 |
| 30 | F | 0.7003 | 0.9133 | 0.0542 |
| 31 | F | 0.2997 | 0.0867 | 0.9458 |
| 32 | F | 0.8133 | 0.1656 | 0.9947 |
| 33 | F | 0.0320 | 0.3026 | 0.8406 |
| 34 | F | 0.9858 | 0.1979 | 0.2486 |
| 35 | F | 0.4680 | 0.8026 | 0.6594 |
| 36 | F | 0.5142 | 0.6979 | 0.2514 |
| 37 | K | 0.3623 | 0.3120 | 0.0712 |
| 38 | K | 0.8623 | 0.1880 | 0.5712 |
| 39 | K | 0.6377 | 0.6880 | 0.9288 |
| 40 | K | 0.1377 | 0.8120 | 0.4288 |
| 41 | Ca | 0.3349 | 0.8504 | 0.1559 |
| 42 | Ca | 0.8349 | 0.6496 | 0.6559 |
| 43 | Ca | 0.1651 | 0.3504 | 0.3441 |
| 44 | Ca | 0.6651 | 0.1496 | 0.8441 |
| 45 | Ge | 0.7866 | 0.0622 | 0.3096 |
| 46 | Ge | 0.2866 | 0.4378 | 0.8096 |
| 47 | Ge | 0.7134 | 0.5622 | 0.1904 |
| 48 | Ge | 0.2134 | 0.9378 | 0.6904 |
| 49 | Ge | 0.0000 | 0.0000 | 0.0000 |
| 50 | Ge | 0.5000 | 0.5000 | 0.5000 |

It was repeated 3×2×1 times, which gives 300 atoms and a box 14.4 Å wide at its narrowest. The time step was 2 fs, set by the lightest atom.

### Heating until it flows

Three independent runs began at 100 K and were heated at 20 K/ps at zero pressure, with the cell free to change size and shape. The first run's table has every element. Each row is a mean over 2 ps. An element's order is the projection of its 20 strongest Bragg amplitudes on those of the crystal at rest, Re Σ F(hkl) F₀(hkl)* / Σ |F₀(hkl)|². Vibration lowers it gently, and melting takes it to 0. Its move is the mean squared shift, in Å², of its atoms' mean positions since two rows before. The order counts as lost from where its mean over the atoms stays under 0.25, which sliding layers or turning groups can bring about too. The box flows from where every element's move stays over 1.5 Å².

| T (K) | Enthalpy (meV/atom) | V (Å³/atom) | F order | K order | Ca order | Ge order | Mean order | F move | K move | Ca move | Ge move |
| --- | --- | --- | --- | --- | --- | --- | --- | --- | --- | --- | --- |
| 120 | 0.0 | 13.999 | 0.97 | 0.98 | 0.99 | 0.99 | 0.98 | 0.00 | 0.00 | 0.00 | 0.00 |
| 160 | 8.8 | 14.055 | 0.96 | 0.97 | 0.99 | 0.98 | 0.97 | 0.00 | 0.00 | 0.00 | 0.00 |
| 200 | 20.1 | 14.060 | 0.95 | 0.96 | 0.99 | 0.98 | 0.96 | 0.00 | 0.00 | 0.00 | 0.00 |
| 240 | 30.4 | 14.138 | 0.94 | 0.95 | 0.98 | 0.98 | 0.95 | 0.00 | 0.00 | 0.00 | 0.00 |
| 280 | 42.9 | 14.185 | 0.93 | 0.93 | 0.98 | 0.97 | 0.94 | 0.00 | 0.00 | 0.00 | 0.00 |
| 320 | 53.2 | 14.197 | 0.92 | 0.94 | 0.98 | 0.97 | 0.93 | 0.00 | 0.00 | 0.00 | 0.00 |
| 360 | 62.9 | 14.325 | 0.91 | 0.92 | 0.97 | 0.96 | 0.92 | 0.00 | 0.01 | 0.00 | 0.00 |
| 400 | 73.8 | 14.373 | 0.90 | 0.92 | 0.97 | 0.96 | 0.92 | 0.00 | 0.00 | 0.00 | 0.00 |
| 440 | 87.8 | 14.419 | 0.89 | 0.91 | 0.96 | 0.95 | 0.91 | 0.00 | 0.01 | 0.00 | 0.00 |
| 480 | 96.3 | 14.454 | 0.86 | 0.89 | 0.96 | 0.95 | 0.88 | 0.01 | 0.01 | 0.00 | 0.00 |
| 520 | 108.2 | 14.459 | 0.85 | 0.88 | 0.96 | 0.95 | 0.87 | 0.00 | 0.01 | 0.00 | 0.00 |
| 560 | 112.7 | 14.557 | 0.87 | 0.88 | 0.95 | 0.94 | 0.88 | 0.01 | 0.01 | 0.00 | 0.00 |
| 600 | 134.1 | 14.658 | 0.84 | 0.86 | 0.95 | 0.94 | 0.86 | 0.00 | 0.01 | 0.00 | 0.00 |
| 640 | 142.8 | 14.548 | 0.83 | 0.86 | 0.95 | 0.94 | 0.86 | 0.01 | 0.02 | 0.00 | 0.00 |
| 680 | 156.9 | 14.564 | 0.82 | 0.85 | 0.93 | 0.92 | 0.84 | 0.01 | 0.02 | 0.00 | 0.00 |
| 720 | 161.5 | 14.653 | 0.82 | 0.83 | 0.94 | 0.92 | 0.84 | 0.01 | 0.03 | 0.00 | 0.00 |
| 760 | 180.2 | 14.804 | 0.78 | 0.80 | 0.93 | 0.91 | 0.81 | 0.01 | 0.02 | 0.00 | 0.00 |
| 800 | 175.7 | 14.696 | 0.80 | 0.80 | 0.93 | 0.92 | 0.83 | 0.01 | 0.03 | 0.00 | 0.00 |
| 840 | 193.1 | 14.782 | 0.78 | 0.80 | 0.93 | 0.91 | 0.81 | 0.01 | 0.03 | 0.00 | 0.00 |
| 880 | 210.5 | 14.928 | 0.76 | 0.76 | 0.91 | 0.90 | 0.79 | 0.01 | 0.04 | 0.01 | 0.01 |
| 920 | 216.5 | 14.910 | 0.74 | 0.78 | 0.91 | 0.89 | 0.77 | 0.01 | 0.04 | 0.01 | 0.01 |
| 960 | 229.0 | 15.068 | 0.71 | 0.75 | 0.89 | 0.88 | 0.74 | 0.06 | 0.02 | 0.01 | 0.01 |
| 1000 | 236.6 | 15.118 | 0.68 | 0.77 | 0.88 | 0.87 | 0.73 | 0.16 | 0.03 | 0.01 | 0.01 |
| 1040 | 253.7 | 14.943 | 0.71 | 0.75 | 0.90 | 0.88 | 0.75 | 0.17 | 0.04 | 0.01 | 0.01 |
| 1080 | 273.9 | 15.248 | 0.58 | 0.72 | 0.85 | 0.84 | 0.64 | 0.31 | 0.05 | 0.02 | 0.03 |
| 1120 | 289.8 | 15.580 | 0.52 | 0.62 | 0.79 | 0.79 | 0.58 | 0.55 | 0.18 | 0.05 | 0.02 |
| 1160 | 281.1 | 15.347 | 0.61 | 0.67 | 0.83 | 0.83 | 0.66 | 0.62 | 0.10 | 0.03 | 0.03 |
| 1200 | 310.5 | 15.393 | 0.59 | 0.64 | 0.84 | 0.82 | 0.64 | 0.55 | 0.18 | 0.05 | 0.03 |
| 1240 | 321.3 | 15.725 | 0.50 | 0.55 | 0.78 | 0.80 | 0.56 | 0.62 | 0.20 | 0.05 | 0.04 |
| 1280 | 334.6 | 15.698 | 0.29 | 0.50 | 0.68 | 0.67 | 0.38 | 1.36 | 0.36 | 0.14 | 0.12 |
| 1320 | 356.9 | 15.889 | 0.20 | 0.43 | 0.64 | 0.61 | 0.30 | 2.33 | 0.67 | 0.40 | 0.34 |
| 1360 | 362.0 | 15.941 | 0.04 | 0.30 | 0.41 | 0.40 | 0.14 | 3.90 | 1.62 | 1.13 | 1.07 |
| 1400 | 375.4 | 16.214 | 0.01 | 0.30 | 0.43 | 0.29 | 0.10 | 4.34 | 4.77 | 0.62 | 0.87 |
| 1440 | 396.2 | 16.516 | 0.02 | 0.22 | 0.46 | 0.30 | 0.10 | 4.77 | 3.36 | 0.51 | 1.21 |
| 1480 | 424.5 | 17.481 | 0.02 | 0.11 | 0.31 | 0.17 | 0.07 | 4.94 | 3.30 | 1.82 | 0.89 |
| 1520 | 449.6 | 17.684 | 0.01 | 0.05 | 0.20 | 0.11 | 0.04 | 5.43 | 11.70 | 2.55 | 1.41 |
| 1560 | 466.5 | 17.961 | 0.01 | 0.03 | 0.10 | 0.10 | 0.03 | 6.85 | 17.82 | 4.72 | 2.89 |
| 1600 | 483.9 | 18.061 | 0.00 | 0.04 | 0.04 | 0.03 | 0.01 | 5.97 | 18.96 | 4.49 | 1.99 |
| 1640 | 502.3 | 18.975 | -0.02 | 0.02 | 0.01 | 0.01 | -0.01 | 8.69 | 10.14 | 6.23 | 4.53 |
| 1680 | 545.0 | 19.321 | 0.01 | -0.02 | 0.01 | -0.02 | 0.00 | 10.43 | 14.38 | 10.33 | 6.26 |
| 1720 | 559.1 | 20.185 | 0.01 | 0.00 | 0.03 | 0.02 | 0.01 | 13.56 | 27.24 | 11.01 | 9.46 |

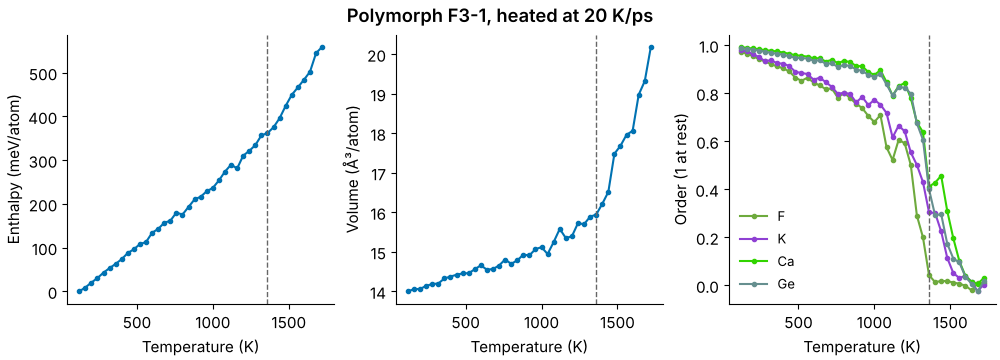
The enthalpy (from the first point), volume and each element's order as polymorph F3-1 is heated at 20 K/ps in the learned potential. The dashed line, at 1360 K, is where the order's mean over the atoms falls under 0.25 for good.

Heated at 20 K/ps, the crystal lost its order at about 1360 K, and all its atoms flowed from about 1560 K. A perfect crystal with no surface superheats at this rate, so it would melt below where it flowed.

Another run, with the order's mean over the atoms, and the least move among the elements:

| T (K) | Enthalpy (meV/atom) | V (Å³/atom) | Mean order | Move |
| --- | --- | --- | --- | --- |
| 120 | 0.0 | 14.053 | 0.97 | 0.00 |
| 160 | 8.7 | 14.015 | 0.97 | 0.00 |
| 200 | 19.1 | 14.098 | 0.96 | 0.00 |
| 240 | 30.0 | 14.220 | 0.95 | 0.00 |
| 280 | 41.2 | 14.211 | 0.94 | 0.00 |
| 320 | 50.8 | 14.297 | 0.93 | 0.00 |
| 360 | 62.5 | 14.262 | 0.92 | 0.00 |
| 400 | 73.4 | 14.266 | 0.92 | 0.00 |
| 440 | 84.0 | 14.367 | 0.91 | 0.00 |
| 480 | 94.0 | 14.356 | 0.90 | 0.00 |
| 520 | 105.3 | 14.312 | 0.89 | 0.00 |
| 560 | 118.2 | 14.558 | 0.88 | 0.00 |
| 600 | 125.6 | 14.481 | 0.87 | 0.00 |
| 640 | 133.4 | 14.551 | 0.86 | 0.00 |
| 680 | 150.0 | 14.724 | 0.83 | 0.01 |
| 720 | 169.2 | 14.665 | 0.81 | 0.00 |
| 760 | 170.8 | 14.714 | 0.84 | 0.00 |
| 800 | 176.4 | 14.865 | 0.80 | 0.01 |
| 840 | 184.8 | 14.884 | 0.83 | 0.00 |
| 880 | 200.6 | 14.843 | 0.79 | 0.00 |
| 920 | 219.1 | 14.720 | 0.76 | 0.00 |
| 960 | 227.9 | 14.935 | 0.76 | 0.00 |
| 1000 | 231.9 | 15.039 | 0.74 | 0.01 |
| 1040 | 259.9 | 15.009 | 0.74 | 0.01 |
| 1080 | 270.2 | 15.290 | 0.70 | 0.01 |
| 1120 | 286.5 | 15.434 | 0.56 | 0.04 |
| 1160 | 297.3 | 15.651 | 0.61 | 0.03 |
| 1200 | 318.3 | 15.782 | 0.55 | 0.10 |
| 1240 | 313.7 | 15.622 | 0.59 | 0.04 |
| 1280 | 343.8 | 16.124 | 0.33 | 0.29 |
| 1320 | 372.9 | 16.465 | 0.23 | 0.58 |
| 1360 | 397.8 | 16.869 | 0.18 | 1.02 |
| 1400 | 408.5 | 16.894 | 0.10 | 1.79 |
| 1440 | 427.7 | 17.070 | 0.05 | 2.22 |
| 1480 | 443.4 | 17.357 | 0.05 | 2.33 |
| 1520 | 467.5 | 17.842 | 0.01 | 2.87 |
| 1560 | 479.4 | 18.511 | 0.00 | 4.77 |
| 1600 | 496.8 | 18.932 | 0.02 | 5.33 |

Another run, with the order's mean over the atoms, and the least move among the elements:

| T (K) | Enthalpy (meV/atom) | V (Å³/atom) | Mean order | Move |
| --- | --- | --- | --- | --- |
| 120 | 0.0 | 14.052 | 0.98 | 0.00 |
| 160 | 10.7 | 14.079 | 0.97 | 0.00 |
| 200 | 18.8 | 14.067 | 0.96 | 0.00 |
| 240 | 30.1 | 14.144 | 0.95 | 0.00 |
| 280 | 42.6 | 14.230 | 0.94 | 0.00 |
| 320 | 52.3 | 14.230 | 0.93 | 0.00 |
| 360 | 60.4 | 14.266 | 0.93 | 0.00 |
| 400 | 72.9 | 14.229 | 0.92 | 0.00 |
| 440 | 80.6 | 14.417 | 0.91 | 0.00 |
| 480 | 93.6 | 14.340 | 0.91 | 0.00 |
| 520 | 105.7 | 14.341 | 0.90 | 0.00 |
| 560 | 115.7 | 14.455 | 0.88 | 0.00 |
| 600 | 131.7 | 14.662 | 0.86 | 0.00 |
| 640 | 141.6 | 14.587 | 0.86 | 0.00 |
| 680 | 146.5 | 14.585 | 0.84 | 0.00 |
| 720 | 158.1 | 14.616 | 0.83 | 0.00 |
| 760 | 171.6 | 14.725 | 0.82 | 0.01 |
| 800 | 183.2 | 14.962 | 0.80 | 0.00 |
| 840 | 194.4 | 14.871 | 0.80 | 0.00 |
| 880 | 208.3 | 14.839 | 0.77 | 0.01 |
| 920 | 216.6 | 14.870 | 0.77 | 0.01 |
| 960 | 223.9 | 15.120 | 0.75 | 0.01 |
| 1000 | 237.3 | 14.893 | 0.76 | 0.01 |
| 1040 | 256.1 | 15.275 | 0.70 | 0.01 |
| 1080 | 275.9 | 15.215 | 0.69 | 0.02 |
| 1120 | 281.4 | 15.345 | 0.63 | 0.03 |
| 1160 | 298.1 | 15.390 | 0.56 | 0.07 |
| 1200 | 316.9 | 15.642 | 0.53 | 0.05 |
| 1240 | 313.2 | 15.361 | 0.58 | 0.09 |
| 1280 | 332.5 | 15.557 | 0.45 | 0.08 |
| 1320 | 349.6 | 15.799 | 0.44 | 0.10 |
| 1360 | 363.8 | 15.895 | 0.32 | 0.13 |
| 1400 | 386.0 | 16.095 | 0.19 | 0.66 |
| 1440 | 415.3 | 16.703 | 0.12 | 1.40 |
| 1480 | 423.2 | 17.226 | 0.11 | 1.07 |
| 1520 | 445.7 | 17.294 | 0.05 | 2.44 |
| 1560 | 487.6 | 17.957 | 0.03 | 3.63 |
| 1600 | 490.3 | 18.864 | 0.02 | 4.35 |
| 1640 | 504.9 | 19.539 | 0.02 | 6.73 |
| 1680 | 549.9 | 20.632 | 0.02 | 9.87 |

Read in the same way, the runs give:

| Run | Order lost (K) | Flows (K) |
| --- | --- | --- |
| 1 | 1360 | 1560 |
| 2 | 1320 | 1400 |
| 3 | 1400 | 1520 |

Over 3 independent heating runs the order was lost at 1360 ± 23 K. That error is the runs' scatter, and leaves out the potential's own. It is the standard error of the mean, or half the step between rows if that is larger.

### The crystal beside its own melt

A second copy of the box was melted, and cooled to 1080 K. That melt and the crystal were each followed there for 8 ps at zero pressure. The enthalpy is from the crystal at rest. Errors are from five blocks, and are doubled, since blocks so short are correlated.

|  | Enthalpy (meV/atom) | V (Å³/atom) |
| --- | --- | --- |
| Crystal | 298.5 ± 6.8 | 15.423 ± 0.197 |
| Melt | 386.6 ± 4.3 | 18.777 ± 0.149 |

So the heat of melting at that temperature is 386.6 − 298.5 = 88 ± 8 meV per atom, and the volume changes by 18.777/15.423 − 1 = 22%. A melt that is thick at that temperature may not have had time to settle, which those errors leave out.

A surface takes away the barrier to melting, so such a melt was stacked on a slab of the crystal 38.0 Å thick, cut across the b axis where that leaves the least dipole. That gave 900 atoms, 62.1 Å long, with two interfaces of 241 Å². Copies settled for 4 ps at each temperature and then ran for 40 ps at zero pressure. Melting takes up heat and freezing gives it out, so the enthalpy shows which side grows. The table has it in meV per atom, from the mean of each run's first three values.

| Time (ps) | 850 K | 960 K | 1060 K | 1170 K | 1280 K | 1380 K |
| --- | --- | --- | --- | --- | --- | --- |
| 1 | -1.1 | -2.7 | -2.9 | 0.6 | -3.0 | -2.2 |
| 3 | -2.3 | -0.2 | -1.8 | 0.9 | 3.2 | -1.6 |
| 5 | 3.4 | 2.9 | 4.7 | -1.5 | -0.1 | 3.8 |
| 7 | -0.9 | -7.9 | -3.8 | -1.5 | 3.1 | 1.1 |
| 9 | -3.1 | -10.3 | -7.6 | 5.0 | 6.6 | 9.8 |
| 11 | 2.0 | -15.2 | -4.8 | 5.8 | 13.9 | 17.0 |
| 13 | -5.9 | -13.1 | -3.1 | 9.6 | 14.5 | 16.3 |
| 15 | -2.4 | -8.5 | -5.7 | 15.0 | 16.6 | 18.9 |
| 17 | -6.7 | -13.6 | -3.7 | 10.4 | 15.6 | 28.0 |
| 19 | -7.2 | -19.7 | -7.5 | 6.7 | 18.3 | 23.2 |
| 21 | -0.7 | -17.4 | -5.4 | 8.0 | 21.3 | 31.4 |
| 23 | -8.8 | -11.6 | -5.2 | 11.5 | 23.8 | 29.1 |
| 25 | -14.6 | -13.4 | -4.2 | 6.5 | 19.6 | 37.6 |
| 27 | -15.0 | -18.3 | -7.3 | 10.9 | 26.2 | 36.8 |
| 29 | -11.0 | -15.3 | -8.6 | 8.9 | 17.7 | 43.4 |
| 31 | -9.5 | -14.8 | -8.4 | 15.9 | 22.8 | 35.3 |
| 33 | -12.7 | -15.1 | -4.2 | 17.5 | 23.8 | 35.5 |
| 35 | -10.0 | -14.7 | -1.9 | 25.9 | 31.7 | 32.6 |
| 37 | -18.9 | -17.8 | -2.4 | 20.2 | 31.3 | 26.0 |
| 39 | -10.7 | -12.2 | -0.4 | 19.6 | 30.8 | 31.1 |

The mean of the last three values, over the heat of melting of 88 meV per atom, is the run's rise, which is about the share of the box that melted between those times. It misses what melted sooner, so it can be small in a hot run whose slab has gone. Its error is from the scatter between successive values, taken 1.6 times since they are correlated. The table also gives the share of each element's atoms in the slab that ended within 1.5 Å of where they began, and the share of the melt's atoms within 0.7 Å of the crystal's lattice, carried on beyond its faces, at the start and at the end. A run melts if its rise is over 6% and over twice its error. If instead no element kept 30% of its places, its slab counts as gone, by melting while it settled, provided that a colder run melted. Otherwise it has only left its places, as sliding would do too. It grows if half the melt ends on the lattice, or if the enthalpy fell by 6% and the share on the lattice rose by 10 points, since a cold melt also gives out heat by relaxing.

| T (K) | Rise (%) | F kept (%) | K kept (%) | Ca kept (%) | Ge kept (%) | Melt on the lattice (%) | Verdict |
| --- | --- | --- | --- | --- | --- | --- | --- |
| 850 | -15 ± 5 | 78 | 88 | 96 | 100 | 7 to 5 | steady |
| 960 | -17 ± 5 | 52 | 79 | 94 | 97 | 7 to 5 | steady |
| 1060 | -2 ± 3 | 28 | 65 | 83 | 83 | 6 to 5 | steady |
| 1170 | 25 ± 4 | 5 | 2 | 6 | 11 | 6 to 6 | melts |
| 1280 | 36 ± 4 | 2 | 0 | 2 | 4 | 5 to 5 | melts |
| 1380 | 34 ± 6 | 1 | 0 | 0 | 0 | 6 to 5 | melts |

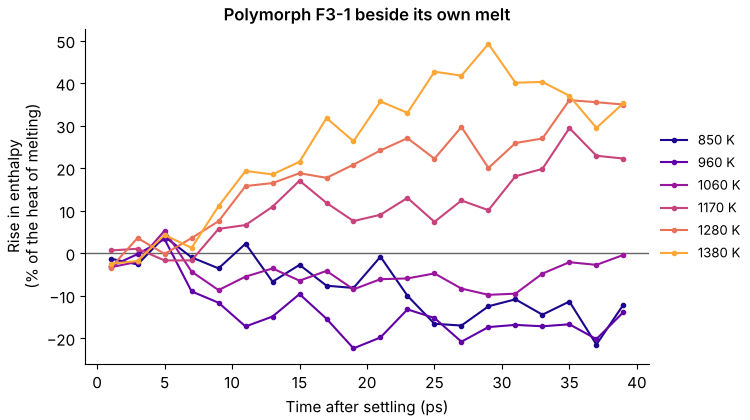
The enthalpy of a box of polymorph F3-1 and its melt against time, at 6 temperatures, from each run's start and as a share of the heat of melting. A rising line is melting, and a falling one is growth or a relaxing melt. A level line is a slab that neither melts nor grows, or one that has already gone.

Beside its own melt it melted from 1170 K, and at 1060 K did not clearly melt in 40 ps. It was never seen to grow, so the melting point may be well below 1170 K, and below runs in which the slab stood. A complex crystal grows far more slowly than it melts, and a slab this thin can melt a little below the bulk. This is melting to a liquid of the same composition, and a real sample may first split into other compounds, which takes longer than any of these runs.

### Runs at fixed temperatures

Independent runs began from the crystal at rest. Each settled for 10 ps and was measured for 20 ps at zero pressure, and then ran for 20 ps in its mean cell with a weak thermostat, so that the vibrations are undisturbed. The temperatures were chosen from the runs above. The enthalpy is measured from the crystal at rest, and errors are from five blocks.

| T set (K) | T found (K) | Enthalpy (meV/atom) | V (Å³/atom) | a (Å) | b (Å) | c (Å) | α (°) | β (°) | γ (°) |
| --- | --- | --- | --- | --- | --- | --- | --- | --- | --- |
| 300 | 302 | 79.3 ± 0.8 | 14.199 ± 0.027 | 4.852 ± 0.007 | 9.344 ± 0.013 | 15.761 ± 0.016 | 90.22 ± 0.09 | 83.58 ± 0.18 | 89.83 ± 0.06 |
| 500 | 493 | 131.0 ± 1.0 | 14.465 ± 0.013 | 4.855 ± 0.007 | 9.414 ± 0.016 | 15.946 ± 0.024 | 89.84 ± 0.12 | 83.00 ± 0.12 | 90.05 ± 0.12 |
| 700 | 697 | 187.3 ± 2.1 | 14.698 ± 0.038 | 4.877 ± 0.012 | 9.428 ± 0.033 | 16.124 ± 0.030 | 90.13 ± 0.20 | 82.51 ± 0.33 | 89.95 ± 0.09 |
| 875 | 871 | 237.2 ± 2.9 | 14.959 ± 0.031 | 4.884 ± 0.005 | 9.460 ± 0.027 | 16.323 ± 0.047 | 90.59 ± 0.23 | 82.80 ± 0.17 | 89.66 ± 0.17 |
| 1075 | 1080 | 301.9 ± 2.0 | 15.289 ± 0.040 | 4.914 ± 0.010 | 9.540 ± 0.041 | 16.458 ± 0.028 | 90.12 ± 0.43 | 82.47 ± 0.48 | 90.76 ± 0.26 |

A run that is still changing shows a drift. These are successive tenths of each measured stretch, as the enthalpy in meV per atom and V in Å³ per atom.

| Tenth | 300 K | 500 K | 700 K | 875 K | 1075 K |
| --- | --- | --- | --- | --- | --- |
| 1 | 79.0, 14.156 | 132.5, 14.481 | 188.4, 14.807 | 235.7, 14.849 | 294.4, 15.284 |
| 2 | 78.9, 14.269 | 129.7, 14.437 | 178.0, 14.648 | 248.0, 15.068 | 298.5, 15.193 |
| 3 | 78.7, 14.165 | 134.4, 14.377 | 178.1, 14.593 | 234.2, 15.120 | 296.3, 15.140 |
| 4 | 76.5, 14.132 | 132.4, 14.496 | 187.5, 14.596 | 229.2, 14.897 | 301.5, 15.432 |
| 5 | 77.0, 14.173 | 131.0, 14.412 | 191.2, 14.729 | 221.2, 14.866 | 304.7, 15.229 |
| 6 | 77.9, 14.114 | 125.7, 14.471 | 188.0, 14.755 | 236.5, 14.906 | 306.1, 15.299 |
| 7 | 81.6, 14.128 | 126.0, 14.487 | 192.3, 14.584 | 239.9, 14.874 | 307.8, 15.161 |
| 8 | 80.7, 14.268 | 132.3, 14.482 | 195.5, 14.669 | 240.0, 14.920 | 307.0, 15.270 |
| 9 | 84.0, 14.316 | 130.3, 14.516 | 188.1, 14.801 | 241.8, 14.950 | 304.8, 15.523 |
| 10 | 78.6, 14.272 | 135.3, 14.491 | 185.7, 14.802 | 245.3, 15.140 | 297.7, 15.359 |

Straight lines were put through the runs at 300, 500, 700, 875 and 1075 K. They take the two coldest runs, and further ones for as long as the framework stands, no element diffuses and the relaxed frame stays within 3 meV per atom of the coldest's (below). A line's slope is Σ (T − T̄) y / Σ (T − T̄)², where T is the temperature found and Σ (T − T̄)² = 374253 K². With y = ln V, the volume's expansion is 35.108/374253 = 94 ± 4 × 10⁻⁶/K. The same for a, b and c gives 16 ± 3, 24 ± 5 and 57 ± 3 × 10⁻⁶/K. With y the enthalpy in meV, the heat capacity is 106719/374253 = 0.2852 meV/K per atom, or 3.31 ± 0.05 k. The errors are from the blocks' errors, or from the points' scatter about the line where that is larger. These are means over that range with classical nuclei, and a classical harmonic crystal has exactly 3 k.

### Whether it survives

The last frame of each run was relaxed at 0 K, cell and all. A crystal that only vibrated returns to its starting energy, one that gathered defects ends above it, and an end below it is a lower structure or distortion that this box can hold. The framework counts as standing if the order's mean over the atoms is over 0.2 and some element's is over 0.3.

| T (K) | F order | K order | Ca order | Ge order | Mean order | Relaxed energy (meV/atom) | Relaxed V (Å³/atom) | Atoms off their sites |
| --- | --- | --- | --- | --- | --- | --- | --- | --- |
| 300 | 0.92 | 0.94 | 0.98 | 0.97 | 0.93 | 0.0 | 13.920 | 0 |
| 500 | 0.86 | 0.89 | 0.96 | 0.94 | 0.88 | 0.0 | 13.919 | 0 |
| 700 | 0.80 | 0.84 | 0.93 | 0.92 | 0.83 | 0.0 | 13.916 | 0 |
| 875 | 0.74 | 0.78 | 0.90 | 0.90 | 0.78 | 0.0 | 13.916 | 0 |
| 1075 | 0.63 | 0.71 | 0.86 | 0.85 | 0.68 | 0.0 | 13.920 | 0 |

The framework stood for 50 ps at 300, 500, 700, 875 and 1075 K. Relaxed at 0 K, the last frame from 300, 500, 700, 875 and 1075 K returned to the starting structure. F changed place at 1075 K without travelling far, whether by hops, by groups that turn or by a part that slid.

### Thermal motion

The atoms' paths were followed over the last 40 ps of each run.

The mean squared displacement of F, in Å²:

| Time (ps) | 300 K | 500 K | 700 K | 875 K | 1075 K |
| --- | --- | --- | --- | --- | --- |
| 0.05 | 0.046 | 0.077 | 0.111 | 0.137 | 0.169 |
| 0.10 | 0.084 | 0.146 | 0.213 | 0.266 | 0.334 |
| 0.15 | 0.118 | 0.209 | 0.311 | 0.392 | 0.508 |
| 0.25 | 0.128 | 0.240 | 0.377 | 0.495 | 0.701 |
| 0.45 | 0.106 | 0.200 | 0.324 | 0.441 | 0.710 |
| 0.75 | 0.091 | 0.167 | 0.277 | 0.397 | 0.705 |
| 1.35 | 0.097 | 0.182 | 0.301 | 0.412 | 0.760 |
| 2.30 | 0.099 | 0.187 | 0.293 | 0.413 | 0.851 |
| 4.00 | 0.098 | 0.188 | 0.297 | 0.427 | 0.988 |
| 6.00 | 0.102 | 0.179 | 0.289 | 0.439 | 1.144 |
| 8.00 | 0.103 | 0.184 | 0.305 | 0.445 | 1.304 |
| 10.00 | 0.102 | 0.182 | 0.302 | 0.481 | 1.423 |
| 12.00 | 0.104 | 0.181 | 0.305 | 0.486 | 1.541 |
| 14.00 | 0.103 | 0.176 | 0.295 | 0.520 | 1.667 |
| 16.00 | 0.100 | 0.191 | 0.301 | 0.546 | 1.704 |

The mean squared displacement of K, in Å²:

| Time (ps) | 300 K | 500 K | 700 K | 875 K | 1075 K |
| --- | --- | --- | --- | --- | --- |
| 0.05 | 0.042 | 0.073 | 0.103 | 0.126 | 0.155 |
| 0.10 | 0.126 | 0.222 | 0.316 | 0.388 | 0.481 |
| 0.15 | 0.187 | 0.341 | 0.498 | 0.619 | 0.780 |
| 0.25 | 0.206 | 0.411 | 0.639 | 0.833 | 1.084 |
| 0.45 | 0.162 | 0.369 | 0.615 | 0.871 | 1.163 |
| 0.75 | 0.134 | 0.275 | 0.469 | 0.710 | 1.072 |
| 1.35 | 0.148 | 0.321 | 0.546 | 0.749 | 1.059 |
| 2.30 | 0.156 | 0.337 | 0.537 | 0.727 | 1.056 |
| 4.00 | 0.150 | 0.314 | 0.515 | 0.730 | 1.048 |
| 6.00 | 0.160 | 0.304 | 0.519 | 0.766 | 1.048 |
| 8.00 | 0.155 | 0.316 | 0.521 | 0.708 | 1.079 |
| 10.00 | 0.164 | 0.309 | 0.518 | 0.713 | 1.129 |
| 12.00 | 0.161 | 0.317 | 0.568 | 0.758 | 1.071 |
| 14.00 | 0.158 | 0.279 | 0.548 | 0.711 | 1.151 |
| 16.00 | 0.145 | 0.312 | 0.559 | 0.717 | 1.026 |

The mean squared displacement of Ca, in Å²:

| Time (ps) | 300 K | 500 K | 700 K | 875 K | 1075 K |
| --- | --- | --- | --- | --- | --- |
| 0.05 | 0.031 | 0.052 | 0.078 | 0.098 | 0.119 |
| 0.10 | 0.048 | 0.087 | 0.137 | 0.181 | 0.237 |
| 0.15 | 0.043 | 0.082 | 0.136 | 0.188 | 0.267 |
| 0.25 | 0.062 | 0.118 | 0.188 | 0.253 | 0.354 |
| 0.45 | 0.051 | 0.103 | 0.174 | 0.249 | 0.376 |
| 0.75 | 0.042 | 0.082 | 0.143 | 0.216 | 0.353 |
| 1.35 | 0.045 | 0.089 | 0.155 | 0.219 | 0.360 |
| 2.30 | 0.048 | 0.092 | 0.151 | 0.220 | 0.360 |
| 4.00 | 0.046 | 0.096 | 0.158 | 0.224 | 0.351 |
| 6.00 | 0.047 | 0.086 | 0.152 | 0.228 | 0.364 |
| 8.00 | 0.048 | 0.103 | 0.152 | 0.218 | 0.384 |
| 10.00 | 0.046 | 0.092 | 0.147 | 0.220 | 0.356 |
| 12.00 | 0.047 | 0.090 | 0.167 | 0.218 | 0.369 |
| 14.00 | 0.051 | 0.089 | 0.163 | 0.211 | 0.415 |
| 16.00 | 0.049 | 0.101 | 0.165 | 0.229 | 0.369 |

The mean squared displacement of Ge, in Å²:

| Time (ps) | 300 K | 500 K | 700 K | 875 K | 1075 K |
| --- | --- | --- | --- | --- | --- |
| 0.05 | 0.013 | 0.021 | 0.031 | 0.039 | 0.048 |
| 0.10 | 0.031 | 0.053 | 0.078 | 0.098 | 0.121 |
| 0.15 | 0.052 | 0.090 | 0.134 | 0.170 | 0.214 |
| 0.25 | 0.063 | 0.116 | 0.180 | 0.235 | 0.315 |
| 0.45 | 0.053 | 0.101 | 0.166 | 0.230 | 0.346 |
| 0.75 | 0.038 | 0.071 | 0.121 | 0.180 | 0.305 |
| 1.35 | 0.043 | 0.082 | 0.140 | 0.194 | 0.315 |
| 2.30 | 0.045 | 0.086 | 0.136 | 0.188 | 0.323 |
| 4.00 | 0.044 | 0.090 | 0.139 | 0.194 | 0.328 |
| 6.00 | 0.047 | 0.081 | 0.138 | 0.192 | 0.326 |
| 8.00 | 0.046 | 0.087 | 0.146 | 0.186 | 0.332 |
| 10.00 | 0.047 | 0.085 | 0.144 | 0.193 | 0.336 |
| 12.00 | 0.048 | 0.083 | 0.149 | 0.188 | 0.327 |
| 14.00 | 0.047 | 0.078 | 0.137 | 0.192 | 0.349 |
| 16.00 | 0.045 | 0.088 | 0.144 | 0.191 | 0.325 |

U is the variance of an atom's position along one direction, for the atoms that kept to one site, with their mean position over each picosecond within 1 Å of it, and B = 8π²U is the thermal factor that diffraction would measure. Their errors are from the scatter among copies of one site, and from how far the run was off its temperature, and are doubled, since the copies don't move independently. The counts and the furthest move compare an atom's mean position in the last picosecond with that in the first, so they leave out vibration and fast turning. D is a sixth of the slope of the mean squared displacement, between a tenth and four tenths of the run. It is resolved if it's over three times its error, from resampling the atoms, and ten atoms went beyond 2 Å, or if it's over twice its error and five went beyond 6 Å. The element then diffuses if two went beyond 6 Å, and otherwise D is an upper limit. Short of that, it changes place if any atom went beyond 2 Å, and strays if over a quarter of its atoms didn't keep to one site. Otherwise it vibrates, off its site if half its atoms ended over 0.5 Å from any.

| T (K) | Element | Atoms | Kept one site | Median from a site (Å) | U (Å²) | B (Å²) | Over 2 Å | Over 6 Å | Furthest (Å) | D (cm²/s) | Verdict |
| --- | --- | --- | --- | --- | --- | --- | --- | --- | --- | --- | --- |
| 300 | F | 216 | 216 | 0.05 | 0.0165 ± 0.0003 | 1.31 ± 0.02 | 0 | 0 | 0.1 | not resolved | vibrates |
| 300 | K | 24 | 24 | 0.05 | 0.0261 ± 0.0011 | 2.06 ± 0.09 | 0 | 0 | 0.2 | not resolved | vibrates |
| 300 | Ca | 24 | 24 | 0.05 | 0.0078 ± 0.0002 | 0.62 ± 0.01 | 0 | 0 | 0.1 | not resolved | vibrates |
| 300 | Ge | 36 | 36 | 0.04 | 0.0077 ± 0.0002 | 0.61 ± 0.02 | 0 | 0 | 0.1 | not resolved | vibrates |
| 500 | F | 216 | 216 | 0.09 | 0.0308 ± 0.0009 | 2.43 ± 0.07 | 0 | 0 | 0.2 | not resolved | vibrates |
| 500 | K | 24 | 24 | 0.08 | 0.0539 ± 0.0024 | 4.26 ± 0.19 | 0 | 0 | 0.3 | not resolved | vibrates |
| 500 | Ca | 24 | 24 | 0.09 | 0.0152 ± 0.0005 | 1.20 ± 0.04 | 0 | 0 | 0.1 | not resolved | vibrates |
| 500 | Ge | 36 | 36 | 0.07 | 0.0142 ± 0.0005 | 1.12 ± 0.04 | 0 | 0 | 0.1 | not resolved | vibrates |
| 700 | F | 216 | 216 | 0.12 | 0.0492 ± 0.0006 | 3.89 ± 0.05 | 0 | 0 | 0.3 | not resolved | vibrates |
| 700 | K | 24 | 24 | 0.12 | 0.0869 ± 0.0033 | 6.86 ± 0.26 | 0 | 0 | 0.4 | not resolved | vibrates |
| 700 | Ca | 24 | 24 | 0.12 | 0.0255 ± 0.0004 | 2.01 ± 0.03 | 0 | 0 | 0.1 | not resolved | vibrates |
| 700 | Ge | 36 | 36 | 0.10 | 0.0230 ± 0.0005 | 1.81 ± 0.04 | 0 | 0 | 0.2 | not resolved | vibrates |
| 875 | F | 216 | 208 | 0.18 | 0.0667 ± 0.0009 | 5.27 ± 0.07 | 8 | 0 | 2.6 | not resolved | changes place |
| 875 | K | 24 | 24 | 0.23 | 0.1225 ± 0.0045 | 9.68 ± 0.36 | 0 | 0 | 0.9 | not resolved | vibrates |
| 875 | Ca | 24 | 24 | 0.16 | 0.0366 ± 0.0008 | 2.89 ± 0.07 | 0 | 0 | 0.2 | not resolved | vibrates |
| 875 | Ge | 36 | 36 | 0.14 | 0.0318 ± 0.0006 | 2.51 ± 0.05 | 0 | 0 | 0.3 | not resolved | vibrates |
| 1075 | F | 216 | 121 | 0.21 | 0.1042 ± 0.0022 | 8.22 ± 0.17 | 81 | 0 | 2.9 | at most 1.02e-6 ± 1.14e-7 | changes place |
| 1075 | K | 24 | 20 | 0.21 | 0.1739 ± 0.0064 | 13.73 ± 0.51 | 0 | 0 | 1.1 | not resolved | vibrates |
| 1075 | Ca | 24 | 24 | 0.19 | 0.0589 ± 0.0021 | 4.65 ± 0.16 | 0 | 0 | 0.5 | not resolved | vibrates |
| 1075 | Ge | 36 | 33 | 0.15 | 0.0497 ± 0.0015 | 3.93 ± 0.12 | 0 | 0 | 0.3 | not resolved | vibrates |

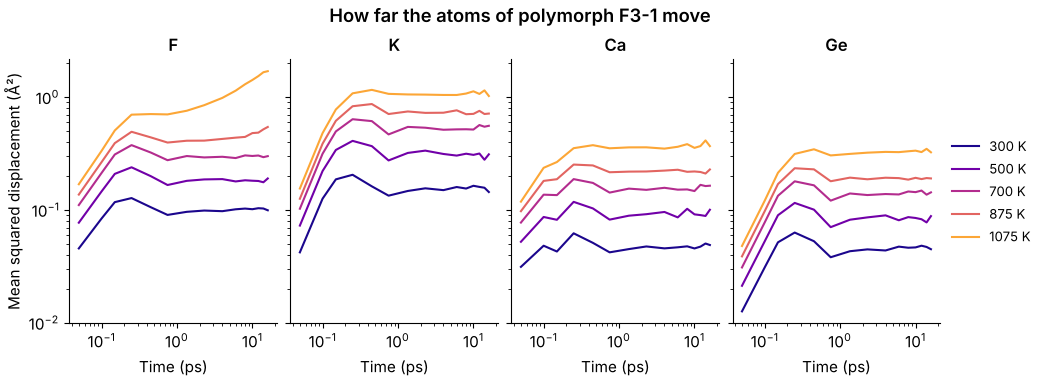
Each element's mean squared displacement against time in polymorph F3-1, with no defects put in. A level line is bounded motion, such as vibration or a group's turning, and one that keeps rising is hopping, diffusion or the sliding of layers or chains.

### Radial distributions

g(r) is the density of one element's atoms at a distance r from another's, over their mean density. It was gathered in the mean cell in steps of 0.05 Å, and is printed in steps of 0.1 Å from the first that isn't empty.

At 300 K:

| r (Å) | F–F | F–K | F–Ca | F–Ge | K–K | K–Ca | K–Ge | Ca–Ca | Ca–Ge | Ge–Ge |
| --- | --- | --- | --- | --- | --- | --- | --- | --- | --- | --- |
| 1.65 | 0 | 0 | 0 | 0.24 | 0 | 0 | 0 | 0 | 0 | 0 |
| 1.75 | 0 | 0 | 0 | 17.49 | 0 | 0 | 0 | 0 | 0 | 0 |
| 1.85 | 0 | 0 | 0 | 11.28 | 0 | 0 | 0 | 0 | 0 | 0 |
| 1.95 | 0 | 0 | 0 | 0.32 | 0 | 0 | 0 | 0 | 0 | 0 |
| 2.05 | 0 | 0 | 0.02 | 0 | 0 | 0 | 0 | 0 | 0 | 0 |
| 2.15 | 0 | 0 | 1.27 | 0 | 0 | 0 | 0 | 0 | 0 | 0 |
| 2.25 | 0.02 | 0.01 | 6.48 | 0 | 0 | 0 | 0 | 0 | 0 | 0 |
| 2.35 | 0.57 | 0.09 | 7.74 | 0 | 0 | 0 | 0 | 0 | 0 | 0 |
| 2.45 | 3.13 | 0.49 | 3.85 | 0 | 0 | 0 | 0 | 0 | 0 | 0 |
| 2.55 | 4.32 | 1.73 | 1.56 | 0 | 0 | 0 | 0 | 0 | 0 | 0 |
| 2.65 | 2.21 | 2.95 | 0.76 | 0 | 0 | 0 | 0 | 0 | 0 | 0 |
| 2.75 | 1.20 | 2.95 | 0.38 | 0 | 0 | 0 | 0 | 0 | 0 | 0 |
| 2.85 | 1.27 | 2.62 | 0.18 | 0 | 0 | 0 | 0 | 0 | 0 | 0 |
| 2.95 | 1.38 | 1.98 | 0.10 | 0 | 0 | 0 | 0 | 0 | 0 | 0 |
| 3.05 | 1.29 | 1.60 | 0.10 | 0 | 0 | 0 | 0 | 0 | 0.02 | 0 |
| 3.15 | 1.11 | 1.28 | 0.15 | 0 | 0 | 0 | 0 | 0 | 0.40 | 0 |
| 3.25 | 0.90 | 1.04 | 0.23 | 0.03 | 0 | 0 | 0.11 | 0 | 3.67 | 0 |
| 3.35 | 0.68 | 0.84 | 0.35 | 0.12 | 0 | 0 | 0.72 | 0 | 6.87 | 0 |
| 3.45 | 0.65 | 0.57 | 0.42 | 0.30 | 0 | 0 | 2.39 | 0 | 4.21 | 0 |
| 3.55 | 1.18 | 0.45 | 0.49 | 0.61 | 0 | 0.01 | 3.63 | 0 | 1.17 | 0 |
| 3.65 | 0.87 | 0.38 | 0.72 | 0.99 | 0 | 0.02 | 3.93 | 0 | 0.30 | 0 |
| 3.75 | 0.49 | 0.43 | 0.91 | 1.31 | 0.02 | 0.26 | 2.39 | 0 | 0.74 | 0 |
| 3.85 | 0.47 | 0.54 | 1.23 | 1.31 | 0.06 | 1.11 | 1.01 | 0 | 4.02 | 0 |
| 3.95 | 0.48 | 0.66 | 1.39 | 1.27 | 0.21 | 2.12 | 0.72 | 0 | 7.93 | 0 |
| 4.05 | 0.50 | 0.82 | 1.55 | 1.30 | 0.46 | 3.23 | 1.54 | 0 | 7.15 | 0 |
| 4.15 | 0.55 | 1.03 | 1.47 | 1.52 | 0.93 | 3.76 | 3.02 | 0 | 3.14 | 0 |
| 4.25 | 0.68 | 1.05 | 1.38 | 1.71 | 1.35 | 3.32 | 3.62 | 0 | 0.54 | 0 |
| 4.35 | 0.81 | 1.06 | 1.30 | 1.69 | 1.68 | 3.48 | 3.13 | 0 | 0.06 | 0 |
| 4.45 | 0.92 | 1.11 | 1.38 | 1.32 | 1.83 | 2.70 | 2.07 | 0.01 | 0.01 | 0 |
| 4.55 | 0.98 | 1.19 | 1.66 | 0.91 | 1.45 | 1.86 | 1.23 | 0.15 | 0 | 0.08 |
| 4.65 | 1.03 | 1.43 | 2.11 | 0.81 | 1.86 | 0.93 | 0.91 | 1.02 | 0 | 0.67 |
| 4.75 | 1.11 | 1.68 | 2.03 | 1.00 | 2.43 | 0.43 | 1.07 | 2.84 | 0 | 2.63 |
| 4.85 | 1.23 | 1.75 | 1.40 | 1.08 | 2.25 | 0.25 | 1.21 | 4.02 | 0 | 5.20 |
| 4.95 | 1.30 | 1.68 | 0.68 | 0.97 | 2.03 | 0.36 | 1.39 | 2.77 | 0 | 4.99 |
| 5.05 | 1.34 | 1.55 | 0.24 | 0.78 | 1.58 | 0.66 | 1.29 | 1.07 | 0 | 4.12 |
| 5.15 | 1.37 | 1.21 | 0.12 | 0.69 | 0.92 | 1.38 | 0.94 | 0.17 | 0 | 3.38 |
| 5.25 | 1.34 | 0.96 | 0.11 | 0.58 | 0.56 | 1.81 | 0.60 | 0.27 | 0 | 1.47 |
| 5.35 | 1.25 | 0.77 | 0.17 | 0.55 | 0.52 | 1.85 | 0.35 | 1.29 | 0 | 0.30 |
| 5.45 | 1.15 | 0.69 | 0.28 | 0.53 | 0.44 | 1.67 | 0.17 | 2.62 | 0 | 0.04 |
| 5.55 | 1.05 | 0.65 | 0.42 | 0.59 | 0.72 | 1.07 | 0.17 | 3.37 | 0 | 0 |
| 5.65 | 0.99 | 0.68 | 0.59 | 0.77 | 0.80 | 0.68 | 0.28 | 2.63 | 0 | 0 |
| 5.75 | 0.92 | 0.71 | 0.74 | 1.04 | 0.60 | 0.48 | 0.53 | 1.88 | 0 | 0.01 |
| 5.85 | 0.89 | 0.76 | 0.80 | 1.37 | 0.54 | 0.45 | 0.60 | 1.09 | 0 | 0.08 |
| 5.95 | 0.87 | 0.87 | 0.76 | 1.65 | 0.35 | 0.72 | 0.55 | 0.30 | 0 | 0.30 |

At 500 K:

| r (Å) | F–F | F–K | F–Ca | F–Ge | K–K | K–Ca | K–Ge | Ca–Ca | Ca–Ge | Ge–Ge |
| --- | --- | --- | --- | --- | --- | --- | --- | --- | --- | --- |
| 1.65 | 0 | 0 | 0 | 0.83 | 0 | 0 | 0 | 0 | 0 | 0 |
| 1.75 | 0 | 0 | 0 | 15.78 | 0 | 0 | 0 | 0 | 0 | 0 |
| 1.85 | 0 | 0 | 0 | 11.99 | 0 | 0 | 0 | 0 | 0 | 0 |
| 1.95 | 0 | 0 | 0 | 1.09 | 0 | 0 | 0 | 0 | 0 | 0 |
| 2.05 | 0 | 0 | 0.18 | 0.03 | 0 | 0 | 0 | 0 | 0 | 0 |
| 2.15 | 0 | 0 | 2.05 | 0 | 0 | 0 | 0 | 0 | 0 | 0 |
| 2.25 | 0.09 | 0.02 | 5.77 | 0 | 0 | 0 | 0 | 0 | 0 | 0 |
| 2.35 | 0.95 | 0.26 | 6.32 | 0 | 0 | 0 | 0 | 0 | 0 | 0 |
| 2.45 | 2.93 | 0.86 | 3.88 | 0 | 0 | 0 | 0 | 0 | 0 | 0 |
| 2.55 | 3.76 | 1.80 | 1.93 | 0 | 0 | 0 | 0 | 0 | 0 | 0 |
| 2.65 | 2.48 | 2.34 | 1.02 | 0 | 0 | 0 | 0 | 0 | 0 | 0 |
| 2.75 | 1.39 | 2.56 | 0.48 | 0 | 0 | 0 | 0 | 0 | 0 | 0 |
| 2.85 | 1.20 | 2.40 | 0.25 | 0 | 0 | 0 | 0 | 0 | 0 | 0 |
| 2.95 | 1.24 | 1.94 | 0.25 | 0 | 0 | 0 | 0 | 0 | 0 | 0 |
| 3.05 | 1.18 | 1.60 | 0.25 | 0 | 0 | 0 | 0 | 0 | 0.06 | 0 |
| 3.15 | 1.12 | 1.35 | 0.24 | 0.01 | 0 | 0 | 0.07 | 0 | 0.83 | 0 |
| 3.25 | 0.93 | 1.04 | 0.28 | 0.04 | 0 | 0 | 0.29 | 0 | 3.04 | 0 |
| 3.35 | 0.78 | 0.87 | 0.34 | 0.14 | 0 | 0 | 0.83 | 0 | 5.00 | 0 |
| 3.45 | 0.76 | 0.79 | 0.42 | 0.32 | 0 | 0.01 | 1.81 | 0 | 4.04 | 0 |
| 3.55 | 1.14 | 0.66 | 0.61 | 0.57 | 0 | 0.02 | 2.97 | 0 | 2.24 | 0 |
| 3.65 | 0.94 | 0.58 | 0.68 | 0.89 | 0 | 0.14 | 2.97 | 0 | 1.34 | 0 |
| 3.75 | 0.56 | 0.51 | 0.96 | 1.15 | 0.07 | 0.44 | 2.41 | 0 | 1.82 | 0 |
| 3.85 | 0.47 | 0.57 | 1.16 | 1.33 | 0.24 | 1.18 | 1.89 | 0 | 3.75 | 0 |
| 3.95 | 0.47 | 0.66 | 1.30 | 1.40 | 0.44 | 2.14 | 1.69 | 0 | 6.72 | 0 |
| 4.05 | 0.50 | 0.72 | 1.42 | 1.43 | 0.64 | 2.77 | 2.06 | 0 | 6.55 | 0 |
| 4.15 | 0.57 | 0.86 | 1.51 | 1.52 | 0.85 | 2.94 | 2.75 | 0 | 3.63 | 0 |
| 4.25 | 0.65 | 0.94 | 1.42 | 1.55 | 0.96 | 3.48 | 2.91 | 0 | 1.17 | 0 |
| 4.35 | 0.76 | 1.04 | 1.39 | 1.39 | 1.28 | 3.10 | 2.82 | 0.04 | 0.31 | 0 |
| 4.45 | 0.85 | 1.14 | 1.48 | 1.30 | 1.73 | 2.64 | 2.15 | 0.10 | 0.05 | 0.04 |
| 4.55 | 0.94 | 1.26 | 1.68 | 1.01 | 1.78 | 1.94 | 1.63 | 0.54 | 0.02 | 0.26 |
| 4.65 | 1.03 | 1.39 | 1.86 | 0.96 | 2.11 | 1.20 | 1.26 | 1.27 | 0 | 0.98 |
| 4.75 | 1.13 | 1.62 | 1.74 | 0.94 | 2.01 | 0.88 | 1.16 | 2.45 | 0 | 2.51 |
| 4.85 | 1.21 | 1.66 | 1.36 | 1.02 | 2.06 | 0.56 | 1.12 | 3.10 | 0 | 3.93 |
| 4.95 | 1.26 | 1.64 | 0.83 | 0.92 | 1.86 | 0.61 | 1.05 | 2.63 | 0 | 4.55 |
| 5.05 | 1.31 | 1.48 | 0.46 | 0.82 | 1.36 | 0.54 | 1.08 | 1.57 | 0 | 4.32 |
| 5.15 | 1.34 | 1.25 | 0.25 | 0.72 | 1.12 | 0.99 | 0.90 | 0.64 | 0 | 3.41 |
| 5.25 | 1.34 | 1.06 | 0.18 | 0.66 | 0.86 | 1.17 | 0.69 | 0.70 | 0 | 1.89 |
| 5.35 | 1.25 | 0.84 | 0.20 | 0.59 | 0.73 | 1.47 | 0.53 | 1.41 | 0 | 0.84 |
| 5.45 | 1.18 | 0.78 | 0.27 | 0.58 | 0.48 | 1.33 | 0.44 | 1.88 | 0 | 0.32 |
| 5.55 | 1.10 | 0.73 | 0.41 | 0.68 | 0.58 | 1.35 | 0.37 | 2.41 | 0 | 0.04 |
| 5.65 | 1.02 | 0.72 | 0.57 | 0.83 | 0.53 | 1.21 | 0.38 | 2.33 | 0 | 0.02 |
| 5.75 | 0.95 | 0.80 | 0.74 | 0.99 | 0.49 | 0.99 | 0.51 | 2.03 | 0 | 0.04 |
| 5.85 | 0.92 | 0.84 | 0.81 | 1.31 | 0.54 | 0.70 | 0.48 | 1.51 | 0 | 0.11 |
| 5.95 | 0.88 | 0.87 | 0.75 | 1.48 | 0.61 | 0.77 | 0.40 | 0.78 | 0 | 0.27 |

At 700 K:

| r (Å) | F–F | F–K | F–Ca | F–Ge | K–K | K–Ca | K–Ge | Ca–Ca | Ca–Ge | Ge–Ge |
| --- | --- | --- | --- | --- | --- | --- | --- | --- | --- | --- |
| 1.65 | 0 | 0 | 0 | 1.57 | 0 | 0 | 0 | 0 | 0 | 0 |
| 1.75 | 0 | 0 | 0 | 14.77 | 0 | 0 | 0 | 0 | 0 | 0 |
| 1.85 | 0 | 0 | 0 | 11.60 | 0 | 0 | 0 | 0 | 0 | 0 |
| 1.95 | 0 | 0 | 0.03 | 2.02 | 0 | 0 | 0 | 0 | 0 | 0 |
| 2.05 | 0 | 0 | 0.40 | 0.13 | 0 | 0 | 0 | 0 | 0 | 0 |
| 2.15 | 0.01 | 0.01 | 2.44 | 0.01 | 0 | 0 | 0 | 0 | 0 | 0 |
| 2.25 | 0.24 | 0.08 | 5.08 | 0 | 0 | 0 | 0 | 0 | 0 | 0 |
| 2.35 | 1.20 | 0.37 | 5.47 | 0 | 0 | 0 | 0 | 0 | 0 | 0 |
| 2.45 | 2.80 | 1.08 | 3.77 | 0 | 0 | 0 | 0 | 0 | 0 | 0 |
| 2.55 | 3.36 | 1.73 | 2.10 | 0 | 0 | 0 | 0 | 0 | 0 | 0 |
| 2.65 | 2.50 | 2.20 | 1.27 | 0 | 0 | 0 | 0 | 0 | 0 | 0 |
| 2.75 | 1.59 | 2.37 | 0.69 | 0 | 0 | 0 | 0 | 0 | 0 | 0 |
| 2.85 | 1.19 | 2.12 | 0.45 | 0 | 0 | 0 | 0 | 0 | 0 | 0 |
| 2.95 | 1.09 | 1.83 | 0.32 | 0 | 0 | 0 | 0 | 0 | 0.02 | 0 |
| 3.05 | 1.13 | 1.55 | 0.30 | 0 | 0 | 0 | 0.03 | 0 | 0.23 | 0 |
| 3.15 | 1.05 | 1.28 | 0.30 | 0.01 | 0 | 0 | 0.11 | 0 | 0.98 | 0 |
| 3.25 | 0.94 | 1.11 | 0.35 | 0.06 | 0 | 0 | 0.31 | 0 | 2.54 | 0 |
| 3.35 | 0.82 | 0.98 | 0.40 | 0.17 | 0 | 0.01 | 0.94 | 0 | 4.01 | 0 |
| 3.45 | 0.86 | 0.84 | 0.49 | 0.33 | 0 | 0 | 1.84 | 0 | 3.49 | 0 |
| 3.55 | 1.13 | 0.76 | 0.62 | 0.55 | 0.02 | 0.08 | 2.35 | 0 | 2.76 | 0 |
| 3.65 | 0.97 | 0.65 | 0.70 | 0.87 | 0.07 | 0.21 | 2.72 | 0 | 2.12 | 0 |
| 3.75 | 0.62 | 0.65 | 0.91 | 1.09 | 0.21 | 0.45 | 2.51 | 0 | 2.54 | 0 |
| 3.85 | 0.52 | 0.65 | 1.03 | 1.28 | 0.34 | 1.38 | 2.07 | 0 | 4.04 | 0 |
| 3.95 | 0.50 | 0.70 | 1.26 | 1.39 | 0.39 | 1.91 | 1.90 | 0 | 5.93 | 0 |
| 4.05 | 0.52 | 0.74 | 1.44 | 1.50 | 0.59 | 2.70 | 2.28 | 0 | 5.66 | 0 |
| 4.15 | 0.58 | 0.81 | 1.45 | 1.47 | 0.81 | 2.80 | 2.54 | 0.01 | 3.55 | 0 |
| 4.25 | 0.64 | 0.89 | 1.42 | 1.43 | 1.05 | 3.09 | 2.83 | 0.03 | 1.74 | 0 |
| 4.35 | 0.72 | 1.01 | 1.44 | 1.35 | 1.32 | 2.97 | 2.63 | 0.09 | 0.80 | 0.01 |
| 4.45 | 0.81 | 1.13 | 1.44 | 1.20 | 1.39 | 2.56 | 2.24 | 0.27 | 0.26 | 0.12 |
| 4.55 | 0.92 | 1.29 | 1.61 | 1.04 | 1.81 | 1.94 | 1.71 | 0.84 | 0.09 | 0.32 |
| 4.65 | 0.99 | 1.38 | 1.74 | 1.03 | 1.95 | 1.54 | 1.47 | 1.32 | 0.02 | 1.04 |
| 4.75 | 1.08 | 1.55 | 1.63 | 0.94 | 1.78 | 1.04 | 1.15 | 1.99 | 0.01 | 2.35 |
| 4.85 | 1.18 | 1.52 | 1.31 | 0.99 | 1.79 | 0.78 | 1.05 | 2.47 | 0.01 | 3.43 |
| 4.95 | 1.24 | 1.53 | 0.94 | 0.92 | 1.72 | 0.61 | 1.04 | 2.06 | 0 | 4.14 |
| 5.05 | 1.30 | 1.47 | 0.60 | 0.85 | 1.49 | 0.68 | 0.93 | 1.71 | 0 | 4.00 |
| 5.15 | 1.31 | 1.27 | 0.36 | 0.76 | 1.07 | 0.99 | 0.87 | 1.59 | 0 | 3.35 |
| 5.25 | 1.31 | 1.03 | 0.27 | 0.70 | 1.05 | 1.04 | 0.73 | 1.09 | 0 | 2.37 |
| 5.35 | 1.27 | 0.93 | 0.26 | 0.63 | 0.81 | 1.02 | 0.68 | 1.40 | 0 | 1.27 |
| 5.45 | 1.21 | 0.83 | 0.32 | 0.66 | 0.58 | 1.15 | 0.54 | 1.80 | 0 | 0.60 |
| 5.55 | 1.11 | 0.78 | 0.43 | 0.74 | 0.55 | 1.17 | 0.55 | 1.96 | 0 | 0.19 |
| 5.65 | 1.05 | 0.78 | 0.55 | 0.84 | 0.61 | 1.22 | 0.48 | 1.96 | 0 | 0.09 |
| 5.75 | 0.99 | 0.84 | 0.69 | 1.04 | 0.66 | 1.02 | 0.37 | 1.84 | 0 | 0.10 |
| 5.85 | 0.93 | 0.86 | 0.75 | 1.22 | 0.40 | 0.97 | 0.37 | 1.56 | 0.01 | 0.15 |
| 5.95 | 0.90 | 0.90 | 0.75 | 1.39 | 0.56 | 0.96 | 0.42 | 0.95 | 0.01 | 0.27 |

At 875 K:

| r (Å) | F–F | F–K | F–Ca | F–Ge | K–K | K–Ca | K–Ge | Ca–Ca | Ca–Ge | Ge–Ge |
| --- | --- | --- | --- | --- | --- | --- | --- | --- | --- | --- |
| 1.55 | 0 | 0 | 0 | 0.01 | 0 | 0 | 0 | 0 | 0 | 0 |
| 1.65 | 0 | 0 | 0 | 1.96 | 0 | 0 | 0 | 0 | 0 | 0 |
| 1.75 | 0 | 0 | 0 | 14.12 | 0 | 0 | 0 | 0 | 0 | 0 |
| 1.85 | 0 | 0 | 0 | 11.83 | 0 | 0 | 0 | 0 | 0 | 0 |
| 1.95 | 0 | 0 | 0.04 | 2.38 | 0 | 0 | 0 | 0 | 0 | 0 |
| 2.05 | 0 | 0 | 0.61 | 0.23 | 0 | 0 | 0 | 0 | 0 | 0 |
| 2.15 | 0.03 | 0.01 | 2.57 | 0.02 | 0 | 0 | 0 | 0 | 0 | 0 |
| 2.25 | 0.31 | 0.11 | 4.91 | 0 | 0 | 0 | 0 | 0 | 0 | 0 |
| 2.35 | 1.32 | 0.45 | 4.92 | 0 | 0 | 0 | 0 | 0 | 0 | 0 |
| 2.45 | 2.78 | 1.11 | 3.60 | 0 | 0 | 0 | 0 | 0 | 0 | 0 |
| 2.55 | 3.20 | 1.69 | 2.19 | 0 | 0 | 0 | 0 | 0 | 0 | 0 |
| 2.65 | 2.51 | 2.07 | 1.33 | 0 | 0 | 0 | 0 | 0 | 0 | 0 |
| 2.75 | 1.62 | 2.06 | 0.81 | 0 | 0 | 0 | 0 | 0 | 0 | 0 |
| 2.85 | 1.20 | 1.94 | 0.56 | 0 | 0 | 0 | 0 | 0 | 0.01 | 0 |
| 2.95 | 1.07 | 1.71 | 0.42 | 0 | 0 | 0 | 0 | 0 | 0.07 | 0 |
| 3.05 | 1.06 | 1.57 | 0.37 | 0 | 0.03 | 0 | 0.04 | 0 | 0.27 | 0 |
| 3.15 | 1.00 | 1.37 | 0.37 | 0.02 | 0 | 0 | 0.07 | 0 | 1.05 | 0 |
| 3.25 | 0.94 | 1.24 | 0.38 | 0.06 | 0 | 0.02 | 0.37 | 0 | 2.39 | 0 |
| 3.35 | 0.85 | 1.06 | 0.42 | 0.16 | 0.02 | 0.01 | 0.78 | 0 | 3.41 | 0 |
| 3.45 | 0.93 | 0.89 | 0.55 | 0.33 | 0.04 | 0.04 | 1.66 | 0 | 3.17 | 0 |
| 3.55 | 1.13 | 0.79 | 0.63 | 0.53 | 0.14 | 0.19 | 2.09 | 0 | 3.03 | 0 |
| 3.65 | 0.98 | 0.74 | 0.75 | 0.82 | 0.07 | 0.40 | 2.52 | 0 | 2.70 | 0 |
| 3.75 | 0.70 | 0.71 | 0.87 | 1.03 | 0.23 | 0.67 | 2.55 | 0 | 2.93 | 0 |
| 3.85 | 0.53 | 0.67 | 1.03 | 1.27 | 0.42 | 1.05 | 2.39 | 0 | 4.25 | 0 |
| 3.95 | 0.51 | 0.71 | 1.26 | 1.38 | 0.44 | 1.55 | 2.14 | 0 | 5.15 | 0 |
| 4.05 | 0.50 | 0.71 | 1.35 | 1.46 | 0.65 | 1.93 | 2.37 | 0 | 5.14 | 0 |
| 4.15 | 0.57 | 0.80 | 1.47 | 1.48 | 0.97 | 2.62 | 2.45 | 0.04 | 3.58 | 0 |
| 4.25 | 0.63 | 0.89 | 1.43 | 1.43 | 1.34 | 3.01 | 2.70 | 0.04 | 2.15 | 0.01 |
| 4.35 | 0.70 | 0.97 | 1.45 | 1.30 | 1.25 | 2.69 | 2.34 | 0.17 | 1.09 | 0.03 |
| 4.45 | 0.81 | 1.09 | 1.48 | 1.22 | 1.36 | 2.42 | 1.99 | 0.34 | 0.45 | 0.12 |
| 4.55 | 0.89 | 1.21 | 1.68 | 1.11 | 1.50 | 2.21 | 1.84 | 0.77 | 0.21 | 0.45 |
| 4.65 | 0.99 | 1.39 | 1.60 | 1.00 | 1.74 | 1.75 | 1.52 | 1.43 | 0.06 | 1.14 |
| 4.75 | 1.06 | 1.39 | 1.53 | 0.97 | 1.83 | 1.40 | 1.36 | 1.92 | 0.06 | 2.14 |
| 4.85 | 1.15 | 1.54 | 1.30 | 0.96 | 1.48 | 0.92 | 1.17 | 2.08 | 0 | 3.21 |
| 4.95 | 1.24 | 1.55 | 1.01 | 0.88 | 1.62 | 1.04 | 1.02 | 2.42 | 0.01 | 3.53 |
| 5.05 | 1.28 | 1.40 | 0.67 | 0.84 | 1.34 | 0.71 | 0.94 | 1.67 | 0 | 3.74 |
| 5.15 | 1.32 | 1.26 | 0.45 | 0.77 | 1.25 | 0.79 | 0.84 | 1.31 | 0 | 3.47 |
| 5.25 | 1.30 | 1.13 | 0.35 | 0.73 | 1.00 | 0.96 | 0.69 | 1.33 | 0 | 2.56 |
| 5.35 | 1.27 | 0.99 | 0.32 | 0.70 | 0.85 | 1.07 | 0.71 | 1.32 | 0 | 1.71 |
| 5.45 | 1.20 | 0.88 | 0.34 | 0.68 | 0.69 | 1.23 | 0.58 | 1.55 | 0 | 0.78 |
| 5.55 | 1.13 | 0.84 | 0.42 | 0.78 | 0.65 | 1.06 | 0.58 | 1.96 | 0 | 0.37 |
| 5.65 | 1.07 | 0.86 | 0.54 | 0.82 | 0.72 | 1.11 | 0.56 | 2.01 | 0 | 0.17 |
| 5.75 | 1.01 | 0.85 | 0.64 | 1.00 | 0.57 | 1.20 | 0.43 | 1.85 | 0.01 | 0.13 |
| 5.85 | 0.97 | 0.86 | 0.73 | 1.15 | 0.56 | 1.11 | 0.43 | 1.26 | 0 | 0.14 |
| 5.95 | 0.91 | 0.92 | 0.71 | 1.35 | 0.52 | 1.01 | 0.42 | 1.21 | 0.02 | 0.25 |

At 1075 K:

| r (Å) | F–F | F–K | F–Ca | F–Ge | K–K | K–Ca | K–Ge | Ca–Ca | Ca–Ge | Ge–Ge |
| --- | --- | --- | --- | --- | --- | --- | --- | --- | --- | --- |
| 1.55 | 0 | 0 | 0 | 0.04 | 0 | 0 | 0 | 0 | 0 | 0 |
| 1.65 | 0 | 0 | 0 | 2.66 | 0 | 0 | 0 | 0 | 0 | 0 |
| 1.75 | 0 | 0 | 0 | 13.38 | 0 | 0 | 0 | 0 | 0 | 0 |
| 1.85 | 0 | 0 | 0 | 11.38 | 0 | 0 | 0 | 0 | 0 | 0 |
| 1.95 | 0 | 0 | 0.11 | 3.07 | 0 | 0 | 0 | 0 | 0 | 0 |
| 2.05 | 0.01 | 0 | 0.77 | 0.50 | 0 | 0 | 0 | 0 | 0 | 0 |
| 2.15 | 0.07 | 0.02 | 2.79 | 0.07 | 0 | 0 | 0 | 0 | 0 | 0 |
| 2.25 | 0.47 | 0.20 | 4.30 | 0.01 | 0 | 0 | 0 | 0 | 0 | 0 |
| 2.35 | 1.44 | 0.60 | 4.29 | 0 | 0 | 0 | 0 | 0 | 0 | 0 |
| 2.45 | 2.63 | 1.27 | 3.45 | 0 | 0 | 0 | 0 | 0 | 0 | 0 |
| 2.55 | 3.03 | 1.65 | 2.26 | 0 | 0 | 0 | 0 | 0 | 0 | 0 |
| 2.65 | 2.52 | 1.93 | 1.52 | 0 | 0 | 0 | 0 | 0 | 0 | 0 |
| 2.75 | 1.69 | 1.90 | 0.95 | 0 | 0 | 0 | 0 | 0 | 0 | 0 |
| 2.85 | 1.25 | 1.85 | 0.68 | 0 | 0 | 0 | 0 | 0 | 0 | 0 |
| 2.95 | 1.03 | 1.69 | 0.55 | 0 | 0 | 0 | 0 | 0 | 0.07 | 0 |
| 3.05 | 0.97 | 1.43 | 0.48 | 0.01 | 0 | 0 | 0.01 | 0 | 0.37 | 0 |
| 3.15 | 0.90 | 1.27 | 0.44 | 0.03 | 0 | 0 | 0.15 | 0 | 1.09 | 0 |
| 3.25 | 0.87 | 1.13 | 0.47 | 0.08 | 0.02 | 0.02 | 0.56 | 0 | 1.95 | 0 |
| 3.35 | 0.86 | 1.05 | 0.49 | 0.16 | 0.07 | 0.06 | 0.90 | 0 | 2.77 | 0 |
| 3.45 | 0.95 | 0.92 | 0.60 | 0.33 | 0.15 | 0.09 | 1.49 | 0 | 3.20 | 0 |
| 3.55 | 1.11 | 0.89 | 0.64 | 0.51 | 0.16 | 0.24 | 1.95 | 0 | 3.01 | 0 |
| 3.65 | 1.00 | 0.83 | 0.75 | 0.74 | 0.17 | 0.41 | 2.12 | 0 | 2.97 | 0 |
| 3.75 | 0.78 | 0.77 | 0.82 | 1.05 | 0.27 | 0.81 | 2.39 | 0 | 3.10 | 0 |
| 3.85 | 0.61 | 0.78 | 1.08 | 1.19 | 0.61 | 1.23 | 2.24 | 0 | 4.16 | 0 |
| 3.95 | 0.56 | 0.76 | 1.15 | 1.31 | 0.67 | 1.47 | 2.42 | 0 | 5.14 | 0 |
| 4.05 | 0.57 | 0.81 | 1.26 | 1.40 | 0.48 | 2.11 | 2.59 | 0.03 | 4.81 | 0 |
| 4.15 | 0.59 | 0.83 | 1.35 | 1.43 | 0.75 | 2.26 | 2.74 | 0.09 | 3.52 | 0.01 |
| 4.25 | 0.65 | 0.91 | 1.39 | 1.41 | 1.33 | 2.37 | 2.41 | 0.07 | 2.29 | 0.02 |
| 4.35 | 0.72 | 0.96 | 1.51 | 1.33 | 1.33 | 2.46 | 2.29 | 0.20 | 1.43 | 0.05 |
| 4.45 | 0.77 | 1.08 | 1.60 | 1.17 | 1.51 | 2.23 | 2.13 | 0.58 | 0.66 | 0.18 |
| 4.55 | 0.86 | 1.20 | 1.63 | 1.10 | 1.34 | 2.03 | 1.74 | 0.81 | 0.38 | 0.54 |
| 4.65 | 0.94 | 1.30 | 1.59 | 1.01 | 1.61 | 1.73 | 1.63 | 1.26 | 0.27 | 1.05 |
| 4.75 | 1.01 | 1.43 | 1.49 | 0.93 | 1.60 | 1.50 | 1.33 | 1.60 | 0.12 | 1.93 |
| 4.85 | 1.07 | 1.38 | 1.27 | 0.95 | 1.32 | 1.18 | 1.13 | 1.95 | 0.07 | 2.49 |
| 4.95 | 1.17 | 1.42 | 1.01 | 0.87 | 1.35 | 1.19 | 0.98 | 1.92 | 0.03 | 3.40 |
| 5.05 | 1.27 | 1.34 | 0.71 | 0.85 | 1.40 | 0.99 | 0.87 | 1.75 | 0.01 | 3.62 |
| 5.15 | 1.27 | 1.26 | 0.59 | 0.81 | 1.16 | 0.97 | 0.85 | 1.71 | 0.01 | 3.17 |
| 5.25 | 1.29 | 1.14 | 0.45 | 0.76 | 0.99 | 0.91 | 0.79 | 1.64 | 0 | 2.70 |
| 5.35 | 1.26 | 1.02 | 0.39 | 0.78 | 0.85 | 0.91 | 0.66 | 1.38 | 0.01 | 1.95 |
| 5.45 | 1.22 | 0.97 | 0.37 | 0.76 | 0.97 | 1.07 | 0.65 | 1.68 | 0 | 1.22 |
| 5.55 | 1.15 | 0.92 | 0.45 | 0.81 | 0.66 | 1.12 | 0.60 | 1.56 | 0.01 | 0.76 |
| 5.65 | 1.08 | 0.89 | 0.57 | 0.89 | 0.58 | 1.04 | 0.62 | 1.72 | 0 | 0.45 |
| 5.75 | 1.04 | 0.89 | 0.66 | 1.01 | 0.61 | 1.15 | 0.48 | 1.58 | 0.01 | 0.22 |
| 5.85 | 0.98 | 0.88 | 0.66 | 1.15 | 0.67 | 1.06 | 0.46 | 1.35 | 0.01 | 0.24 |
| 5.95 | 0.95 | 0.92 | 0.68 | 1.27 | 0.59 | 1.25 | 0.47 | 1.17 | 0.03 | 0.30 |

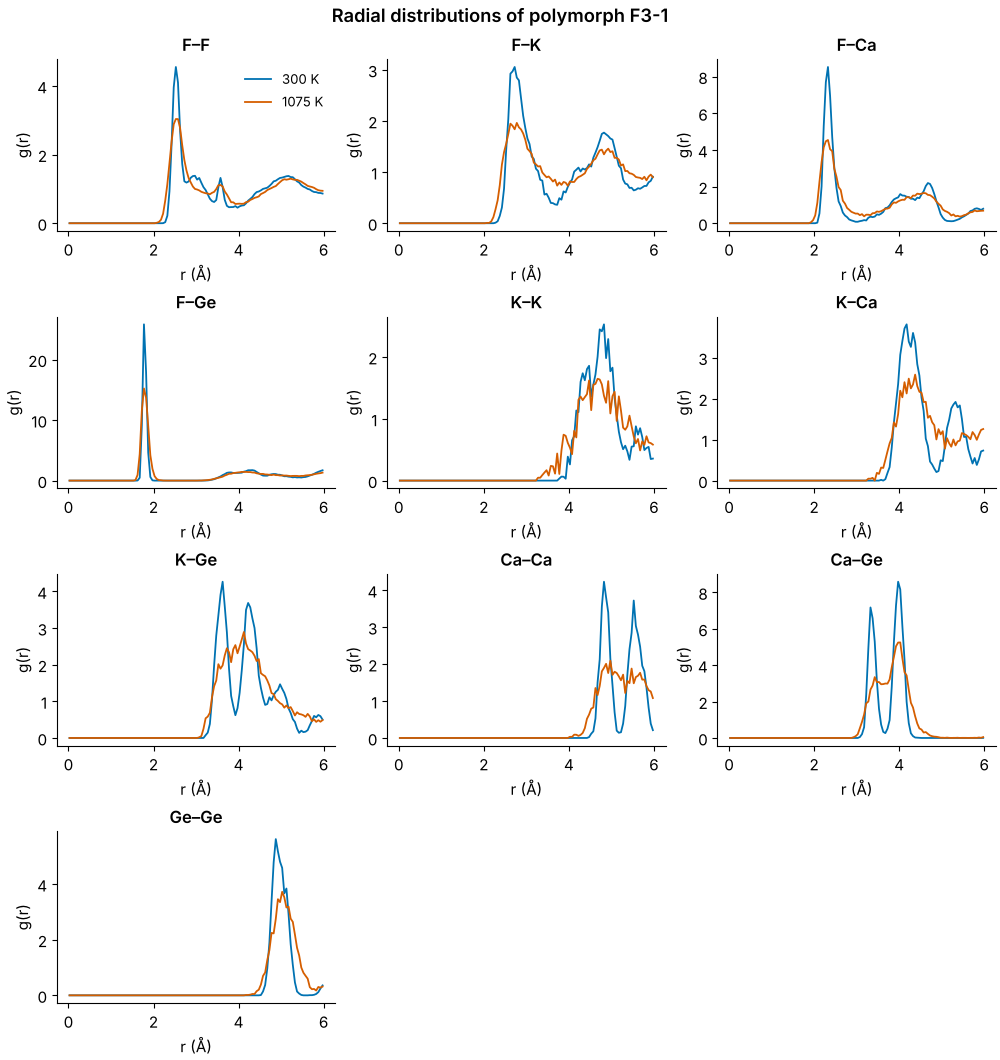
The radial distribution of each pair of elements in polymorph F3-1, at 300 and 1075 K.

The number of neighbours is the integral of 4πr²ρ g(r) out to the minimum after the first peak, on the finer steps. A peak under 0.8 doesn't count, and a pair is left out unless g(r), smoothed, then falls to under 1 and under 0.6 of the peak within the range gathered.

| T (K) | Pair | Peak (Å) | Height | Minimum (Å) | Of the second round the first | Of the first round the second |
| --- | --- | --- | --- | --- | --- | --- |
| 300 | F–F | 2.53 | 4.6 | 3.90 | 11.81 | 11.81 |
| 500 | F–F | 2.53 | 3.8 | 3.90 | 11.73 | 11.73 |
| 700 | F–F | 2.53 | 3.4 | 3.95 | 11.88 | 11.88 |
| 875 | F–F | 2.53 | 3.2 | 4.00 | 12.02 | 12.02 |
| 1075 | F–F | 2.53 | 3.0 | 4.05 | 12.12 | 12.12 |
| 300 | F–K | 2.73 | 3.1 | 3.70 | 1.15 | 10.31 |
| 500 | F–K | 2.73 | 2.6 | 3.75 | 1.17 | 10.52 |
| 700 | F–K | 2.73 | 2.4 | 3.75 | 1.16 | 10.42 |
| 875 | F–K | 2.78 | 2.2 | 3.90 | 1.24 | 11.20 |
| 1075 | F–K | 2.78 | 2.0 | 3.85 | 1.18 | 10.63 |
| 300 | F–Ca | 2.33 | 8.5 | 3.05 | 0.89 | 8.00 |
| 500 | F–Ca | 2.33 | 6.8 | 3.10 | 0.89 | 7.99 |
| 700 | F–Ca | 2.33 | 6.0 | 3.10 | 0.88 | 7.92 |
| 875 | F–Ca | 2.33 | 5.3 | 3.20 | 0.89 | 8.05 |
| 1075 | F–Ca | 2.33 | 4.5 | 3.20 | 0.88 | 7.94 |
| 300 | F–Ge | 1.78 | 25.8 | 2.15 | 1.00 | 6.00 |
| 500 | F–Ge | 1.78 | 20.8 | 2.30 | 1.00 | 6.00 |
| 700 | F–Ge | 1.78 | 18.0 | 2.50 | 1.00 | 6.00 |
| 875 | F–Ge | 1.78 | 17.1 | 2.45 | 1.00 | 6.00 |
| 1075 | F–Ge | 1.78 | 15.2 | 2.45 | 1.00 | 6.00 |
| 300 | K–K | 4.83 | 2.5 | 5.45 | 3.17 | 3.17 |
| 500 | K–K | 4.62 | 2.3 | 5.70 | 3.42 | 3.42 |
| 1075 | K–K | 4.67 | 1.6 | 5.70 | 3.15 | 3.15 |
| 300 | K–Ca | 4.17 | 3.8 | 4.90 | 3.01 | 3.01 |
| 500 | K–Ca | 4.23 | 3.6 | 5.00 | 3.08 | 3.08 |
| 700 | K–Ca | 4.23 | 3.3 | 5.00 | 3.05 | 3.05 |
| 875 | K–Ca | 4.28 | 3.0 | 5.10 | 3.15 | 3.15 |
| 1075 | K–Ca | 4.38 | 2.6 | 5.25 | 3.30 | 3.30 |
| 300 | K–Ge | 3.62 | 4.3 | 3.95 | 2.01 | 1.34 |
| 1075 | K–Ge | 4.12 | 2.9 | 5.85 | 7.19 | 4.80 |
| 300 | Ca–Ca | 4.83 | 4.2 | 5.20 | 2.01 | 2.01 |
| 500 | Ca–Ca | 4.83 | 3.3 | 5.25 | 2.08 | 2.08 |
| 300 | Ca–Ge | 3.33 | 7.2 | 3.70 | 2.01 | 1.34 |
| 1075 | Ca–Ge | 4.03 | 5.2 | 5.65 | 6.00 | 4.00 |
| 300 | Ge–Ge | 4.88 | 5.6 | 5.65 | 6.00 | 6.00 |
| 500 | Ge–Ge | 4.98 | 4.6 | 5.70 | 6.01 | 6.01 |
| 700 | Ge–Ge | 4.98 | 4.3 | 5.70 | 6.01 | 6.01 |
| 875 | Ge–Ge | 5.03 | 3.8 | 5.80 | 6.04 | 6.04 |
| 1075 | Ge–Ge | 5.03 | 3.7 | 5.80 | 6.04 | 6.04 |

### Vibrational spectra

Each element's spectrum is the power of the Fourier transform of its velocities, in overlapping windows of 4 ps, with the frequencies corrected for the time step. For comparison the 900 harmonic modes of the same box were found at 0 K by finite displacements, up to 20.8 THz, and none is imaginary beyond 0.3i THz. The difference between the two is from expansion and anharmonic motion.

The spectrum of F in 1/THz, smoothed by a Gaussian of σ = 0.30 THz, up to 23.8 THz and without the empty rows:

| THz | Harmonic | 300 K | 500 K | 700 K | 875 K | 1075 K |
| --- | --- | --- | --- | --- | --- | --- |
| 0.25 | 0.002 | 0.001 | 0.001 | 0.002 | 0.003 | 0.005 |
| 0.75 | 0.004 | 0.008 | 0.010 | 0.014 | 0.015 | 0.023 |
| 1.25 | 0.027 | 0.028 | 0.036 | 0.038 | 0.039 | 0.049 |
| 1.75 | 0.051 | 0.049 | 0.056 | 0.061 | 0.064 | 0.072 |
| 2.25 | 0.067 | 0.071 | 0.077 | 0.083 | 0.087 | 0.087 |
| 2.75 | 0.078 | 0.087 | 0.095 | 0.091 | 0.095 | 0.088 |
| 3.25 | 0.085 | 0.091 | 0.088 | 0.082 | 0.081 | 0.070 |
| 3.75 | 0.080 | 0.077 | 0.066 | 0.060 | 0.057 | 0.047 |
| 4.25 | 0.065 | 0.053 | 0.042 | 0.037 | 0.035 | 0.032 |
| 4.75 | 0.036 | 0.026 | 0.023 | 0.025 | 0.026 | 0.027 |
| 5.25 | 0.010 | 0.018 | 0.022 | 0.026 | 0.029 | 0.032 |
| 5.75 | 0.023 | 0.035 | 0.041 | 0.045 | 0.047 | 0.050 |
| 6.25 | 0.080 | 0.078 | 0.078 | 0.077 | 0.078 | 0.075 |
| 6.75 | 0.097 | 0.090 | 0.083 | 0.085 | 0.085 | 0.077 |
| 7.25 | 0.067 | 0.068 | 0.063 | 0.063 | 0.064 | 0.057 |
| 7.75 | 0.052 | 0.050 | 0.045 | 0.044 | 0.045 | 0.040 |
| 8.25 | 0.039 | 0.038 | 0.033 | 0.033 | 0.034 | 0.034 |
| 8.75 | 0.030 | 0.031 | 0.032 | 0.038 | 0.041 | 0.045 |
| 9.25 | 0.054 | 0.059 | 0.064 | 0.071 | 0.071 | 0.075 |
| 9.75 | 0.103 | 0.097 | 0.097 | 0.098 | 0.096 | 0.099 |
| 10.25 | 0.095 | 0.093 | 0.092 | 0.092 | 0.094 | 0.091 |
| 10.75 | 0.071 | 0.079 | 0.079 | 0.082 | 0.082 | 0.081 |
| 11.25 | 0.087 | 0.078 | 0.078 | 0.075 | 0.074 | 0.070 |
| 11.75 | 0.069 | 0.063 | 0.059 | 0.055 | 0.054 | 0.051 |
| 12.25 | 0.044 | 0.036 | 0.031 | 0.032 | 0.033 | 0.037 |
| 12.75 | 0.009 | 0.014 | 0.017 | 0.024 | 0.027 | 0.033 |
| 13.25 | 0.000 | 0.011 | 0.020 | 0.028 | 0.032 | 0.035 |
| 13.75 | 0.008 | 0.028 | 0.036 | 0.040 | 0.041 | 0.039 |
| 14.25 | 0.048 | 0.054 | 0.051 | 0.048 | 0.045 | 0.040 |
| 14.75 | 0.054 | 0.059 | 0.052 | 0.042 | 0.039 | 0.033 |
| 15.25 | 0.066 | 0.046 | 0.035 | 0.029 | 0.026 | 0.025 |
| 15.75 | 0.037 | 0.020 | 0.017 | 0.018 | 0.018 | 0.022 |
| 16.25 | 0.004 | 0.008 | 0.012 | 0.015 | 0.018 | 0.023 |
| 16.75 | 0.000 | 0.008 | 0.016 | 0.022 | 0.025 | 0.031 |
| 17.25 | 0.004 | 0.020 | 0.032 | 0.037 | 0.035 | 0.039 |
| 17.75 | 0.031 | 0.043 | 0.049 | 0.046 | 0.043 | 0.043 |
| 18.25 | 0.060 | 0.053 | 0.054 | 0.048 | 0.047 | 0.047 |
| 18.75 | 0.057 | 0.056 | 0.059 | 0.053 | 0.049 | 0.049 |
| 19.25 | 0.065 | 0.069 | 0.063 | 0.054 | 0.048 | 0.042 |
| 19.75 | 0.077 | 0.059 | 0.047 | 0.038 | 0.031 | 0.029 |
| 20.25 | 0.045 | 0.029 | 0.021 | 0.017 | 0.015 | 0.015 |
| 20.75 | 0.016 | 0.009 | 0.008 | 0.008 | 0.008 | 0.009 |
| 21.25 | 0.002 | 0.003 | 0.004 | 0.004 | 0.005 | 0.006 |
| 21.75 | 0.000 | 0.002 | 0.002 | 0.003 | 0.003 | 0.004 |
| 22.25 | 0.000 | 0.001 | 0.002 | 0.002 | 0.002 | 0.003 |
| 22.75 | 0.000 | 0.001 | 0.001 | 0.001 | 0.002 | 0.002 |
| 23.25 | 0.000 | 0.000 | 0.001 | 0.001 | 0.001 | 0.002 |
| 23.75 | 0.000 | 0.000 | 0.001 | 0.001 | 0.001 | 0.001 |

The spectrum of K in 1/THz, smoothed by a Gaussian of σ = 0.30 THz, up to 23.8 THz and without the empty rows:

| THz | Harmonic | 300 K | 500 K | 700 K | 875 K | 1075 K |
| --- | --- | --- | --- | --- | --- | --- |
| 0.25 | 0.005 | 0.003 | 0.006 | 0.009 | 0.014 | 0.018 |
| 0.75 | 0.010 | 0.029 | 0.050 | 0.068 | 0.078 | 0.085 |
| 1.25 | 0.084 | 0.125 | 0.175 | 0.181 | 0.181 | 0.188 |
| 1.75 | 0.190 | 0.215 | 0.237 | 0.235 | 0.241 | 0.258 |
| 2.25 | 0.245 | 0.251 | 0.242 | 0.253 | 0.260 | 0.270 |
| 2.75 | 0.286 | 0.264 | 0.250 | 0.250 | 0.244 | 0.256 |
| 3.25 | 0.256 | 0.249 | 0.246 | 0.246 | 0.240 | 0.234 |
| 3.75 | 0.237 | 0.270 | 0.255 | 0.232 | 0.231 | 0.194 |
| 4.25 | 0.327 | 0.267 | 0.221 | 0.185 | 0.163 | 0.147 |
| 4.75 | 0.230 | 0.145 | 0.120 | 0.113 | 0.106 | 0.099 |
| 5.25 | 0.055 | 0.057 | 0.057 | 0.063 | 0.070 | 0.066 |
| 5.75 | 0.013 | 0.031 | 0.036 | 0.042 | 0.044 | 0.046 |
| 6.25 | 0.014 | 0.023 | 0.026 | 0.029 | 0.030 | 0.032 |
| 6.75 | 0.013 | 0.018 | 0.019 | 0.022 | 0.022 | 0.022 |
| 7.25 | 0.007 | 0.013 | 0.013 | 0.016 | 0.016 | 0.017 |
| 7.75 | 0.003 | 0.008 | 0.009 | 0.011 | 0.012 | 0.012 |
| 8.25 | 0.002 | 0.006 | 0.006 | 0.008 | 0.008 | 0.008 |
| 8.75 | 0.002 | 0.003 | 0.004 | 0.005 | 0.006 | 0.006 |
| 9.25 | 0.001 | 0.002 | 0.003 | 0.004 | 0.004 | 0.005 |
| 9.75 | 0.002 | 0.003 | 0.003 | 0.004 | 0.004 | 0.004 |
| 10.25 | 0.002 | 0.002 | 0.003 | 0.003 | 0.004 | 0.004 |
| 10.75 | 0.002 | 0.003 | 0.003 | 0.004 | 0.004 | 0.004 |
| 11.25 | 0.003 | 0.003 | 0.003 | 0.004 | 0.004 | 0.004 |
| 11.75 | 0.003 | 0.003 | 0.003 | 0.003 | 0.003 | 0.003 |
| 12.25 | 0.001 | 0.001 | 0.001 | 0.002 | 0.002 | 0.002 |
| 12.75 | 0.000 | 0.001 | 0.001 | 0.001 | 0.001 | 0.001 |
| 13.25 | 0.000 | 0.000 | 0.001 | 0.001 | 0.001 | 0.001 |
| 13.75 | 0.000 | 0.000 | 0.001 | 0.001 | 0.001 | 0.001 |
| 14.25 | 0.000 | 0.000 | 0.001 | 0.001 | 0.001 | 0.001 |
| 14.75 | 0.000 | 0.000 | 0.001 | 0.001 | 0.001 | 0.001 |
| 15.25 | 0.000 | 0.000 | 0.000 | 0.000 | 0.001 | 0.001 |
| 15.75 | 0.000 | 0.000 | 0.000 | 0.000 | 0.000 | 0.001 |

The spectrum of Ca in 1/THz, smoothed by a Gaussian of σ = 0.30 THz, up to 23.8 THz and without the empty rows:

| THz | Harmonic | 300 K | 500 K | 700 K | 875 K | 1075 K |
| --- | --- | --- | --- | --- | --- | --- |
| 0.25 | 0.005 | 0.001 | 0.001 | 0.002 | 0.003 | 0.005 |
| 0.75 | 0.004 | 0.007 | 0.011 | 0.014 | 0.017 | 0.022 |
| 1.25 | 0.021 | 0.025 | 0.033 | 0.036 | 0.038 | 0.046 |
| 1.75 | 0.034 | 0.036 | 0.045 | 0.050 | 0.054 | 0.063 |
| 2.25 | 0.045 | 0.052 | 0.059 | 0.064 | 0.069 | 0.075 |
| 2.75 | 0.052 | 0.063 | 0.065 | 0.063 | 0.071 | 0.078 |
| 3.25 | 0.049 | 0.054 | 0.056 | 0.059 | 0.067 | 0.079 |
| 3.75 | 0.045 | 0.052 | 0.054 | 0.061 | 0.072 | 0.094 |
| 4.25 | 0.047 | 0.049 | 0.057 | 0.073 | 0.088 | 0.119 |
| 4.75 | 0.023 | 0.049 | 0.080 | 0.111 | 0.136 | 0.152 |
| 5.25 | 0.029 | 0.115 | 0.153 | 0.183 | 0.195 | 0.187 |
| 5.75 | 0.184 | 0.246 | 0.253 | 0.245 | 0.229 | 0.195 |
| 6.25 | 0.341 | 0.303 | 0.268 | 0.226 | 0.203 | 0.167 |
| 6.75 | 0.296 | 0.224 | 0.187 | 0.167 | 0.152 | 0.129 |
| 7.25 | 0.194 | 0.143 | 0.130 | 0.125 | 0.120 | 0.108 |
| 7.75 | 0.129 | 0.117 | 0.114 | 0.103 | 0.097 | 0.089 |
| 8.25 | 0.124 | 0.118 | 0.093 | 0.077 | 0.067 | 0.062 |
| 8.75 | 0.088 | 0.063 | 0.048 | 0.043 | 0.041 | 0.040 |
| 9.25 | 0.018 | 0.023 | 0.027 | 0.027 | 0.027 | 0.026 |
| 9.75 | 0.024 | 0.022 | 0.025 | 0.027 | 0.024 | 0.024 |
| 10.25 | 0.029 | 0.027 | 0.028 | 0.028 | 0.027 | 0.028 |
| 10.75 | 0.037 | 0.034 | 0.034 | 0.033 | 0.033 | 0.034 |
| 11.25 | 0.051 | 0.043 | 0.043 | 0.042 | 0.038 | 0.038 |
| 11.75 | 0.051 | 0.046 | 0.042 | 0.040 | 0.034 | 0.033 |
| 12.25 | 0.045 | 0.034 | 0.028 | 0.027 | 0.023 | 0.023 |
| 12.75 | 0.010 | 0.014 | 0.014 | 0.015 | 0.014 | 0.016 |
| 13.25 | 0.000 | 0.006 | 0.008 | 0.009 | 0.010 | 0.011 |
| 13.75 | 0.000 | 0.004 | 0.007 | 0.007 | 0.008 | 0.009 |
| 14.25 | 0.002 | 0.005 | 0.006 | 0.006 | 0.007 | 0.007 |
| 14.75 | 0.002 | 0.004 | 0.005 | 0.005 | 0.005 | 0.005 |
| 15.25 | 0.003 | 0.003 | 0.004 | 0.004 | 0.004 | 0.004 |
| 15.75 | 0.002 | 0.002 | 0.002 | 0.003 | 0.003 | 0.003 |
| 16.25 | 0.000 | 0.001 | 0.002 | 0.002 | 0.002 | 0.003 |
| 16.75 | 0.000 | 0.001 | 0.001 | 0.002 | 0.002 | 0.003 |
| 17.25 | 0.000 | 0.001 | 0.001 | 0.002 | 0.002 | 0.002 |
| 17.75 | 0.000 | 0.001 | 0.002 | 0.002 | 0.002 | 0.002 |
| 18.25 | 0.001 | 0.001 | 0.002 | 0.002 | 0.002 | 0.003 |
| 18.75 | 0.001 | 0.002 | 0.002 | 0.002 | 0.002 | 0.003 |
| 19.25 | 0.002 | 0.003 | 0.003 | 0.003 | 0.003 | 0.003 |
| 19.75 | 0.004 | 0.003 | 0.003 | 0.003 | 0.002 | 0.002 |
| 20.25 | 0.003 | 0.002 | 0.002 | 0.001 | 0.001 | 0.002 |
| 20.75 | 0.001 | 0.001 | 0.001 | 0.001 | 0.001 | 0.001 |
| 21.25 | 0.000 | 0.000 | 0.000 | 0.001 | 0.001 | 0.001 |
| 21.75 | 0.000 | 0.000 | 0.000 | 0.000 | 0.001 | 0.001 |
| 22.25 | 0.000 | 0.000 | 0.000 | 0.000 | 0.000 | 0.001 |

The spectrum of Ge in 1/THz, smoothed by a Gaussian of σ = 0.30 THz, up to 23.8 THz and without the empty rows:

| THz | Harmonic | 300 K | 500 K | 700 K | 875 K | 1075 K |
| --- | --- | --- | --- | --- | --- | --- |
| 0.25 | 0.009 | 0.002 | 0.003 | 0.004 | 0.006 | 0.011 |
| 0.75 | 0.012 | 0.023 | 0.027 | 0.035 | 0.039 | 0.053 |
| 1.25 | 0.067 | 0.076 | 0.093 | 0.093 | 0.094 | 0.106 |
| 1.75 | 0.113 | 0.110 | 0.123 | 0.122 | 0.125 | 0.126 |
| 2.25 | 0.127 | 0.132 | 0.131 | 0.139 | 0.144 | 0.132 |
| 2.75 | 0.140 | 0.148 | 0.139 | 0.131 | 0.136 | 0.124 |
| 3.25 | 0.122 | 0.120 | 0.107 | 0.104 | 0.104 | 0.095 |
| 3.75 | 0.082 | 0.087 | 0.076 | 0.075 | 0.073 | 0.062 |
| 4.25 | 0.074 | 0.059 | 0.048 | 0.043 | 0.040 | 0.035 |
| 4.75 | 0.033 | 0.024 | 0.021 | 0.021 | 0.021 | 0.021 |
| 5.25 | 0.006 | 0.010 | 0.012 | 0.014 | 0.014 | 0.015 |
| 5.75 | 0.005 | 0.010 | 0.011 | 0.012 | 0.013 | 0.013 |
| 6.25 | 0.011 | 0.011 | 0.011 | 0.011 | 0.012 | 0.011 |
| 6.75 | 0.010 | 0.010 | 0.009 | 0.011 | 0.011 | 0.011 |
| 7.25 | 0.008 | 0.009 | 0.009 | 0.010 | 0.010 | 0.010 |
| 7.75 | 0.010 | 0.011 | 0.010 | 0.011 | 0.010 | 0.010 |
| 8.25 | 0.012 | 0.013 | 0.012 | 0.012 | 0.012 | 0.013 |
| 8.75 | 0.013 | 0.014 | 0.014 | 0.016 | 0.018 | 0.021 |
| 9.25 | 0.028 | 0.033 | 0.037 | 0.040 | 0.039 | 0.045 |
| 9.75 | 0.071 | 0.071 | 0.077 | 0.080 | 0.082 | 0.087 |
| 10.25 | 0.097 | 0.100 | 0.103 | 0.106 | 0.114 | 0.113 |
| 10.75 | 0.118 | 0.123 | 0.118 | 0.125 | 0.129 | 0.127 |
| 11.25 | 0.130 | 0.124 | 0.123 | 0.126 | 0.119 | 0.112 |
| 11.75 | 0.098 | 0.090 | 0.085 | 0.081 | 0.074 | 0.066 |
| 12.25 | 0.054 | 0.044 | 0.036 | 0.035 | 0.033 | 0.030 |
| 12.75 | 0.009 | 0.012 | 0.013 | 0.015 | 0.015 | 0.017 |
| 13.25 | 0.000 | 0.005 | 0.007 | 0.009 | 0.011 | 0.012 |
| 13.75 | 0.001 | 0.005 | 0.007 | 0.009 | 0.010 | 0.011 |
| 14.25 | 0.006 | 0.007 | 0.008 | 0.008 | 0.009 | 0.011 |
| 14.75 | 0.005 | 0.006 | 0.007 | 0.008 | 0.009 | 0.011 |
| 15.25 | 0.004 | 0.005 | 0.006 | 0.008 | 0.010 | 0.013 |
| 15.75 | 0.003 | 0.004 | 0.007 | 0.010 | 0.013 | 0.018 |
| 16.25 | 0.000 | 0.005 | 0.009 | 0.015 | 0.020 | 0.026 |
| 16.75 | 0.000 | 0.009 | 0.020 | 0.030 | 0.034 | 0.042 |
| 17.25 | 0.006 | 0.031 | 0.051 | 0.057 | 0.055 | 0.058 |
| 17.75 | 0.049 | 0.072 | 0.082 | 0.074 | 0.067 | 0.062 |
| 18.25 | 0.103 | 0.093 | 0.089 | 0.072 | 0.066 | 0.061 |
| 18.75 | 0.104 | 0.088 | 0.082 | 0.065 | 0.058 | 0.056 |
| 19.25 | 0.087 | 0.072 | 0.065 | 0.056 | 0.050 | 0.046 |
| 19.75 | 0.072 | 0.057 | 0.050 | 0.044 | 0.036 | 0.034 |
| 20.25 | 0.061 | 0.042 | 0.028 | 0.022 | 0.019 | 0.019 |
| 20.75 | 0.030 | 0.016 | 0.011 | 0.010 | 0.010 | 0.011 |
| 21.25 | 0.004 | 0.004 | 0.005 | 0.005 | 0.005 | 0.007 |
| 21.75 | 0.000 | 0.002 | 0.003 | 0.003 | 0.003 | 0.004 |
| 22.25 | 0.000 | 0.001 | 0.002 | 0.002 | 0.002 | 0.003 |
| 22.75 | 0.000 | 0.001 | 0.001 | 0.002 | 0.002 | 0.002 |
| 23.25 | 0.000 | 0.001 | 0.001 | 0.001 | 0.002 | 0.002 |
| 23.75 | 0.000 | 0.000 | 0.001 | 0.001 | 0.001 | 0.002 |

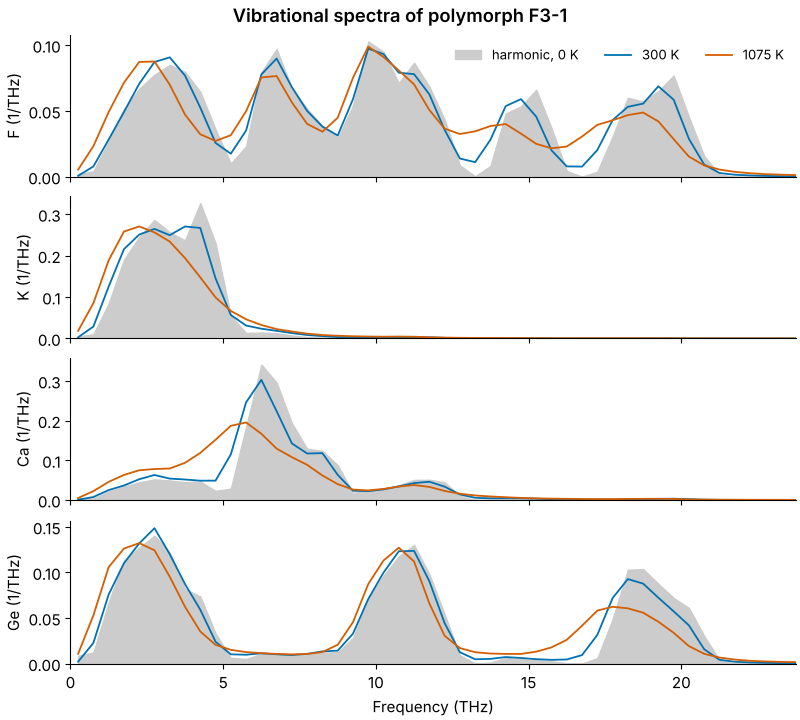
Each element's vibrational spectrum in polymorph F3-1, from its velocities at 300 and 1075 K, over the harmonic spectrum of the same box at 0 K (grey). Each curve has an area of 1.

Each element's mean frequency is the first moment of its spectrum before smoothing, from 0.2 THz to a quarter above the highest harmonic mode. Broad tails count in it, so it can rise while the peaks fall. The table has it in THz, with the error from the scatter between parts of the run, and its change from the harmonic one.

| Element | Harmonic | 300 K | 500 K | 700 K | 875 K | 1075 K |
| --- | --- | --- | --- | --- | --- | --- |
| F | 10.04 | 9.95 ± 0.04 (−1.0%) | 9.89 ± 0.03 (−1.6%) | 9.74 ± 0.08 (−3.0%) | 9.59 ± 0.02 (−4.6%) | 9.60 ± 0.08 (−4.4%) |
| K | 3.41 | 3.37 ± 0.03 (−1.4%) | 3.26 ± 0.02 (−4.4%) | 3.26 ± 0.03 (−4.5%) | 3.25 ± 0.02 (−4.9%) | 3.20 ± 0.03 (−6.2%) |
| Ca | 6.92 | 6.72 ± 0.03 (−2.8%) | 6.57 ± 0.04 (−5.0%) | 6.45 ± 0.04 (−6.8%) | 6.27 ± 0.04 (−9.3%) | 6.14 ± 0.04 (−11.2%) |
| Ge | 9.69 | 9.53 ± 0.10 (−1.7%) | 9.50 ± 0.04 (−2.0%) | 9.32 ± 0.11 (−3.9%) | 9.12 ± 0.05 (−5.9%) | 9.17 ± 0.08 (−5.4%) |

## Ion migration in K2Ca2Ge3F18, polymorph F3-1

Barriers to a vacancy's hops by the climbing-image nudged elastic band, and its diffusion by molecular dynamics, in a learned interatomic potential that is given the cell's charge. It asks whether any ion moves easily enough to conduct. Only single vacancies are followed. Interstitials, the cost of making a vacancy, its trapping by dopants, grain boundaries and electronic conduction are left out, and the nuclei are classical. Runs with vacancies were made only for K, which needn't be the most mobile ion. One hop of K was checked in DFT.

Polymorph F3-1 has several orderings. Only F1-1 was run, and it stands for orderings that have 100% of the weight at 300 K. No run is long enough for the orderings to come to equilibrium, so each keeps the one that it began with unless atoms are seen to move.

### The cell

The hops below are between the numbered atoms of the cell as the potential relaxed it.

Relaxed again in the learned potential, the cell has 50 atoms, with a = 4.837, b = 9.236 and c = 15.666 Å, α = 90.0°, β = 83.8° and γ = 90.0°. Its volume is 13.916 Å³ per atom, 0.4% more than in r²SCAN+rVV10. This is the smallest cell with its shortest edges, and all directions below refer to it.

| Atom | Element | x | y | z |
| --- | --- | --- | --- | --- |
| 1 | F | 0.1218 | 0.4511 | 0.5997 |
| 2 | F | 0.9858 | 0.3021 | 0.7486 |
| 3 | F | 0.8782 | 0.5489 | 0.4003 |
| 4 | F | 0.3931 | 0.5137 | 0.2790 |
| 5 | F | 0.3782 | 0.9511 | 0.9003 |
| 6 | F | 0.8834 | 0.0673 | 0.6210 |
| 7 | F | 0.1069 | 0.0137 | 0.2210 |
| 8 | F | 0.6218 | 0.0489 | 0.0997 |
| 9 | F | 0.5234 | 0.8798 | 0.6017 |
| 10 | F | 0.4680 | 0.6974 | 0.1594 |
| 11 | F | 0.9766 | 0.3798 | 0.8983 |
| 12 | F | 0.0320 | 0.1974 | 0.3406 |
| 13 | F | 0.4456 | 0.0686 | 0.7223 |
| 14 | F | 0.8931 | 0.9863 | 0.7790 |
| 15 | F | 0.5544 | 0.9314 | 0.2777 |
| 16 | F | 0.1166 | 0.9327 | 0.3790 |
| 17 | F | 0.0544 | 0.5686 | 0.7777 |
| 18 | F | 0.6069 | 0.4863 | 0.7210 |
| 19 | F | 0.3834 | 0.4327 | 0.1210 |
| 20 | F | 0.9456 | 0.4314 | 0.2223 |
| 21 | F | 0.6166 | 0.5673 | 0.8790 |
| 22 | F | 0.0234 | 0.6202 | 0.1017 |
| 23 | F | 0.5142 | 0.8021 | 0.7514 |
| 24 | F | 0.4766 | 0.1202 | 0.3983 |
| 25 | F | 0.2997 | 0.4133 | 0.4458 |
| 26 | F | 0.8133 | 0.3344 | 0.4947 |
| 27 | F | 0.1867 | 0.6656 | 0.5053 |
| 28 | F | 0.7003 | 0.5867 | 0.5542 |
| 29 | F | 0.6867 | 0.8344 | 0.0053 |
| 30 | F | 0.2003 | 0.9133 | 0.0542 |
| 31 | F | 0.7997 | 0.0867 | 0.9458 |
| 32 | F | 0.3133 | 0.1656 | 0.9947 |
| 33 | F | 0.5320 | 0.3026 | 0.8406 |
| 34 | F | 0.4858 | 0.1979 | 0.2486 |
| 35 | F | 0.9680 | 0.8026 | 0.6594 |
| 36 | F | 0.0142 | 0.6979 | 0.2514 |
| 37 | K | 0.8623 | 0.3120 | 0.0712 |
| 38 | K | 0.3623 | 0.1880 | 0.5712 |
| 39 | K | 0.1377 | 0.6880 | 0.9288 |
| 40 | K | 0.6377 | 0.8120 | 0.4288 |
| 41 | Ca | 0.8349 | 0.8504 | 0.1559 |
| 42 | Ca | 0.3349 | 0.6496 | 0.6559 |
| 43 | Ca | 0.6651 | 0.3504 | 0.3441 |
| 44 | Ca | 0.1651 | 0.1496 | 0.8441 |
| 45 | Ge | 0.2866 | 0.0622 | 0.3096 |
| 46 | Ge | 0.7866 | 0.4378 | 0.8096 |
| 47 | Ge | 0.2134 | 0.5622 | 0.1904 |
| 48 | Ge | 0.7134 | 0.9378 | 0.6904 |
| 49 | Ge | 0.5000 | 0.0000 | 0.0000 |
| 50 | Ge | 0.0000 | 0.5000 | 0.5000 |

### Hops of a K vacancy

Taking out one K ion leaves a cell of charge -1, by the nominal charges, and that was given to the potential. The box was 3×2×1 cells, with 300 sites and a width of 14.4 Å. All energies are differences at one charge. In P2_1/c the cell's 4 K sites are of 1 kind, with 4 distinct hops of up to 6.5 Å. All were calculated. A longer hop, or a way through another element's sites, can be easier, so the barriers below are upper bounds in that respect.

For each hop both ends were relaxed, and a band of seven images between them was relaxed with its highest image climbing to the saddle, until no nudged force was over 0.03 eV/Å. Each band follows, with the moving ion's fractional coordinates. Energies are measured from the lowest point of all the bands, which is the vacancy's lowest form and can lie between two sites. A band can settle on a ridge or fail to converge, so those that failed, and those within 0.25 eV of the highest crossing, were tried twice more from other starts. The lowest is kept.

Hop 1 takes the ion from the site of atom 40 in cell [0 −1 0] to that of atom 38. At the highest image its neighbours are F at 2.39, F at 2.46, F at 2.58, F at 2.62, F at 3.18, Ge at 3.39 Å. The tries that converged had saddles at 0.445, 0.454 and 0.445 eV.

| Path (Å) | x | y | z | Energy (eV) |
| --- | --- | --- | --- | --- |
| 0.00 | 0.627 | -0.165 | 0.437 | 0.000 |
| 0.80 | 0.631 | -0.114 | 0.452 | 0.088 |
| 1.60 | 0.676 | -0.046 | 0.472 | 0.288 |
| 2.41 | 0.705 | 0.023 | 0.490 | 0.359 |
| 3.22 | 0.606 | 0.070 | 0.515 | 0.445 |
| 3.78 | 0.520 | 0.096 | 0.533 | 0.328 |
| 4.33 | 0.441 | 0.123 | 0.548 | 0.123 |
| 4.89 | 0.393 | 0.150 | 0.558 | 0.014 |
| 5.44 | 0.373 | 0.165 | 0.563 | 0.002 |

Hop 2 takes the ion from the site of atom 37 in cell [−1 0 0] to that of atom 37. At the highest image its neighbours are F at 2.43, F at 2.48, F at 2.52, F at 2.58, F at 3.15, F at 3.29 Å. The tries that converged had saddles at 0.891, 0.892 and 0.716 eV.

| Path (Å) | x | y | z | Energy (eV) |
| --- | --- | --- | --- | --- |
| 0.00 | -0.118 | 0.309 | 0.075 | 0.000 |
| 0.94 | -0.062 | 0.330 | 0.070 | 0.110 |
| 1.87 | 0.052 | 0.364 | 0.053 | 0.452 |
| 2.77 | 0.197 | 0.399 | 0.026 | 0.716 |
| 3.72 | 0.357 | 0.413 | 0.007 | 0.654 |
| 4.66 | 0.509 | 0.385 | 0.009 | 0.648 |
| 5.59 | 0.647 | 0.345 | 0.027 | 0.462 |
| 6.52 | 0.774 | 0.320 | 0.053 | 0.126 |
| 7.44 | 0.849 | 0.311 | 0.070 | 0.002 |

Hop 3 takes the ion from the site of atom 40 in cell [−1 −1 0] to that of atom 38. At the highest image its neighbours are F at 2.43, F at 2.47, F at 2.70, F at 2.77, F at 2.78, F at 3.01 Å. The tries that converged had saddles at 0.575, 0.578 and 0.575 eV.

| Path (Å) | x | y | z | Energy (eV) |
| --- | --- | --- | --- | --- |
| 0.00 | -0.356 | -0.182 | 0.432 | 0.002 |
| 0.80 | -0.295 | -0.150 | 0.451 | 0.103 |
| 1.58 | -0.204 | -0.109 | 0.476 | 0.351 |
| 2.37 | -0.099 | -0.077 | 0.494 | 0.520 |
| 3.14 | 0.018 | -0.049 | 0.507 | 0.575 |
| 4.02 | 0.132 | 0.005 | 0.517 | 0.525 |
| 4.89 | 0.214 | 0.073 | 0.528 | 0.387 |
| 5.75 | 0.296 | 0.138 | 0.548 | 0.133 |
| 6.62 | 0.356 | 0.182 | 0.568 | 0.002 |

Hop 4 takes the ion from the site of atom 40 in cell [0 0 0] to that of atom 38. At the highest image its neighbours are F at 2.37, F at 2.40, F at 2.43, F at 2.48, F at 2.57, F at 2.69 Å. The tries that converged had saddles at 3.693, 3.702 and 4.117 eV.

| Path (Å) | x | y | z | Energy (eV) |
| --- | --- | --- | --- | --- |
| 0.00 | 0.630 | 0.807 | 0.428 | 0.001 |
| 1.70 | 0.647 | 0.784 | 0.434 | 0.617 |
| 3.41 | 0.637 | 0.744 | 0.454 | 1.693 |
| 5.12 | 0.583 | 0.621 | 0.514 | 3.138 |
| 6.83 | 0.570 | 0.492 | 0.564 | 3.693 |
| 8.26 | 0.536 | 0.368 | 0.595 | 2.812 |
| 9.69 | 0.493 | 0.284 | 0.612 | 1.332 |
| 11.12 | 0.434 | 0.241 | 0.600 | 0.378 |
| 12.55 | 0.370 | 0.193 | 0.572 | 0.002 |

A hop's forward barrier is its saddle less its start, and its backward one the saddle less its end. The last column is the furthest that any other atom ends from where it began, which is large when the hop rearranges its surroundings.

| Hop | Length (Å) | Start (eV) | Saddle (eV) | End (eV) | Forward (eV) | Back (eV) | Steps | Others move (Å) |
| --- | --- | --- | --- | --- | --- | --- | --- | --- |
| 1 | 4.26 | 0.000 | 0.445 | 0.002 | 0.445 | 0.442 | 120 | 0.18 |
| 2 | 4.84 | 0.000 | 0.716 | 0.002 | 0.716 | 0.714 | 127 | 0.23 |
| 3 | 5.57 | 0.002 | 0.575 | 0.002 | 0.573 | 0.573 | 63 | 0.30 |
| 4 | 6.27 | 0.001 | 3.693 | 0.002 | 3.692 | 3.691 | 347 | 0.25 |

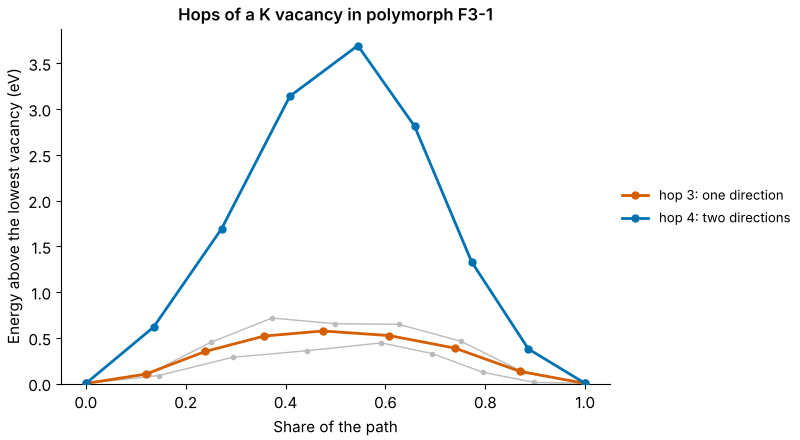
The energy along 4 hops of a K vacancy in polymorph F3-1, with a point for each image of the band. The coloured ones are those that first open a way across the crystal.

The ends also give a vacancy's energy on each kind of site. Where the lowest and highest differ, the vacancy can relax in more than one way.

| Atoms | Lowest end (eV) | Highest end (eV) |
| --- | --- | --- |
| 37, 38, 39 and 40 | 0.000 | 0.002 |

An easy hop may only rattle a vacancy between two sites. So the hops and their copies under the symmetry were added in order of their saddles, until they joined a site to its own image in another cell. That saddle, measured from the lowest vacancy, is the barrier to crossing the crystal.

| Crosses | Barrier (eV) | Set by hop |
| --- | --- | --- |
| along [1 0 0] | 0.575 | 3 |
| within the (0 0 1) planes | 3.693 | 4 |

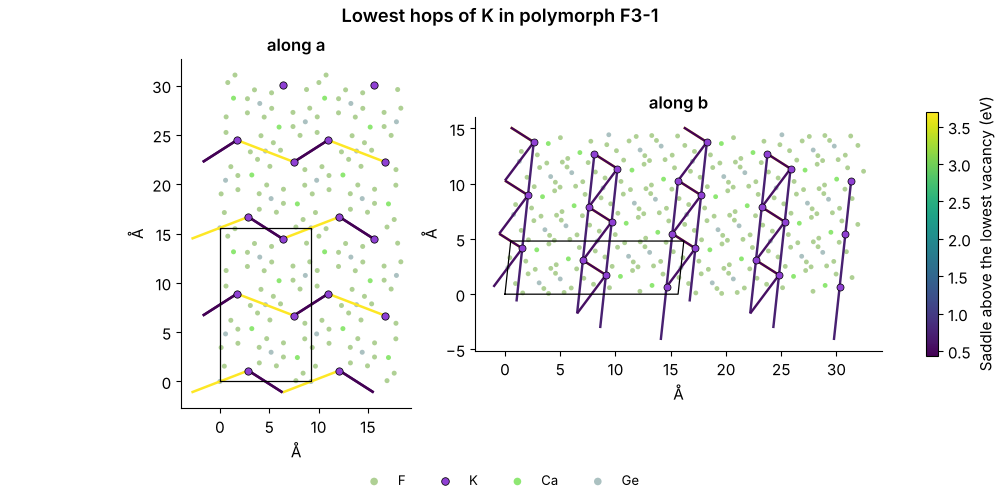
The K sites of polymorph F3-1 (outlined) and the hops between them whose saddles lie at most 3.69 eV above the lowest vacancy, drawn as straight lines and coloured by that height. They cross the crystal within the (0 0 1) planes. The black outline is the smallest cell (a, b, c = 4.84, 9.24, 15.67 Å; α, β, γ = 90°, 84°, 90°), whose axes needn't be the conventional cell's. Hops that overlap in projection may lie at different depths.

A vacancy's strain and charge reach its images, so the limiting hops were found again in 4×2×2 cells (800 sites, 18.5 Å wide). The largest of the changes in a hop's forward barrier, its backward barrier and its saddle's height above the band's lowest point is taken as the error, or 0.01 eV if it's less.

| Hop | The band's energies in the larger box (eV) | Forward and back there (eV) | In the first box (eV) |
| --- | --- | --- | --- |
| 3 | 0.000, 0.092, 0.338, 0.471, 0.514, 0.465, 0.365, 0.108, 0.000 | 0.514, 0.514 | 0.573, 0.573 |
| 4 | 0.000, 0.340, 1.335, 2.776, 3.612, 2.977, 1.597, 0.640, -0.001 | 3.612, 3.613 | 3.692, 3.691 |

A K vacancy crosses the crystal along [1 0 0] over 0.57 ± 0.06 eV and within the (0 0 1) planes over 3.69 ± 0.08 eV. The error is the change in the limiting hop's own barrier in a larger box,
  though a way in more directions may need an earlier row's hop too, and share its error. It leaves out any change in that hop's height above the lowest vacancy, and the potential's own error. No chain of the hops tried crosses it in the third direction.

With no vacancies put in, no diffusion of K through the framework was resolved in 40 ps at up to 1075 K.

### A check in DFT

Hop 3, which sets a crossing, was found again in 2×1×1 cells (99 atoms, 9.2 Å wide). VASP then gave the energies of its lower end and its saddle in r²SCAN+rVV10, at 600 eV on a 2×2×1 mesh, with the same charge and without relaxing again. The forces that DFT finds there show how far the geometries are from its own.

| Point | Energy (eV) | Gap (eV) | Largest force (eV/Å) | Root mean square (eV/Å) | On the ion (eV/Å) |
| --- | --- | --- | --- | --- | --- |
| Lower end | -830.0959 | 7.06 | 0.575 | 0.413 | 0.014 |
| Saddle | -829.4690 | 7.17 | 0.546 | 0.414 | 0.038 |

In the potential, that box's band has energies of 0.000, 0.146, 0.459, 0.602, 0.647, 0.596, 0.398, 0.113, 0.000 eV, so its barrier is 0.647 − (0.000) = 0.647 eV. DFT's is -829.4690 − (-830.0959) = 0.627 eV.

For one limiting hop in a box of 99 atoms, r²SCAN+rVV10 gives 0.63 eV at the potential's geometries, where the potential gives 0.65. This is the hop's own barrier, from its lower end, which in the first box was 0.57 eV.

### Hops of an F vacancy

Taking out one F ion leaves a cell of charge +1, by the nominal charges, and that was given to the potential. The box was 3×2×1 cells, with 300 sites and a width of 14.4 Å. All energies are differences at one charge. In P2_1/c the cell's 36 F sites are of 9 kinds, with 270 distinct hops of up to 6.5 Å. The shortest, and any others needed to join the sites, were calculated, 44 in all. A longer hop, or a way through another element's sites, can be easier, so the barriers below are upper bounds in that respect.

For each hop both ends were relaxed, and a band of seven images between them was relaxed with its highest image climbing to the saddle, until no nudged force was over 0.03 eV/Å. Each band follows, with the moving ion's fractional coordinates. Energies are measured from the lowest point of all the bands, which is the vacancy's lowest form and can lie between two sites. A band can settle on a ridge or fail to converge, so those that failed, and those within 0.25 eV of the highest crossing, were tried twice more from other starts. The lowest is kept.

In hops 1 and 5 the ends merged: once they were relaxed, no atom differed by 0.5 Å between them. There is then no real hop, since the two sites share one split vacancy, and such a pair counts as joined.

Hop 2 takes the ion from the site of atom 26 in cell [0 0 0] to that of atom 3. At the highest image its neighbours are Ge at 1.72, Ca at 2.23, F at 2.38, F at 2.40, F at 2.59, F at 2.70 Å. The tries that converged had saddles at 0.515, 0.515 and 0.516 eV.

| Path (Å) | x | y | z | Energy (eV) |
| --- | --- | --- | --- | --- |
| 0.00 | 0.812 | 0.376 | 0.465 | 0.480 |
| 0.43 | 0.821 | 0.400 | 0.452 | 0.496 |
| 0.85 | 0.831 | 0.431 | 0.437 | 0.515 |
| 1.10 | 0.839 | 0.450 | 0.428 | 0.502 |
| 1.34 | 0.847 | 0.468 | 0.420 | 0.469 |
| 1.58 | 0.854 | 0.486 | 0.413 | 0.426 |
| 1.84 | 0.860 | 0.503 | 0.408 | 0.388 |
| 2.11 | 0.862 | 0.517 | 0.405 | 0.367 |
| 2.39 | 0.865 | 0.527 | 0.404 | 0.365 |

Hop 3 takes the ion from the site of atom 33 in cell [0 0 0] to that of atom 2. At the highest image its neighbours are Ge at 1.74, F at 2.37, F at 2.42, F at 2.69, Ca at 2.80, F at 2.83 Å. The tries that converged had saddles at 0.156, 0.158 and 0.157 eV.

| Path (Å) | x | y | z | Energy (eV) |
| --- | --- | --- | --- | --- |
| 0.00 | 0.518 | 0.311 | 0.834 | 0.002 |
| 0.51 | 0.517 | 0.313 | 0.832 | 0.025 |
| 1.02 | 0.526 | 0.307 | 0.829 | 0.051 |
| 1.53 | 0.555 | 0.295 | 0.822 | 0.079 |
| 2.06 | 0.606 | 0.282 | 0.814 | 0.117 |
| 2.59 | 0.685 | 0.275 | 0.804 | 0.156 |
| 3.00 | 0.753 | 0.274 | 0.795 | 0.131 |
| 3.42 | 0.816 | 0.279 | 0.785 | 0.096 |
| 3.83 | 0.868 | 0.284 | 0.774 | 0.086 |

Hop 4 takes the ion from the site of atom 28 in cell [0 0 0] to that of atom 3. At the highest image its neighbours are Ge at 1.72, F at 2.38, F at 2.42, K at 2.58, F at 2.70, F at 2.92 Å. The tries that converged had saddles at 0.675, 0.679 and 0.678 eV.

| Path (Å) | x | y | z | Energy (eV) |
| --- | --- | --- | --- | --- |
| 0.00 | 0.718 | 0.596 | 0.546 | 0.482 |
| 0.54 | 0.719 | 0.599 | 0.536 | 0.539 |
| 1.07 | 0.725 | 0.602 | 0.520 | 0.630 |
| 1.61 | 0.745 | 0.602 | 0.493 | 0.675 |
| 2.07 | 0.768 | 0.595 | 0.467 | 0.642 |
| 2.52 | 0.797 | 0.581 | 0.443 | 0.545 |
| 2.97 | 0.826 | 0.564 | 0.423 | 0.449 |
| 3.41 | 0.848 | 0.548 | 0.412 | 0.402 |
| 3.84 | 0.863 | 0.536 | 0.408 | 0.380 |

Hop 6 takes the ion from the site of atom 28 in cell [−1 0 0] to that of atom 27. At the highest image its neighbours are Ge at 1.72, F at 2.40, F at 2.42, F at 2.57, K at 2.78, F at 2.83 Å. The tries that converged had saddles at 0.427, 0.425 and 0.427 eV.

| Path (Å) | x | y | z | Energy (eV) |
| --- | --- | --- | --- | --- |
| 0.00 | -0.255 | 0.605 | 0.549 | 0.366 |
| 0.36 | -0.216 | 0.617 | 0.546 | 0.372 |
| 0.74 | -0.163 | 0.631 | 0.541 | 0.404 |
| 1.12 | -0.101 | 0.645 | 0.535 | 0.425 |
| 1.36 | -0.061 | 0.652 | 0.531 | 0.421 |
| 1.62 | -0.020 | 0.658 | 0.526 | 0.408 |
| 1.88 | 0.023 | 0.663 | 0.521 | 0.391 |
| 2.15 | 0.065 | 0.666 | 0.516 | 0.379 |
| 2.43 | 0.103 | 0.667 | 0.512 | 0.379 |

Hop 7 takes the ion from the site of atom 16 in cell [0 0 0] to that of atom 15. At the highest image its neighbours are Ge at 1.74, F at 2.44, F at 2.46, Ca at 2.68, K at 2.82, F at 2.83 Å. The tries that converged had saddles at 0.137, 0.138 and 0.138 eV.

| Path (Å) | x | y | z | Energy (eV) |
| --- | --- | --- | --- | --- |
| 0.00 | 0.482 | 0.922 | 0.284 | 0.137 |
| 0.26 | 0.494 | 0.921 | 0.280 | 0.129 |
| 0.52 | 0.504 | 0.922 | 0.276 | 0.114 |
| 0.77 | 0.513 | 0.923 | 0.274 | 0.091 |
| 1.03 | 0.520 | 0.924 | 0.272 | 0.064 |
| 1.28 | 0.524 | 0.925 | 0.272 | 0.040 |
| 1.54 | 0.526 | 0.925 | 0.272 | 0.022 |
| 1.80 | 0.525 | 0.924 | 0.272 | 0.010 |
| 2.06 | 0.524 | 0.923 | 0.273 | 0.004 |

Hop 8 takes the ion from the site of atom 33 in cell [0 0 0] to that of atom 11. At the highest image its neighbours are Ge at 1.74, F at 2.35, F at 2.42, F at 2.60, F at 2.79, F at 2.86 Å. The tries that converged had saddles at 0.334, 0.340 and 0.334 eV.

| Path (Å) | x | y | z | Energy (eV) |
| --- | --- | --- | --- | --- |
| 0.00 | 0.522 | 0.309 | 0.833 | 0.005 |
| 0.56 | 0.559 | 0.307 | 0.846 | 0.075 |
| 1.11 | 0.616 | 0.310 | 0.861 | 0.245 |
| 1.67 | 0.693 | 0.318 | 0.876 | 0.334 |
| 2.17 | 0.772 | 0.330 | 0.887 | 0.280 |
| 2.68 | 0.851 | 0.348 | 0.896 | 0.201 |
| 3.19 | 0.914 | 0.368 | 0.899 | 0.168 |
| 3.71 | 0.956 | 0.385 | 0.899 | 0.128 |
| 4.22 | 0.987 | 0.404 | 0.900 | 0.087 |

Hop 9 takes the ion from the site of atom 35 in cell [0 0 0] to that of atom 14. At the highest image its neighbours are Ge at 1.71, F at 2.44, F at 2.50, F at 2.72, F at 2.88, F at 2.92 Å. The tries that converged had saddles at 0.191, 0.192 and 0.190 eV.

| Path (Å) | x | y | z | Energy (eV) |
| --- | --- | --- | --- | --- |
| 0.00 | 0.995 | 0.851 | 0.691 | 0.173 |
| 0.31 | 0.994 | 0.865 | 0.698 | 0.172 |
| 0.61 | 0.988 | 0.883 | 0.709 | 0.185 |
| 0.91 | 0.978 | 0.902 | 0.719 | 0.190 |
| 1.34 | 0.963 | 0.928 | 0.735 | 0.188 |
| 1.75 | 0.947 | 0.951 | 0.750 | 0.178 |
| 2.17 | 0.928 | 0.969 | 0.760 | 0.155 |
| 2.59 | 0.910 | 0.981 | 0.767 | 0.116 |
| 3.02 | 0.889 | 0.990 | 0.774 | 0.087 |

Hop 10 takes the ion from the site of atom 34 in cell [0 1 0] to that of atom 15. At the highest image its neighbours are Ge at 1.72, F at 2.39, F at 2.47, F at 2.56, F at 2.71, F at 2.82 Å. The tries that converged had saddles at 0.373, 0.371 and 0.370 eV.

| Path (Å) | x | y | z | Energy (eV) |
| --- | --- | --- | --- | --- |
| 0.00 | 0.494 | 1.221 | 0.244 | 0.136 |
| 0.78 | 0.503 | 1.207 | 0.244 | 0.193 |
| 1.56 | 0.517 | 1.185 | 0.249 | 0.248 |
| 2.33 | 0.539 | 1.152 | 0.256 | 0.301 |
| 3.11 | 0.566 | 1.090 | 0.260 | 0.370 |
| 3.98 | 0.573 | 1.010 | 0.267 | 0.238 |
| 4.86 | 0.545 | 0.946 | 0.278 | 0.108 |
| 5.76 | 0.513 | 0.917 | 0.277 | 0.049 |
| 6.65 | 0.510 | 0.916 | 0.274 | 0.002 |

Hop 11 takes the ion from the site of atom 18 in cell [−1 0 0] to that of atom 17. At the highest image its neighbours are Ge at 1.72, F at 2.44, F at 2.44, F at 2.76, Ca at 2.77, F at 2.78 Å. The tries that converged had saddles at 0.382, 0.378 and 0.379 eV.

| Path (Å) | x | y | z | Energy (eV) |
| --- | --- | --- | --- | --- |
| 0.00 | -0.389 | 0.467 | 0.710 | 0.137 |
| 0.59 | -0.387 | 0.467 | 0.713 | 0.177 |
| 1.18 | -0.379 | 0.473 | 0.717 | 0.227 |
| 1.79 | -0.360 | 0.488 | 0.722 | 0.269 |
| 2.40 | -0.315 | 0.511 | 0.727 | 0.329 |
| 3.02 | -0.240 | 0.533 | 0.734 | 0.378 |
| 3.60 | -0.151 | 0.548 | 0.743 | 0.330 |
| 4.18 | -0.067 | 0.559 | 0.756 | 0.221 |
| 4.76 | -0.004 | 0.568 | 0.771 | 0.173 |

Hop 12 takes the ion from the site of atom 28 in cell [0 0 0] to that of atom 26. At the highest image its neighbours are Ge at 1.72, F at 2.42, F at 2.44, F at 2.68, F at 2.73, F at 2.88 Å. The tries that converged had saddles at 0.411, 0.407 and 0.407 eV.

| Path (Å) | x | y | z | Energy (eV) |
| --- | --- | --- | --- | --- |
| 0.00 | 0.704 | 0.558 | 0.552 | 0.368 |
| 0.32 | 0.699 | 0.533 | 0.554 | 0.364 |
| 0.62 | 0.699 | 0.507 | 0.554 | 0.379 |
| 0.91 | 0.702 | 0.480 | 0.552 | 0.398 |
| 1.21 | 0.711 | 0.453 | 0.549 | 0.407 |
| 1.56 | 0.726 | 0.423 | 0.544 | 0.404 |
| 1.92 | 0.747 | 0.395 | 0.538 | 0.391 |
| 2.27 | 0.770 | 0.371 | 0.528 | 0.380 |
| 2.63 | 0.795 | 0.352 | 0.517 | 0.381 |

Hop 13 takes the ion from the site of atom 30 in cell [0 −1 0] to that of atom 8. At the highest image its neighbours are Ge at 1.72, F at 2.41, F at 2.47, F at 2.49, Ca at 2.69, F at 2.86 Å. The tries that converged had saddles at 0.652, 0.652 and 0.652 eV.

| Path (Å) | x | y | z | Energy (eV) |
| --- | --- | --- | --- | --- |
| 0.00 | 0.191 | -0.093 | 0.044 | 0.480 |
| 0.67 | 0.206 | -0.080 | 0.056 | 0.551 |
| 1.35 | 0.235 | -0.063 | 0.069 | 0.627 |
| 2.03 | 0.306 | -0.041 | 0.083 | 0.652 |
| 2.57 | 0.392 | -0.028 | 0.091 | 0.619 |
| 3.12 | 0.479 | -0.012 | 0.095 | 0.519 |
| 3.68 | 0.550 | 0.011 | 0.097 | 0.457 |
| 4.25 | 0.612 | 0.033 | 0.098 | 0.412 |
| 4.82 | 0.663 | 0.048 | 0.096 | 0.380 |

Hop 14 takes the ion from the site of atom 19 in cell [0 0 0] to that of atom 10. At the highest image its neighbours are Ge at 1.72, F at 2.43, F at 2.43, F at 2.58, F at 2.84, Ca at 2.92 Å. The tries that converged had saddles at 0.187, 0.185 and 0.186 eV.

| Path (Å) | x | y | z | Energy (eV) |
| --- | --- | --- | --- | --- |
| 0.00 | 0.462 | 0.483 | 0.115 | 0.087 |
| 0.40 | 0.485 | 0.501 | 0.117 | 0.094 |
| 0.79 | 0.500 | 0.530 | 0.122 | 0.130 |
| 1.17 | 0.509 | 0.563 | 0.128 | 0.172 |
| 1.54 | 0.512 | 0.596 | 0.135 | 0.185 |
| 2.11 | 0.508 | 0.640 | 0.147 | 0.137 |
| 2.66 | 0.491 | 0.671 | 0.158 | 0.068 |
| 3.21 | 0.474 | 0.689 | 0.166 | 0.019 |
| 3.74 | 0.470 | 0.695 | 0.169 | 0.003 |

Hop 15 takes the ion from the site of atom 17 in cell [1 0 0] to that of atom 11. At the highest image its neighbours are Ge at 1.73, F at 2.39, F at 2.41, K at 2.57, F at 2.79, F at 3.00 Å. The tries that converged had saddles at 0.444, 0.446 and 0.443 eV.

| Path (Å) | x | y | z | Energy (eV) |
| --- | --- | --- | --- | --- |
| 0.00 | 1.016 | 0.580 | 0.772 | 0.006 |
| 0.76 | 1.041 | 0.557 | 0.788 | 0.128 |
| 1.50 | 1.049 | 0.527 | 0.817 | 0.361 |
| 2.23 | 1.033 | 0.487 | 0.851 | 0.443 |
| 2.97 | 1.003 | 0.440 | 0.882 | 0.405 |
| 3.70 | 0.970 | 0.395 | 0.897 | 0.324 |
| 4.44 | 0.950 | 0.370 | 0.898 | 0.254 |
| 5.18 | 0.946 | 0.369 | 0.894 | 0.194 |
| 5.92 | 0.950 | 0.384 | 0.891 | 0.138 |

Hop 16 takes the ion from the site of atom 18 in cell [0 0 0] to that of atom 2. At the highest image its neighbours are Ge at 1.71, F at 2.40, F at 2.45, F at 2.60, F at 2.75, F at 3.05 Å. The tries that converged had saddles at 0.555, 0.551 and 0.552 eV.

| Path (Å) | x | y | z | Energy (eV) |
| --- | --- | --- | --- | --- |
| 0.00 | 0.590 | 0.483 | 0.712 | 0.002 |
| 0.64 | 0.602 | 0.480 | 0.712 | 0.033 |
| 1.28 | 0.620 | 0.469 | 0.715 | 0.083 |
| 1.91 | 0.674 | 0.429 | 0.715 | 0.262 |
| 2.55 | 0.751 | 0.386 | 0.719 | 0.454 |
| 3.18 | 0.835 | 0.347 | 0.730 | 0.551 |
| 3.71 | 0.899 | 0.322 | 0.743 | 0.457 |
| 4.25 | 0.954 | 0.304 | 0.757 | 0.244 |
| 4.79 | 0.989 | 0.300 | 0.766 | 0.171 |

Hop 17 takes the ion from the site of atom 32 in cell [0 0 −1] to that of atom 8. At the highest image its neighbours are Ge at 1.71, F at 2.41, F at 2.46, F at 2.70, K at 2.72, F at 2.83 Å. The tries that converged had saddles at 0.562, 0.560 and 0.563 eV.

| Path (Å) | x | y | z | Energy (eV) |
| --- | --- | --- | --- | --- |
| 0.00 | 0.357 | 0.163 | 0.045 | 0.481 |
| 0.36 | 0.392 | 0.153 | 0.055 | 0.486 |
| 0.71 | 0.432 | 0.139 | 0.063 | 0.513 |
| 1.07 | 0.474 | 0.123 | 0.073 | 0.545 |
| 1.43 | 0.516 | 0.103 | 0.081 | 0.560 |
| 1.80 | 0.559 | 0.079 | 0.089 | 0.530 |
| 2.17 | 0.597 | 0.056 | 0.094 | 0.447 |
| 2.53 | 0.628 | 0.037 | 0.097 | 0.382 |
| 2.90 | 0.645 | 0.026 | 0.097 | 0.364 |

Hop 18 takes the ion from the site of atom 16 in cell [0 −1 0] to that of atom 7. At the highest image its neighbours are Ge at 1.71, F at 2.42, F at 2.42, F at 2.61, F at 2.68, K at 2.71 Å. The tries that converged had saddles at 0.316, 0.317 and 0.317 eV.

| Path (Å) | x | y | z | Energy (eV) |
| --- | --- | --- | --- | --- |
| 0.00 | 0.132 | -0.066 | 0.393 | 0.173 |
| 0.53 | 0.093 | -0.073 | 0.377 | 0.202 |
| 1.06 | 0.064 | -0.072 | 0.356 | 0.273 |
| 1.60 | 0.049 | -0.065 | 0.331 | 0.316 |
| 2.14 | 0.047 | -0.053 | 0.303 | 0.288 |
| 2.70 | 0.058 | -0.037 | 0.272 | 0.179 |
| 3.27 | 0.079 | -0.016 | 0.245 | 0.072 |
| 3.83 | 0.091 | 0.001 | 0.227 | 0.021 |
| 4.40 | 0.090 | 0.012 | 0.216 | 0.004 |

Hop 19 takes the ion from the site of atom 2 in cell [−1 0 0] to that of atom 1. At the highest image its neighbours are Ge at 1.96, Ge at 2.39, F at 2.46, F at 2.51, Ca at 2.57, F at 2.61 Å. The tries that converged had saddles at 1.021, 1.019 and 1.019 eV.

| Path (Å) | x | y | z | Energy (eV) |
| --- | --- | --- | --- | --- |
| 0.00 | 0.011 | 0.312 | 0.741 | 0.482 |
| 0.84 | 0.042 | 0.339 | 0.728 | 0.578 |
| 1.68 | 0.043 | 0.382 | 0.706 | 0.821 |
| 2.53 | 0.030 | 0.420 | 0.685 | 0.941 |
| 3.39 | 0.011 | 0.439 | 0.663 | 1.019 |
| 4.11 | 0.045 | 0.447 | 0.633 | 0.570 |
| 4.83 | 0.078 | 0.447 | 0.620 | 0.234 |
| 5.56 | 0.098 | 0.447 | 0.610 | 0.056 |
| 6.30 | 0.109 | 0.449 | 0.604 | 0.002 |

Hop 21 takes the ion from the site of atom 28 in cell [0 0 0] to that of atom 27. At the highest image its neighbours are Ge at 2.31, Ca at 2.35, Ge at 2.38, F at 2.48, F at 2.56, F at 2.58 Å.

| Path (Å) | x | y | z | Energy (eV) |
| --- | --- | --- | --- | --- |
| 0.00 | 0.682 | 0.594 | 0.552 | 0.368 |
| 1.03 | 0.683 | 0.595 | 0.550 | 0.422 |
| 2.06 | 0.680 | 0.592 | 0.548 | 0.384 |
| 3.08 | 0.628 | 0.586 | 0.537 | 0.622 |
| 4.09 | 0.509 | 0.586 | 0.520 | 1.461 |
| 4.80 | 0.412 | 0.600 | 0.510 | 1.048 |
| 5.52 | 0.342 | 0.622 | 0.508 | 0.699 |
| 6.23 | 0.277 | 0.641 | 0.509 | 0.457 |
| 6.94 | 0.226 | 0.655 | 0.510 | 0.381 |

Hop 23 takes the ion from the site of atom 14 in cell [−1 −1 0] to that of atom 13. At the highest image its neighbours are Ca at 2.28, Ge at 2.43, Ge at 2.45, F at 2.61, F at 2.62, F at 2.71 Å.

| Path (Å) | x | y | z | Energy (eV) |
| --- | --- | --- | --- | --- |
| 0.00 | -0.076 | -0.010 | 0.774 | 0.138 |
| 0.74 | -0.040 | -0.006 | 0.765 | 0.201 |
| 1.49 | 0.003 | -0.002 | 0.755 | 0.320 |
| 2.25 | 0.076 | 0.002 | 0.739 | 0.603 |
| 3.00 | 0.200 | 0.012 | 0.730 | 1.278 |
| 3.62 | 0.299 | 0.020 | 0.728 | 0.745 |
| 4.24 | 0.349 | 0.037 | 0.727 | 0.397 |
| 4.85 | 0.386 | 0.051 | 0.727 | 0.223 |
| 5.45 | 0.420 | 0.062 | 0.727 | 0.171 |

Hop 24 takes the ion from the site of atom 35 in cell [−1 0 0] to that of atom 9. At the highest image its neighbours are Ge at 2.10, Ge at 2.23, F at 2.42, Ca at 2.45, F at 2.60, F at 2.65 Å. The tries that converged had saddles at 0.921, 0.922 and 0.920 eV.

| Path (Å) | x | y | z | Energy (eV) |
| --- | --- | --- | --- | --- |
| 0.00 | -0.006 | 0.806 | 0.653 | 0.006 |
| 0.86 | 0.042 | 0.829 | 0.643 | 0.040 |
| 1.72 | 0.096 | 0.855 | 0.637 | 0.243 |
| 2.59 | 0.147 | 0.876 | 0.637 | 0.578 |
| 3.47 | 0.247 | 0.892 | 0.639 | 0.920 |
| 4.28 | 0.339 | 0.884 | 0.629 | 0.653 |
| 5.08 | 0.413 | 0.877 | 0.618 | 0.329 |
| 5.88 | 0.470 | 0.872 | 0.611 | 0.131 |
| 6.67 | 0.500 | 0.871 | 0.607 | 0.086 |

Hop 26 takes the ion from the site of atom 25 in cell [0 0 0] to that of atom 24. At the highest image its neighbours are Ca at 2.16, K at 2.58, F at 2.61, F at 2.65, Ge at 2.66, F at 2.72 Å.

| Path (Å) | x | y | z | Energy (eV) |
| --- | --- | --- | --- | --- |
| 0.00 | 0.301 | 0.404 | 0.444 | 0.007 |
| 0.55 | 0.297 | 0.386 | 0.442 | 0.034 |
| 1.10 | 0.288 | 0.361 | 0.439 | 0.191 |
| 1.64 | 0.310 | 0.317 | 0.431 | 0.929 |
| 2.17 | 0.346 | 0.274 | 0.419 | 1.390 |
| 2.72 | 0.368 | 0.230 | 0.406 | 1.016 |
| 3.27 | 0.410 | 0.191 | 0.401 | 0.574 |
| 3.83 | 0.446 | 0.163 | 0.400 | 0.419 |
| 4.39 | 0.472 | 0.141 | 0.398 | 0.380 |

Hop 27 takes the ion from the site of atom 25 in cell [0 0 0] to that of atom 12. At the highest image its neighbours are Ge at 1.90, F at 2.43, Ca at 2.43, F at 2.48, F at 2.54, F at 2.55 Å. The tries that converged had saddles at 0.971, 0.971 and 0.968 eV.

| Path (Å) | x | y | z | Energy (eV) |
| --- | --- | --- | --- | --- |
| 0.00 | 0.295 | 0.405 | 0.441 | 0.087 |
| 1.62 | 0.301 | 0.417 | 0.439 | 0.187 |
| 3.23 | 0.268 | 0.377 | 0.430 | 0.315 |
| 4.84 | 0.235 | 0.287 | 0.393 | 0.968 |
| 6.06 | 0.140 | 0.265 | 0.368 | 0.766 |
| 7.29 | 0.057 | 0.229 | 0.348 | 0.431 |
| 8.54 | 0.019 | 0.207 | 0.341 | 0.372 |
| 9.81 | 0.033 | 0.215 | 0.339 | 0.405 |
| 11.07 | 0.035 | 0.208 | 0.337 | 0.380 |

Hop 28 takes the ion from the site of atom 17 in cell [0 0 0] to that of atom 1. At the highest image its neighbours are Ge at 1.90, Ca at 2.28, F at 2.44, F at 2.51, Ge at 2.53, F at 2.59 Å. The tries that converged had saddles at 1.027, 1.029 and 1.027 eV.

| Path (Å) | x | y | z | Energy (eV) |
| --- | --- | --- | --- | --- |
| 0.00 | 0.063 | 0.573 | 0.778 | 0.481 |
| 0.76 | 0.055 | 0.557 | 0.756 | 0.552 |
| 1.53 | 0.043 | 0.536 | 0.729 | 0.727 |
| 2.29 | 0.036 | 0.515 | 0.703 | 0.887 |
| 3.04 | 0.036 | 0.498 | 0.681 | 1.001 |
| 3.78 | 0.036 | 0.486 | 0.662 | 1.027 |
| 4.88 | 0.086 | 0.474 | 0.621 | 0.611 |
| 5.98 | 0.112 | 0.464 | 0.610 | 0.281 |
| 7.07 | 0.120 | 0.455 | 0.603 | 0.138 |

Hop 29 takes the ion from the site of atom 23 in cell [0 0 0] to that of atom 18. At the highest image its neighbours are Ca at 2.21, Ge at 2.39, Ge at 2.46, F at 2.56, F at 2.59, F at 2.59 Å.

| Path (Å) | x | y | z | Energy (eV) |
| --- | --- | --- | --- | --- |
| 0.00 | 0.518 | 0.791 | 0.748 | 0.173 |
| 0.82 | 0.543 | 0.772 | 0.748 | 0.221 |
| 1.64 | 0.587 | 0.740 | 0.745 | 0.494 |
| 2.46 | 0.615 | 0.674 | 0.746 | 1.358 |
| 3.25 | 0.629 | 0.609 | 0.746 | 0.660 |
| 4.03 | 0.627 | 0.563 | 0.738 | 0.278 |
| 4.82 | 0.620 | 0.525 | 0.730 | 0.100 |
| 5.59 | 0.612 | 0.501 | 0.725 | 0.040 |
| 6.37 | 0.607 | 0.489 | 0.722 | 0.002 |

Hop 30 takes the ion from the site of atom 18 in cell [−1 0 0] to that of atom 1. At the highest image its neighbours are Ge at 1.96, Ge at 2.00, F at 2.42, F at 2.48, F at 2.51, F at 2.62 Å. The tries that converged had saddles at 0.936, 0.936 and 0.937 eV.

| Path (Å) | x | y | z | Energy (eV) |
| --- | --- | --- | --- | --- |
| 0.00 | -0.365 | 0.493 | 0.712 | 0.479 |
| 1.61 | -0.367 | 0.491 | 0.711 | 0.692 |
| 3.23 | -0.380 | 0.489 | 0.714 | 0.416 |
| 4.85 | -0.296 | 0.495 | 0.686 | 0.667 |
| 6.46 | -0.153 | 0.486 | 0.653 | 0.936 |
| 8.37 | 0.021 | 0.468 | 0.623 | 0.463 |
| 10.28 | 0.111 | 0.448 | 0.605 | 0.013 |
| 12.21 | 0.125 | 0.442 | 0.607 | 0.292 |
| 14.12 | 0.132 | 0.441 | 0.603 | 0.172 |

Hop 31 takes the ion from the site of atom 34 in cell [0 0 0] to that of atom 19. At the highest image its neighbours are Ge at 2.12, Ca at 2.34, Ge at 2.34, F at 2.48, F at 2.57, F at 2.61 Å. The tries that converged had saddles at 0.880, 0.883 and 0.885 eV.

| Path (Å) | x | y | z | Energy (eV) |
| --- | --- | --- | --- | --- |
| 0.00 | 0.478 | 0.206 | 0.250 | 0.003 |
| 0.92 | 0.468 | 0.218 | 0.249 | 0.041 |
| 1.84 | 0.445 | 0.241 | 0.246 | 0.291 |
| 2.75 | 0.430 | 0.295 | 0.235 | 0.880 |
| 3.76 | 0.460 | 0.339 | 0.215 | 0.548 |
| 4.77 | 0.469 | 0.364 | 0.197 | 0.342 |
| 5.75 | 0.451 | 0.383 | 0.167 | 0.238 |
| 6.73 | 0.414 | 0.405 | 0.139 | 0.087 |
| 7.71 | 0.383 | 0.423 | 0.123 | 0.002 |

Hop 32 takes the ion from the site of atom 27 in cell [0 0 0] to that of atom 9. At the highest image its neighbours are Ca at 2.12, K at 2.45, F at 2.65, F at 2.66, F at 3.15, F at 3.24 Å.

| Path (Å) | x | y | z | Energy (eV) |
| --- | --- | --- | --- | --- |
| 0.00 | 0.188 | 0.654 | 0.507 | 0.007 |
| 0.62 | 0.197 | 0.665 | 0.511 | 0.078 |
| 1.24 | 0.226 | 0.688 | 0.521 | 0.626 |
| 1.85 | 0.280 | 0.732 | 0.532 | 1.622 |
| 2.46 | 0.339 | 0.779 | 0.545 | 1.850 |
| 3.12 | 0.407 | 0.818 | 0.565 | 1.675 |
| 3.76 | 0.468 | 0.847 | 0.587 | 1.026 |
| 4.40 | 0.506 | 0.869 | 0.601 | 0.439 |
| 5.04 | 0.522 | 0.878 | 0.605 | 0.368 |

Hop 34 takes the ion from the site of atom 13 in cell [1 0 0] to that of atom 2. At the highest image its neighbours are Ca at 2.07, K at 2.47, F at 2.78, F at 2.84, F at 2.96, F at 2.97 Å.

| Path (Å) | x | y | z | Energy (eV) |
| --- | --- | --- | --- | --- |
| 0.00 | 1.451 | 0.071 | 0.718 | 0.002 |
| 0.94 | 1.441 | 0.072 | 0.717 | 0.048 |
| 1.88 | 1.429 | 0.083 | 0.716 | 0.133 |
| 2.82 | 1.354 | 0.146 | 0.716 | 1.281 |
| 3.77 | 1.239 | 0.222 | 0.722 | 1.776 |
| 4.75 | 1.103 | 0.281 | 0.739 | 1.094 |
| 5.74 | 1.017 | 0.306 | 0.749 | 0.303 |
| 6.73 | 1.002 | 0.307 | 0.749 | 0.215 |
| 7.71 | 0.996 | 0.305 | 0.748 | 0.136 |

Hop 35 takes the ion from the site of atom 36 in cell [1 0 0] to that of atom 10. At the highest image its neighbours are Ca at 2.24, Ge at 2.24, Ge at 2.43, F at 2.47, F at 2.51, F at 2.57 Å.

| Path (Å) | x | y | z | Energy (eV) |
| --- | --- | --- | --- | --- |
| 0.00 | 0.998 | 0.701 | 0.255 | 0.087 |
| 1.01 | 0.919 | 0.676 | 0.246 | 0.263 |
| 2.04 | 0.839 | 0.655 | 0.226 | 0.703 |
| 3.06 | 0.725 | 0.649 | 0.202 | 1.317 |
| 4.24 | 0.582 | 0.667 | 0.180 | 0.301 |
| 5.42 | 0.499 | 0.690 | 0.162 | 0.090 |
| 6.60 | 0.485 | 0.696 | 0.162 | 0.142 |
| 7.77 | 0.465 | 0.708 | 0.159 | 0.060 |
| 8.94 | 0.487 | 0.698 | 0.153 | 0.002 |

Hop 36 takes the ion from the site of atom 28 in cell [0 0 0] to that of atom 25. At the highest image its neighbours are Ge at 2.14, Ge at 2.21, F at 2.42, F at 2.45, F at 2.46, F at 2.48 Å.

| Path (Å) | x | y | z | Energy (eV) |
| --- | --- | --- | --- | --- |
| 0.00 | 0.692 | 0.595 | 0.553 | 0.380 |
| 0.81 | 0.665 | 0.572 | 0.550 | 0.465 |
| 1.62 | 0.624 | 0.539 | 0.541 | 0.788 |
| 2.43 | 0.581 | 0.507 | 0.520 | 1.350 |
| 3.21 | 0.507 | 0.485 | 0.496 | 1.882 |
| 4.00 | 0.422 | 0.466 | 0.474 | 1.201 |
| 4.77 | 0.371 | 0.441 | 0.456 | 0.678 |
| 5.54 | 0.331 | 0.419 | 0.449 | 0.442 |
| 6.32 | 0.309 | 0.405 | 0.447 | 0.380 |

Hop 37 takes the ion from the site of atom 4 in cell [0 0 0] to that of atom 3. At the highest image its neighbours are Ca at 2.09, K at 2.51, F at 2.67, F at 2.78, F at 2.80, F at 2.95 Å.

| Path (Å) | x | y | z | Energy (eV) |
| --- | --- | --- | --- | --- |
| 0.00 | 0.390 | 0.517 | 0.279 | 0.481 |
| 0.64 | 0.409 | 0.533 | 0.287 | 0.534 |
| 1.25 | 0.445 | 0.553 | 0.297 | 0.886 |
| 1.86 | 0.509 | 0.563 | 0.320 | 1.927 |
| 2.45 | 0.578 | 0.568 | 0.343 | 2.185 |
| 3.19 | 0.676 | 0.562 | 0.369 | 1.931 |
| 3.93 | 0.775 | 0.550 | 0.391 | 0.733 |
| 4.68 | 0.841 | 0.548 | 0.397 | 0.274 |
| 5.43 | 0.879 | 0.548 | 0.401 | 0.172 |

Hop 44 takes the ion from the site of atom 22 in cell [1 0 0] to that of atom 19. At the highest image its neighbours are Ge at 2.03, Ge at 2.11, F at 2.45, F at 2.52, F at 2.53, F at 2.59 Å. The tries that converged had saddles at 0.822 and 0.827 eV.

| Path (Å) | x | y | z | Energy (eV) |
| --- | --- | --- | --- | --- |
| 0.00 | 1.018 | 0.621 | 0.103 | 0.004 |
| 1.31 | 1.007 | 0.623 | 0.104 | 0.143 |
| 2.61 | 0.994 | 0.624 | 0.106 | 0.424 |
| 3.92 | 0.952 | 0.614 | 0.110 | 0.610 |
| 5.26 | 0.810 | 0.584 | 0.126 | 0.822 |
| 6.74 | 0.713 | 0.583 | 0.111 | 0.574 |
| 8.20 | 0.617 | 0.545 | 0.103 | 0.466 |
| 9.66 | 0.515 | 0.489 | 0.111 | 0.223 |
| 11.12 | 0.391 | 0.432 | 0.119 | 0.004 |

A hop's forward barrier is its saddle less its start, and its backward one the saddle less its end. The last column is the furthest that any other atom ends from where it began, which is large when the hop rearranges its surroundings.

| Hop | Length (Å) | Start (eV) | Saddle (eV) | End (eV) | Forward (eV) | Back (eV) | Steps | Others move (Å) |
| --- | --- | --- | --- | --- | --- | --- | --- | --- |
| 1 | 2.45 | 0.001 | ends merged | 0.002 |  |  |  | 0.10 |
| 2 | 2.47 | 0.480 | 0.515 | 0.365 | 0.034 | 0.149 | 69 | 0.66 |
| 3 | 2.49 | 0.002 | 0.156 | 0.086 | 0.154 | 0.069 | 78 | 1.91 |
| 4 | 2.50 | 0.482 | 0.675 | 0.380 | 0.193 | 0.295 | 88 | 0.89 |
| 5 | 2.50 | 0.004 | ends merged | 0.003 |  |  |  | 0.12 |
| 6 | 2.50 | 0.366 | 0.425 | 0.379 | 0.059 | 0.045 | 56 | 0.42 |
| 7 | 2.51 | 0.137 | 0.137 | 0.004 | 0.000 | 0.133 | 36 | 1.59 |
| 8 | 2.52 | 0.005 | 0.334 | 0.087 | 0.329 | 0.247 | 51 | 0.77 |
| 9 | 2.52 | 0.173 | 0.190 | 0.087 | 0.017 | 0.104 | 114 | 0.65 |
| 10 | 2.53 | 0.136 | 0.370 | 0.002 | 0.234 | 0.368 | 116 | 2.24 |
| 11 | 2.54 | 0.137 | 0.378 | 0.173 | 0.241 | 0.205 | 79 | 2.27 |
| 12 | 2.55 | 0.368 | 0.407 | 0.381 | 0.039 | 0.026 | 58 | 0.55 |
| 13 | 2.56 | 0.480 | 0.652 | 0.380 | 0.172 | 0.272 | 91 | 0.69 |
| 14 | 2.56 | 0.087 | 0.185 | 0.003 | 0.098 | 0.182 | 90 | 1.63 |
| 15 | 2.57 | 0.006 | 0.443 | 0.138 | 0.437 | 0.305 | 70 | 2.17 |
| 16 | 2.57 | 0.002 | 0.551 | 0.171 | 0.548 | 0.380 | 84 | 2.04 |
| 17 | 2.57 | 0.481 | 0.560 | 0.364 | 0.078 | 0.196 | 56 | 0.95 |
| 18 | 2.59 | 0.173 | 0.316 | 0.004 | 0.143 | 0.313 | 69 | 1.78 |
| 19 | 2.73 | 0.482 | 1.019 | 0.002 | 0.537 | 1.017 | 196 | 1.70 |
| 20 | 2.76 | did not converge |  |  |  |  |  |  |
| 21 | 2.77 | 0.368 | 1.461 | 0.381 | 1.094 | 1.080 | 269 | 0.37 |
| 22 | 2.83 | did not converge |  |  |  |  |  |  |
| 23 | 2.83 | 0.138 | 1.278 | 0.171 | 1.140 | 1.107 | 106 | 2.04 |
| 24 | 2.83 | 0.006 | 0.920 | 0.086 | 0.914 | 0.834 | 216 | 0.59 |
| 25 | 2.91 | did not converge |  |  |  |  |  |  |
| 26 | 2.91 | 0.007 | 1.390 | 0.380 | 1.383 | 1.010 | 71 | 0.59 |
| 27 | 2.97 | 0.087 | 0.968 | 0.380 | 0.881 | 0.588 | 379 | 0.71 |
| 28 | 2.98 | 0.481 | 1.027 | 0.138 | 0.545 | 0.889 | 271 | 2.13 |
| 29 | 2.98 | 0.173 | 1.358 | 0.002 | 1.185 | 1.356 | 204 | 1.80 |
| 30 | 2.98 | 0.479 | 0.936 | 0.172 | 0.457 | 0.764 | 346 | 0.82 |
| 31 | 3.03 | 0.003 | 0.880 | 0.002 | 0.877 | 0.877 | 234 | 1.77 |
| 32 | 3.06 | 0.007 | 1.850 | 0.368 | 1.843 | 1.482 | 68 | 0.64 |
| 33 | 3.08 | did not converge |  |  |  |  |  |  |
| 34 | 3.09 | 0.002 | 1.776 | 0.136 | 1.774 | 1.640 | 82 | 2.25 |
| 35 | 3.14 | 0.087 | 1.317 | 0.002 | 1.230 | 1.315 | 184 | 1.69 |
| 36 | 3.15 | 0.380 | 1.882 | 0.380 | 1.502 | 1.502 | 135 | 0.45 |
| 37 | 3.19 | 0.481 | 2.185 | 0.172 | 1.704 | 2.013 | 72 | 0.86 |
| 38 | 3.20 | did not converge |  |  |  |  |  |  |
| 39 | 3.29 | did not converge |  |  |  |  |  |  |
| 40 | 3.44 | did not converge |  |  |  |  |  |  |
| 41 | 3.44 | did not converge |  |  |  |  |  |  |
| 42 | 3.45 | did not converge |  |  |  |  |  |  |
| 43 | 3.49 | did not converge |  |  |  |  |  |  |
| 44 | 3.53 | 0.004 | 0.822 | 0.004 | 0.818 | 0.818 | 320 | 1.71 |

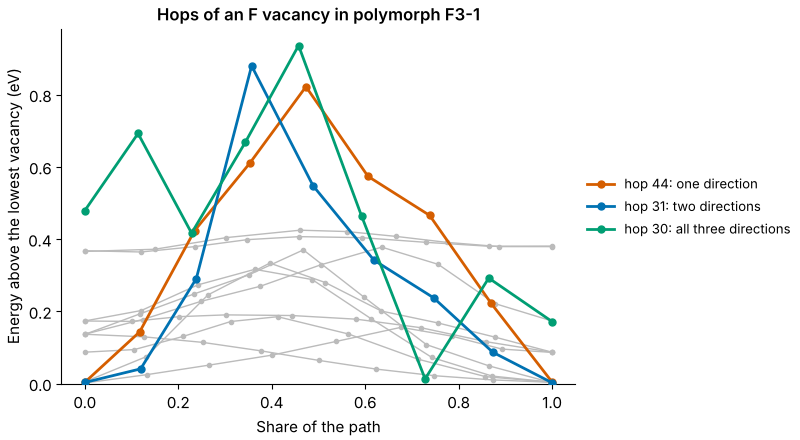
The energy along the ten lowest hops of an F vacancy in polymorph F3-1, and 3 more that open a way across, with a point for each image of the band. Those whose ends merged are left out. The coloured ones are those that first open a way across the crystal.

The ends also give a vacancy's energy on each kind of site. Where the lowest and highest differ, the vacancy can relax in more than one way.

| Atoms | Lowest end (eV) | Highest end (eV) |
| --- | --- | --- |
| 9, 11, 22 and 24 | 0.001 | 0.007 |
| 2, 23, 34 and 36 | 0.002 | 0.002 |
| 6, 16, 19 and 21 | 0.003 | 0.004 |
| 10, 12, 33 and 35 | 0.086 | 0.087 |
| 13, 15, 17 and 20 | 0.136 | 0.138 |
| 4, 7, 14 and 18 | 0.171 | 0.173 |
| 26, 27, 29 and 32 | 0.364 | 0.368 |
| 25, 28, 30 and 31 | 0.379 | 0.381 |
| 1, 3, 5 and 8 | 0.479 | 0.482 |

An easy hop may only rattle a vacancy between two sites. So the hops and their copies under the symmetry were added in order of their saddles, until they joined a site to its own image in another cell. That saddle, measured from the lowest vacancy, is the barrier to crossing the crystal.

| Crosses | Barrier (eV) | Set by hop |
| --- | --- | --- |
| along [1 0 0] | 0.822 | 44 |
| within the (0 0 1) planes | 0.880 | 31 |
| in all three directions | 0.936 | 30 |

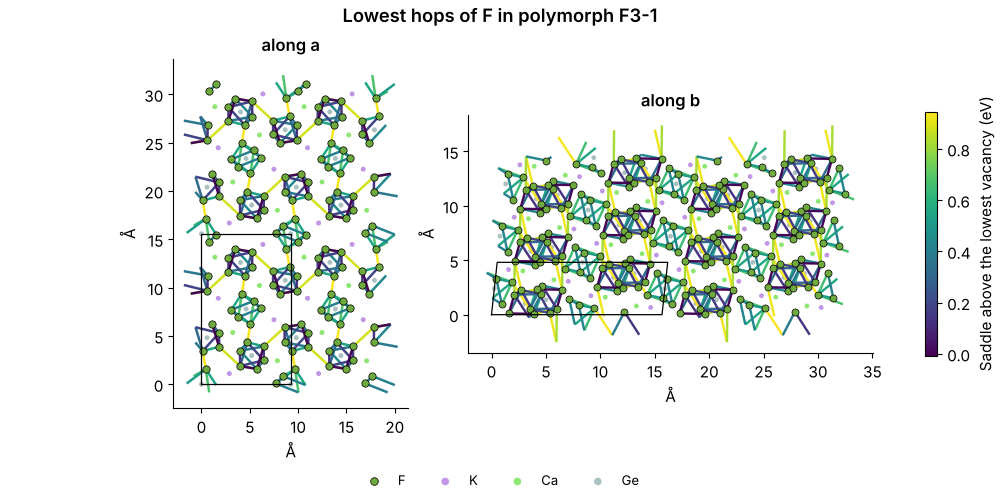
The F sites of polymorph F3-1 (outlined) and the hops between them whose saddles lie at most 0.94 eV above the lowest vacancy, drawn as straight lines and coloured by that height. They cross the crystal in all three directions. The black outline is the smallest cell (a, b, c = 4.84, 9.24, 15.67 Å; α, β, γ = 90°, 84°, 90°), whose axes needn't be the conventional cell's. Hops that overlap in projection may lie at different depths. Some lines join two sites that share one split vacancy.

A vacancy's strain and charge reach its images, so the limiting hops were found again in 4×2×2 cells (800 sites, 18.5 Å wide). The largest of the changes in a hop's forward barrier, its backward barrier and its saddle's height above the band's lowest point is taken as the error, or 0.01 eV if it's less.

| Hop | The band's energies in the larger box (eV) | Forward and back there (eV) | In the first box (eV) |
| --- | --- | --- | --- |
| 31 | 0.000, 0.051, 0.305, 0.890, 0.605, 0.408, 0.285, 0.123, 0.047 | 0.890, 0.844 | 0.877, 0.877 |
| 44 | 0.000, 0.167, 0.369, 0.550, 0.795, 0.530, 0.503, 0.216, 0.002 | 0.795, 0.792 | 0.818, 0.818 |

An F vacancy crosses the crystal along [1 0 0] over 0.82 ± 0.03 eV, within the (0 0 1) planes over 0.88 ± 0.03 eV and in all three directions over 0.94 eV. The error is the change in the limiting hop's own barrier in a larger box,
  though a way in more directions may need an earlier row's hop too, and share its error. It leaves out any change in that hop's height above the lowest vacancy, and the potential's own error. Of the 44 bands, 10 did not converge and are left out, so an easier way may exist.

With no vacancies put in, the molecular dynamics of the perfect crystal resolved a D for F at 1075 K (only as an upper limit at 1075 K). At 1075 K it was at most 1.0 × 10⁻⁶ cm²/s, with 81 of 216 atoms beyond 2 Å and 0 beyond 6 Å. Of the other atoms 0% went beyond 2 Å.

### Hops of a Ca vacancy

Taking out one Ca ion leaves a cell of charge -2, by the nominal charges, and that was given to the potential. The box was 3×2×1 cells, with 300 sites and a width of 14.4 Å. All energies are differences at one charge. In P2_1/c the cell's 4 Ca sites are of 1 kind, with 3 distinct hops of up to 6.5 Å. All were calculated. A longer hop, or a way through another element's sites, can be easier, so the barriers below are upper bounds in that respect.

For each hop both ends were relaxed, and a band of seven images between them was relaxed with its highest image climbing to the saddle, until no nudged force was over 0.03 eV/Å. Each band follows, with the moving ion's fractional coordinates. Energies are measured from the lowest point of all the bands, which is the vacancy's lowest form and can lie between two sites. A band can settle on a ridge or fail to converge, so those that failed, and those within 0.25 eV of the highest crossing, were tried twice more from other starts. The lowest is kept.

Hop 1 takes the ion from the site of atom 41 in cell [−1 0 0] to that of atom 41. At the highest image its neighbours are F at 2.22, F at 2.24, F at 2.24, F at 2.25, F at 2.29, F at 2.30 Å. The tries that converged had saddles at 0.916, 0.916 and 0.916 eV.

| Path (Å) | x | y | z | Energy (eV) |
| --- | --- | --- | --- | --- |
| 0.00 | -0.151 | 0.849 | 0.156 | 0.002 |
| 1.01 | -0.111 | 0.848 | 0.159 | 0.104 |
| 2.01 | 0.031 | 0.862 | 0.164 | 0.604 |
| 3.01 | 0.190 | 0.862 | 0.167 | 0.847 |
| 4.01 | 0.306 | 0.855 | 0.169 | 0.916 |
| 5.48 | 0.478 | 0.837 | 0.169 | 0.793 |
| 6.94 | 0.634 | 0.813 | 0.161 | 0.584 |
| 8.41 | 0.792 | 0.838 | 0.154 | 0.232 |
| 9.87 | 0.817 | 0.850 | 0.155 | 0.001 |

Hop 2 takes the ion from the site of atom 43 in cell [0 1 0] to that of atom 41. At the highest image its neighbours are F at 2.22, F at 2.22, F at 2.23, F at 2.30, F at 2.35, F at 2.41 Å. The tries that converged had saddles at 1.318, 1.320 and 1.298 eV.

| Path (Å) | x | y | z | Energy (eV) |
| --- | --- | --- | --- | --- |
| 0.00 | 0.660 | 1.352 | 0.345 | 0.001 |
| 1.77 | 0.670 | 1.343 | 0.336 | 0.233 |
| 3.55 | 0.730 | 1.294 | 0.297 | 1.234 |
| 5.33 | 0.805 | 1.173 | 0.225 | 1.219 |
| 7.10 | 0.865 | 1.134 | 0.208 | 1.253 |
| 8.83 | 0.879 | 1.040 | 0.196 | 1.298 |
| 10.60 | 0.842 | 0.924 | 0.192 | 0.748 |
| 12.37 | 0.828 | 0.858 | 0.164 | 0.174 |
| 14.15 | 0.831 | 0.846 | 0.157 | 0.000 |

Hop 3 takes the ion from the site of atom 44 in cell [1 1 −1] to that of atom 41. At the highest image its neighbours are F at 2.19, F at 2.20, F at 2.31, F at 2.34, F at 2.35, F at 3.05 Å. The tries that converged had saddles at 3.618, 3.563 and 3.620 eV.

| Path (Å) | x | y | z | Energy (eV) |
| --- | --- | --- | --- | --- |
| 0.00 | 1.156 | 1.150 | -0.153 | 0.000 |
| 1.77 | 1.166 | 1.151 | -0.153 | 0.228 |
| 3.55 | 1.165 | 1.157 | -0.145 | 1.409 |
| 5.33 | 1.135 | 1.193 | -0.099 | 2.683 |
| 7.10 | 1.027 | 1.211 | 0.003 | 3.563 |
| 9.27 | 1.008 | 1.162 | 0.089 | 2.956 |
| 11.43 | 0.966 | 1.071 | 0.102 | 2.756 |
| 13.58 | 0.854 | 0.895 | 0.145 | 0.989 |
| 15.73 | 0.844 | 0.850 | 0.153 | 0.000 |

A hop's forward barrier is its saddle less its start, and its backward one the saddle less its end. The last column is the furthest that any other atom ends from where it began, which is large when the hop rearranges its surroundings.

| Hop | Length (Å) | Start (eV) | Saddle (eV) | End (eV) | Forward (eV) | Back (eV) | Steps | Others move (Å) |
| --- | --- | --- | --- | --- | --- | --- | --- | --- |
| 1 | 4.84 | 0.002 | 0.916 | 0.001 | 0.914 | 0.915 | 196 | 1.12 |
| 2 | 5.49 | 0.001 | 1.298 | 0.000 | 1.297 | 1.298 | 255 | 1.15 |
| 3 | 5.69 | 0.000 | 3.563 | 0.000 | 3.562 | 3.563 | 299 | 1.26 |

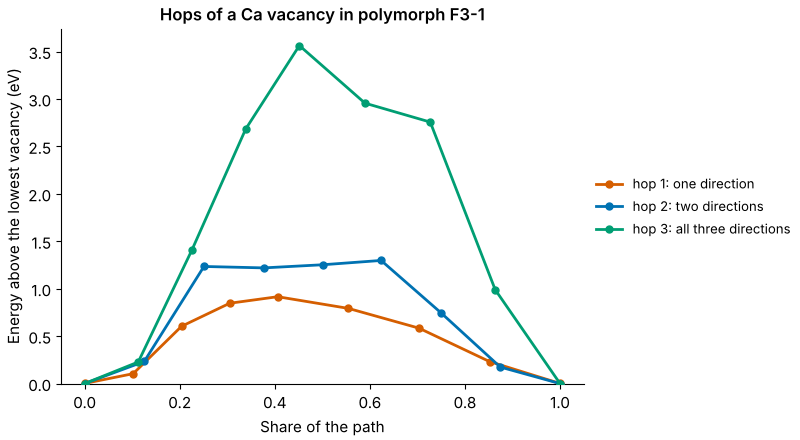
The energy along 3 hops of a Ca vacancy in polymorph F3-1, with a point for each image of the band. The coloured ones are those that first open a way across the crystal.

The ends also give a vacancy's energy on each kind of site. Where the lowest and highest differ, the vacancy can relax in more than one way.

| Atoms | Lowest end (eV) | Highest end (eV) |
| --- | --- | --- |
| 41, 42, 43 and 44 | 0.000 | 0.002 |

An easy hop may only rattle a vacancy between two sites. So the hops and their copies under the symmetry were added in order of their saddles, until they joined a site to its own image in another cell. That saddle, measured from the lowest vacancy, is the barrier to crossing the crystal.

| Crosses | Barrier (eV) | Set by hop |
| --- | --- | --- |
| along [1 0 0] | 0.916 | 1 |
| within the (0 0 1) planes | 1.298 | 2 |
| in all three directions | 3.563 | 3 |

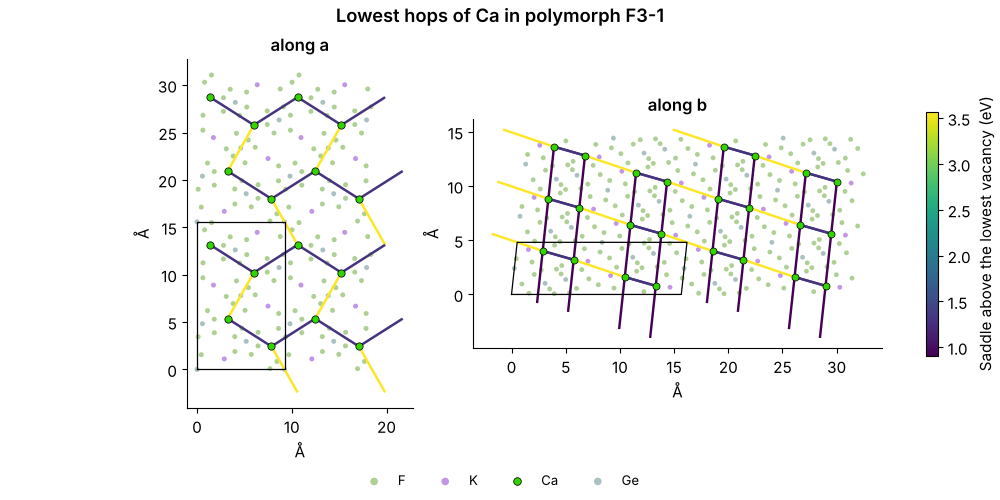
The Ca sites of polymorph F3-1 (outlined) and the hops between them whose saddles lie at most 3.56 eV above the lowest vacancy, drawn as straight lines and coloured by that height. They cross the crystal in all three directions. The black outline is the smallest cell (a, b, c = 4.84, 9.24, 15.67 Å; α, β, γ = 90°, 84°, 90°), whose axes needn't be the conventional cell's. Hops that overlap in projection may lie at different depths.

A vacancy's strain and charge reach its images, so the limiting hops were found again in 4×2×2 cells (800 sites, 18.5 Å wide). The largest of the changes in a hop's forward barrier, its backward barrier and its saddle's height above the band's lowest point is taken as the error, or 0.01 eV if it's less.

| Hop | The band's energies in the larger box (eV) | Forward and back there (eV) | In the first box (eV) |
| --- | --- | --- | --- |
| 1 | 0.000, 0.122, 0.551, 0.749, 0.820, 0.718, 0.562, 0.251, 0.000 | 0.820, 0.820 | 0.914, 0.915 |
| 2 | 0.000, 0.194, 1.030, 1.192, 1.172, 1.277, 0.908, 0.249, 0.000 | 1.277, 1.277 | 1.297, 1.298 |
| 3 | 0.000, 0.230, 1.300, 2.375, 3.268, 2.696, 2.588, 0.979, 0.001 | 3.268, 3.268 | 3.562, 3.563 |

A Ca vacancy crosses the crystal along [1 0 0] over 0.92 ± 0.09 eV, within the (0 0 1) planes over 1.30 ± 0.02 eV and in all three directions over 3.56 ± 0.29 eV. The error is the change in the limiting hop's own barrier in a larger box,
  though a way in more directions may need an earlier row's hop too, and share its error. It leaves out any change in that hop's height above the lowest vacancy, and the potential's own error.

With no vacancies put in, no diffusion of Ca through the framework was resolved in 40 ps at up to 1075 K.

### Diffusion of K with vacancies

A perfect crystal this small has no vacancies, so 1 of its 24 K ions was taken out, at random, and the cell was given a charge of -1. That stands for a doped sample whose dopants don't trap the vacancies. Each run had the lattice of the perfect crystal at its temperature, settled for 10 ps and was followed for 120 ps. D is a sixth of the slope of the mean squared displacement, between a tenth and four tenths of the run, with an error from resampling the ions. A hop is a move of over 1.8 Å in 2 ps. A run counts if under a tenth of the other atoms ended over 2 Å from where they began, and either D is over three times its error with ten ions beyond 2 Å, or over twice its error with five beyond 6 Å.

| Time (ps) | 770 K (Å²) | 850 K (Å²) | 920 K (Å²) | 1000 K (Å²) | 1080 K (Å²) |
| --- | --- | --- | --- | --- | --- |
| 0.1 | 0.344 | 0.384 | 0.421 | 0.448 | 0.488 |
| 0.2 | 0.669 | 0.759 | 0.837 | 0.912 | 1.009 |
| 0.3 | 0.759 | 0.884 | 0.985 | 1.086 | 1.225 |
| 0.6 | 0.648 | 0.791 | 0.931 | 1.071 | 1.260 |
| 1.1 | 0.657 | 0.751 | 0.897 | 1.025 | 1.219 |
| 2.0 | 0.692 | 0.781 | 0.961 | 1.108 | 1.296 |
| 3.6 | 0.710 | 0.808 | 1.028 | 1.187 | 1.332 |
| 6.6 | 0.749 | 0.886 | 1.124 | 1.373 | 1.398 |
| 12.0 | 0.826 | 1.037 | 1.238 | 1.538 | 1.360 |
| 18.0 | 0.887 | 1.050 | 1.290 | 1.619 | 1.388 |
| 24.0 | 0.889 | 1.038 | 1.312 | 1.734 | 1.359 |
| 30.0 | 0.869 | 0.941 | 1.328 | 2.033 | 1.457 |
| 36.0 | 0.960 | 0.901 | 1.289 | 2.172 | 1.517 |
| 42.0 | 0.941 | 0.865 | 1.191 | 2.286 | 1.409 |
| 48.0 | 0.953 | 0.873 | 1.235 | 2.427 | 1.349 |

| T (K) | Hops | Ions beyond 2 Å | Beyond 6 Å | Other atoms moved (%) | D (cm²/s) |
| --- | --- | --- | --- | --- | --- |
| 770 | 9 | 1 | 0 | 0 | not resolved |
| 850 | 9 | 0 | 0 | 7 | not resolved |
| 920 | 16 | 1 | 0 | 14 | not given |
| 1000 | 18 | 3 | 1 | 34 | not given |
| 1080 | 17 | 0 | 0 | 58 | not given |

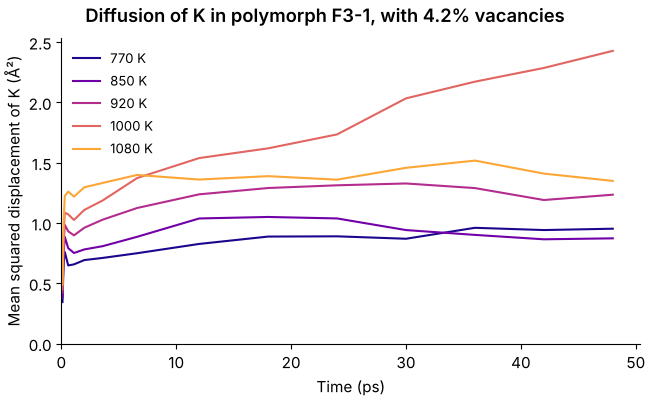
The mean squared displacement of K in polymorph F3-1 with 4.2% of its sites empty.

With 1 vacancy on 24 K sites (4.2%), no run gave a diffusion coefficient. At 770 and 850 K too little motion was seen in 120 ps. At 920, 1000 and 1080 K a tenth or more of the other atoms moved too. The number of vacancies was chosen and not calculated, and an undoped crystal would usually have far fewer and conduct less.

## NMR shieldings of K2Ca2Ge3F18, polymorph F3-1

A magnetic field drives currents in the electrons, whose own field at a nucleus is −σB. The shielding tensor σ has principal values σ₁₁ ≤ σ₂₂ ≤ σ₃₃. Their mean is the isotropic shielding, which places a line under fast spinning. The span σ₃₃ − σ₁₁ and the skew, 3(mean − σ₂₂)/span, give the shape of a powder's line at rest. A spectrum shows shifts and not shieldings, δ = σ(reference) − σ, so each reference here is calculated too.

VASP finds the currents by linear response with gauge-including projectors (GIPAW), at a cutoff of 600 eV and with scalar relativity. It has that response neither for hybrids nor with the kinetic-energy density, so the functional is r²SCAN-L, the form of r²SCAN that takes the density's Laplacian in its place, on the structures as r²SCAN+rVV10 relaxed them. Its gaps are too narrow, which tends to stretch the differences between sites. The k-meshes are moved off Γ, which makes them converge faster, and each crystal is run on two. Their difference is the error bar, which leaves out the functional's error, vibrations and spin–orbit coupling.

VASP lists each atom's tensor without and with the field of the sample's own magnetisation. The first is used here, and that field is added for a sphere from the valence electrons' susceptibility, since spherical cores add nothing to another nucleus's isotropic shielding. VASP has two approximations to that susceptibility, and this is the one called vGv, whereas its own second column takes pGv. The tensors are then averaged over the crystal's symmetry, of which VASP may use only a part.

Ordering of polymorph F3-1: F3-1, P21/c, 50 atoms, standing for orderings with 100% of the polymorph's weight at 300 K.

For reference, CaGeF6 and K2GeF6 are relaxed in the same way and put through the same calculation. They made up the lowest mixture of competing phases at 0 K in the learned potential of the structure search. DFT may favour another mixture, so a sample that split could hold other phases, with other spectra.

### K2Ca2Ge3F18, polymorph F3-1

Within 0.02 Å its space group is P21/c, and its cell of 50 atoms has these vectors in Å, which fix x, y and z: a₁ = (-4.8329, 0.0000, 0.0000); a₂ = (0.0000, 9.2160, 0.0000); a₃ = (-1.5921, 0.0000, -15.5648). Each atom's number in VASP's tables for this cell (a supercell has its own), its site and its fractional coordinates are:

```
  1 F1    0.69739 0.73587 0.12886
  2 F2    0.90580 0.58167 0.90476
  3 F3    0.07291 0.63180 0.30893
  4 F3    0.10698 0.86786 0.51174
  5 F3    0.57291 0.36820 0.80893
  6 F3    0.60698 0.13215 0.01174
  7 F4    0.71007 0.29731 0.51158
  8 F1    0.19739 0.26413 0.62886
  9 F5    0.60037 0.05136 0.16280
 10 F5    0.10037 0.94864 0.66280
 11 F4    0.97085 0.79804 0.80845
 12 F6    0.89566 0.33712 0.35742
 13 F7    0.53218 0.32148 0.13375
 14 F8    0.97302 0.32011 0.03200
 15 F6    0.28544 0.16217 0.46266
 16 F2    0.77537 0.08082 0.41531
 17 F6    0.78544 0.83783 0.96266
 18 F4    0.21007 0.70269 0.01158
 19 F7    0.03218 0.67852 0.63375
 20 F8    0.47302 0.67989 0.53200
 21 F2    0.27537 0.91918 0.91531
 22 F1    0.48457 0.76458 0.69148
 23 F1    0.98457 0.23542 0.19148
 24 F4    0.47085 0.20196 0.30845
 25 F9    0.62569 0.55174 0.25091
 26 F5    0.08079 0.55153 0.15771
 27 F8    0.70788 0.82019 0.28851
 28 F7    0.14935 0.82138 0.18697
 29 F7    0.64935 0.17862 0.68697
 30 F5    0.58079 0.44847 0.65771
 31 F8    0.20788 0.17981 0.78851
 32 F9    0.12569 0.44826 0.75091
 33 F6    0.39566 0.66288 0.85742
 34 F2    0.40580 0.41833 0.40476
 35 F9    0.05460 0.05144 0.06927
 36 F9    0.55460 0.94856 0.56927
 37 K1    0.72833 0.06088 0.83854
 38 K1    0.22833 0.93912 0.33854
 39 K1    0.95240 0.56028 0.48218
 40 K1    0.45240 0.43972 0.98218
 41 Ca1   0.75478 0.59823 0.75527
 42 Ca1   0.25478 0.40177 0.25527
 43 Ca1   0.92615 0.09813 0.56520
 44 Ca1   0.42615 0.90187 0.06520
 45 Ge1   0.59066 0.24952 0.40997
 46 Ge1   0.09066 0.75048 0.90997
 47 Ge2   0.30118 0.81098 0.60162
 48 Ge2   0.80118 0.18902 0.10162
 49 Ge2   0.37977 0.31086 0.71890
 50 Ge2   0.87977 0.68914 0.21890
```

| Site | Atoms in the cell | Neighbours (within 1.2 times either atom's nearest, as they are or scaled by covalent radii, with no atom but hydrogen between; a cation among anions lists only those) |
| --- | --- | --- |
| F1 | 4 | 1 Ge at 1.79 Å; 1 Ca at 2.31 Å |
| F2 | 4 | 1 Ge at 1.80 Å; 1 Ca at 2.52 Å; 1 K at 2.73 Å |
| F3 | 4 | 1 Ge at 1.84 Å; 1 Ca at 2.41 Å; 2 K at 2.79–2.98 Å |
| F4 | 4 | 1 Ge at 1.80 Å; 1 Ca at 2.31 Å; 1 K at 2.71 Å |
| F5 | 4 | 1 Ge at 1.81 Å; 1 Ca at 2.28 Å |
| F6 | 4 | 1 Ge at 1.80 Å; 1 Ca at 2.31 Å; 1 K at 2.87 Å |
| F7 | 4 | 1 Ge at 1.82 Å; 1 Ca at 2.33 Å; 1 K at 2.67 Å |
| F8 | 4 | 1 Ge at 1.78 Å; 2 K at 2.61–2.92 Å |
| F9 | 4 | 1 Ge at 1.80 Å; 1 Ca at 2.26 Å |
| K1 | 4 | 8 F at 2.61–2.98 Å |
| Ca1 | 4 | 8 F at 2.26–2.52 Å |
| Ge1 | 2 | 6 F at 1.80–1.80 Å |
| Ge2 | 4 | 6 F at 1.78–1.84 Å |

The main mesh makes the crystal repeat after at least 18.4 Å, with 16 k-points. On it r²SCAN-L's least direct gap is 6.87 eV. VASP's susceptibility, in 10⁻⁶ cm³ per mole of cells, and its tensors, in ppm, are:

```
Approximate magnetic susceptibility, vGv (10^-6 cm^3/mole)
     1       -373.177655          0.000000         -2.343056
     2          0.000000       -375.468044          0.000000
     3         -2.308386          0.000000       -375.560586

CSA tensor (J. Mason, Solid State Nucl. Magn. Reson. 2, 285 (1993))
  for chemical shielding  (including the isotropic core contribution)
  BDIR labels direction of applied magnetic field (i.e. B0)
  For BDIR==1, B0 along x-axis, etc.
  Induced field listed along cartesian directions for each BDIR
 ------------------------------------------------------------------------------------------
                 EXCLUDING G=0 CONTRIBUTION              INCLUDING G=0 CONTRIBUTION
 ------------------------------------------------------------------------------------------
  ion  BDIR            X           Y           Z                X           Y           Z
          (   iso_shield        span        skew ) (   iso_shield        span        skew )
 ------------------------------------------------------------------------------------------
    1     1     268.8187     31.9405     74.6803         276.3260     31.9405     74.6939
          2      35.3072    235.6410     46.7935          35.3072    243.1767     46.7935
          3      70.6853     39.9916    290.1226          70.7020     39.9916    297.6588
          (     264.8608    169.4025      0.8856 ) (     272.3872    169.4312      0.8854 )
    2     1     256.0066    -62.2630      7.3217         263.5139    -62.2630      7.3353
          2     -60.5721    310.1561     -0.6668         -60.5721    317.6917     -0.6668
          3       7.0184     -1.4084    224.8933           7.0350     -1.4084    232.4296
          (     263.6853    137.0264      0.7963 ) (     271.2117    137.0449      0.7959 )
    3     1     244.4138     35.8212     51.5752         251.9211     35.8212     51.5888
          2      37.4411    235.5156     18.0291          37.4411    243.0513     18.0291
          3      53.6980     18.4787    283.9183          53.7146     18.4787    291.4546
          (     254.6159    138.8188      0.4262 ) (     262.1423    138.8472      0.4261 )
    4     1     244.6124     35.6992     51.7385         252.1198     35.6992     51.7521
          2      37.2947    235.2541     17.7659          37.2947    242.7897     17.7659
          3      53.8367     18.2170    283.4064          53.8533     18.2170    290.9427
          (     254.4243    138.6019      0.4267 ) (     261.9507    138.6303      0.4266 )
    5     1     244.4138    -35.8212     51.5752         251.9211    -35.8212     51.5888
          2     -37.4411    235.5156    -18.0291         -37.4411    243.0513    -18.0291
          3      53.6980    -18.4787    283.9183          53.7146    -18.4787    291.4546
          (     254.6159    138.8188      0.4262 ) (     262.1423    138.8472      0.4261 )
    6     1     244.6124    -35.6992     51.7385         252.1198    -35.6992     51.7521
          2     -37.2947    235.2541    -17.7659         -37.2947    242.7897    -17.7659
          3      53.8367    -18.2170    283.4064          53.8533    -18.2170    290.9427
          (     254.4243    138.6019      0.4267 ) (     261.9507    138.6303      0.4266 )
    7     1     221.1202      0.2015     49.7165         228.6275      0.2015     49.7301
          2       1.7886    228.5484     -8.5590           1.7886    236.0840     -8.5590
          3      48.2940    -10.2928    286.6384          48.3106    -10.2928    294.1746
          (     245.4356    119.4527      0.4214 ) (     252.9621    119.4930      0.4210 )
    8     1     268.8187    -31.9405     74.6803         276.3260    -31.9405     74.6939
          2     -35.3072    235.6410    -46.7935         -35.3072    243.1767    -46.7935
          3      70.6853    -39.9916    290.1226          70.7020    -39.9916    297.6588
          (     264.8608    169.4025      0.8856 ) (     272.3872    169.4312      0.8854 )
    9     1     218.1902    -54.9251    -21.5281         225.6976    -54.9251    -21.5145
          2     -55.1993    259.0222     21.1763         -55.1993    266.5579     21.1763
          3     -17.8026     19.6310    233.8801         -17.7859     19.6310    241.4164
          (     237.0309    128.4677      0.3111 ) (     244.5573    128.4707      0.3108 )
   10     1     218.1902     54.9251    -21.5281         225.6976     54.9251    -21.5145
          2      55.1993    259.0222    -21.1763          55.1993    266.5579    -21.1763
          3     -17.8026    -19.6310    233.8801         -17.7859    -19.6310    241.4164
          (     237.0309    128.4677      0.3111 ) (     244.5573    128.4707      0.3108 )
   11     1     221.4306     -0.0860     49.6364         228.9379     -0.0860     49.6500
          2      -1.6734    228.6856      8.7601          -1.6734    236.2213      8.7601
          3      48.1981     10.4674    286.8919          48.2147     10.4674    294.4282
          (     245.6694    119.3173      0.4253 ) (     253.1958    119.3576      0.4249 )
   12     1     297.7105    -49.5168    -62.3584         305.2178    -49.5168    -62.3448
          2     -47.8407    224.2087     37.5467         -47.8407    231.7444     37.5467
          3     -65.1823     38.9458    245.2722         -65.1657     38.9458    252.8085
          (     255.7305    172.0579      0.8847 ) (     263.2569    172.0298      0.8846 )
   13     1     266.7728     66.8588    -40.7751         274.2801     66.8588    -40.7615
          2      66.3336    259.1352    -27.1115          66.3336    266.6709    -27.1115
          3     -44.6602    -32.2857    242.0953         -44.6435    -32.2857    249.6316
          (     256.0011    159.3580      0.6710 ) (     263.5275    159.3460      0.6708 )
   14     1     260.5622    -51.4310    -41.8993         268.0695    -51.4310    -41.8857
          2     -49.2750    289.2052     61.5091         -49.2750    296.7409     61.5091
          3     -40.7849     61.7761    271.1517         -40.7683     61.7761    278.6880
          (     273.6397    160.8839      0.9093 ) (     281.1661    160.8735      0.9093 )
   15     1     297.6848    -49.3481    -62.3085         305.1921    -49.3481    -62.2949
          2     -47.6726    224.1185     37.3578         -47.6726    231.6541     37.3578
          3     -65.1454     38.7538    245.4607         -65.1288     38.7538    252.9970
          (     255.7547    171.6720      0.8859 ) (     263.2811    171.6439      0.8858 )
   16     1     256.3555     62.3339      7.1698         263.8629     62.3339      7.1834
          2      60.6246    310.5469      0.7274          60.6246    318.0825      0.7274
          3       6.8555      1.4541    224.9741           6.8721      1.4541    232.5104
          (     263.9588    137.0684      0.8021 ) (     271.4853    137.0869      0.8016 )
   17     1     297.6848     49.3481    -62.3085         305.1921     49.3481    -62.2949
          2      47.6726    224.1185    -37.3578          47.6726    231.6541    -37.3578
          3     -65.1454    -38.7538    245.4607         -65.1288    -38.7538    252.9970
          (     255.7547    171.6720      0.8859 ) (     263.2811    171.6439      0.8858 )
   18     1     221.1202     -0.2015     49.7165         228.6275     -0.2015     49.7301
          2      -1.7886    228.5484      8.5590          -1.7886    236.0840      8.5590
          3      48.2940     10.2928    286.6384          48.3106     10.2928    294.1746
          (     245.4356    119.4527      0.4214 ) (     252.9621    119.4930      0.4210 )
   19     1     266.7728    -66.8588    -40.7751         274.2801    -66.8588    -40.7615
          2     -66.3336    259.1352     27.1115         -66.3336    266.6709     27.1115
          3     -44.6602     32.2857    242.0953         -44.6435     32.2857    249.6316
          (     256.0011    159.3580      0.6710 ) (     263.5275    159.3460      0.6708 )
   20     1     260.5622     51.4310    -41.8993         268.0695     51.4310    -41.8857
          2      49.2750    289.2052    -61.5091          49.2750    296.7409    -61.5091
          3     -40.7849    -61.7761    271.1517         -40.7683    -61.7761    278.6880
          (     273.6397    160.8839      0.9093 ) (     281.1661    160.8735      0.9093 )
   21     1     256.3555    -62.3339      7.1698         263.8629    -62.3339      7.1834
          2     -60.6246    310.5469     -0.7274         -60.6246    318.0825     -0.7274
          3       6.8555     -1.4541    224.9741           6.8721     -1.4541    232.5104
          (     263.9588    137.0684      0.8021 ) (     271.4853    137.0869      0.8016 )
   22     1     269.0760     31.8156     74.8185         276.5833     31.8156     74.8321
          2      35.2342    235.6709     46.5267          35.2342    243.2066     46.5267
          3      70.8611     39.7441    289.9908          70.8777     39.7441    297.5271
          (     264.9126    169.4251      0.8829 ) (     272.4390    169.4540      0.8827 )
   23     1     269.0760    -31.8156     74.8185         276.5833    -31.8156     74.8321
          2     -35.2342    235.6709    -46.5267         -35.2342    243.2066    -46.5267
          3      70.8611    -39.7441    289.9908          70.8777    -39.7441    297.5271
          (     264.9126    169.4251      0.8829 ) (     272.4390    169.4540      0.8827 )
   24     1     221.4306      0.0860     49.6364         228.9379      0.0860     49.6500
          2       1.6734    228.6856     -8.7601           1.6734    236.2213     -8.7601
          3      48.1981    -10.4674    286.8919          48.2147    -10.4674    294.4282
          (     245.6694    119.3173      0.4253 ) (     253.1958    119.3576      0.4249 )
   25     1     287.4102    -88.7905    -27.7845         294.9176    -88.7905    -27.7709
          2     -85.9163    276.3888     33.0602         -85.9163    283.9245     33.0602
          3     -23.5438     29.3079    191.3707         -23.5272     29.3079    198.9070
          (     251.7233    197.1465      0.8440 ) (     259.2497    197.1303      0.8440 )
   26     1     218.4885     54.9321    -21.6022         225.9958     54.9321    -21.5886
          2      55.1807    259.4179    -21.3040          55.1807    266.9536    -21.3040
          3     -17.8850    -19.7841    234.0336         -17.8684    -19.7841    241.5699
          (     237.3133    128.5712      0.3157 ) (     244.8398    128.5743      0.3154 )
   27     1     260.5090     51.4223    -41.9414         268.0163     51.4223    -41.9278
          2      49.2513    289.0617    -61.4350          49.2513    296.5973    -61.4350
          3     -40.8636    -61.7220    271.0770         -40.8470    -61.7220    278.6133
          (     273.5492    160.7861      0.9103 ) (     281.0756    160.7756      0.9104 )
   28     1     267.0286    -66.8793    -40.6171         274.5359    -66.8793    -40.6035
          2     -66.3738    259.2196     26.7915         -66.3738    266.7553     26.7915
          3     -44.5268     31.9555    242.0450         -44.5101     31.9555    249.5813
          (     256.0977    159.1862      0.6681 ) (     263.6242    159.1741      0.6679 )
   29     1     267.0286     66.8793    -40.6171         274.5359     66.8793    -40.6035
          2      66.3738    259.2196    -26.7915          66.3738    266.7553    -26.7915
          3     -44.5268    -31.9555    242.0450         -44.5101    -31.9555    249.5813
          (     256.0977    159.1862      0.6681 ) (     263.6242    159.1741      0.6679 )
   30     1     218.4885    -54.9321    -21.6022         225.9958    -54.9321    -21.5886
          2     -55.1807    259.4179     21.3040         -55.1807    266.9536     21.3040
          3     -17.8850     19.7841    234.0336         -17.8684     19.7841    241.5699
          (     237.3133    128.5712      0.3157 ) (     244.8398    128.5743      0.3154 )
   31     1     260.5090    -51.4223    -41.9414         268.0163    -51.4223    -41.9278
          2     -49.2513    289.0617     61.4350         -49.2513    296.5973     61.4350
          3     -40.8636     61.7220    271.0770         -40.8470     61.7220    278.6133
          (     273.5492    160.7861      0.9103 ) (     281.0756    160.7756      0.9104 )
   32     1     287.4102     88.7905    -27.7845         294.9176     88.7905    -27.7709
          2      85.9163    276.3888    -33.0602          85.9163    283.9245    -33.0602
          3     -23.5438    -29.3079    191.3707         -23.5272    -29.3079    198.9070
          (     251.7233    197.1465      0.8440 ) (     259.2497    197.1303      0.8440 )
   33     1     297.7105     49.5168    -62.3584         305.2178     49.5168    -62.3448
          2      47.8407    224.2087    -37.5467          47.8407    231.7444    -37.5467
          3     -65.1823    -38.9458    245.2722         -65.1657    -38.9458    252.8085
          (     255.7305    172.0579      0.8847 ) (     263.2569    172.0298      0.8846 )
   34     1     256.0066     62.2630      7.3217         263.5139     62.2630      7.3353
          2      60.5721    310.1561      0.6668          60.5721    317.6917      0.6668
          3       7.0184      1.4084    224.8933           7.0350      1.4084    232.4296
          (     263.6853    137.0264      0.7963 ) (     271.2117    137.0449      0.7959 )
   35     1     287.0586     88.6434    -28.0141         294.5660     88.6434    -28.0005
          2      85.7201    276.1973    -33.3402          85.7201    283.7330    -33.3402
          3     -23.6912    -29.5406    191.4587         -23.6746    -29.5406    198.9949
          (     251.5715    196.9474      0.8436 ) (     259.0980    196.9312      0.8436 )
   36     1     287.0586    -88.6434    -28.0141         294.5660    -88.6434    -28.0005
          2     -85.7201    276.1973     33.3402         -85.7201    283.7330     33.3402
          3     -23.6912     29.5406    191.4587         -23.6746     29.5406    198.9949
          (     251.5715    196.9474      0.8436 ) (     259.0980    196.9312      0.8436 )
   37     1    1237.7063      2.7322     -3.8760        1245.2137      2.7322     -3.8624
          2       2.0831   1241.2167     13.3024           2.0831   1248.7524     13.3024
          3      -4.4366     13.2250   1241.9462          -4.4200     13.2250   1249.4825
          (    1240.2897     28.5429      0.0823 ) (    1247.8162     28.5377      0.0845 )
   38     1    1237.7063     -2.7322     -3.8760        1245.2137     -2.7322     -3.8624
          2      -2.0831   1241.2167    -13.3024          -2.0831   1248.7524    -13.3024
          3      -4.4366    -13.2250   1241.9462          -4.4200    -13.2250   1249.4825
          (    1240.2897     28.5429      0.0823 ) (    1247.8162     28.5377      0.0845 )
   39     1    1238.1267     -2.7856     -3.8119        1245.6340     -2.7856     -3.7983
          2      -2.1529   1241.8152    -13.1622          -2.1529   1249.3509    -13.1622
          3      -4.3724    -13.0988   1242.3813          -4.3558    -13.0988   1249.9175
          (    1240.7744     28.2923      0.0846 ) (    1248.3008     28.2872      0.0868 )
   40     1    1238.1267      2.7856     -3.8119        1245.6340      2.7856     -3.7983
          2       2.1529   1241.8152     13.1622           2.1529   1249.3509     13.1622
          3      -4.3724     13.0988   1242.3813          -4.3558     13.0988   1249.9175
          (    1240.7744     28.2923      0.0846 ) (    1248.3008     28.2872      0.0868 )
   41     1    1185.3924     -4.0354      3.7804        1192.8997     -4.0354      3.7940
          2      -3.9777   1193.0278    -13.2531          -3.9777   1200.5634    -13.2531
          3       5.5281    -12.7982   1177.7042           5.5447    -12.7982   1185.2405
          (    1185.3748     32.4962      0.1540 ) (    1192.9012     32.5020      0.1555 )
   42     1    1185.3924      4.0354      3.7804        1192.8997      4.0354      3.7940
          2       3.9777   1193.0278     13.2531           3.9777   1200.5634     13.2531
          3       5.5281     12.7982   1177.7042           5.5447     12.7982   1185.2405
          (    1185.3748     32.4962      0.1540 ) (    1192.9012     32.5020      0.1555 )
   43     1    1185.6329      4.1951      4.0622        1193.1402      4.1951      4.0758
          2       4.0881   1193.3195     13.3263           4.0881   1200.8552     13.3263
          3       5.8139     12.8897   1177.7325           5.8306     12.8897   1185.2688
          (    1185.5617     32.9785      0.1559 ) (    1193.0881     32.9847      0.1573 )
   44     1    1185.6329     -4.1951      4.0622        1193.1402     -4.1951      4.0758
          2      -4.0881   1193.3195    -13.3263          -4.0881   1200.8552    -13.3263
          3       5.8139    -12.8897   1177.7325           5.8306    -12.8897   1185.2688
          (    1185.5617     32.9785      0.1559 ) (    1193.0881     32.9847      0.1573 )
   45     1    1599.6595      4.4831      9.8213        1607.1668      4.4831      9.8349
          2       5.4241   1600.8372      5.9316           5.4241   1608.3728      5.9316
          3       4.7824      5.6926   1587.7283           4.7991      5.6926   1595.2645
          (    1596.0750     25.6053      0.0771 ) (    1603.6014     25.6141      0.0773 )
   46     1    1599.6595     -4.4831      9.8213        1607.1668     -4.4831      9.8349
          2      -5.4241   1600.8372     -5.9316          -5.4241   1608.3728     -5.9316
          3       4.7824     -5.6926   1587.7283           4.7991     -5.6926   1595.2645
          (    1596.0750     25.6053      0.0771 ) (    1603.6014     25.6141      0.0773 )
   47     1    1598.1701      7.9650     -9.1449        1605.6774      7.9650     -9.1312
          2      10.9805   1613.8057    -15.1084          10.9805   1621.3413    -15.1084
          3      -7.5573    -15.4937   1601.7194          -7.5407    -15.4937   1609.2557
          (    1604.5651     38.7826      0.8224 ) (    1612.0915     38.7670      0.8238 )
   48     1    1598.1701     -7.9650     -9.1449        1605.6774     -7.9650     -9.1312
          2     -10.9805   1613.8057     15.1084         -10.9805   1621.3413     15.1084
          3      -7.5573     15.4937   1601.7194          -7.5407     15.4937   1609.2557
          (    1604.5651     38.7826      0.8224 ) (    1612.0915     38.7670      0.8238 )
   49     1    1598.1758     -7.8276     -9.2392        1605.6831     -7.8276     -9.2256
          2     -10.7969   1613.8513     15.1494         -10.7969   1621.3870     15.1494
          3      -7.7392     15.5393   1601.6792          -7.7226     15.5393   1609.2155
          (    1604.5688     38.9980      0.8030 ) (    1612.0952     38.9824      0.8044 )
   50     1    1598.1758      7.8276     -9.2392        1605.6831      7.8276     -9.2256
          2      10.7969   1613.8513    -15.1494          10.7969   1621.3870    -15.1494
          3      -7.7392    -15.5393   1601.6792          -7.7226    -15.5393   1609.2155
          (    1604.5688     38.9980      0.8030 ) (    1612.0952     38.9824      0.8044 )
```

The susceptibility's mean is -374.7. For a cell of 693.3 Å³ that is -0.898×10⁻⁶ by volume, so the sample's own field adds −(8π/3) × (-0.898) = 7.52 ppm. Atom 1's tensor without that term has the diagonal 268.82, 235.64, 290.12, whose mean is 264.86. With the term, and averaged over like atoms, F1 has 272.41 ppm. Like atoms differ by at most 0.48 ppm before they are averaged.

| Site | σ₁₁ | σ₂₂ | σ₃₃ | Isotropic |
| --- | --- | --- | --- | --- |
| F1 | 212.6 | 222.5 | 382.1 | 272.4 |
| F2 | 221.0 | 234.9 | 358.1 | 271.3 |
| F3 | 202.5 | 242.3 | 341.3 | 262.0 |
| F4 | 201.7 | 236.2 | 321.2 | 253.1 |
| F5 | 187.1 | 231.3 | 315.6 | 244.7 |
| F6 | 202.7 | 212.6 | 374.5 | 263.3 |
| F7 | 201.7 | 228.0 | 360.9 | 263.6 |
| F8 | 225.1 | 232.4 | 385.9 | 281.1 |
| F9 | 188.4 | 203.8 | 385.4 | 259.2 |
| K1 | 1234.3 | 1247.2 | 1262.7 | 1248.1 |
| Ca1 | 1177.5 | 1191.3 | 1210.2 | 1193.0 |
| Ge1 | 1591.1 | 1602.9 | 1616.7 | 1603.6 |
| Ge2 | 1597.9 | 1601.5 | 1636.8 | 1612.1 |

The coarser mesh makes the crystal repeat after at least 14.5 Å, with 6 k-points. On it r²SCAN-L's least direct gap is 7.07 eV. VASP's susceptibility, in 10⁻⁶ cm³ per mole of cells, and its tensors, in ppm, are:

```
Approximate magnetic susceptibility, vGv (10^-6 cm^3/mole)
     1       -374.582982          0.000000         -2.420726
     2          0.000000       -382.419362          0.000000
     3         -2.191839          0.000000       -375.160690

CSA tensor (J. Mason, Solid State Nucl. Magn. Reson. 2, 285 (1993))
  for chemical shielding  (including the isotropic core contribution)
  BDIR labels direction of applied magnetic field (i.e. B0)
  For BDIR==1, B0 along x-axis, etc.
  Induced field listed along cartesian directions for each BDIR
 ------------------------------------------------------------------------------------------
                 EXCLUDING G=0 CONTRIBUTION              INCLUDING G=0 CONTRIBUTION
 ------------------------------------------------------------------------------------------
  ion  BDIR            X           Y           Z                X           Y           Z
          (   iso_shield        span        skew ) (   iso_shield        span        skew )
 ------------------------------------------------------------------------------------------
    1     1     268.9054     31.9611     74.6669         276.4277     31.9611     74.6857
          2      35.3396    236.0139     46.7571          35.3396    243.6734     46.7571
          3      70.6034     39.9785    290.4109          70.6194     39.9785    297.9195
          (     265.1101    169.3169      0.8853 ) (     272.6735    169.3567      0.8839 )
    2     1     256.0546    -62.2813      7.2778         263.5768    -62.2813      7.2967
          2     -60.5427    310.5224     -0.7420         -60.5427    318.1819     -0.7420
          3       6.9979     -1.4491    225.1443           7.0140     -1.4491    232.6530
          (     263.9071    137.0869      0.7967 ) (     271.4706    137.1661      0.7969 )
    3     1     244.4957     35.7888     51.5748         252.0179     35.7888     51.5937
          2      37.4270    235.8114     18.0300          37.4270    243.4709     18.0300
          3      53.6648     18.5213    284.1436          53.6809     18.5213    291.6522
          (     254.8169    138.7953      0.4256 ) (     262.3804    138.7909      0.4250 )
    4     1     244.6939     35.6675     51.7354         252.2162     35.6675     51.7543
          2      37.2804    235.5562     17.7684          37.2804    243.2157     17.7684
          3      53.7978     18.2523    283.6416          53.8138     18.2523    291.1503
          (     254.6306    138.5747      0.4260 ) (     262.1940    138.5705      0.4254 )
    5     1     244.4957    -35.7888     51.5748         252.0179    -35.7888     51.5937
          2     -37.4270    235.8114    -18.0300         -37.4270    243.4709    -18.0300
          3      53.6648    -18.5213    284.1436          53.6809    -18.5213    291.6522
          (     254.8169    138.7953      0.4256 ) (     262.3804    138.7909      0.4250 )
    6     1     244.6939    -35.6675     51.7354         252.2162    -35.6675     51.7543
          2     -37.2804    235.5562    -17.7684         -37.2804    243.2157    -17.7684
          3      53.7978    -18.2523    283.6416          53.8138    -18.2523    291.1503
          (     254.6306    138.5747      0.4260 ) (     262.1940    138.5705      0.4254 )
    7     1     221.2318      0.1559     49.6911         228.7540      0.1559     49.7100
          2       1.7531    228.9405     -8.5224           1.7531    236.6000     -8.5224
          3      48.2744    -10.2252    286.7772          48.2904    -10.2252    294.2859
          (     245.6498    119.4033      0.4177 ) (     253.2133    119.4225      0.4153 )
    8     1     268.9054    -31.9611     74.6669         276.4277    -31.9611     74.6857
          2     -35.3396    236.0139    -46.7571         -35.3396    243.6734    -46.7571
          3      70.6034    -39.9785    290.4109          70.6194    -39.9785    297.9195
          (     265.1101    169.3169      0.8853 ) (     272.6735    169.3567      0.8839 )
    9     1     218.2929    -54.9480    -21.5147         225.8151    -54.9480    -21.4958
          2     -55.2003    259.2785     21.1310         -55.2003    266.9380     21.1310
          3     -17.7887     19.6221    234.1667         -17.7726     19.6221    241.6753
          (     237.2460    128.5332      0.3090 ) (     244.8095    128.5602      0.3097 )
   10     1     218.2929     54.9480    -21.5147         225.8151     54.9480    -21.4958
          2      55.2003    259.2785    -21.1310          55.2003    266.9380    -21.1310
          3     -17.7887    -19.6221    234.1667         -17.7726    -19.6221    241.6753
          (     237.2460    128.5332      0.3090 ) (     244.8095    128.5602      0.3097 )
   11     1     221.5470     -0.0422     49.6237         229.0692     -0.0422     49.6426
          2      -1.6364    229.0835      8.7382          -1.6364    236.7430      8.7382
          3      48.1835     10.4047    287.0481          48.1995     10.4047    294.5568
          (     245.8929    119.2921      0.4216 ) (     253.4563    119.3113      0.4192 )
   12     1     297.7968    -49.5126    -62.3851         305.3190    -49.5126    -62.3662
          2     -47.8107    224.5400     37.5909         -47.8107    232.1995     37.5909
          3     -65.1799     38.9726    245.4041         -65.1639     38.9726    252.9127
          (     255.9136    171.9853      0.8852 ) (     263.4771    171.9084      0.8856 )
   13     1     266.8754     66.8459    -40.8156         274.3977     66.8459    -40.7967
          2      66.2748    259.4906    -27.0695          66.2748    267.1501    -27.0695
          3     -44.6768    -32.2970    242.2671         -44.6608    -32.2970    249.7757
          (     256.2111    159.3209      0.6710 ) (     263.7745    159.2996      0.6714 )
   14     1     260.6363    -51.4297    -41.9261         268.1586    -51.4297    -41.9072
          2     -49.2274    289.6519     61.3936         -49.2274    297.3114     61.3936
          3     -40.8018     61.7340    271.4346         -40.7857     61.7340    278.9432
          (     273.9076    160.6805      0.9133 ) (     281.4711    160.6688      0.9138 )
   15     1     297.7792    -49.3429    -62.3311         305.3014    -49.3429    -62.3122
          2     -47.6469    224.4512     37.4026         -47.6469    232.1107     37.4026
          3     -65.1385     38.7836    245.6035         -65.1225     38.7836    253.1121
          (     255.9446    171.6007      0.8863 ) (     263.5081    171.5229      0.8868 )
   16     1     256.4045     62.3533      7.1232         263.9267     62.3533      7.1421
          2      60.5972    310.9063      0.7999          60.5972    318.5658      0.7999
          3       6.8286      1.4932    225.2212           6.8447      1.4932    232.7298
          (     264.1773    137.1263      0.8025 ) (     271.7408    137.2053      0.8027 )
   17     1     297.7792     49.3429    -62.3311         305.3014     49.3429    -62.3122
          2      47.6469    224.4512    -37.4026          47.6469    232.1107    -37.4026
          3     -65.1385    -38.7836    245.6035         -65.1225    -38.7836    253.1121
          (     255.9446    171.6007      0.8863 ) (     263.5081    171.5229      0.8868 )
   18     1     221.2318     -0.1559     49.6911         228.7540     -0.1559     49.7100
          2      -1.7531    228.9405      8.5224          -1.7531    236.6000      8.5224
          3      48.2744     10.2252    286.7772          48.2904     10.2252    294.2859
          (     245.6498    119.4033      0.4177 ) (     253.2133    119.4225      0.4153 )
   19     1     266.8754    -66.8459    -40.8156         274.3977    -66.8459    -40.7967
          2     -66.2748    259.4906     27.0695         -66.2748    267.1501     27.0695
          3     -44.6768     32.2970    242.2671         -44.6608     32.2970    249.7757
          (     256.2111    159.3209      0.6710 ) (     263.7745    159.2996      0.6714 )
   20     1     260.6363     51.4297    -41.9261         268.1586     51.4297    -41.9072
          2      49.2274    289.6519    -61.3936          49.2274    297.3114    -61.3936
          3     -40.8018    -61.7340    271.4346         -40.7857    -61.7340    278.9432
          (     273.9076    160.6805      0.9133 ) (     281.4711    160.6688      0.9138 )
   21     1     256.4045    -62.3533      7.1232         263.9267    -62.3533      7.1421
          2     -60.5972    310.9063     -0.7999         -60.5972    318.5658     -0.7999
          3       6.8286     -1.4932    225.2212           6.8447     -1.4932    232.7298
          (     264.1773    137.1263      0.8025 ) (     271.7408    137.2053      0.8027 )
   22     1     269.1565     31.8364     74.8044         276.6787     31.8364     74.8232
          2      35.2644    236.0417     46.4852          35.2644    243.7011     46.4852
          3      70.7828     39.7277    290.2752          70.7988     39.7277    297.7838
          (     265.1578    169.3396      0.8825 ) (     272.7212    169.3800      0.8810 )
   23     1     269.1565    -31.8364     74.8044         276.6787    -31.8364     74.8232
          2     -35.2644    236.0417    -46.4852         -35.2644    243.7011    -46.4852
          3      70.7828    -39.7277    290.2752          70.7988    -39.7277    297.7838
          (     265.1578    169.3396      0.8825 ) (     272.7212    169.3800      0.8810 )
   24     1     221.5470      0.0422     49.6237         229.0692      0.0422     49.6426
          2       1.6364    229.0835     -8.7382           1.6364    236.7430     -8.7382
          3      48.1835    -10.4047    287.0481          48.1995    -10.4047    294.5568
          (     245.8929    119.2921      0.4216 ) (     253.4563    119.3113      0.4192 )
   25     1     287.4886    -88.7907    -27.8046         295.0109    -88.7907    -27.7858
          2     -85.8996    276.6349     33.0067         -85.8996    284.2944     33.0067
          3     -23.5654     29.3427    191.5435         -23.5494     29.3427    199.0522
          (     251.8890    197.1069      0.8444 ) (     259.4525    197.1574      0.8439 )
   26     1     218.6145     54.9531    -21.5895         226.1367     54.9531    -21.5706
          2      55.1826    259.6911    -21.2573          55.1826    267.3506    -21.2573
          3     -17.8739    -19.7732    234.3374         -17.8579    -19.7732    241.8460
          (     237.5477    128.6337      0.3136 ) (     245.1111    128.6607      0.3143 )
   27     1     260.5871     51.4228    -41.9685         268.1093     51.4228    -41.9496
          2      49.2037    289.5098    -61.3129          49.2037    297.1693    -61.3129
          3     -40.8795    -61.6703    271.3667         -40.8635    -61.6703    278.8753
          (     273.8212    160.5692      0.9144 ) (     281.3847    160.5574      0.9149 )
   28     1     267.1292    -66.8579    -40.6610         274.6514    -66.8579    -40.6421
          2     -66.3153    259.5659     26.7455         -66.3153    267.2254     26.7455
          3     -44.5394     31.9673    242.2040         -44.5233     31.9673    249.7126
          (     256.2997    159.1404      0.6682 ) (     263.8632    159.1191      0.6686 )
   29     1     267.1292     66.8579    -40.6610         274.6514     66.8579    -40.6421
          2      66.3153    259.5659    -26.7455          66.3153    267.2254    -26.7455
          3     -44.5394    -31.9673    242.2040         -44.5233    -31.9673    249.7126
          (     256.2997    159.1404      0.6682 ) (     263.8632    159.1191      0.6686 )
   30     1     218.6145    -54.9531    -21.5895         226.1367    -54.9531    -21.5706
          2     -55.1826    259.6911     21.2573         -55.1826    267.3506     21.2573
          3     -17.8739     19.7732    234.3374         -17.8579     19.7732    241.8460
          (     237.5477    128.6337      0.3136 ) (     245.1111    128.6607      0.3143 )
   31     1     260.5871    -51.4228    -41.9685         268.1093    -51.4228    -41.9496
          2     -49.2037    289.5098     61.3129         -49.2037    297.1693     61.3129
          3     -40.8795     61.6703    271.3667         -40.8635     61.6703    278.8753
          (     273.8212    160.5692      0.9144 ) (     281.3847    160.5574      0.9149 )
   32     1     287.4886     88.7907    -27.8046         295.0109     88.7907    -27.7858
          2      85.8996    276.6349    -33.0067          85.8996    284.2944    -33.0067
          3     -23.5654    -29.3427    191.5435         -23.5494    -29.3427    199.0522
          (     251.8890    197.1069      0.8444 ) (     259.4525    197.1574      0.8439 )
   33     1     297.7968     49.5126    -62.3851         305.3190     49.5126    -62.3662
          2      47.8107    224.5400    -37.5909          47.8107    232.1995    -37.5909
          3     -65.1799    -38.9726    245.4041         -65.1639    -38.9726    252.9127
          (     255.9136    171.9853      0.8852 ) (     263.4771    171.9084      0.8856 )
   34     1     256.0546     62.2813      7.2778         263.5768     62.2813      7.2967
          2      60.5427    310.5224      0.7420          60.5427    318.1819      0.7420
          3       6.9979      1.4491    225.1443           7.0140      1.4491    232.6530
          (     263.9071    137.0869      0.7967 ) (     271.4706    137.1661      0.7969 )
   35     1     287.1408     88.6394    -28.0386         294.6631     88.6394    -28.0197
          2      85.6992    276.4542    -33.2793          85.6992    284.1136    -33.2793
          3     -23.7142    -29.5682    191.6482         -23.6982    -29.5682    199.1568
          (     251.7477    196.8883      0.8441 ) (     259.3112    196.9385      0.8436 )
   36     1     287.1408    -88.6394    -28.0386         294.6631    -88.6394    -28.0197
          2     -85.6992    276.4542     33.2793         -85.6992    284.1136     33.2793
          3     -23.7142     29.5682    191.6482         -23.6982     29.5682    199.1568
          (     251.7477    196.8883      0.8441 ) (     259.3112    196.9385      0.8436 )
   37     1    1237.8016      2.6900     -3.8965        1245.3239      2.6900     -3.8776
          2       2.0541   1241.4002     13.1949           2.0541   1249.0597     13.1949
          3      -4.4382     13.1411   1242.1408          -4.4221     13.1411   1249.6494
          (    1240.4475     28.3728      0.0884 ) (    1248.0110     28.3676      0.0920 )
   38     1    1237.8016     -2.6900     -3.8965        1245.3239     -2.6900     -3.8776
          2      -2.0541   1241.4002    -13.1949          -2.0541   1249.0597    -13.1949
          3      -4.4382    -13.1411   1242.1408          -4.4221    -13.1411   1249.6494
          (    1240.4475     28.3728      0.0884 ) (    1248.0110     28.3676      0.0920 )
   39     1    1238.2443     -2.7683     -3.8233        1245.7666     -2.7683     -3.8044
          2      -2.1359   1242.0473    -13.0423          -2.1359   1249.7068    -13.0423
          3      -4.3654    -13.0050   1242.5763          -4.3493    -13.0050   1250.0849
          (    1240.9560     28.1033      0.0896 ) (    1248.5194     28.0996      0.0933 )
   40     1    1238.2443      2.7683     -3.8233        1245.7666      2.7683     -3.8044
          2       2.1359   1242.0473     13.0423           2.1359   1249.7068     13.0423
          3      -4.3654     13.0050   1242.5763          -4.3493     13.0050   1250.0849
          (    1240.9560     28.1033      0.0896 ) (    1248.5194     28.0996      0.0933 )
   41     1    1185.3771     -3.9935      3.7692        1192.8994     -3.9935      3.7881
          2      -4.0085   1193.2167    -13.2328          -4.0085   1200.8762    -13.2328
          3       5.5262    -12.7955   1177.7843           5.5422    -12.7955   1185.2930
          (    1185.4594     32.5118      0.1604 ) (    1193.0228     32.5899      0.1624 )
   42     1    1185.3771      3.9935      3.7692        1192.8994      3.9935      3.7881
          2       4.0085   1193.2167     13.2328           4.0085   1200.8762     13.2328
          3       5.5262     12.7955   1177.7843           5.5422     12.7955   1185.2930
          (    1185.4594     32.5118      0.1604 ) (    1193.0228     32.5899      0.1624 )
   43     1    1185.5772      4.1480      4.0534        1193.0995      4.1480      4.0723
          2       4.1176   1193.4856     13.2961           4.1176   1201.1451     13.2961
          3       5.8156     12.8976   1177.8126           5.8316     12.8976   1185.3212
          (    1185.6251     32.9816      0.1635 ) (    1193.1886     33.0603      0.1653 )
   44     1    1185.5772     -4.1480      4.0534        1193.0995     -4.1480      4.0723
          2      -4.1176   1193.4856    -13.2961          -4.1176   1201.1451    -13.2961
          3       5.8156    -12.8976   1177.8126           5.8316    -12.8976   1185.3212
          (    1185.6251     32.9816      0.1635 ) (    1193.1886     33.0603      0.1653 )
   45     1    1599.9436      4.4494      9.8140        1607.4658      4.4494      9.8329
          2       5.4262   1601.2259      5.8696           5.4262   1608.8854      5.8696
          3       4.8533      5.6356   1588.2276           4.8694      5.6356   1595.7363
          (    1596.4657     25.4732      0.0799 ) (    1604.0292     25.5565      0.0757 )
   46     1    1599.9436     -4.4494      9.8140        1607.4658     -4.4494      9.8329
          2      -5.4262   1601.2259     -5.8696          -5.4262   1608.8854     -5.8696
          3       4.8533     -5.6356   1588.2276           4.8694     -5.6356   1595.7363
          (    1596.4657     25.4732      0.0799 ) (    1604.0292     25.5565      0.0757 )
   47     1    1598.4878      7.9648     -9.1441        1606.0101      7.9648     -9.1252
          2      11.0190   1614.2750    -15.1768          11.0190   1621.9345    -15.1768
          3      -7.5714    -15.5889   1602.1330          -7.5554    -15.5889   1609.6416
          (    1604.9653     38.9401      0.8241 ) (    1612.5287     38.9876      0.8236 )
   48     1    1598.4878     -7.9648     -9.1441        1606.0101     -7.9648     -9.1252
          2     -11.0190   1614.2750     15.1768         -11.0190   1621.9345     15.1768
          3      -7.5714     15.5889   1602.1330          -7.5554     15.5889   1609.6416
          (    1604.9653     38.9401      0.8241 ) (    1612.5287     38.9876      0.8236 )
   49     1    1598.5734     -7.8419     -9.2853        1606.0956     -7.8419     -9.2664
          2     -10.8261   1614.3680     15.1916         -10.8261   1622.0275     15.1916
          3      -7.7831     15.6115   1602.1334          -7.7670     15.6115   1609.6421
          (    1605.0249     39.1672      0.8023 ) (    1612.5884     39.2150      0.8018 )
   50     1    1598.5734      7.8419     -9.2853        1606.0956      7.8419     -9.2664
          2      10.8261   1614.3680    -15.1916          10.8261   1622.0275    -15.1916
          3      -7.7831    -15.6115   1602.1334          -7.7670    -15.6115   1609.6421
          (    1605.0249     39.1672      0.8023 ) (    1612.5884     39.2150      0.8018 )
```

The susceptibility's mean is -377.4. For a cell of 693.3 Å³ that is -0.904×10⁻⁶ by volume, so the sample's own field adds −(8π/3) × (-0.904) = 7.57 ppm. Atom 1's tensor without that term has the diagonal 268.91, 236.01, 290.41, whose mean is 265.11. With the term, and averaged over like atoms, F1 has 272.71 ppm. Like atoms differ by at most 0.51 ppm before they are averaged.

| Site | σ₁₁ | σ₂₂ | σ₃₃ | Isotropic |
| --- | --- | --- | --- | --- |
| F1 | 212.9 | 222.9 | 382.3 | 272.7 |
| F2 | 221.3 | 235.1 | 358.5 | 271.6 |
| F3 | 202.8 | 242.6 | 341.5 | 262.3 |
| F4 | 201.9 | 236.7 | 321.4 | 253.3 |
| F5 | 187.3 | 231.6 | 316.0 | 245.0 |
| F6 | 203.0 | 212.8 | 374.7 | 263.5 |
| F7 | 202.0 | 228.3 | 361.2 | 263.8 |
| F8 | 225.6 | 232.5 | 386.2 | 281.4 |
| F9 | 188.6 | 204.0 | 385.6 | 259.4 |
| K1 | 1234.6 | 1247.4 | 1262.8 | 1248.3 |
| Ca1 | 1177.6 | 1191.3 | 1210.4 | 1193.1 |
| Ge1 | 1591.6 | 1603.4 | 1617.2 | 1604.0 |
| Ge2 | 1598.3 | 1602.0 | 1637.4 | 1612.6 |

| Site | Atoms | Isotropic shielding (ppm) | Span (ppm) | Skew |
| --- | --- | --- | --- | --- |
| F1 | 4 | 272.4 ± 0.3 | 169.5 ± 0.1 | +0.88 |
| F2 | 4 | 271.3 ± 0.3 | 137.1 ± 0.1 | +0.80 |
| F3 | 4 | 262.0 ± 0.3 | 138.8 ± 0.1 | +0.43 |
| F4 | 4 | 253.1 ± 0.3 | 119.5 ± 0.1 | +0.42 |
| F5 | 4 | 244.7 ± 0.3 | 128.5 ± 0.1 | +0.31 |
| F6 | 4 | 263.3 ± 0.2 | 171.8 ± 0.1 | +0.89 |
| F7 | 4 | 263.6 ± 0.3 | 159.2 ± <0.1 | +0.67 |
| F8 | 4 | 281.1 ± 0.3 | 160.8 ± 0.2 | +0.91 |
| F9 | 4 | 259.2 ± 0.2 | 197.0 ± <0.1 | +0.84 |
| K1 | 4 | 1248.1 ± 0.2 | 28.4 ± 0.2 | +0.09 |
| Ca1 | 4 | 1193.0 ± 0.1 | 32.8 ± 0.1 | +0.16 |
| Ge1 | 2 | 1603.6 ± 0.4 | 25.6 ± 0.1 | +0.08 |
| Ge2 | 4 | 1612.1 ± 0.5 | 38.8 ± 0.2 | +0.82 |

### CaGeF6, a competing phase

Within 0.02 Å its space group is R-3, and its cell of 8 atoms has these vectors in Å, which fix x, y and z: a₁ = (-5.0789, 0.0000, 0.0000); a₂ = (2.5394, -4.3984, 0.0000); a₃ = (2.5394, 1.4661, 4.7479). Each atom's number in VASP's tables for this cell (a supercell has its own), its site and its fractional coordinates are:

```
  1 F1    0.14262 0.42864 0.27921
  2 F1    0.56524 0.13660 0.27921
  3 F1    0.14943 0.28603 0.72079
  4 F1    0.43476 0.86340 0.72079
  5 F1    0.85738 0.57136 0.72079
  6 F1    0.85057 0.71397 0.27921
  7 Ca1   0.00000 0.00000 0.00000
  8 Ge1   0.00000 0.50000 0.50000
```

| Site | Atoms in the cell | Neighbours (within 1.2 times either atom's nearest, as they are or scaled by covalent radii, with no atom but hydrogen between; a cation among anions lists only those) |
| --- | --- | --- |
| F1 | 6 | 1 Ge at 1.80 Å; 1 Ca at 2.26 Å |
| Ca1 | 1 | 6 F at 2.26 Å |
| Ge1 | 1 | 6 F at 1.80 Å |

The main mesh makes the crystal repeat after at least 25.4 Å, with 150 k-points. On it r²SCAN-L's least direct gap is 7.08 eV. VASP's susceptibility, in 10⁻⁶ cm³ per mole of cells, and its tensors, in ppm, are:

```
Approximate magnetic susceptibility, vGv (10^-6 cm^3/mole)
     1        -56.353897         -0.053067         -1.042296
     2          0.022921        -56.403753          0.156848
     3         -1.050938          0.173042        -56.167965

CSA tensor (J. Mason, Solid State Nucl. Magn. Reson. 2, 285 (1993))
  for chemical shielding  (including the isotropic core contribution)
  BDIR labels direction of applied magnetic field (i.e. B0)
  For BDIR==1, B0 along x-axis, etc.
  Induced field listed along cartesian directions for each BDIR
 ------------------------------------------------------------------------------------------
                 EXCLUDING G=0 CONTRIBUTION              INCLUDING G=0 CONTRIBUTION
 ------------------------------------------------------------------------------------------
  ion  BDIR            X           Y           Z                X           Y           Z
          (   iso_shield        span        skew ) (   iso_shield        span        skew )
 ------------------------------------------------------------------------------------------
    1     1     286.9875    -20.3289     78.0741         294.4040    -20.3051     78.1534
          2     -30.8900    210.2607    -29.4890         -30.9079    217.6883    -29.4976
          3      81.7080    -24.5503    252.7928          81.7813    -24.5660    260.2035
          (     250.0137    174.0293      0.8145 ) (     257.4319    174.1751      0.8137 )
    2     1     251.6536     51.3225    -64.5794         259.0701     51.3463    -64.5001
          2      40.7748    245.6521    -52.8759          40.7568    253.0797    -52.8845
          3     -62.1387    -58.4929    252.8126         -62.0654    -58.5086    260.2233
          (     250.0394    174.0654      0.8147 ) (     257.4577    173.9651      0.8153 )
    3     1     207.2584    -15.1452    -13.4997         214.6749    -15.1214    -13.4204
          2     -25.6644    290.0279     82.3642         -25.6823    297.4555     82.3556
          3     -19.5706     83.0492    252.8133         -19.4973     83.0335    260.2240
          (     250.0332    174.0450      0.8148 ) (     257.4515    174.0077      0.8147 )
    4     1     251.6536     51.3225    -64.5794         259.0701     51.3463    -64.5001
          2      40.7748    245.6521    -52.8759          40.7568    253.0797    -52.8845
          3     -62.1387    -58.4929    252.8126         -62.0654    -58.5086    260.2233
          (     250.0394    174.0654      0.8147 ) (     257.4577    173.9651      0.8153 )
    5     1     286.9875    -20.3289     78.0741         294.4040    -20.3051     78.1534
          2     -30.8900    210.2607    -29.4890         -30.9079    217.6883    -29.4976
          3      81.7080    -24.5503    252.7928          81.7813    -24.5660    260.2035
          (     250.0137    174.0293      0.8145 ) (     257.4319    174.1751      0.8137 )
    6     1     207.2584    -15.1452    -13.4997         214.6749    -15.1214    -13.4204
          2     -25.6644    290.0279     82.3642         -25.6823    297.4555     82.3556
          3     -19.5706     83.0492    252.8133         -19.4973     83.0335    260.2240
          (     250.0332    174.0450      0.8148 ) (     257.4515    174.0077      0.8147 )
    7     1    1177.5881     -5.4976      0.0032        1185.0046     -5.4738      0.0825
          2       5.4901   1177.5937      0.0055           5.4721   1185.0213     -0.0031
          3       0.0051      0.0021   1185.1269           0.0784     -0.0136   1192.5377
          (    1180.1029      7.5408      0.9975 ) (    1187.5212      7.5349      0.9953 )
    8     1    1610.3380     10.7426     -0.0161        1617.7545     10.7664      0.0632
          2     -10.8787   1610.2397     -0.0010         -10.8967   1617.6672     -0.0096
          3       0.0015     -0.0149   1618.0385           0.0748     -0.0306   1625.4492
          (    1612.8720      7.8337      0.9571 ) (    1620.2903      7.8175      0.9600 )
```

The susceptibility's mean is -56.3. For a cell of 106.1 Å³ that is -0.882×10⁻⁶ by volume, so the sample's own field adds −(8π/3) × (-0.882) = 7.39 ppm. Atom 1's tensor without that term has the diagonal 286.99, 210.26, 252.79, whose mean is 250.01. With the term, and averaged over like atoms, F1 has 257.41 ppm. Like atoms differ by at most 0.03 ppm before they are averaged.

| Site | σ₁₁ | σ₂₂ | σ₃₃ | Isotropic |
| --- | --- | --- | --- | --- |
| F1 | 194.0 | 210.2 | 368.1 | 257.4 |
| Ca1 | 1185.0 | 1185.0 | 1192.5 | 1187.5 |
| Ge1 | 1617.7 | 1617.7 | 1625.4 | 1620.3 |

The coarser mesh makes the crystal repeat after at least 20.3 Å, with 96 k-points. On it r²SCAN-L's least direct gap is 7.13 eV. VASP's susceptibility, in 10⁻⁶ cm³ per mole of cells, and its tensors, in ppm, are:

```
Approximate magnetic susceptibility, vGv (10^-6 cm^3/mole)
     1        -56.275075          0.046889         -1.040238
     2          0.032307        -56.273185          0.142814
     3         -1.132656          0.128309        -56.102865

CSA tensor (J. Mason, Solid State Nucl. Magn. Reson. 2, 285 (1993))
  for chemical shielding  (including the isotropic core contribution)
  BDIR labels direction of applied magnetic field (i.e. B0)
  For BDIR==1, B0 along x-axis, etc.
  Induced field listed along cartesian directions for each BDIR
 ------------------------------------------------------------------------------------------
                 EXCLUDING G=0 CONTRIBUTION              INCLUDING G=0 CONTRIBUTION
 ------------------------------------------------------------------------------------------
  ion  BDIR            X           Y           Z                X           Y           Z
          (   iso_shield        span        skew ) (   iso_shield        span        skew )
 ------------------------------------------------------------------------------------------
    1     1     287.0313    -20.3291     78.0961         294.4316    -20.3258     78.1740
          2     -30.8980    210.2528    -29.5057         -30.9193    217.6548    -29.5109
          3      81.7340    -24.5560    252.8147          81.8213    -24.5638    260.2152
          (     250.0329    174.0875      0.8146 ) (     257.4339    174.2394      0.8141 )
    2     1     251.6833     51.3493    -64.5899         259.0835     51.3525    -64.5121
          2      40.7898    245.6780    -52.8795          40.7685    253.0800    -52.8846
          3     -62.1557    -58.5087    252.8384         -62.0685    -58.5166    260.2389
          (     250.0665    174.1040      0.8148 ) (     257.4675    173.9812      0.8154 )
    3     1     207.2924    -15.1372    -13.4912         214.6927    -15.1339    -13.4133
          2     -25.6884    290.0658     82.3781         -25.7097    297.4678     82.3730
          3     -19.5739     83.0810    252.8381         -19.4866     83.0731    260.2385
          (     250.0654    174.0933      0.8145 ) (     257.4664    174.0653      0.8144 )
    4     1     251.6833     51.3493    -64.5899         259.0835     51.3525    -64.5121
          2      40.7898    245.6780    -52.8795          40.7685    253.0800    -52.8846
          3     -62.1557    -58.5087    252.8384         -62.0685    -58.5166    260.2389
          (     250.0665    174.1040      0.8148 ) (     257.4675    173.9812      0.8154 )
    5     1     287.0313    -20.3291     78.0961         294.4316    -20.3258     78.1740
          2     -30.8980    210.2528    -29.5057         -30.9193    217.6548    -29.5109
          3      81.7340    -24.5560    252.8147          81.8213    -24.5638    260.2152
          (     250.0329    174.0875      0.8146 ) (     257.4339    174.2394      0.8141 )
    6     1     207.2924    -15.1372    -13.4912         214.6927    -15.1339    -13.4133
          2     -25.6884    290.0658     82.3781         -25.7097    297.4678     82.3730
          3     -19.5739     83.0810    252.8381         -19.4866     83.0731    260.2385
          (     250.0654    174.0933      0.8145 ) (     257.4664    174.0653      0.8144 )
    7     1    1177.6590     -5.5024      0.0122        1185.0593     -5.4991      0.0900
          2       5.4996   1177.6449      0.0014           5.4783   1185.0470     -0.0037
          3       0.0216      0.0037   1185.2241           0.1089     -0.0041   1192.6245
          (    1180.1760      7.5793      0.9962 ) (    1187.5769      7.5851      0.9938 )
    8     1    1610.3606     10.7536     -0.0268        1617.7609     10.7568      0.0510
          2     -10.8853   1610.2743      0.0042         -10.9066   1617.6763     -0.0010
          3      -0.0450      0.0096   1618.1355           0.0423      0.0018   1625.5360
          (    1612.9235      7.8970      0.9602 ) (    1620.3244      7.9037      0.9565 )
```

The susceptibility's mean is -56.2. For a cell of 106.1 Å³ that is -0.880×10⁻⁶ by volume, so the sample's own field adds −(8π/3) × (-0.880) = 7.37 ppm. Atom 1's tensor without that term has the diagonal 287.03, 210.25, 252.81, whose mean is 250.03. With the term, and averaged over like atoms, F1 has 257.43 ppm. Like atoms differ by at most 0.03 ppm before they are averaged.

| Site | σ₁₁ | σ₂₂ | σ₃₃ | Isotropic |
| --- | --- | --- | --- | --- |
| F1 | 194.0 | 210.2 | 368.1 | 257.4 |
| Ca1 | 1185.0 | 1185.0 | 1192.6 | 1187.5 |
| Ge1 | 1617.7 | 1617.7 | 1625.5 | 1620.3 |

| Site | Atoms | Isotropic shielding (ppm) | Span (ppm) | Skew |
| --- | --- | --- | --- | --- |
| F1 | 6 | 257.4 ± <0.1 | 174.1 ± <0.1 | +0.81 |
| Ca1 | 1 | 1187.5 ± 0.1 | 7.5 ± <0.1 | +1.00 |
| Ge1 | 1 | 1620.3 ± <0.1 | 7.7 ± 0.1 | +1.00 |

### K2GeF6, a competing phase

Within 0.02 Å its space group is P-3m1, and its cell of 9 atoms has these vectors in Å, which fix x, y and z: a₁ = (0.0000, 0.0000, 4.5528); a₂ = (5.5619, 0.0000, 0.0000); a₃ = (-2.7809, 4.8167, 0.0000). Each atom's number in VASP's tables for this cell (a supercell has its own), its site and its fractional coordinates are:

```
  1 F1    0.77793 0.84460 0.15540
  2 F1    0.77793 0.84460 0.68921
  3 F1    0.77793 0.31079 0.15540
  4 F1    0.22207 0.15540 0.84460
  5 F1    0.22207 0.15540 0.31079
  6 F1    0.22207 0.68921 0.84460
  7 K1    0.70065 0.33333 0.66667
  8 K1    0.29935 0.66667 0.33333
  9 Ge1   0.00000 0.00000 0.00000
```

| Site | Atoms in the cell | Neighbours (within 1.2 times either atom's nearest, as they are or scaled by covalent radii, with no atom but hydrogen between; a cation among anions lists only those) |
| --- | --- | --- |
| F1 | 6 | 1 Ge at 1.81 Å; 4 K at 2.77–2.93 Å |
| K1 | 2 | 12 F at 2.77–2.93 Å |
| Ge1 | 1 | 6 F at 1.81 Å |

The main mesh makes the crystal repeat after at least 27.3 Å, with 150 k-points. On it r²SCAN-L's least direct gap is 6.91 eV. VASP's susceptibility, in 10⁻⁶ cm³ per mole of cells, and its tensors, in ppm, are:

```
Approximate magnetic susceptibility, vGv (10^-6 cm^3/mole)
     1        -74.564491          0.000000          0.000000
     2          0.000000        -74.494585         -0.679425
     3          0.000000         -0.581095        -73.996913

CSA tensor (J. Mason, Solid State Nucl. Magn. Reson. 2, 285 (1993))
  for chemical shielding  (including the isotropic core contribution)
  BDIR labels direction of applied magnetic field (i.e. B0)
  For BDIR==1, B0 along x-axis, etc.
  Induced field listed along cartesian directions for each BDIR
 ------------------------------------------------------------------------------------------
                 EXCLUDING G=0 CONTRIBUTION              INCLUDING G=0 CONTRIBUTION
 ------------------------------------------------------------------------------------------
  ion  BDIR            X           Y           Z                X           Y           Z
          (   iso_shield        span        skew ) (   iso_shield        span        skew )
 ------------------------------------------------------------------------------------------
    1     1     283.6704    -35.4159     58.7192         292.1773    -35.4159     58.7192
          2     -35.4248    242.7785    -33.8980         -35.4248    251.2753    -33.8607
          3      58.3302    -33.6640    259.6465          58.3302    -33.6393    268.1082
          (     262.0318    142.2789      0.8372 ) (     270.5203    142.2629      0.8371 )
    2     1     222.3303      0.0000     -0.0000         230.8371     -0.0000     -0.0000
          2       0.0000    304.1297     67.7892          -0.0000    312.6265     67.8264
          3      -0.0000     67.3348    259.6707          -0.0000     67.3594    268.1324
          (     262.0435    142.2501      0.8375 ) (     270.5320    142.3199      0.8367 )
    3     1     283.6704     35.4159    -58.7192         292.1773     35.4159    -58.7192
          2      35.4248    242.7785    -33.8980          35.4248    251.2753    -33.8607
          3     -58.3302    -33.6640    259.6465         -58.3302    -33.6393    268.1082
          (     262.0318    142.2789      0.8372 ) (     270.5203    142.2629      0.8371 )
    4     1     283.6704    -35.4159     58.7192         292.1773    -35.4159     58.7192
          2     -35.4248    242.7785    -33.8980         -35.4248    251.2753    -33.8607
          3      58.3302    -33.6640    259.6465          58.3302    -33.6393    268.1082
          (     262.0318    142.2789      0.8372 ) (     270.5203    142.2629      0.8371 )
    5     1     222.3303      0.0000     -0.0000         230.8371     -0.0000     -0.0000
          2       0.0000    304.1297     67.7892          -0.0000    312.6265     67.8264
          3      -0.0000     67.3348    259.6707          -0.0000     67.3594    268.1324
          (     262.0435    142.2501      0.8375 ) (     270.5320    142.3199      0.8367 )
    6     1     283.6704     35.4159    -58.7192         292.1773     35.4159    -58.7192
          2      35.4248    242.7785    -33.8980          35.4248    251.2753    -33.8607
          3     -58.3302    -33.6640    259.6465         -58.3302    -33.6393    268.1082
          (     262.0318    142.2789      0.8372 ) (     270.5203    142.2629      0.8371 )
    7     1    1228.2365     -0.0000      0.0000        1236.7434     -0.0000      0.0000
          2      -0.0000   1228.2375      0.0011          -0.0000   1236.7342      0.0383
          3      -0.0000     -0.0013   1217.0969          -0.0000      0.0234   1225.5586
          (    1224.5236     11.1406     -0.9998 ) (    1233.0121     11.1849     -0.9984 )
    8     1    1228.2365     -0.0000      0.0000        1236.7434     -0.0000      0.0000
          2      -0.0000   1228.2375      0.0011          -0.0000   1236.7342      0.0383
          3      -0.0000     -0.0013   1217.0969          -0.0000      0.0234   1225.5586
          (    1224.5236     11.1406     -0.9998 ) (    1233.0121     11.1849     -0.9984 )
    9     1    1587.5539      0.0000      0.0000        1596.0608      0.0000      0.0000
          2       0.0000   1587.5921     -0.0328           0.0000   1596.0889      0.0044
          3       0.0000     -0.0505   1573.2120           0.0000     -0.0258   1581.6737
          (    1582.7860     14.3803     -0.9947 ) (    1591.2745     14.4152     -0.9961 )
```

The susceptibility's mean is -74.4. For a cell of 122.0 Å³ that is -1.012×10⁻⁶ by volume, so the sample's own field adds −(8π/3) × (-1.012) = 8.48 ppm. Atom 1's tensor without that term has the diagonal 283.67, 242.78, 259.65, whose mean is 262.03. With the term, and averaged over like atoms, F1 has 270.52 ppm. Like atoms differ by at most 0.01 ppm before they are averaged.

| Site | σ₁₁ | σ₂₂ | σ₃₃ | Isotropic |
| --- | --- | --- | --- | --- |
| F1 | 219.2 | 230.8 | 361.5 | 270.5 |
| K1 | 1225.5 | 1236.7 | 1236.7 | 1233.0 |
| Ge1 | 1581.7 | 1596.1 | 1596.1 | 1591.3 |

The coarser mesh makes the crystal repeat after at least 18.2 Å, with 64 k-points. On it r²SCAN-L's least direct gap is 7.02 eV. VASP's susceptibility, in 10⁻⁶ cm³ per mole of cells, and its tensors, in ppm, are:

```
Approximate magnetic susceptibility, vGv (10^-6 cm^3/mole)
     1        -74.317432          0.000000          0.000000
     2          0.000000        -74.097197         -0.555402
     3          0.000000         -0.629232        -73.692540

CSA tensor (J. Mason, Solid State Nucl. Magn. Reson. 2, 285 (1993))
  for chemical shielding  (including the isotropic core contribution)
  BDIR labels direction of applied magnetic field (i.e. B0)
  For BDIR==1, B0 along x-axis, etc.
  Induced field listed along cartesian directions for each BDIR
 ------------------------------------------------------------------------------------------
                 EXCLUDING G=0 CONTRIBUTION              INCLUDING G=0 CONTRIBUTION
 ------------------------------------------------------------------------------------------
  ion  BDIR            X           Y           Z                X           Y           Z
          (   iso_shield        span        skew ) (   iso_shield        span        skew )
 ------------------------------------------------------------------------------------------
    1     1     283.7208    -35.4176     58.7253         292.2094    -35.4176     58.7253
          2     -35.4308    242.7983    -33.9041         -35.4308    251.2659    -33.8818
          3      58.3278    -33.6687    259.6587          58.3278    -33.6399    268.1034
          (     262.0593    142.2977      0.8372 ) (     270.5262    142.2855      0.8371 )
    2     1     222.3538      0.0000      0.0000         230.8423      0.0000      0.0000
          2       0.0000    304.1726     67.8032           0.0000    312.6402     67.8254
          3       0.0000     67.3356    259.6869           0.0000     67.3644    268.1315
          (     262.0711    142.2726      0.8375 ) (     270.5380    142.3282      0.8367 )
    3     1     283.7208     35.4176    -58.7253         292.2094     35.4176    -58.7253
          2      35.4308    242.7983    -33.9041          35.4308    251.2659    -33.8818
          3     -58.3278    -33.6687    259.6587         -58.3278    -33.6399    268.1034
          (     262.0593    142.2977      0.8372 ) (     270.5262    142.2855      0.8371 )
    4     1     283.7208    -35.4176     58.7253         292.2094    -35.4176     58.7253
          2     -35.4308    242.7983    -33.9041         -35.4308    251.2659    -33.8818
          3      58.3278    -33.6687    259.6587          58.3278    -33.6399    268.1034
          (     262.0593    142.2977      0.8372 ) (     270.5262    142.2855      0.8371 )
    5     1     222.3538      0.0000      0.0000         230.8423      0.0000      0.0000
          2       0.0000    304.1726     67.8032           0.0000    312.6402     67.8254
          3       0.0000     67.3356    259.6869           0.0000     67.3644    268.1315
          (     262.0711    142.2726      0.8375 ) (     270.5380    142.3282      0.8367 )
    6     1     283.7208     35.4176    -58.7253         292.2094     35.4176    -58.7253
          2      35.4308    242.7983    -33.9041          35.4308    251.2659    -33.8818
          3     -58.3278    -33.6687    259.6587         -58.3278    -33.6399    268.1034
          (     262.0593    142.2977      0.8372 ) (     270.5262    142.2855      0.8371 )
    7     1    1228.2515      0.0000      0.0000        1236.7400      0.0000      0.0000
          2      -0.0000   1228.2628     -0.0010          -0.0000   1236.7303      0.0212
          3       0.0000     -0.0067   1217.0968           0.0000      0.0221   1225.5415
          (    1224.5370     11.1659     -0.9980 ) (    1233.0039     11.1986     -0.9983 )
    8     1    1228.2515      0.0000      0.0000        1236.7400      0.0000      0.0000
          2      -0.0000   1228.2628     -0.0010          -0.0000   1236.7303      0.0212
          3       0.0000     -0.0067   1217.0968           0.0000      0.0221   1225.5415
          (    1224.5370     11.1659     -0.9980 ) (    1233.0039     11.1986     -0.9983 )
    9     1    1587.6910      0.0000      0.0000        1596.1796      0.0000      0.0000
          2       0.0000   1587.6944     -0.0470           0.0000   1596.1619     -0.0247
          3       0.0000     -0.1056   1573.2724           0.0000     -0.0767   1581.7170
          (    1582.8859     14.4228     -0.9995 ) (    1591.3528     14.4627     -0.9976 )
```

The susceptibility's mean is -74.0. For a cell of 122.0 Å³ that is -1.008×10⁻⁶ by volume, so the sample's own field adds −(8π/3) × (-1.008) = 8.44 ppm. Atom 1's tensor without that term has the diagonal 283.72, 242.80, 259.66, whose mean is 262.06. With the term, and averaged over like atoms, F1 has 270.51 ppm. Like atoms differ by at most 0.01 ppm before they are averaged.

| Site | σ₁₁ | σ₂₂ | σ₃₃ | Isotropic |
| --- | --- | --- | --- | --- |
| F1 | 219.2 | 230.8 | 361.5 | 270.5 |
| K1 | 1225.5 | 1236.7 | 1236.7 | 1233.0 |
| Ge1 | 1581.7 | 1596.2 | 1596.2 | 1591.3 |

| Site | Atoms | Isotropic shielding (ppm) | Span (ppm) | Skew |
| --- | --- | --- | --- | --- |
| F1 | 6 | 270.5 ± <0.1 | 142.3 ± <0.1 | +0.84 |
| K1 | 2 | 1233.0 ± <0.1 | 11.2 ± <0.1 | -1.00 |
| Ge1 | 1 | 1591.3 ± 0.1 | 14.4 ± 0.1 | -1.00 |

### Shifts

F's mean shielding in CaGeF6 is 257.4 ppm, so F1 has a shift of 257.4 − (272.4) = -15.0 ppm. The others follow in the same way.

| Element | Reference | Its mean shielding (ppm) |
| --- | --- | --- |
| F | CaGeF6 | 257.4 |
| K | K2GeF6 | 1233.0 |
| Ca | CaGeF6 | 1187.5 |
| Ge | CaGeF6 | 1620.3 |

| Phase | Site | Reference | Shift (ppm) |
| --- | --- | --- | --- |
| F3-1 | F1 | CaGeF6 | -15.0 ± 0.3 |
| F3-1 | F2 | CaGeF6 | -13.9 ± 0.3 |
| F3-1 | F3 | CaGeF6 | -4.6 ± 0.2 |
| F3-1 | F4 | CaGeF6 | +4.3 ± 0.3 |
| F3-1 | F5 | CaGeF6 | +12.7 ± 0.3 |
| F3-1 | F6 | CaGeF6 | -5.8 ± 0.2 |
| F3-1 | F7 | CaGeF6 | -6.2 ± 0.2 |
| F3-1 | F8 | CaGeF6 | -23.7 ± 0.3 |
| F3-1 | F9 | CaGeF6 | -1.8 ± 0.2 |
| K2GeF6 | F1 | CaGeF6 | -13.1 ± <0.1 |
| F3-1 | K1 | K2GeF6 | -15.0 ± 0.2 |
| F3-1 | Ca1 | CaGeF6 | -5.5 ± 0.1 |
| F3-1 | Ge1 | CaGeF6 | +16.7 ± 0.4 |
| F3-1 | Ge2 | CaGeF6 | +8.2 ± 0.4 |
| K2GeF6 | Ge1 | CaGeF6 | +29.0 ± <0.1 |

### Pictures

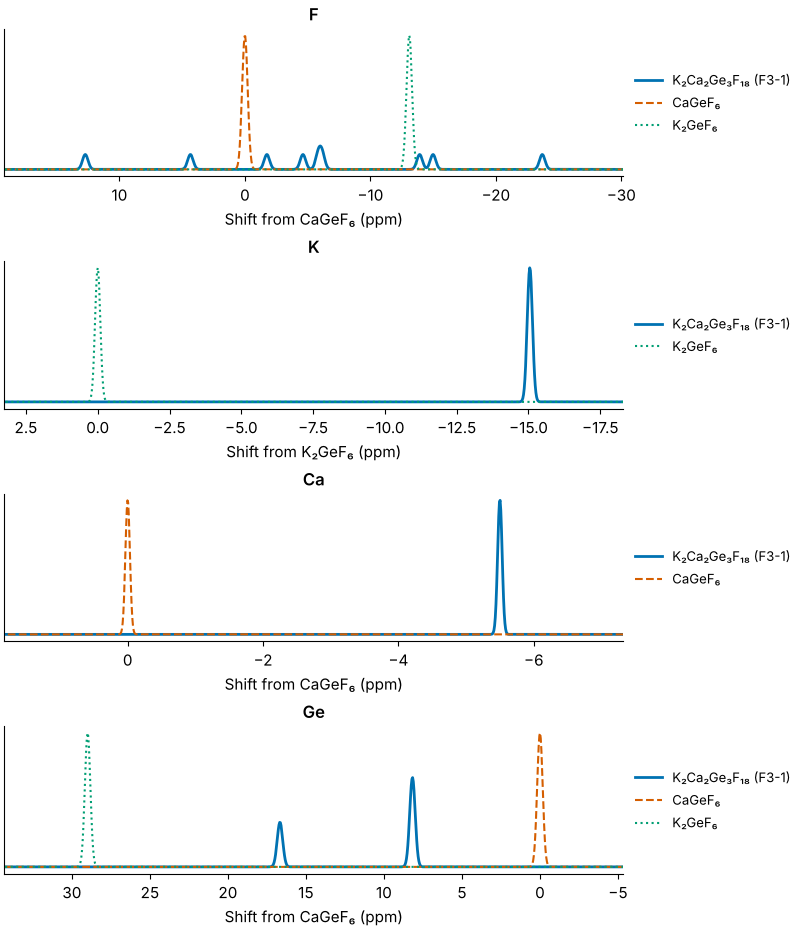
The isotropic NMR lines of K2Ca2Ge3F18 (F3-1) and of its competing phases, as fast spinning would leave them, in r²SCAN-L. Areas follow the numbers of atoms. The widths are only for drawing, and quadrupolar shifts and broadening are left out.

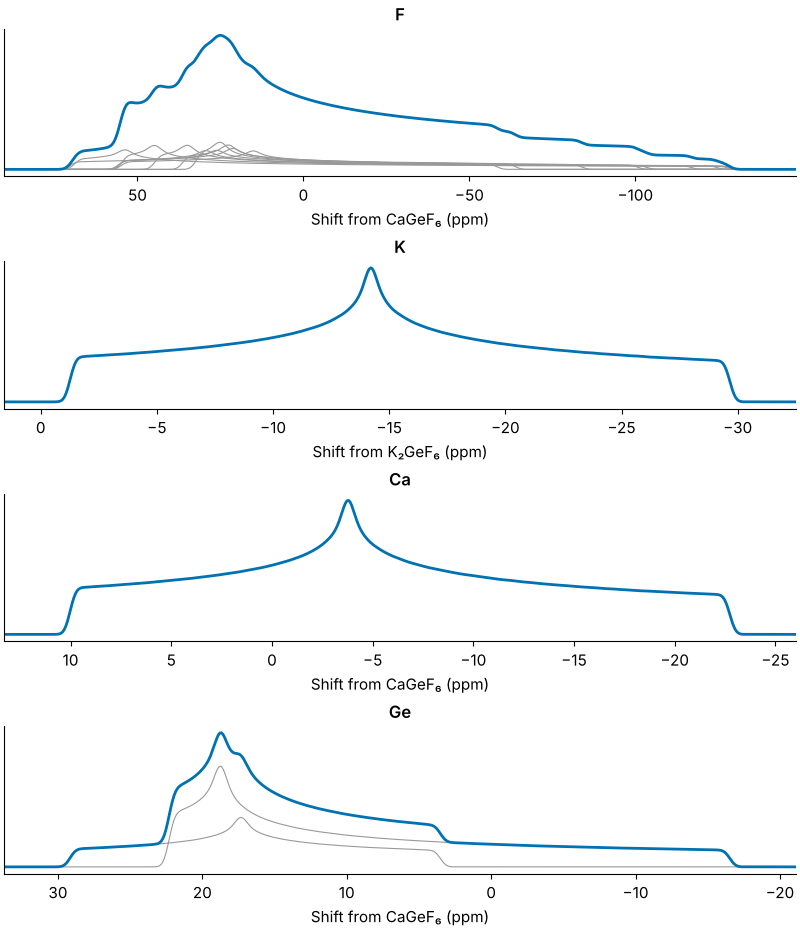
The lines of a powder of K2Ca2Ge3F18 (F3-1) at rest, from the shieldings' anisotropy alone. Thick lines are the sums, and thin ones single sites. Quadrupolar and dipolar broadening are left out.

Each is the whole time from the start to the converged result. Like runs can differ several times over from one machine to another.

```
```

## Core-level photoemission of K2Ca2Ge3F18, polymorph F3-1

A core electron's binding energy is the cost of taking it out, and has two parts. The first is the depth of its level in the ground state, which follows the electrostatic potential at the atom. The second is the energy that the other electrons gain as they screen the hole. The second's change between crystals can outweigh the first's, so both are calculated. What the hole adds to the depth is E(hole) − E(ground) + the level in that supercell + the images' correction, or in a metal less the Fermi level in place of that correction. Softer PAW files move the zero of all levels, so a supercell's level differs from that in the crystal's own cell.

The depths come from the crystal's own cell, in r²SCAN at a cutoff of 500 eV, on the structure that r²SCAN+rVV10 relaxed. They are repeated in LAK, a meta-GGA of another design, for an error bar. A level includes exchange and correlation, and feels the potential over its own shell, so its shifts differ from shell to shell, and from those of the electrostatic potential at the core. The holes are made one at a time in supercells, in the same functional at 450 eV with the atoms held, and with softer PAW files for the atoms that only screen. They are made on sites that are picked to differ in depth and in neighbours, and each other site takes the screening of the one that is most like it in both.

Every energy with a hole holds a constant of that atom's PAW file, so the sums below aren't binding energies, and only their differences between crystals or sites have meaning. Each crystal's energies are counted from its own valence top, or from its Fermi level if it has no gap. A spectrometer counts from the Fermi level, whose place in a gap depends on the sample, so a measurement would shift all of one insulator's lines together, and their spacings are the safer test. Spin–orbit partners, multiplets and satellites aren't calculated.

Ordering of polymorph F3-1: F3-1, P21/c, 50 atoms, standing for orderings with 100% of the polymorph's weight at 300 K.

For reference, CaGeF6 and K2GeF6 are relaxed in the same way and put through the same calculation. They made up the lowest mixture of competing phases at 0 K in the learned potential of the structure search. DFT may favour another mixture, so a sample that split could hold other phases, with other spectra.

### K2Ca2Ge3F18, polymorph F3-1

Within 0.02 Å its space group is P21/c, and its cell of 50 atoms has these vectors in Å, which fix x, y and z: a₁ = (4.8329, 0.0000, -0.0160); a₂ = (0.0000, 9.2160, 0.0000); a₃ = (1.6438, 0.0000, 15.5594). Each atom's number in VASP's tables for this cell (a supercell has its own), its site and its fractional coordinates are:

(This output is printed above, under “NMR shieldings of K2Ca2Ge3F18, polymorph F3-1”.)

(This table is printed above, under “NMR shieldings of K2Ca2Ge3F18, polymorph F3-1”.)

The ground state in r²SCAN, on a 5×3×2 mesh, where the highest filled level is at -1.6101 and the lowest empty one at 5.5232 eV. Its core levels, by atom, are:

```
       N       E                     dE             d eps       ncg     rms          rms(c)
DAV:   8    -0.436342891246E+03    0.37427E-05   -0.73236E-05  6984   0.411E-02
   1 F= -.43634289E+03 E0= -.43634289E+03  d E =-.644487E-18

the core state eigenenergies are
   1-  1s   -667.9632
   2-  1s   -668.1229
   3-  1s   -667.9419
   4-  1s   -667.9405
   5-  1s   -667.9419
   6-  1s   -667.9405
   7-  1s   -668.3166
   8-  1s   -667.9632
   9-  1s   -667.8703
  10-  1s   -667.8703
  11-  1s   -668.3184
  12-  1s   -668.1474
  13-  1s   -668.0219
  14-  1s   -667.6755
  15-  1s   -668.1420
  16-  1s   -668.1271
  17-  1s   -668.1420
  18-  1s   -668.3166
  19-  1s   -668.0219
  20-  1s   -667.6755
  21-  1s   -668.1271
  22-  1s   -667.9643
  23-  1s   -667.9643
  24-  1s   -668.3184
  25-  1s   -667.8855
  26-  1s   -667.8718
  27-  1s   -667.6760
  28-  1s   -668.0230
  29-  1s   -668.0230
  30-  1s   -667.8718
  31-  1s   -667.6760
  32-  1s   -667.8855
  33-  1s   -668.1474
  34-  1s   -668.1229
  35-  1s   -667.8845
  36-  1s   -667.8845
  37-  1s  -3551.8106  2s   -356.3184  2p   -283.2720
  38-  1s  -3551.8106  2s   -356.3184  2p   -283.2720
  39-  1s  -3551.8193  2s   -356.3268  2p   -283.2805
  40-  1s  -3551.8193  2s   -356.3268  2p   -283.2805
  41-  1s  -3980.2348  2s   -417.0032  2p   -337.7440
  42-  1s  -3980.2348  2s   -417.0032  2p   -337.7440
  43-  1s  -3980.2405  2s   -417.0087  2p   -337.7496
  44-  1s  -3980.2405  2s   -417.0087  2p   -337.7496
  45-  1s -11023.0280  2s  -1388.1990  2p  -1216.4655  3s   -172.3297  3p   -118.6803
       3d    -30.2351
  46-  1s -11023.0280  2s  -1388.1990  2p  -1216.4655  3s   -172.3297  3p   -118.6803
       3d    -30.2351
  47-  1s -11022.8519  2s  -1388.0098  2p  -1216.2787  3s   -172.0927  3p   -118.4412
       3d    -29.9872
  48-  1s -11022.8519  2s  -1388.0098  2p  -1216.2787  3s   -172.0927  3p   -118.4412
       3d    -29.9872
  49-  1s -11022.8529  2s  -1388.0107  2p  -1216.2796  3s   -172.0935  3p   -118.4420
       3d    -29.9880
  50-  1s -11022.8529  2s  -1388.0107  2p  -1216.2796  3s   -172.0935  3p   -118.4420
       3d    -29.9880
```

The ground state in LAK, on a 5×3×2 mesh, where the highest filled level is at -1.6163 and the lowest empty one at 5.5239 eV. Its core levels, by atom, are:

```
       N       E                     dE             d eps       ncg     rms          rms(c)
DAV:  10    -0.149389503918E+03    0.77819E-06   -0.75477E-06  3992   0.196E-02
   1 F= -.14938950E+03 E0= -.14938950E+03  d E =-.181423E-23

the core state eigenenergies are
   1-  1s   -668.9294
   2-  1s   -669.0759
   3-  1s   -668.8985
   4-  1s   -668.8970
   5-  1s   -668.8985
   6-  1s   -668.8970
   7-  1s   -669.2633
   8-  1s   -668.9294
   9-  1s   -668.8214
  10-  1s   -668.8214
  11-  1s   -669.2658
  12-  1s   -669.1088
  13-  1s   -668.9821
  14-  1s   -668.6436
  15-  1s   -669.1041
  16-  1s   -669.0813
  17-  1s   -669.1041
  18-  1s   -669.2633
  19-  1s   -668.9821
  20-  1s   -668.6436
  21-  1s   -669.0813
  22-  1s   -668.9300
  23-  1s   -668.9300
  24-  1s   -669.2658
  25-  1s   -668.8595
  26-  1s   -668.8228
  27-  1s   -668.6433
  28-  1s   -668.9841
  29-  1s   -668.9841
  30-  1s   -668.8228
  31-  1s   -668.6433
  32-  1s   -668.8595
  33-  1s   -669.1088
  34-  1s   -669.0759
  35-  1s   -668.8586
  36-  1s   -668.8586
  37-  1s  -3557.8421  2s   -359.2991  2p   -286.2957
  38-  1s  -3557.8421  2s   -359.2991  2p   -286.2957
  39-  1s  -3557.8502  2s   -359.3069  2p   -286.3036
  40-  1s  -3557.8502  2s   -359.3069  2p   -286.3036
  41-  1s  -3987.0198  2s   -420.2400  2p   -341.1310
  42-  1s  -3987.0198  2s   -420.2400  2p   -341.1310
  43-  1s  -3987.0246  2s   -420.2447  2p   -341.1356
  44-  1s  -3987.0246  2s   -420.2447  2p   -341.1356
  45-  1s -11036.2745  2s  -1394.9128  2p  -1223.9312  3s   -175.6688  3p   -121.6747
       3d    -32.3019
  46-  1s -11036.2745  2s  -1394.9128  2p  -1223.9312  3s   -175.6688  3p   -121.6747
       3d    -32.3019
  47-  1s -11036.1113  2s  -1394.7368  2p  -1223.7578  3s   -175.4458  3p   -121.4497
       3d    -32.0682
  48-  1s -11036.1113  2s  -1394.7368  2p  -1223.7578  3s   -175.4458  3p   -121.4497
       3d    -32.0682
  49-  1s -11036.1125  2s  -1394.7380  2p  -1223.7589  3s   -175.4468  3p   -121.4507
       3d    -32.0692
  50-  1s -11036.1125  2s  -1394.7380  2p  -1223.7589  3s   -175.4468  3p   -121.4507
       3d    -32.0692
```

A level's depth is the highest filled level less its own energy:

| Site | Shell | Depth in r²SCAN (eV) | Depth in LAK (eV) |
| --- | --- | --- | --- |
| F1 | 1s | 666.354 | 667.313 |
| F2 | 1s | 666.515 | 667.462 |
| F3 | 1s | 666.331 | 667.281 |
| F4 | 1s | 666.707 | 667.648 |
| F5 | 1s | 666.261 | 667.206 |
| F6 | 1s | 666.535 | 667.490 |
| F7 | 1s | 666.412 | 667.367 |
| F8 | 1s | 666.066 | 667.027 |
| F9 | 1s | 666.275 | 667.243 |
| K1 | 2p | 281.666 | 284.683 |
| Ca1 | 2p | 336.137 | 339.517 |
| Ge1 | 3d | 28.625 | 30.686 |
| Ge2 | 3d | 28.378 | 30.452 |

Its holes are made in a supercell of 100 atoms, in which a hole's images lie at least 9.7 Å away. The electron leaves the cell, whose charge a uniform background cancels.

The charge's images are screened by the electrons' permittivity, which r²SCAN gives, for independent particles and at zero frequency, as:

```
  frequency dependent      REAL DIELECTRIC FUNCTION (independent particle, no local field effects) density-density
     E(ev)        X           Y           Z
  ------------------------------------------------
    0.000000    2.042302    2.058581    2.045169
```

Only the diagonal is shown and used.

With it, Ewald's sum for a point charge in this supercell gives 0.816 eV, which the images have taken off the hole's energy and is added back.

A hole in F3's 1s shell, on a 2×2×1 mesh. The settings with the hole are below, and then the last cycles without it and with it.

```
ENCUT = 450
LREAL = Auto
NBANDS = 351
ISMEAR = 0
SIGMA = 0.03
METAGGA = R2SCAN
ICORELEVEL = 2
CLNT = 1
CLN = 1
CLL = 0
CLZ = 1
NELECT = 672.0

       N       E                     dE             d eps       ncg     rms          rms(c)
DAV:   7    -0.811119747796E+03   -0.25805E-03   -0.27094E-04  2280   0.445E-02    0.361E-02
DAV:   8    -0.811119731680E+03    0.16116E-04   -0.60676E-05  1785   0.393E-02
   1 F= -.81111973E+03 E0= -.81111973E+03  d E =-.110329E-10
the core state eigenenergies are
   1-  1s   -669.9324

       N       E                     dE             d eps       ncg     rms          rms(c)
DAV:  14    -0.986392654947E+03    0.13533E-03   -0.32897E-03  4305   0.176E-01    0.464E-02
DAV:  15    -0.986392569698E+03    0.85250E-04   -0.48899E-04  2835   0.117E-01
   1 F= -.98639257E+03 E0= -.98639257E+03  d E =-.573573E-32
```

VASP's list of core levels for the supercell without the hole has it at -669.9324 eV. So the hole adds (-986.393) − (-811.120) + (-669.932) + 0.816 = -844.390 eV to the level's depth.

A hole in F4's 1s shell, on a 2×2×1 mesh. The settings with the hole are below, and then the last cycles without it and with it.

```
ENCUT = 450
LREAL = Auto
NBANDS = 351
ISMEAR = 0
SIGMA = 0.03
METAGGA = R2SCAN
ICORELEVEL = 2
CLNT = 1
CLN = 1
CLL = 0
CLZ = 1
NELECT = 672.0

       N       E                     dE             d eps       ncg     rms          rms(c)
DAV:   7    -0.811127758618E+03   -0.26267E-03   -0.31489E-04  2475   0.465E-02    0.390E-02
DAV:   8    -0.811127737138E+03    0.21480E-04   -0.63615E-05  1800   0.442E-02
   1 F= -.81112774E+03 E0= -.81112774E+03  d E =-.146521E-27
the core state eigenenergies are
   1-  1s   -670.3038

       N       E                     dE             d eps       ncg     rms          rms(c)
DAV:  14    -0.986006910503E+03    0.10767E-03   -0.42304E-03  4320   0.195E-01    0.546E-02
DAV:  15    -0.986006879668E+03    0.30835E-04   -0.74163E-04  3480   0.123E-01
   1 F= -.98600688E+03 E0= -.98600688E+03  d E =-.686239E-23
```

VASP's list of core levels for the supercell without the hole has it at -670.3038 eV. So the hole adds (-986.007) − (-811.128) + (-670.304) + 0.816 = -844.367 eV to the level's depth.

A hole in F5's 1s shell, on a 2×2×1 mesh. The settings with the hole are below, and then the last cycles without it and with it.

```
ENCUT = 450
LREAL = Auto
NBANDS = 351
ISMEAR = 0
SIGMA = 0.03
METAGGA = R2SCAN
ICORELEVEL = 2
CLNT = 1
CLN = 1
CLL = 0
CLZ = 1
NELECT = 672.0

       N       E                     dE             d eps       ncg     rms          rms(c)
DAV:   7    -0.811129814047E+03   -0.25422E-03   -0.31106E-04  2430   0.450E-02    0.399E-02
DAV:   8    -0.811129787581E+03    0.26466E-04   -0.64560E-05  1800   0.438E-02
   1 F= -.81112979E+03 E0= -.81112979E+03  d E =-.225188E-12
the core state eigenenergies are
   1-  1s   -669.8596

       N       E                     dE             d eps       ncg     rms          rms(c)
DAV:  16    -0.986457406157E+03    0.19658E-03   -0.48306E-04  3150   0.137E-01    0.398E-02
DAV:  17    -0.986457382242E+03    0.23915E-04   -0.22605E-04  1965   0.477E-02
   1 F= -.98645738E+03 E0= -.98645738E+03  d E =-.301230E-24
```

VASP's list of core levels for the supercell without the hole has it at -669.8596 eV. So the hole adds (-986.457) − (-811.130) + (-669.860) + 0.816 = -844.372 eV to the level's depth.

A hole in F7's 1s shell, on a 2×2×1 mesh. The settings with the hole are below, and then the last cycles without it and with it.

```
ENCUT = 450
LREAL = Auto
NBANDS = 351
ISMEAR = 0
SIGMA = 0.03
METAGGA = R2SCAN
ICORELEVEL = 2
CLNT = 1
CLN = 1
CLL = 0
CLZ = 1
NELECT = 672.0

       N       E                     dE             d eps       ncg     rms          rms(c)
DAV:   7    -0.811117189540E+03   -0.23268E-03   -0.25679E-04  2190   0.443E-02    0.356E-02
DAV:   8    -0.811117173515E+03    0.16025E-04   -0.68728E-05  1800   0.432E-02
   1 F= -.81111717E+03 E0= -.81111717E+03  d E =-.227892E-29
the core state eigenenergies are
   1-  1s   -670.0144

       N       E                     dE             d eps       ncg     rms          rms(c)
DAV:  15    -0.986263193979E+03    0.28757E-03   -0.67569E-04  3195   0.162E-01    0.593E-02
DAV:  16    -0.986263164429E+03    0.29551E-04   -0.49717E-04  2850   0.650E-02
   1 F= -.98626316E+03 E0= -.98626316E+03  d E =-.117685E-17
```

VASP's list of core levels for the supercell without the hole has it at -670.0144 eV. So the hole adds (-986.263) − (-811.117) + (-670.014) + 0.816 = -844.345 eV to the level's depth.

A hole in F8's 1s shell, on a 2×2×1 mesh. The settings with the hole are below, and then the last cycles without it and with it.

```
ENCUT = 450
LREAL = Auto
NBANDS = 351
ISMEAR = 0
SIGMA = 0.03
METAGGA = R2SCAN
ICORELEVEL = 2
CLNT = 1
CLN = 1
CLL = 0
CLZ = 1
NELECT = 672.0

       N       E                     dE             d eps       ncg     rms          rms(c)
DAV:   7    -0.811129570536E+03   -0.22203E-03   -0.22924E-04  2130   0.427E-02    0.339E-02
DAV:   8    -0.811129559376E+03    0.11161E-04   -0.56648E-05  1800   0.342E-02
   1 F= -.81112956E+03 E0= -.81112956E+03  d E =-.614979E-11
the core state eigenenergies are
   1-  1s   -669.6680

       N       E                     dE             d eps       ncg     rms          rms(c)
DAV:  16    -0.986582396874E+03    0.42572E-03   -0.12433E-03  4080   0.190E-01    0.383E-02
DAV:  17    -0.986582356126E+03    0.40748E-04   -0.85180E-04  3630   0.714E-02
   1 F= -.98658236E+03 E0= -.98658236E+03  d E =-.678756E-18
```

VASP's list of core levels for the supercell without the hole has it at -669.6680 eV. So the hole adds (-986.582) − (-811.130) + (-669.668) + 0.816 = -844.305 eV to the level's depth.

A hole in K1's 2p shell, on a 2×2×1 mesh. The settings with the hole are below, and then the last cycles without it and with it.

```
ENCUT = 450
LREAL = Auto
NBANDS = 352
ISMEAR = 0
SIGMA = 0.03
NELECT = 674.0
METAGGA = R2SCAN
ICORELEVEL = 2
CLNT = 2
CLN = 2
CLL = 1
CLZ = 1

       N       E                     dE             d eps       ncg     rms          rms(c)
DAV:   8    -0.813653603362E+03    0.10077E-03   -0.22937E-04  1824   0.825E-02    0.230E-02
DAV:   9    -0.813653541813E+03    0.61549E-04   -0.18626E-04  1680   0.111E-01
   1 F= -.81365354E+03 E0= -.81365354E+03  d E =-.152157E-13
the core state eigenenergies are
  73-  1s  -3553.3801  2s   -357.8949  2p   -284.8478

       N       E                     dE             d eps       ncg     rms          rms(c)
DAV:  19    -0.951248602568E+03    0.18308E-03   -0.16842E-03  3576   0.215E-01    0.161E+00
DAV:  20    -0.951248601878E+03    0.69036E-06   -0.98877E-04  3472   0.116E-01
   1 F= -.95124860E+03 E0= -.95124860E+03  d E =-.130652E-25
```

VASP's list of core levels for the supercell without the hole has it at -284.8478 eV. So the hole adds (-951.249) − (-813.654) + (-284.848) + 0.816 = -421.627 eV to the level's depth.

A hole in Ca1's 2p shell, on a 2×2×1 mesh. The settings with the hole are below, and then the last cycles without it and with it.

```
ENCUT = 450
LREAL = Auto
NBANDS = 352
ISMEAR = 0
SIGMA = 0.03
NELECT = 674.0
METAGGA = R2SCAN
ICORELEVEL = 2
CLNT = 3
CLN = 2
CLL = 1
CLZ = 1

       N       E                     dE             d eps       ncg     rms          rms(c)
DAV:   6    -0.816097847954E+03   -0.96944E-04   -0.18129E-03  3752   0.167E-01    0.591E-02
DAV:   7    -0.816097858864E+03   -0.10910E-04   -0.27931E-04  1976   0.866E-02
   1 F= -.81609786E+03 E0= -.81609786E+03  d E =-.277330E-30
the core state eigenenergies are
  81-  1s  -3981.8592  2s   -418.6479  2p   -339.3866

       N       E                     dE             d eps       ncg     rms          rms(c)
DAV:  14    -0.982215761492E+03    0.33302E-03   -0.52794E-03  3936   0.182E-01    0.645E-01
DAV:  15    -0.982215807241E+03   -0.45749E-04   -0.41345E-04  2016   0.103E-01
   1 F= -.98221581E+03 E0= -.98221581E+03  d E =-.114318E-11
```

VASP's list of core levels for the supercell without the hole has it at -339.3866 eV. So the hole adds (-982.216) − (-816.098) + (-339.387) + 0.816 = -504.689 eV to the level's depth.

A hole in Ge1's 3d shell, on a 2×2×1 mesh. The settings with the hole are below, and then the last cycles without it and with it.

```
ENCUT = 450
LREAL = Auto
NBANDS = 351
ISMEAR = 0
SIGMA = 0.03
METAGGA = R2SCAN
ICORELEVEL = 2
CLNT = 4
CLN = 3
CLL = 2
CLZ = 1
NELECT = 672.0

       N       E                     dE             d eps       ncg     rms          rms(c)
DAV:   7    -0.811151188327E+03   -0.25142E-03   -0.53891E-04  2456   0.638E-02    0.387E-02
DAV:   8    -0.811151152166E+03    0.36160E-04   -0.67109E-05  1584   0.404E-02
   1 F= -.81115115E+03 E0= -.81115115E+03  d E =-.118611E-23
the core state eigenenergies are
  89-  1s -11024.7802  2s  -1389.9556  2p  -1218.2214  3s   -174.0960  3p   -120.4472
       3d    -32.0044

       N       E                     dE             d eps       ncg     rms          rms(c)
DAV:  16    -0.821564207221E+03    0.34139E-03   -0.92223E-04  3288   0.111E-01    0.646E-02
DAV:  17    -0.821564189881E+03    0.17340E-04   -0.51403E-04  2472   0.717E-02
   1 F= -.82156419E+03 E0= -.82156419E+03  d E =-.138278E-27
```

VASP's list of core levels for the supercell without the hole has it at -32.0044 eV. So the hole adds (-821.564) − (-811.151) + (-32.004) + 0.816 = -41.602 eV to the level's depth.

A hole in Ge2's 3d shell, on a 2×2×1 mesh. The settings with the hole are below, and then the last cycles without it and with it.

```
ENCUT = 450
LREAL = Auto
NBANDS = 351
ISMEAR = 0
SIGMA = 0.03
METAGGA = R2SCAN
ICORELEVEL = 2
CLNT = 4
CLN = 3
CLL = 2
CLZ = 1
NELECT = 672.0

       N       E                     dE             d eps       ncg     rms          rms(c)
DAV:   7    -0.811150085624E+03   -0.23350E-03   -0.45649E-04  2256   0.594E-02    0.363E-02
DAV:   8    -0.811150060315E+03    0.25309E-04   -0.65662E-05  1584   0.390E-02
   1 F= -.81115006E+03 E0= -.81115006E+03  d E =-.707157E-23
the core state eigenenergies are
  89-  1s -11024.6038  2s  -1389.7660  2p  -1218.0343  3s   -173.8584  3p   -120.2074
       3d    -31.7557

       N       E                     dE             d eps       ncg     rms          rms(c)
DAV:  16    -0.821768518353E+03    0.12783E-03   -0.15574E-03  3672   0.148E-01    0.561E-02
DAV:  17    -0.821768510862E+03    0.74904E-05   -0.25623E-04  1880   0.960E-02
   1 F= -.82176851E+03 E0= -.82176851E+03  d E =-.195002E-21
```

VASP's list of core levels for the supercell without the hole has it at -31.7557 eV. So the hole adds (-821.769) − (-811.150) + (-31.756) + 0.816 = -41.559 eV to the level's depth.

| Site | Depth (eV) | Hole taken from | What it adds (eV) | Sum (eV) |
| --- | --- | --- | --- | --- |
| F1 | 666.354 | F5 | -844.372 | -178.018 |
| F2 | 666.515 | F7 | -844.345 | -177.830 |
| F3 | 666.331 | F3 | -844.390 | -178.059 |
| F4 | 666.707 | F4 | -844.367 | -177.660 |
| F5 | 666.261 | F5 | -844.372 | -178.111 |
| F6 | 666.535 | F7 | -844.345 | -177.810 |
| F7 | 666.412 | F7 | -844.345 | -177.932 |
| F8 | 666.066 | F8 | -844.305 | -178.240 |
| F9 | 666.275 | F5 | -844.372 | -178.097 |
| K1 | 281.666 | K1 | -421.627 | -139.961 |
| Ca1 | 336.137 | Ca1 | -504.689 | -168.552 |
| Ge1 | 28.625 | Ge1 | -41.602 | -12.977 |
| Ge2 | 28.378 | Ge2 | -41.559 | -13.181 |

### CaGeF6, a competing phase

Within 0.02 Å its space group is R-3, and its cell of 8 atoms has these vectors in Å, which fix x, y and z: a₁ = (-5.0789, 0.0000, 0.0000); a₂ = (2.5394, -4.3984, 0.0000); a₃ = (2.5394, 1.4661, 4.7479). Each atom's number in VASP's tables for this cell (a supercell has its own), its site and its fractional coordinates are:

```
  1 F1    0.14262 0.42864 0.27921
  2 F1    0.56524 0.13660 0.27921
  3 F1    0.14943 0.28603 0.72079
  4 F1    0.43476 0.86340 0.72079
  5 F1    0.85738 0.57136 0.72079
  6 F1    0.85057 0.71397 0.27921
  7 Ca1   0.00000 0.00000 0.00000
  8 Ge1   0.00000 0.50000 0.50000
```

(This table is printed above, under “NMR shieldings of K2Ca2Ge3F18, polymorph F3-1”.)

The ground state in r²SCAN, on a 6×6×5 mesh, where the highest filled level is at -1.8427 and the lowest empty one at 5.5825 eV. Its core levels, by atom, are:

```
       N       E                     dE             d eps       ncg     rms          rms(c)
DAV:   9    -0.708189435236E+02    0.11088E-05   -0.12914E-07  3784   0.686E-03
   1 F= -.70818944E+02 E0= -.70818944E+02  d E =-.431761E-14

the core state eigenenergies are
   1-  1s   -668.0113
   2-  1s   -668.0112
   3-  1s   -668.0113
   4-  1s   -668.0112
   5-  1s   -668.0113
   6-  1s   -668.0113
   7-  1s  -3980.1807  2s   -416.9593  2p   -337.6991
   8-  1s -11022.9652  2s  -1388.1181  2p  -1216.3875  3s   -172.1975  3p   -118.5456
       3d    -30.0896
```

The ground state in LAK, on a 6×6×5 mesh, where the highest filled level is at -1.8413 and the lowest empty one at 5.5802 eV. Its core levels, by atom, are:

```
       N       E                     dE             d eps       ncg     rms          rms(c)
DAV:  11    -0.254628001692E+02   -0.11534E-05   -0.28254E-07  3784   0.104E-02
   1 F= -.25462800E+02 E0= -.25462800E+02  d E =-.575937E-33

the core state eigenenergies are
   1-  1s   -668.9677
   2-  1s   -668.9677
   3-  1s   -668.9677
   4-  1s   -668.9677
   5-  1s   -668.9677
   6-  1s   -668.9677
   7-  1s  -3986.9366  2s   -420.1682  2p   -341.0581
   8-  1s -11036.2190  2s  -1394.8396  2p  -1223.8610  3s   -175.5443  3p   -121.5477
       3d    -32.1640
```

A level's depth is the highest filled level less its own energy:

| Site | Shell | Depth in r²SCAN (eV) | Depth in LAK (eV) |
| --- | --- | --- | --- |
| F1 | 1s | 666.169 | 667.126 |
| Ca1 | 2p | 335.856 | 339.217 |
| Ge1 | 3d | 28.247 | 30.323 |

Its holes are made in a supercell of 48 atoms, in which a hole's images lie at least 9.1 Å away. The electron leaves the cell, whose charge a uniform background cancels.

The charge's images are screened by the electrons' permittivity, which r²SCAN gives, for independent particles and at zero frequency, as:

```
  frequency dependent      REAL DIELECTRIC FUNCTION (independent particle, no local field effects) density-density
     E(ev)        X           Y           Z          XY          YZ          ZX
  --------------------------------------------------------------------------------------------------------------
    0.000000    2.068518    2.068518    2.078794   -0.000292    0.000000   -0.000000
```

With it, Ewald's sum for a point charge in this supercell gives 1.161 eV, which the images have taken off the hole's energy and is added back.

A hole in F1's 1s shell, on a 2×2×2 mesh. The settings with the hole are below, and then the last cycles without it and with it.

```
ENCUT = 450
LREAL = Auto
NBANDS = 170
ISMEAR = 0
SIGMA = 0.03
METAGGA = R2SCAN
ICORELEVEL = 2
CLNT = 1
CLN = 1
CLL = 0
CLZ = 1
NELECT = 324.0

       N       E                     dE             d eps       ncg     rms          rms(c)
DAV:   7    -0.394259028787E+03   -0.69133E-04   -0.10965E-04  1936   0.407E-02    0.293E-02
DAV:   8    -0.394259022087E+03    0.66997E-05   -0.32187E-05  1600   0.490E-02
   1 F= -.39425902E+03 E0= -.39425902E+03  d E =-.681052E-27
the core state eigenenergies are
   1-  1s   -669.3144

       N       E                     dE             d eps       ncg     rms          rms(c)
DAV:  13    -0.570463096214E+03    0.24752E-06   -0.53017E-04  3568   0.992E-02    0.395E-02
DAV:  14    -0.570463073378E+03    0.22837E-04   -0.66216E-05  1984   0.532E-02
   1 F= -.57046307E+03 E0= -.57046307E+03  d E =-.195207E-19
```

VASP's list of core levels for the supercell without the hole has it at -669.3144 eV. So the hole adds (-570.463) − (-394.259) + (-669.314) + 1.161 = -844.357 eV to the level's depth.

A hole in Ca1's 2p shell, on a 2×2×2 mesh. The settings with the hole are below, and then the last cycles without it and with it.

```
ENCUT = 450
LREAL = Auto
NBANDS = 171
ISMEAR = 0
SIGMA = 0.03
NELECT = 326.0
METAGGA = R2SCAN
ICORELEVEL = 2
CLNT = 2
CLN = 2
CLL = 1
CLZ = 1

       N       E                     dE             d eps       ncg     rms          rms(c)
DAV:   7    -0.399245793565E+03   -0.56531E-04   -0.10099E-04  1808   0.570E-02    0.172E-02
DAV:   8    -0.399245797302E+03   -0.37377E-05   -0.40084E-05  1632   0.379E-02
   1 F= -.39924580E+03 E0= -.39924580E+03  d E =-.388085E-26
the core state eigenenergies are
  37-  1s  -3981.0675  2s   -417.8674  2p   -338.6049

       N       E                     dE             d eps       ncg     rms          rms(c)
DAV:  16    -0.566384140705E+03    0.61880E-04   -0.39144E-04  3384   0.109E-01    0.481E-02
DAV:  17    -0.566384151853E+03   -0.11148E-04   -0.83181E-05  1608   0.423E-02
   1 F= -.56638415E+03 E0= -.56638415E+03  d E =-.168306E-22
```

VASP's list of core levels for the supercell without the hole has it at -338.6049 eV. So the hole adds (-566.384) − (-399.246) + (-338.605) + 1.161 = -504.582 eV to the level's depth.

A hole in Ge1's 3d shell, on a 2×2×2 mesh. The settings with the hole are below, and then the last cycles without it and with it.

```
ENCUT = 450
LREAL = Auto
NBANDS = 170
ISMEAR = 0
SIGMA = 0.03
METAGGA = R2SCAN
ICORELEVEL = 2
CLNT = 3
CLN = 3
CLL = 2
CLZ = 1
NELECT = 324.0

       N       E                     dE             d eps       ncg     rms          rms(c)
DAV:   7    -0.394289795606E+03   -0.74985E-04   -0.43018E-05  1600   0.305E-02    0.133E-02
DAV:   8    -0.394289794235E+03    0.13709E-05   -0.21485E-05  1600   0.265E-02
   1 F= -.39428979E+03 E0= -.39428979E+03  d E =-.120818E-26
the core state eigenenergies are
  43-  1s -11024.0269  2s  -1389.1836  2p  -1217.4525  3s   -173.2715  3p   -119.6200
       3d    -31.1661

       N       E                     dE             d eps       ncg     rms          rms(c)
DAV:  10    -0.405865897126E+03    0.93580E-04   -0.22464E-03  4136   0.209E-01    0.958E-02
DAV:  11    -0.405865934703E+03   -0.37577E-04   -0.40631E-04  2648   0.949E-02
   1 F= -.40586593E+03 E0= -.40586593E+03  d E =-.131419E-10
```

VASP's list of core levels for the supercell without the hole has it at -31.1661 eV. So the hole adds (-405.866) − (-394.290) + (-31.166) + 1.161 = -41.581 eV to the level's depth.

| Site | Depth (eV) | Hole taken from | What it adds (eV) | Sum (eV) |
| --- | --- | --- | --- | --- |
| F1 | 666.169 | F1 | -844.357 | -178.189 |
| Ca1 | 335.856 | Ca1 | -504.582 | -168.726 |
| Ge1 | 28.247 | Ge1 | -41.581 | -13.334 |

### K2GeF6, a competing phase

Within 0.02 Å its space group is P-3m1, and its cell of 9 atoms has these vectors in Å, which fix x, y and z: a₁ = (0.0000, 0.0000, 4.5528); a₂ = (5.5619, 0.0000, 0.0000); a₃ = (-2.7809, 4.8167, 0.0000). Each atom's number in VASP's tables for this cell (a supercell has its own), its site and its fractional coordinates are:

(This output is printed above, under “NMR shieldings of K2Ca2Ge3F18, polymorph F3-1”.)

(This table is printed above, under “NMR shieldings of K2Ca2Ge3F18, polymorph F3-1”.)

The ground state in r²SCAN, on a 5×5×5 mesh, where the highest filled level is at -1.0151 and the lowest empty one at 6.3064 eV. Its core levels, by atom, are:

```
       N       E                     dE             d eps       ncg     rms          rms(c)
DAV:   7    -0.764015217515E+02    0.93088E-06   -0.11025E-06  1704   0.125E-02
   1 F= -.76401522E+02 E0= -.76401522E+02  d E =-.237638E-25

the core state eigenenergies are
   1-  1s   -667.2050
   2-  1s   -667.2050
   3-  1s   -667.2050
   4-  1s   -667.2050
   5-  1s   -667.2050
   6-  1s   -667.2050
   7-  1s  -3551.1655  2s   -355.6766  2p   -282.6299
   8-  1s  -3551.1655  2s   -355.6766  2p   -282.6299
   9-  1s -11022.0764  2s  -1387.2493  2p  -1215.5160  3s   -171.3671  3p   -117.7174
       3d    -29.2721
```

The ground state in LAK, on a 5×5×5 mesh, where the highest filled level is at -1.0281 and the lowest empty one at 6.3720 eV. Its core levels, by atom, are:

```
       N       E                     dE             d eps       ncg     rms          rms(c)
DAV:   8    -0.236962589855E+02   -0.56001E-06   -0.96898E-07  1544   0.911E-03
   1 F= -.23696259E+02 E0= -.23696259E+02  d E =-.273832E-27

the core state eigenenergies are
   1-  1s   -668.1814
   2-  1s   -668.1814
   3-  1s   -668.1814
   4-  1s   -668.1814
   5-  1s   -668.1814
   6-  1s   -668.1814
   7-  1s  -3557.2010  2s   -358.6615  2p   -285.6578
   8-  1s  -3557.2010  2s   -358.6615  2p   -285.6578
   9-  1s -11035.3434  2s  -1393.9829  2p  -1223.0018  3s   -174.7253  3p   -120.7310
       3d    -31.3577
```

A level's depth is the highest filled level less its own energy:

| Site | Shell | Depth in r²SCAN (eV) | Depth in LAK (eV) |
| --- | --- | --- | --- |
| F1 | 1s | 666.190 | 667.153 |
| K1 | 2p | 281.615 | 284.630 |
| Ge1 | 3d | 28.257 | 30.330 |

Its holes are made in a supercell of 54 atoms, in which a hole's images lie at least 9.6 Å away. The electron leaves the cell, whose charge a uniform background cancels.

The charge's images are screened by the electrons' permittivity, which r²SCAN gives, for independent particles and at zero frequency, as:

```
  frequency dependent      REAL DIELECTRIC FUNCTION (independent particle, no local field effects) density-density
     E(ev)        X           Y           Z          XY          YZ          ZX
  --------------------------------------------------------------------------------------------------------------
    0.000000    2.128105    2.128105    2.093654    0.000000    0.000000    0.000000
```

With it, Ewald's sum for a point charge in this supercell gives 1.086 eV, which the images have taken off the hole's energy and is added back.

A hole in F1's 1s shell, on a 2×2×2 mesh. The settings with the hole are below, and then the last cycles without it and with it.

```
ENCUT = 450
LREAL = Auto
NBANDS = 189
ISMEAR = 0
SIGMA = 0.03
METAGGA = R2SCAN
ICORELEVEL = 2
CLNT = 1
CLN = 1
CLL = 0
CLZ = 1
NELECT = 360.0

       N       E                     dE             d eps       ncg     rms          rms(c)
DAV:   7    -0.427169003108E+03   -0.16560E-03   -0.50959E-05  1659   0.353E-02    0.777E-03
DAV:   8    -0.427168991045E+03    0.12063E-04   -0.16138E-05  1632   0.274E-02
   1 F= -.42716899E+03 E0= -.42716899E+03  d E =-.349219E-18
the core state eigenenergies are
   1-  1s   -670.5751

       N       E                     dE             d eps       ncg     rms          rms(c)
DAV:  12    -0.602119959795E+03    0.14913E-03   -0.62333E-04  2912   0.116E-01    0.280E-02
DAV:  13    -0.602119986771E+03   -0.26976E-04   -0.29030E-04  2776   0.726E-02
   1 F= -.60211999E+03 E0= -.60211999E+03  d E =-.348771E-11
```

VASP's list of core levels for the supercell without the hole has it at -670.5751 eV. So the hole adds (-602.120) − (-427.169) + (-670.575) + 1.086 = -844.440 eV to the level's depth.

A hole in K1's 2p shell, on a 2×2×2 mesh. The settings with the hole are below, and then the last cycles without it and with it.

```
ENCUT = 450
LREAL = Auto
NBANDS = 190
ISMEAR = 0
SIGMA = 0.03
NELECT = 362.0
METAGGA = R2SCAN
ICORELEVEL = 2
CLNT = 2
CLN = 2
CLL = 1
CLZ = 1

       N       E                     dE             d eps       ncg     rms          rms(c)
DAV:   8    -0.429697921634E+03   -0.12935E-03   -0.40880E-04  1688   0.100E-01    0.428E-02
DAV:   9    -0.429697880913E+03    0.40720E-04   -0.13882E-04  1040   0.693E-02
   1 F= -.42969788E+03 E0= -.42969788E+03  d E =-.577208E-24
the core state eigenenergies are
  37-  1s  -3554.0221  2s   -358.5400  2p   -285.4926

       N       E                     dE             d eps       ncg     rms          rms(c)
DAV:  18    -0.567099781323E+03    0.95084E-04   -0.12514E-04  1112   0.605E-02    0.123E-01
DAV:  19    -0.567099739626E+03    0.41696E-04   -0.50508E-04  1432   0.834E-02
   1 F= -.56709974E+03 E0= -.56709974E+03  d E =-.283626E-22
```

VASP's list of core levels for the supercell without the hole has it at -285.4926 eV. So the hole adds (-567.100) − (-429.698) + (-285.493) + 1.086 = -421.809 eV to the level's depth.

A hole in Ge1's 3d shell, on a 2×2×2 mesh. The settings with the hole are below, and then the last cycles without it and with it.

```
ENCUT = 450
LREAL = Auto
NBANDS = 189
ISMEAR = 0
SIGMA = 0.03
METAGGA = R2SCAN
ICORELEVEL = 2
CLNT = 3
CLN = 3
CLL = 2
CLZ = 1
NELECT = 360.0

       N       E                     dE             d eps       ncg     rms          rms(c)
DAV:   7    -0.427189306285E+03   -0.97163E-04   -0.18858E-05   856   0.131E-02    0.101E-02
DAV:   8    -0.427189325845E+03   -0.19560E-04   -0.17418E-05   864   0.121E-02
   1 F= -.42718933E+03 E0= -.42718933E+03  d E =-.497770E-12
the core state eigenenergies are
  49-  1s -11025.2054  2s  -1390.3831  2p  -1218.6491  3s   -174.5113  3p   -120.8621
       3d    -32.4193

       N       E                     dE             d eps       ncg     rms          rms(c)
DAV:   9    -0.437484873476E+03    0.10738E-03   -0.59017E-03  1688   0.258E-01    0.106E-01
DAV:  10    -0.437484886711E+03   -0.13235E-04   -0.53428E-04  1584   0.920E-02
   1 F= -.43748489E+03 E0= -.43748489E+03  d E =-.292757E-24
```

VASP's list of core levels for the supercell without the hole has it at -32.4193 eV. So the hole adds (-437.485) − (-427.189) + (-32.419) + 1.086 = -41.629 eV to the level's depth.

| Site | Depth (eV) | Hole taken from | What it adds (eV) | Sum (eV) |
| --- | --- | --- | --- | --- |
| F1 | 666.190 | F1 | -844.440 | -178.250 |
| K1 | 281.615 | K1 | -421.809 | -140.194 |
| Ge1 | 28.257 | Ge1 | -41.629 | -13.372 |

### Shifts

The mean of F's sums in CaGeF6, weighted by atoms, is -178.189 eV. So F1's line lies at -178.018 − (-178.189) = +0.17 eV from it. The column without the hole is the same difference of the depths alone, and the error bar is how much that changes in LAK.

| Element | Reference | Mean of its sums (eV) |
| --- | --- | --- |
| F | CaGeF6 | -178.189 |
| K | K2GeF6 | -140.194 |
| Ca | CaGeF6 | -168.726 |
| Ge | CaGeF6 | -13.334 |

| Line | Phase | Site | Atoms | Reference | Shift (eV) | That shell's level, without the hole (eV) | Own hole |
| --- | --- | --- | --- | --- | --- | --- | --- |
| F 1s | F3-1 | F1 | 4 | CaGeF6 | +0.17 ± <0.01 | +0.19 | no |
| F 1s | F3-1 | F2 | 4 | CaGeF6 | +0.36 ± 0.01 | +0.35 | no |
| F 1s | F3-1 | F3 | 4 | CaGeF6 | +0.13 ± 0.01 | +0.16 | yes |
| F 1s | F3-1 | F4 | 4 | CaGeF6 | +0.53 ± 0.02 | +0.54 | yes |
| F 1s | F3-1 | F5 | 4 | CaGeF6 | +0.08 ± 0.01 | +0.09 | yes |
| F 1s | F3-1 | F6 | 4 | CaGeF6 | +0.38 ± <0.01 | +0.37 | no |
| F 1s | F3-1 | F7 | 4 | CaGeF6 | +0.26 ± <0.01 | +0.24 | yes |
| F 1s | F3-1 | F8 | 4 | CaGeF6 | -0.05 ± <0.01 | -0.10 | yes |
| F 1s | F3-1 | F9 | 4 | CaGeF6 | +0.09 ± 0.01 | +0.11 | no |
| F 1s | K2GeF6 | F1 | 6 | CaGeF6 | -0.06 ± 0.01 | +0.02 | yes |
| K 2p | F3-1 | K1 | 4 | K2GeF6 | +0.23 ± <0.01 | +0.05 | yes |
| Ca 2p | F3-1 | Ca1 | 4 | CaGeF6 | +0.17 ± 0.02 | +0.28 | yes |
| Ge 3d | F3-1 | Ge1 | 2 | CaGeF6 | +0.36 ± 0.02 | +0.38 | yes |
| Ge 3d | F3-1 | Ge2 | 4 | CaGeF6 | +0.15 ± <0.01 | +0.13 | yes |
| Ge 3d | K2GeF6 | Ge1 | 1 | CaGeF6 | -0.04 ± <0.01 | +0.01 | yes |

The spacing of two elements' lines needs no valence top, and no correction for images while both holes stay compact, so its change from a competing phase is the surer mark. Its error bar is how much the same change, taken from the depths alone, differs in LAK.

| Lines | Phase | Competing phase | Difference of the mean sums (eV) | The same in the competing phase (eV) | Change (eV) |
| --- | --- | --- | --- | --- | --- |
| K 2p − F 1s | F3-1 | K2GeF6 | 38.012 | 38.057 | -0.04 ± 0.01 |
| Ca 2p − F 1s | F3-1 | CaGeF6 | 9.421 | 9.463 | -0.04 ± 0.02 |
| Ge 3d − F 1s | F3-1 | CaGeF6 | 164.860 | 164.855 | +0.01 ± <0.01 |
| Ge 3d − F 1s | F3-1 | K2GeF6 | 164.860 | 164.878 | -0.02 ± 0.01 |
| Ge 3d − K 2p | F3-1 | K2GeF6 | 126.848 | 126.822 | +0.03 ± <0.01 |
| Ge 3d − Ca 2p | F3-1 | CaGeF6 | 155.439 | 155.392 | +0.05 ± 0.03 |

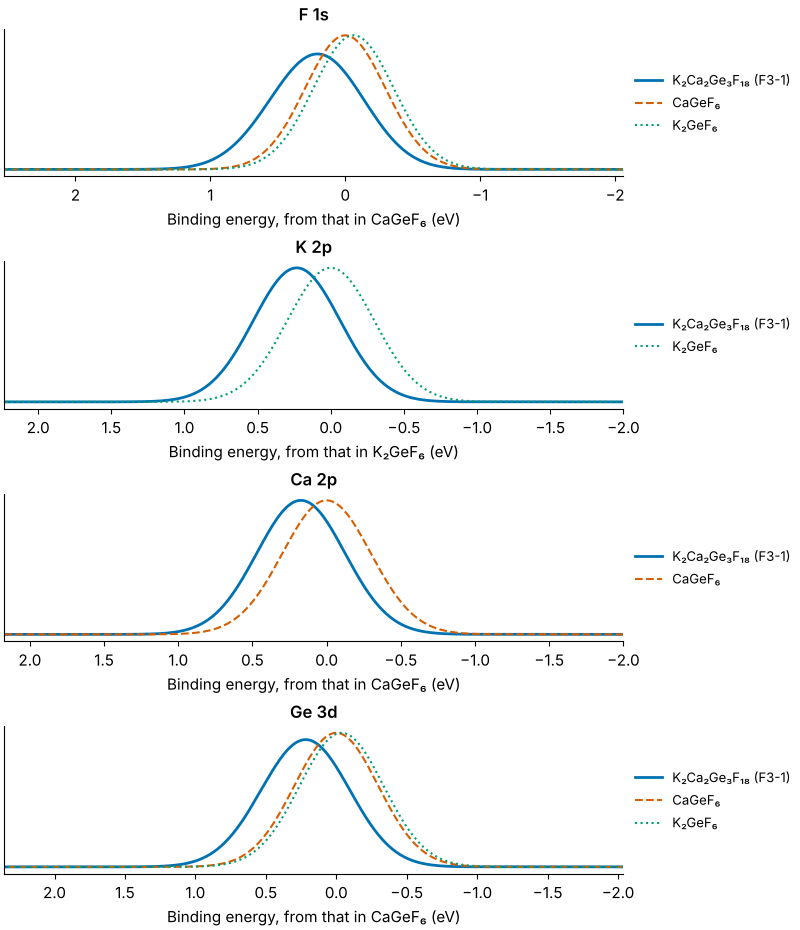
The core-level photoemission lines of K2Ca2Ge3F18 (F3-1) and of its competing phases, with a core hole, in r²SCAN. Each crystal's energies are counted from its own valence top, or Fermi level if it has no gap, so unless both are metals, an offset between two crystals' lines includes the difference between those zeros. Each panel's zero is the mean line of the phase that its axis names. Lines are drawn 0.7 eV wide, without spin–orbit partners or satellites.

Each is the whole time from the start to the converged result. Like runs can differ several times over from one machine to another.

```
```

## Valence photoemission of K2Ca2Ge3F18, polymorph F3-1

An X-ray ejects a valence electron from close to a nucleus, where its orbital is much as in the free atom. So the spectrum is the density of filled states, with each element's s, p, d and f parts weighted by that atomic shell's cross-section: I(E) = Σ (σ/s) × D(E), with s the share that is explained below. The weights fall at different rates as the photons harden, so two photon energies tell the orbitals apart.

The states are from r²SCAN, at a cutoff of 500 eV, on the structure that r²SCAN+rVV10 relaxed, and are repeated in LAK, a meta-GGA of another design, for an error bar. Their energies are Kohn–Sham levels, which put localised bands at too small a binding energy. Spin–orbit splitting, satellites, lifetimes and the angle of emission are left out. Spectra are broadened to 0.6 eV at half height.

A cross-section is for a whole electron, while D(E) counts only the part of each state that lies inside the atoms' spheres. So each cross-section is divided by the share of the free atom's orbital that lies inside the same sphere. That is rough where the share is small, as for a cation's empty outer shells.

Nothing bound by more than 34 eV is shown.

Ordering of polymorph F3-1: F3-1, P21/c, 50 atoms, standing for orderings with 100% of the polymorph's weight at 300 K.

For reference, CaGeF6 and K2GeF6 are relaxed in the same way and put through the same calculation. They made up the lowest mixture of competing phases at 0 K in the learned potential of the structure search. DFT may favour another mixture, so a sample that split could hold other phases, with other spectra.

The cross-sections are calculated for free atoms in their ground configurations, in the Hartree–Fock–Slater model, without relativity. For each electron of a shell l they are σ = (4π²αω/3)[l R(l − 1)² + (l + 1) R(l + 1)²]/(2l + 1), with R the radial dipole integral to the continuum. Each orbital is given the cross-section of the element's outermost shell of that kind. Where the filled s or p shell beneath is in the valence too, states within 6 eV of that deep band's peak are given the deep shell's cross-section instead. A d or f part with no such shell in the valence is mostly the neighbours' tails, and gets no weight.

| Shell | Level in the free atom (eV) | Barns per electron at 1.5 keV | Barns per electron at 6 keV | Radius set for the sphere (Å) | Share inside it |
| --- | --- | --- | --- | --- | --- |
| F 2s | -35.9 | 1400 | 29.8 | 0.85 | 0.908 |
| F 2p | -17.0 | 126 | 0.679 | 0.85 | 0.846 |
| K 4s | -4.2 | 92.7 | 3.65 | 1.45 | 0.0918 |
| K 3s | -40.2 | 1890 | 75.2 | 1.45 | 0.992 |
| K 4p | -2.7 | 19.1 | 0.226 | 1.45 | 0.0236 |
| K 3p | -23.6 | 799 | 9.34 | 1.45 | 0.975 |
| Ca 4p | -3.1 | 40.2 | 0.508 | 1.45 | 0.0626 |
| Ca 3p | -33.8 | 1120 | 13.9 | 1.45 | 0.99 |
| Ca 3d | -5.7 | 32.7 | 0.0921 | 1.45 | 0.853 |
| Ge 4s | -14.4 | 744 | 42.5 | 1.2 | 0.66 |
| Ge 4p | -6.4 | 382 | 9.03 | 1.2 | 0.387 |
| Ge 3d | -39.4 | 1880 | 9.91 | 1.2 | 0.997 |
| Ca 4s | -5.4 | 179 | 7.33 | 1.45 | 0.208 |
| K 3d | -1.8 | 2.96 | 0.00784 | 1.45 | 0.185 |

### K2Ca2Ge3F18, polymorph F3-1

In r²SCAN, on a 6×3×2 mesh, the highest filled level is at -1.7798 eV. The settings and the last cycles are below, and then, as a sample of VASP's projections, those of the highest filled band at the first k-point. The atoms are 36 F, 4 K, 4 Ca, 6 Ge, in that order.

```
ENCUT = 500
ISMEAR = 0
SIGMA = 0.03
METAGGA = R2SCAN
LORBIT = 1
RWIGS = 0.85 1.45 1.45 1.2

       N       E                     dE             d eps       ncg     rms          rms(c)
DAV:   8    -0.436444102190E+03    0.22004E-03   -0.39298E-04  8312   0.342E-01    0.823E-02
DAV:   9    -0.436444063477E+03    0.38714E-04   -0.14157E-04  7104   0.139E-01
   1 F= -.43644406E+03 E0= -.43644406E+03  d E =-.305198E-29

band   206 # energy   -1.77980316 # occ.  2.00000000
ion      s     py     pz     px    dxy    dyz    dz2    dxz  x2-y2    tot
    1  0.000  0.001  0.004  0.007  0.000  0.000  0.000  0.000  0.000  0.012
    2  0.000  0.000  0.000  0.000  0.000  0.000  0.000  0.000  0.000  0.000
    3  0.000  0.000  0.002  0.013  0.000  0.000  0.000  0.000  0.000  0.015
    4  0.000  0.000  0.002  0.013  0.000  0.000  0.000  0.000  0.000  0.016
    5  0.000  0.000  0.002  0.013  0.000  0.000  0.000  0.000  0.000  0.015
    6  0.000  0.000  0.002  0.013  0.000  0.000  0.000  0.000  0.000  0.016
    7  0.000  0.000  0.000  0.000  0.000  0.000  0.000  0.000  0.000  0.001
    8  0.000  0.001  0.004  0.007  0.000  0.000  0.000  0.000  0.000  0.012
    9  0.000  0.015  0.002  0.015  0.000  0.000  0.000  0.000  0.000  0.032
   10  0.000  0.015  0.002  0.015  0.000  0.000  0.000  0.000  0.000  0.032
   11  0.000  0.001  0.000  0.000  0.000  0.000  0.000  0.000  0.000  0.001
   12  0.000  0.000  0.002  0.000  0.000  0.000  0.000  0.000  0.000  0.002
   13  0.000  0.020  0.000  0.019  0.000  0.000  0.000  0.000  0.000  0.039
   14  0.000  0.033  0.016  0.006  0.000  0.000  0.000  0.000  0.000  0.055
   15  0.000  0.000  0.002  0.000  0.000  0.000  0.000  0.000  0.000  0.002
   16  0.000  0.000  0.000  0.000  0.000  0.000  0.000  0.000  0.000  0.000
   17  0.000  0.000  0.002  0.000  0.000  0.000  0.000  0.000  0.000  0.002
   18  0.000  0.000  0.000  0.000  0.000  0.000  0.000  0.000  0.000  0.001
   19  0.000  0.020  0.000  0.019  0.000  0.000  0.000  0.000  0.000  0.039
   20  0.000  0.033  0.016  0.006  0.000  0.000  0.000  0.000  0.000  0.055
   21  0.000  0.000  0.000  0.000  0.000  0.000  0.000  0.000  0.000  0.000
   22  0.000  0.001  0.004  0.008  0.000  0.000  0.000  0.000  0.000  0.012
   23  0.000  0.001  0.004  0.008  0.000  0.000  0.000  0.000  0.000  0.012
   24  0.000  0.001  0.000  0.000  0.000  0.000  0.000  0.000  0.000  0.001
   25  0.000  0.024  0.004  0.019  0.000  0.000  0.000  0.000  0.000  0.048
   26  0.000  0.015  0.002  0.015  0.000  0.000  0.000  0.000  0.000  0.032
   27  0.000  0.032  0.015  0.006  0.000  0.000  0.000  0.000  0.000  0.053
   28  0.000  0.020  0.000  0.019  0.000  0.000  0.000  0.000  0.000  0.038
   29  0.000  0.020  0.000  0.019  0.000  0.000  0.000  0.000  0.000  0.038
   30  0.000  0.015  0.002  0.015  0.000  0.000  0.000  0.000  0.000  0.032
   31  0.000  0.032  0.015  0.006  0.000  0.000  0.000  0.000  0.000  0.053
   32  0.000  0.024  0.004  0.019  0.000  0.000  0.000  0.000  0.000  0.048
   33  0.000  0.000  0.002  0.000  0.000  0.000  0.000  0.000  0.000  0.002
   34  0.000  0.000  0.000  0.000  0.000  0.000  0.000  0.000  0.000  0.000
   35  0.000  0.025  0.004  0.020  0.000  0.000  0.000  0.000  0.000  0.049
   36  0.000  0.025  0.004  0.020  0.000  0.000  0.000  0.000  0.000  0.049
   37  0.000  0.000  0.000  0.000  0.000  0.000  0.000  0.000  0.000  0.000
   38  0.000  0.000  0.000  0.000  0.000  0.000  0.000  0.000  0.000  0.000
   39  0.000  0.000  0.000  0.000  0.000  0.000  0.000  0.000  0.000  0.000
   40  0.000  0.000  0.000  0.000  0.000  0.000  0.000  0.000  0.000  0.000
   41  0.000  0.000  0.000  0.000  0.000  0.000  0.000  0.000  0.000  0.000
   42  0.000  0.000  0.000  0.000  0.000  0.000  0.000  0.000  0.000  0.000
   43  0.000  0.000  0.000  0.000  0.000  0.000  0.000  0.000  0.000  0.000
   44  0.000  0.000  0.000  0.000  0.000  0.000  0.000  0.000  0.000  0.000
   45  0.000  0.000  0.000  0.000  0.000  0.000  0.000  0.000  0.000  0.000
   46  0.000  0.000  0.000  0.000  0.000  0.000  0.000  0.000  0.000  0.000
   47  0.000  0.000  0.000  0.000  0.000  0.000  0.000  0.000  0.000  0.000
   48  0.000  0.000  0.000  0.000  0.000  0.000  0.000  0.000  0.000  0.000
   49  0.000  0.000  0.000  0.000  0.000  0.000  0.000  0.000  0.000  0.000
   50  0.000  0.000  0.000  0.000  0.000  0.000  0.000  0.000  0.000  0.000
tot    0.000  0.377  0.117  0.324  0.000  0.000  0.000  0.000  0.000  0.818
```

In LAK, on a 6×3×2 mesh, the highest filled level is at -1.7846 eV. The settings and the last cycles are below, and then, as a sample of VASP's projections, those of the highest filled band at the first k-point. The atoms are 36 F, 4 K, 4 Ca, 6 Ge, in that order.

```
ENCUT = 500
ISMEAR = 0
SIGMA = 0.03
METAGGA = LAK
LORBIT = 1
RWIGS = 0.85 1.45 1.45 1.2

       N       E                     dE             d eps       ncg     rms          rms(c)
DAV:   9    -0.150343478312E+03   -0.13752E-03   -0.26302E-04  8840   0.122E-01    0.484E-02
DAV:  10    -0.150343466190E+03    0.12123E-04   -0.60722E-05  5624   0.613E-02
   1 F= -.15034347E+03 E0= -.15034347E+03  d E =-.103784E-34

band   206 # energy   -1.78460717 # occ.  2.00000000
ion      s     py     pz     px    dxy    dyz    dz2    dxz  x2-y2    tot
    1  0.000  0.001  0.003  0.007  0.000  0.000  0.000  0.000  0.000  0.012
    2  0.000  0.000  0.000  0.000  0.000  0.000  0.000  0.000  0.000  0.000
    3  0.000  0.000  0.002  0.012  0.000  0.000  0.000  0.000  0.000  0.015
    4  0.000  0.000  0.002  0.013  0.000  0.000  0.000  0.000  0.000  0.016
    5  0.000  0.000  0.002  0.012  0.000  0.000  0.000  0.000  0.000  0.015
    6  0.000  0.000  0.002  0.013  0.000  0.000  0.000  0.000  0.000  0.016
    7  0.000  0.001  0.000  0.000  0.000  0.000  0.000  0.000  0.000  0.001
    8  0.000  0.001  0.003  0.007  0.000  0.000  0.000  0.000  0.000  0.012
    9  0.000  0.015  0.002  0.015  0.000  0.000  0.000  0.000  0.000  0.033
   10  0.000  0.015  0.002  0.015  0.000  0.000  0.000  0.000  0.000  0.033
   11  0.000  0.001  0.000  0.000  0.000  0.000  0.000  0.000  0.000  0.001
   12  0.000  0.000  0.002  0.000  0.000  0.000  0.000  0.000  0.000  0.002
   13  0.000  0.020  0.000  0.019  0.000  0.000  0.000  0.000  0.000  0.040
   14  0.000  0.034  0.017  0.006  0.000  0.000  0.000  0.000  0.000  0.056
   15  0.000  0.000  0.002  0.000  0.000  0.000  0.000  0.000  0.000  0.002
   16  0.000  0.000  0.000  0.000  0.000  0.000  0.000  0.000  0.000  0.000
   17  0.000  0.000  0.002  0.000  0.000  0.000  0.000  0.000  0.000  0.002
   18  0.000  0.001  0.000  0.000  0.000  0.000  0.000  0.000  0.000  0.001
   19  0.000  0.020  0.000  0.019  0.000  0.000  0.000  0.000  0.000  0.040
   20  0.000  0.034  0.017  0.006  0.000  0.000  0.000  0.000  0.000  0.056
   21  0.000  0.000  0.000  0.000  0.000  0.000  0.000  0.000  0.000  0.000
   22  0.000  0.001  0.004  0.008  0.000  0.000  0.000  0.000  0.000  0.012
   23  0.000  0.001  0.004  0.008  0.000  0.000  0.000  0.000  0.000  0.012
   24  0.000  0.001  0.000  0.000  0.000  0.000  0.000  0.000  0.000  0.001
   25  0.000  0.024  0.004  0.019  0.000  0.000  0.000  0.000  0.000  0.046
   26  0.000  0.015  0.002  0.015  0.000  0.000  0.000  0.000  0.000  0.032
   27  0.000  0.033  0.016  0.006  0.000  0.000  0.000  0.000  0.000  0.054
   28  0.000  0.020  0.000  0.018  0.000  0.000  0.000  0.000  0.000  0.038
   29  0.000  0.020  0.000  0.018  0.000  0.000  0.000  0.000  0.000  0.038
   30  0.000  0.015  0.002  0.015  0.000  0.000  0.000  0.000  0.000  0.032
   31  0.000  0.033  0.016  0.006  0.000  0.000  0.000  0.000  0.000  0.054
   32  0.000  0.024  0.004  0.019  0.000  0.000  0.000  0.000  0.000  0.046
   33  0.000  0.000  0.002  0.000  0.000  0.000  0.000  0.000  0.000  0.002
   34  0.000  0.000  0.000  0.000  0.000  0.000  0.000  0.000  0.000  0.000
   35  0.000  0.024  0.004  0.020  0.000  0.000  0.000  0.000  0.000  0.048
   36  0.000  0.024  0.004  0.020  0.000  0.000  0.000  0.000  0.000  0.048
   37  0.000  0.000  0.000  0.000  0.000  0.000  0.000  0.000  0.000  0.000
   38  0.000  0.000  0.000  0.000  0.000  0.000  0.000  0.000  0.000  0.000
   39  0.000  0.000  0.000  0.000  0.000  0.000  0.000  0.000  0.000  0.000
   40  0.000  0.000  0.000  0.000  0.000  0.000  0.000  0.000  0.000  0.000
   41  0.000  0.000  0.000  0.000  0.000  0.000  0.000  0.000  0.000  0.000
   42  0.000  0.000  0.000  0.000  0.000  0.000  0.000  0.000  0.000  0.000
   43  0.000  0.000  0.000  0.000  0.000  0.000  0.000  0.000  0.000  0.000
   44  0.000  0.000  0.000  0.000  0.000  0.000  0.000  0.000  0.000  0.000
   45  0.000  0.000  0.000  0.000  0.000  0.000  0.000  0.000  0.000  0.000
   46  0.000  0.000  0.000  0.000  0.000  0.000  0.000  0.000  0.000  0.000
   47  0.000  0.000  0.000  0.000  0.000  0.000  0.000  0.000  0.000  0.000
   48  0.000  0.000  0.000  0.000  0.000  0.000  0.000  0.000  0.000  0.000
   49  0.000  0.000  0.000  0.000  0.000  0.000  0.000  0.000  0.000  0.000
   50  0.000  0.000  0.000  0.000  0.000  0.000  0.000  0.000  0.000  0.000
tot    0.000  0.378  0.119  0.319  0.000  0.000  0.000  0.000  0.000  0.817
```

The filled states of r²SCAN, per eV and atom, summed from VASP's projections with a Gaussian of standard deviation 0.15 eV, and the two spectra in barns per eV and atom, are below. Rows with next to no filled states are left out.

| Binding energy (eV) | F s | F p | K s | K p | Ca p | Ca d | Ge s | Ge p | Ge d | At 1.5 keV | At 6 keV |
| --- | --- | --- | --- | --- | --- | --- | --- | --- | --- | --- | --- |
| -0.4 | 0.000 | 0.003 | 0.000 | 0.000 | 0.000 | 0.000 | 0.000 | 0.000 | 0.000 | 7.97 | 0.0435 |
| -0.2 | 0.000 | 0.078 | 0.000 | 0.000 | 0.000 | 0.000 | 0.000 | 0.000 | 0.000 | 31.1 | 0.17 |
| 0.0 | 0.000 | 0.471 | 0.000 | 0.000 | 0.000 | 0.001 | 0.000 | 0.000 | 0.000 | 75.6 | 0.416 |
| 0.2 | 0.000 | 0.946 | 0.000 | 0.001 | 0.001 | 0.002 | 0.000 | 0.000 | 0.001 | 126 | 0.7 |
| 0.4 | 0.000 | 1.060 | 0.000 | 0.001 | 0.001 | 0.003 | 0.000 | 0.000 | 0.001 | 167 | 0.939 |
| 0.6 | 0.000 | 1.315 | 0.000 | 0.002 | 0.002 | 0.004 | 0.000 | 0.001 | 0.003 | 198 | 1.13 |
| 0.8 | 0.000 | 1.419 | 0.000 | 0.002 | 0.003 | 0.005 | 0.000 | 0.002 | 0.006 | 217 | 1.26 |
| 1.0 | 0.001 | 1.260 | 0.000 | 0.003 | 0.003 | 0.006 | 0.000 | 0.002 | 0.012 | 224 | 1.32 |
| 1.2 | 0.001 | 1.180 | 0.000 | 0.003 | 0.004 | 0.007 | 0.000 | 0.002 | 0.023 | 228 | 1.37 |
| 1.4 | 0.001 | 1.119 | 0.001 | 0.004 | 0.006 | 0.009 | 0.000 | 0.002 | 0.034 | 227 | 1.39 |
| 1.6 | 0.001 | 0.941 | 0.000 | 0.003 | 0.006 | 0.010 | 0.000 | 0.002 | 0.034 | 209 | 1.3 |
| 1.8 | 0.001 | 0.757 | 0.000 | 0.003 | 0.005 | 0.007 | 0.000 | 0.002 | 0.027 | 180 | 1.15 |
| 2.0 | 0.001 | 0.670 | 0.000 | 0.002 | 0.005 | 0.006 | 0.000 | 0.001 | 0.021 | 153 | 1 |
| 2.2 | 0.001 | 0.610 | 0.000 | 0.002 | 0.004 | 0.005 | 0.000 | 0.001 | 0.017 | 127 | 0.853 |
| 2.4 | 0.001 | 0.454 | 0.000 | 0.002 | 0.002 | 0.004 | 0.000 | 0.001 | 0.012 | 96.9 | 0.667 |
| 2.6 | 0.000 | 0.298 | 0.000 | 0.002 | 0.002 | 0.003 | 0.000 | 0.001 | 0.008 | 63.1 | 0.447 |
| 2.8 | 0.000 | 0.092 | 0.000 | 0.000 | 0.000 | 0.001 | 0.000 | 0.000 | 0.002 | 35 | 0.288 |
| 3.0 | 0.000 | 0.017 | 0.000 | 0.000 | 0.000 | 0.000 | 0.000 | 0.002 | 0.000 | 33.6 | 0.447 |
| 3.2 | 0.003 | 0.128 | 0.000 | 0.001 | 0.000 | 0.001 | 0.000 | 0.022 | 0.000 | 75.5 | 1.18 |
| 3.4 | 0.012 | 0.446 | 0.000 | 0.002 | 0.002 | 0.003 | 0.000 | 0.078 | 0.000 | 143 | 2.27 |
| 3.6 | 0.015 | 0.610 | 0.000 | 0.002 | 0.005 | 0.005 | 0.000 | 0.107 | 0.000 | 187 | 2.98 |
| 3.8 | 0.013 | 0.551 | 0.000 | 0.002 | 0.004 | 0.006 | 0.000 | 0.096 | 0.000 | 178 | 2.85 |
| 4.0 | 0.008 | 0.357 | 0.000 | 0.001 | 0.002 | 0.004 | 0.000 | 0.063 | 0.000 | 129 | 2.06 |
| 4.2 | 0.003 | 0.153 | 0.000 | 0.000 | 0.001 | 0.002 | 0.000 | 0.027 | 0.000 | 69.3 | 1.11 |
| 4.4 | 0.001 | 0.025 | 0.000 | 0.000 | 0.000 | 0.000 | 0.000 | 0.004 | 0.000 | 26.3 | 0.423 |
| 4.6 | 0.000 | 0.001 | 0.000 | 0.000 | 0.000 | 0.000 | 0.000 | 0.000 | 0.000 | 6.5 | 0.105 |
| 5.8 | 0.000 | 0.001 | 0.000 | 0.000 | 0.000 | 0.000 | 0.001 | 0.000 | 0.000 | 18.1 | 0.76 |
| 6.0 | 0.004 | 0.027 | 0.000 | 0.000 | 0.000 | 0.000 | 0.017 | 0.000 | 0.000 | 63.2 | 2.66 |
| 6.2 | 0.021 | 0.149 | 0.000 | 0.002 | 0.002 | 0.001 | 0.092 | 0.000 | 0.000 | 127 | 5.32 |
| 6.4 | 0.026 | 0.185 | 0.000 | 0.003 | 0.002 | 0.001 | 0.114 | 0.000 | 0.000 | 154 | 6.47 |
| 6.6 | 0.017 | 0.122 | 0.000 | 0.002 | 0.001 | 0.001 | 0.075 | 0.000 | 0.000 | 122 | 5.14 |
| 6.8 | 0.007 | 0.048 | 0.000 | 0.001 | 0.000 | 0.000 | 0.030 | 0.000 | 0.000 | 66.3 | 2.79 |
| 7.0 | 0.001 | 0.005 | 0.000 | 0.000 | 0.000 | 0.000 | 0.003 | 0.000 | 0.000 | 23.6 | 0.991 |
| 8.4 | 0.000 | 0.000 | 0.000 | 0.001 | 0.000 | 0.000 | 0.000 | 0.000 | 0.000 | 41.2 | 0.484 |
| 8.6 | 0.000 | 0.000 | 0.000 | 0.046 | 0.000 | 0.000 | 0.000 | 0.000 | 0.000 | 181 | 2.13 |
| 8.8 | 0.000 | 0.004 | 0.000 | 0.547 | 0.000 | 0.000 | 0.001 | 0.000 | 0.000 | 433 | 5.09 |
| 9.0 | 0.001 | 0.008 | 0.000 | 1.148 | 0.000 | 0.000 | 0.001 | 0.000 | 0.000 | 563 | 6.62 |
| 9.2 | 0.000 | 0.003 | 0.000 | 0.430 | 0.000 | 0.000 | 0.000 | 0.000 | 0.000 | 398 | 4.68 |
| 9.4 | 0.000 | 0.000 | 0.000 | 0.029 | 0.000 | 0.000 | 0.000 | 0.000 | 0.000 | 153 | 1.79 |
| 16.8 | 0.000 | 0.000 | 0.000 | 0.000 | 0.012 | 0.000 | 0.000 | 0.000 | 0.000 | 157 | 2.01 |
| 17.0 | 0.009 | 0.001 | 0.000 | 0.000 | 0.253 | 0.000 | 0.000 | 0.000 | 0.001 | 474 | 6.09 |
| 17.2 | 0.035 | 0.005 | 0.000 | 0.000 | 1.036 | 0.000 | 0.001 | 0.001 | 0.003 | 786 | 10.1 |
| 17.4 | 0.025 | 0.004 | 0.000 | 0.000 | 0.787 | 0.000 | 0.001 | 0.001 | 0.002 | 711 | 9.11 |
| 17.6 | 0.003 | 0.001 | 0.000 | 0.000 | 0.110 | 0.000 | 0.000 | 0.000 | 0.000 | 351 | 4.5 |
| 17.8 | 0.000 | 0.000 | 0.000 | 0.000 | 0.003 | 0.000 | 0.000 | 0.000 | 0.000 | 94.6 | 1.21 |
| 19.6 | 0.007 | 0.000 | 0.000 | 0.000 | 0.000 | 0.000 | 0.000 | 0.000 | 0.003 | 128 | 1.99 |
| 19.8 | 0.110 | 0.000 | 0.000 | 0.000 | 0.002 | 0.000 | 0.000 | 0.000 | 0.049 | 389 | 6.03 |
| 20.0 | 0.360 | 0.000 | 0.000 | 0.000 | 0.006 | 0.000 | 0.000 | 0.000 | 0.164 | 728 | 11.3 |
| 20.2 | 0.458 | 0.000 | 0.000 | 0.000 | 0.011 | 0.001 | 0.000 | 0.000 | 0.215 | 895 | 13.8 |
| 20.4 | 0.353 | 0.000 | 0.000 | 0.000 | 0.010 | 0.000 | 0.000 | 0.000 | 0.171 | 749 | 11.5 |
| 20.6 | 0.132 | 0.000 | 0.000 | 0.000 | 0.004 | 0.000 | 0.000 | 0.000 | 0.066 | 428 | 6.56 |
| 20.8 | 0.016 | 0.000 | 0.000 | 0.000 | 0.001 | 0.000 | 0.000 | 0.000 | 0.008 | 200 | 3.32 |
| 21.0 | 0.030 | 0.000 | 0.000 | 0.000 | 0.000 | 0.000 | 0.000 | 0.001 | 0.001 | 248 | 5 |
| 21.2 | 0.290 | 0.002 | 0.000 | 0.000 | 0.003 | 0.000 | 0.000 | 0.009 | 0.006 | 588 | 12.3 |
| 21.4 | 0.772 | 0.004 | 0.000 | 0.000 | 0.008 | 0.001 | 0.000 | 0.024 | 0.012 | 995 | 20.9 |
| 21.6 | 0.877 | 0.004 | 0.000 | 0.000 | 0.011 | 0.001 | 0.000 | 0.026 | 0.008 | 1120 | 23.5 |
| 21.8 | 0.536 | 0.003 | 0.000 | 0.000 | 0.008 | 0.000 | 0.000 | 0.016 | 0.003 | 987 | 19.3 |
| 22.0 | 0.291 | 0.002 | 0.000 | 0.000 | 0.005 | 0.000 | 0.001 | 0.009 | 0.047 | 1060 | 15.3 |
| 22.2 | 0.224 | 0.003 | 0.000 | 0.000 | 0.003 | 0.000 | 0.011 | 0.003 | 0.574 | 1660 | 16.7 |
| 22.4 | 0.335 | 0.005 | 0.000 | 0.000 | 0.004 | 0.000 | 0.025 | 0.001 | 1.378 | 2230 | 19.5 |
| 22.6 | 0.229 | 0.004 | 0.000 | 0.000 | 0.003 | 0.000 | 0.018 | 0.000 | 1.035 | 2030 | 17.2 |
| 22.8 | 0.144 | 0.002 | 0.000 | 0.000 | 0.002 | 0.000 | 0.012 | 0.000 | 0.443 | 1270 | 11.1 |
| 23.0 | 0.050 | 0.001 | 0.000 | 0.000 | 0.001 | 0.000 | 0.004 | 0.000 | 0.077 | 731 | 6.69 |
| 23.2 | 0.076 | 0.003 | 0.000 | 0.000 | 0.000 | 0.000 | 0.000 | 0.000 | 0.230 | 783 | 6.97 |
| 23.4 | 0.203 | 0.008 | 0.000 | 0.000 | 0.001 | 0.000 | 0.000 | 0.000 | 0.634 | 1060 | 9.17 |
| 23.6 | 0.157 | 0.006 | 0.000 | 0.000 | 0.001 | 0.000 | 0.000 | 0.000 | 0.482 | 1020 | 8.83 |
| 23.8 | 0.096 | 0.004 | 0.000 | 0.000 | 0.000 | 0.000 | 0.000 | 0.000 | 0.286 | 673 | 5.84 |
| 24.0 | 0.021 | 0.001 | 0.000 | 0.000 | 0.000 | 0.000 | 0.000 | 0.000 | 0.062 | 302 | 2.63 |
| 24.2 | 0.001 | 0.000 | 0.000 | 0.000 | 0.000 | 0.000 | 0.000 | 0.000 | 0.003 | 86.1 | 0.752 |
| 25.8 | 0.000 | 0.000 | 0.006 | 0.000 | 0.000 | 0.000 | 0.000 | 0.000 | 0.000 | 102 | 4.07 |
| 26.0 | 0.000 | 0.000 | 0.113 | 0.000 | 0.000 | 0.000 | 0.000 | 0.000 | 0.000 | 290 | 11.5 |
| 26.2 | 0.001 | 0.000 | 0.388 | 0.000 | 0.000 | 0.000 | 0.000 | 0.000 | 0.000 | 445 | 17.7 |
| 26.4 | 0.000 | 0.000 | 0.225 | 0.000 | 0.000 | 0.000 | 0.000 | 0.000 | 0.000 | 369 | 14.7 |
| 26.6 | 0.000 | 0.000 | 0.022 | 0.000 | 0.000 | 0.000 | 0.000 | 0.000 | 0.000 | 165 | 6.56 |

The peaks at 1.5 keV are below. A peak's place in LAK is the energy that has the same share of the electrons above it.

| Phase | Binding energy (eV) | In LAK (eV) | Height (b/eV per atom) | Made of |
| --- | --- | --- | --- | --- |
| F3-1 | 1.3 ± <0.1 | 1.3 | 229 | F p 73%, Ge d 22% |
| F3-1 | 3.7 ± <0.1 | 3.7 | 190 | Ge p 47%, F p 40% |
| F3-1 | 6.4 ± 0.1 | 6.3 | 154 | Ge s 64%, F s 20%, F p 14% |
| F3-1 | 9.0 ± 0.1 | 9.1 | 563 | K p 100% |
| F3-1 | 17.3 ± 0.2 | 17.5 | 806 | Ca p 95% |
| F3-1 | 20.2 ± 0.5 | 20.7 | 895 | F s 63%, Ge d 36% |
| F3-1 | 21.6 ± 0.6 | 22.2 | 1120 | F s 95% |
| F3-1 | 22.5 ± 0.2 | 22.7 | 2240 | Ge d 82%, F s 17% |
| F3-1 | 23.5 ± 0.3 | 23.8 | 1090 | Ge d 79%, F s 21% |
| F3-1 | 26.2 ± 0.4 | 26.6 | 445 | K s 100% |

### CaGeF6, a competing phase

In r²SCAN, on a 7×7×6 mesh, the highest filled level is at -2.0298 eV. The settings and the last cycles are below, and then, as a sample of VASP's projections, those of the highest filled band at the first k-point. The atoms are 6 F, 1 Ca, 1 Ge, in that order.

```
ENCUT = 500
ISMEAR = 0
SIGMA = 0.03
METAGGA = R2SCAN
LORBIT = 1
RWIGS = 0.85 1.45 1.2

       N       E                     dE             d eps       ncg     rms          rms(c)
DAV:   7    -0.708361149075E+02   -0.29006E-04   -0.23704E-05 12900   0.472E-02    0.262E-02
DAV:   8    -0.708361125022E+02    0.24053E-05   -0.39863E-06  8840   0.310E-02
   1 F= -.70836113E+02 E0= -.70836113E+02  d E =-.353364E-33

band    33 # energy   -2.14324696 # occ.  2.00000000
ion      s     py     pz     px    dxy    dyz    dz2    dxz  x2-y2    tot
    1  0.000  0.073  0.007  0.037  0.000  0.000  0.000  0.000  0.000  0.117
    2  0.000  0.069  0.087  0.016  0.000  0.000  0.000  0.000  0.000  0.172
    3  0.000  0.043  0.045  0.026  0.000  0.000  0.000  0.000  0.000  0.115
    4  0.000  0.069  0.087  0.016  0.000  0.000  0.000  0.000  0.000  0.172
    5  0.000  0.073  0.007  0.037  0.000  0.000  0.000  0.000  0.000  0.117
    6  0.000  0.043  0.045  0.026  0.000  0.000  0.000  0.000  0.000  0.115
    7  0.000  0.000  0.000  0.000  0.002  0.001  0.000  0.001  0.000  0.004
    8  0.000  0.000  0.000  0.000  0.000  0.000  0.000  0.001  0.001  0.003
tot    0.000  0.370  0.279  0.158  0.003  0.001  0.000  0.002  0.001  0.813
```

In LAK, on a 7×7×6 mesh, the highest filled level is at -2.0298 eV. The settings and the last cycles are below, and then, as a sample of VASP's projections, those of the highest filled band at the first k-point. The atoms are 6 F, 1 Ca, 1 Ge, in that order.

```
ENCUT = 500
ISMEAR = 0
SIGMA = 0.03
METAGGA = LAK
LORBIT = 1
RWIGS = 0.85 1.45 1.2

       N       E                     dE             d eps       ncg     rms          rms(c)
DAV:   8    -0.256235609978E+02   -0.65821E-04   -0.11952E-05  8832   0.120E-01    0.115E-02
DAV:   9    -0.256235671162E+02   -0.61184E-05   -0.46413E-06  8526   0.614E-02
   1 F= -.25623567E+02 E0= -.25623567E+02  d E =-.440512E-31

band    33 # energy   -2.14641196 # occ.  2.00000000
ion      s     py     pz     px    dxy    dyz    dz2    dxz  x2-y2    tot
    1  0.000  0.078  0.004  0.030  0.000  0.000  0.000  0.000  0.000  0.113
    2  0.000  0.076  0.083  0.011  0.000  0.000  0.000  0.000  0.000  0.171
    3  0.000  0.048  0.052  0.020  0.000  0.000  0.000  0.000  0.000  0.119
    4  0.000  0.076  0.083  0.011  0.000  0.000  0.000  0.000  0.000  0.171
    5  0.000  0.078  0.004  0.030  0.000  0.000  0.000  0.000  0.000  0.113
    6  0.000  0.048  0.052  0.020  0.000  0.000  0.000  0.000  0.000  0.119
    7  0.000  0.000  0.000  0.000  0.002  0.001  0.000  0.001  0.000  0.004
    8  0.000  0.000  0.000  0.000  0.000  0.000  0.000  0.001  0.001  0.003
tot    0.000  0.404  0.278  0.123  0.003  0.001  0.000  0.002  0.001  0.812
```

The filled states of r²SCAN, per eV and atom, summed from VASP's projections with a Gaussian of standard deviation 0.15 eV, and the two spectra in barns per eV and atom, are below. Rows with next to no filled states are left out.

| Binding energy (eV) | F s | F p | Ca s | Ca p | Ca d | Ge s | Ge p | Ge d | At 1.5 keV | At 6 keV |
| --- | --- | --- | --- | --- | --- | --- | --- | --- | --- | --- |
| -0.4 | 0.000 | 0.009 | 0.000 | 0.000 | 0.000 | 0.000 | 0.000 | 0.000 | 20.2 | 0.116 |
| -0.2 | 0.000 | 0.223 | 0.000 | 0.001 | 0.001 | 0.000 | 0.000 | 0.000 | 69.2 | 0.399 |
| 0.0 | 0.000 | 1.128 | 0.001 | 0.004 | 0.005 | 0.000 | 0.000 | 0.001 | 140 | 0.815 |
| 0.2 | 0.001 | 1.415 | 0.001 | 0.005 | 0.008 | 0.000 | 0.000 | 0.001 | 188 | 1.1 |
| 0.4 | 0.001 | 1.170 | 0.001 | 0.003 | 0.005 | 0.000 | 0.001 | 0.002 | 207 | 1.23 |
| 0.6 | 0.001 | 1.448 | 0.001 | 0.005 | 0.005 | 0.000 | 0.002 | 0.005 | 227 | 1.37 |
| 0.8 | 0.002 | 1.542 | 0.002 | 0.009 | 0.010 | 0.000 | 0.003 | 0.010 | 245 | 1.51 |
| 1.0 | 0.002 | 1.345 | 0.002 | 0.009 | 0.014 | 0.000 | 0.002 | 0.019 | 250 | 1.55 |
| 1.2 | 0.002 | 1.135 | 0.003 | 0.008 | 0.013 | 0.000 | 0.002 | 0.038 | 242 | 1.5 |
| 1.4 | 0.001 | 0.935 | 0.003 | 0.007 | 0.013 | 0.000 | 0.001 | 0.045 | 218 | 1.35 |
| 1.6 | 0.001 | 0.674 | 0.002 | 0.006 | 0.010 | 0.000 | 0.001 | 0.029 | 186 | 1.17 |
| 1.8 | 0.001 | 0.726 | 0.003 | 0.006 | 0.009 | 0.000 | 0.001 | 0.023 | 167 | 1.07 |
| 2.0 | 0.001 | 0.816 | 0.004 | 0.007 | 0.011 | 0.000 | 0.001 | 0.024 | 147 | 0.958 |
| 2.2 | 0.000 | 0.522 | 0.003 | 0.004 | 0.008 | 0.000 | 0.001 | 0.015 | 102 | 0.669 |
| 2.4 | 0.000 | 0.113 | 0.001 | 0.001 | 0.002 | 0.000 | 0.000 | 0.003 | 48 | 0.313 |
| 2.6 | 0.000 | 0.006 | 0.000 | 0.000 | 0.000 | 0.000 | 0.000 | 0.000 | 15 | 0.108 |
| 3.0 | 0.000 | 0.020 | 0.000 | 0.000 | 0.000 | 0.000 | 0.004 | 0.000 | 49.1 | 0.783 |
| 3.2 | 0.006 | 0.274 | 0.001 | 0.004 | 0.002 | 0.000 | 0.048 | 0.000 | 141 | 2.26 |
| 3.4 | 0.020 | 0.901 | 0.004 | 0.010 | 0.009 | 0.000 | 0.158 | 0.000 | 238 | 3.81 |
| 3.6 | 0.019 | 0.873 | 0.005 | 0.008 | 0.014 | 0.000 | 0.153 | 0.000 | 237 | 3.8 |
| 3.8 | 0.006 | 0.291 | 0.002 | 0.002 | 0.006 | 0.000 | 0.051 | 0.000 | 141 | 2.27 |
| 4.0 | 0.001 | 0.031 | 0.000 | 0.000 | 0.001 | 0.000 | 0.005 | 0.000 | 50.7 | 0.816 |
| 4.2 | 0.000 | 0.001 | 0.000 | 0.000 | 0.000 | 0.000 | 0.000 | 0.000 | 10.9 | 0.175 |
| 5.8 | 0.001 | 0.007 | 0.000 | 0.000 | 0.000 | 0.004 | 0.000 | 0.000 | 48.7 | 2.06 |
| 6.0 | 0.014 | 0.104 | 0.000 | 0.002 | 0.001 | 0.064 | 0.000 | 0.000 | 128 | 5.43 |
| 6.2 | 0.039 | 0.288 | 0.001 | 0.005 | 0.004 | 0.176 | 0.000 | 0.000 | 185 | 7.84 |
| 6.4 | 0.020 | 0.152 | 0.001 | 0.002 | 0.002 | 0.093 | 0.000 | 0.000 | 147 | 6.21 |
| 6.6 | 0.002 | 0.015 | 0.000 | 0.000 | 0.000 | 0.009 | 0.000 | 0.000 | 63.7 | 2.7 |
| 6.8 | 0.000 | 0.000 | 0.000 | 0.000 | 0.000 | 0.000 | 0.000 | 0.000 | 15.2 | 0.643 |
| 16.4 | 0.000 | 0.000 | 0.000 | 0.001 | 0.000 | 0.000 | 0.000 | 0.000 | 88.6 | 1.14 |
| 16.6 | 0.003 | 0.000 | 0.000 | 0.067 | 0.000 | 0.000 | 0.000 | 0.000 | 395 | 5.08 |
| 16.8 | 0.032 | 0.005 | 0.000 | 0.802 | 0.000 | 0.001 | 0.001 | 0.003 | 959 | 12.3 |
| 17.0 | 0.066 | 0.012 | 0.000 | 1.773 | 0.000 | 0.002 | 0.002 | 0.006 | 1270 | 16.4 |
| 17.2 | 0.025 | 0.005 | 0.000 | 0.722 | 0.000 | 0.001 | 0.001 | 0.002 | 921 | 11.8 |
| 17.4 | 0.002 | 0.000 | 0.000 | 0.054 | 0.000 | 0.000 | 0.000 | 0.000 | 364 | 4.68 |
| 17.6 | 0.000 | 0.000 | 0.000 | 0.001 | 0.000 | 0.000 | 0.000 | 0.000 | 78.4 | 1.01 |
| 19.6 | 0.013 | 0.000 | 0.000 | 0.000 | 0.000 | 0.000 | 0.000 | 0.006 | 257 | 3.92 |
| 19.8 | 0.220 | 0.000 | 0.000 | 0.007 | 0.001 | 0.000 | 0.000 | 0.106 | 720 | 11 |
| 20.0 | 0.706 | 0.001 | 0.001 | 0.031 | 0.002 | 0.000 | 0.000 | 0.346 | 1110 | 16.9 |
| 20.2 | 0.455 | 0.001 | 0.000 | 0.025 | 0.001 | 0.000 | 0.000 | 0.226 | 949 | 14.4 |
| 20.4 | 0.059 | 0.000 | 0.000 | 0.004 | 0.000 | 0.000 | 0.000 | 0.029 | 447 | 6.79 |
| 20.6 | 0.001 | 0.000 | 0.000 | 0.000 | 0.000 | 0.000 | 0.000 | 0.001 | 127 | 2 |
| 20.8 | 0.001 | 0.000 | 0.000 | 0.000 | 0.000 | 0.000 | 0.000 | 0.000 | 111 | 2.24 |
| 21.0 | 0.056 | 0.000 | 0.000 | 0.001 | 0.000 | 0.000 | 0.002 | 0.000 | 424 | 8.96 |
| 21.2 | 0.627 | 0.003 | 0.001 | 0.010 | 0.002 | 0.000 | 0.019 | 0.000 | 1050 | 22.3 |
| 21.4 | 1.480 | 0.008 | 0.002 | 0.030 | 0.003 | 0.000 | 0.045 | 0.001 | 1470 | 31 |
| 21.6 | 0.750 | 0.004 | 0.001 | 0.020 | 0.001 | 0.000 | 0.023 | 0.001 | 1230 | 24.7 |
| 21.8 | 0.083 | 0.000 | 0.000 | 0.002 | 0.000 | 0.000 | 0.002 | 0.025 | 1040 | 14.6 |
| 22.0 | 0.086 | 0.002 | 0.000 | 0.001 | 0.000 | 0.007 | 0.000 | 0.521 | 1750 | 15.6 |
| 22.2 | 0.405 | 0.007 | 0.000 | 0.006 | 0.001 | 0.033 | 0.000 | 1.879 | 2620 | 22.1 |
| 22.4 | 0.374 | 0.006 | 0.000 | 0.006 | 0.000 | 0.030 | 0.000 | 1.158 | 2260 | 19.7 |
| 22.6 | 0.065 | 0.001 | 0.000 | 0.001 | 0.000 | 0.005 | 0.000 | 0.122 | 1090 | 10 |
| 22.8 | 0.003 | 0.000 | 0.000 | 0.000 | 0.000 | 0.000 | 0.000 | 0.006 | 472 | 4.37 |
| 23.0 | 0.044 | 0.002 | 0.000 | 0.000 | 0.000 | 0.000 | 0.000 | 0.134 | 714 | 6.25 |
| 23.2 | 0.252 | 0.009 | 0.000 | 0.002 | 0.000 | 0.000 | 0.000 | 0.766 | 1240 | 10.8 |
| 23.4 | 0.245 | 0.009 | 0.000 | 0.002 | 0.000 | 0.000 | 0.000 | 0.745 | 1230 | 10.6 |
| 23.6 | 0.040 | 0.001 | 0.000 | 0.000 | 0.000 | 0.000 | 0.000 | 0.123 | 657 | 5.69 |
| 23.8 | 0.001 | 0.000 | 0.000 | 0.000 | 0.000 | 0.000 | 0.000 | 0.003 | 190 | 1.65 |

The peaks at 1.5 keV are below. A peak's place in LAK is the energy that has the same share of the electrons above it.

| Phase | Binding energy (eV) | In LAK (eV) | Height (b/eV per atom) | Made of |
| --- | --- | --- | --- | --- |
| CaGeF6 | 1.0 ± <0.1 | 1.0 | 250 | F p 78%, Ge d 16% |
| CaGeF6 | 3.5 ± <0.1 | 3.5 | 253 | Ge p 47%, F p 40% |
| CaGeF6 | 6.2 ± 0.1 | 6.1 | 185 | Ge s 65%, F s 20%, F p 14% |
| CaGeF6 | 17.0 ± 0.1 | 17.1 | 1270 | Ca p 94% |
| CaGeF6 | 20.0 ± 0.5 | 20.5 | 1110 | F s 61%, Ge d 37% |
| CaGeF6 | 21.4 ± 0.6 | 22.0 | 1470 | F s 96% |
| CaGeF6 | 22.3 ± 0.2 | 22.5 | 2620 | Ge d 82%, F s 17% |
| CaGeF6 | 23.3 ± 0.3 | 23.6 | 1330 | Ge d 79%, F s 21% |

### K2GeF6, a competing phase

In r²SCAN, on a 6×6×6 mesh, the highest filled level is at -1.1632 eV. The settings and the last cycles are below, and then, as a sample of VASP's projections, those of the highest filled band at the first k-point. The atoms are 6 F, 2 K, 1 Ge, in that order.

```
ENCUT = 500
ISMEAR = 0
SIGMA = 0.03
METAGGA = R2SCAN
LORBIT = 1
RWIGS = 0.85 1.45 1.2

       N       E                     dE             d eps       ncg     rms          rms(c)
DAV:   9    -0.764121070042E+02    0.16866E-04   -0.16428E-05  3224   0.469E-02    0.196E-02
DAV:  10    -0.764121016482E+02    0.53560E-05   -0.49751E-06  2448   0.351E-02
   1 F= -.76412102E+02 E0= -.76412102E+02  d E =-.176692E-18

band    37 # energy   -1.18115650 # occ.  2.00000000
ion      s     py     pz     px    dxy    dyz    dz2    dxz  x2-y2    tot
    1  0.000  0.102  0.000  0.034  0.000  0.000  0.000  0.000  0.000  0.136
    2  0.000  0.000  0.000  0.137  0.000  0.000  0.000  0.000  0.000  0.137
    3  0.000  0.103  0.000  0.034  0.000  0.000  0.000  0.000  0.000  0.137
    4  0.000  0.102  0.000  0.034  0.000  0.000  0.000  0.000  0.000  0.136
    5  0.000  0.000  0.000  0.137  0.000  0.000  0.000  0.000  0.000  0.137
    6  0.000  0.103  0.000  0.034  0.000  0.000  0.000  0.000  0.000  0.137
    7  0.000  0.000  0.000  0.000  0.000  0.000  0.000  0.000  0.000  0.000
    8  0.000  0.000  0.000  0.000  0.000  0.000  0.000  0.000  0.000  0.000
    9  0.000  0.000  0.000  0.000  0.000  0.000  0.000  0.000  0.000  0.000
tot    0.000  0.411  0.000  0.410  0.000  0.000  0.000  0.000  0.000  0.820
```

In LAK, on a 6×6×6 mesh, the highest filled level is at -1.1764 eV. The settings and the last cycles are below, and then, as a sample of VASP's projections, those of the highest filled band at the first k-point. The atoms are 6 F, 2 K, 1 Ge, in that order.

```
ENCUT = 500
ISMEAR = 0
SIGMA = 0.03
METAGGA = LAK
LORBIT = 1
RWIGS = 0.85 1.45 1.2

       N       E                     dE             d eps       ncg     rms          rms(c)
DAV:   7    -0.238468271607E+02   -0.68350E-04   -0.67196E-05  4984   0.793E-02    0.150E-02
DAV:   8    -0.238468205726E+02    0.65881E-05   -0.43256E-06  2736   0.460E-02
   1 F= -.23846821E+02 E0= -.23846821E+02  d E =-.190635E-14

band    37 # energy   -1.19770366 # occ.  2.00000000
ion      s     py     pz     px    dxy    dyz    dz2    dxz  x2-y2    tot
    1  0.000  0.105  0.000  0.034  0.000  0.000  0.000  0.000  0.000  0.139
    2  0.000  0.000  0.000  0.137  0.000  0.000  0.000  0.000  0.000  0.137
    3  0.000  0.100  0.000  0.034  0.000  0.000  0.000  0.000  0.000  0.134
    4  0.000  0.105  0.000  0.034  0.000  0.000  0.000  0.000  0.000  0.139
    5  0.000  0.000  0.000  0.137  0.000  0.000  0.000  0.000  0.000  0.137
    6  0.000  0.100  0.000  0.034  0.000  0.000  0.000  0.000  0.000  0.134
    7  0.000  0.000  0.000  0.000  0.000  0.000  0.000  0.000  0.000  0.000
    8  0.000  0.000  0.000  0.000  0.000  0.000  0.000  0.000  0.000  0.000
    9  0.000  0.000  0.000  0.000  0.000  0.000  0.000  0.000  0.000  0.000
tot    0.000  0.410  0.000  0.409  0.000  0.000  0.000  0.000  0.000  0.819
```

The filled states of r²SCAN, per eV and atom, summed from VASP's projections with a Gaussian of standard deviation 0.15 eV, and the two spectra in barns per eV and atom, are below. Rows with next to no filled states are left out.

| Binding energy (eV) | F s | F p | K s | K p | K d | Ge s | Ge p | Ge d | At 1.5 keV | At 6 keV |
| --- | --- | --- | --- | --- | --- | --- | --- | --- | --- | --- |
| -0.4 | 0.000 | 0.007 | 0.000 | 0.000 | 0.000 | 0.000 | 0.000 | 0.000 | 15.3 | 0.0838 |
| -0.2 | 0.000 | 0.169 | 0.000 | 0.000 | 0.000 | 0.000 | 0.000 | 0.000 | 53.8 | 0.296 |
| 0.0 | 0.000 | 0.856 | 0.000 | 0.001 | 0.001 | 0.000 | 0.000 | 0.000 | 114 | 0.633 |
| 0.2 | 0.000 | 1.284 | 0.000 | 0.003 | 0.003 | 0.000 | 0.000 | 0.001 | 161 | 0.906 |
| 0.4 | 0.000 | 1.067 | 0.000 | 0.004 | 0.003 | 0.000 | 0.001 | 0.002 | 182 | 1.05 |
| 0.6 | 0.001 | 1.190 | 0.000 | 0.007 | 0.003 | 0.000 | 0.003 | 0.004 | 205 | 1.22 |
| 0.8 | 0.001 | 1.407 | 0.001 | 0.009 | 0.004 | 0.000 | 0.003 | 0.012 | 240 | 1.46 |
| 1.0 | 0.002 | 1.464 | 0.002 | 0.011 | 0.006 | 0.000 | 0.002 | 0.030 | 265 | 1.62 |
| 1.2 | 0.002 | 1.291 | 0.002 | 0.013 | 0.005 | 0.000 | 0.002 | 0.044 | 249 | 1.52 |
| 1.4 | 0.001 | 0.709 | 0.001 | 0.009 | 0.002 | 0.000 | 0.001 | 0.033 | 192 | 1.19 |
| 1.6 | 0.000 | 0.451 | 0.001 | 0.008 | 0.002 | 0.000 | 0.001 | 0.016 | 145 | 0.915 |
| 1.8 | 0.000 | 0.630 | 0.002 | 0.014 | 0.003 | 0.000 | 0.001 | 0.016 | 132 | 0.858 |
| 2.0 | 0.000 | 0.658 | 0.003 | 0.014 | 0.003 | 0.000 | 0.001 | 0.017 | 121 | 0.802 |
| 2.2 | 0.000 | 0.423 | 0.002 | 0.007 | 0.002 | 0.000 | 0.001 | 0.011 | 85.3 | 0.574 |
| 2.4 | 0.000 | 0.107 | 0.001 | 0.001 | 0.000 | 0.000 | 0.000 | 0.003 | 41.5 | 0.286 |
| 2.6 | 0.000 | 0.007 | 0.000 | 0.000 | 0.000 | 0.000 | 0.000 | 0.000 | 17.1 | 0.16 |
| 2.8 | 0.000 | 0.010 | 0.000 | 0.000 | 0.000 | 0.000 | 0.002 | 0.000 | 27 | 0.41 |
| 3.0 | 0.003 | 0.123 | 0.000 | 0.001 | 0.000 | 0.000 | 0.022 | 0.000 | 81.1 | 1.29 |
| 3.2 | 0.013 | 0.466 | 0.000 | 0.005 | 0.001 | 0.000 | 0.084 | 0.000 | 167 | 2.66 |
| 3.4 | 0.022 | 0.812 | 0.001 | 0.012 | 0.003 | 0.000 | 0.146 | 0.000 | 220 | 3.5 |
| 3.6 | 0.015 | 0.560 | 0.001 | 0.009 | 0.002 | 0.000 | 0.100 | 0.000 | 179 | 2.86 |
| 3.8 | 0.003 | 0.119 | 0.000 | 0.002 | 0.000 | 0.000 | 0.021 | 0.000 | 88.9 | 1.42 |
| 4.0 | 0.000 | 0.007 | 0.000 | 0.000 | 0.000 | 0.000 | 0.001 | 0.000 | 26.3 | 0.419 |
| 5.6 | 0.000 | 0.001 | 0.000 | 0.000 | 0.000 | 0.000 | 0.000 | 0.000 | 19.7 | 0.823 |
| 5.8 | 0.004 | 0.025 | 0.000 | 0.001 | 0.000 | 0.016 | 0.000 | 0.000 | 72.1 | 3 |
| 6.0 | 0.026 | 0.165 | 0.000 | 0.005 | 0.000 | 0.106 | 0.000 | 0.000 | 146 | 6.08 |
| 6.2 | 0.035 | 0.222 | 0.000 | 0.009 | 0.000 | 0.142 | 0.000 | 0.000 | 164 | 6.84 |
| 6.4 | 0.010 | 0.067 | 0.000 | 0.003 | 0.000 | 0.043 | 0.000 | 0.000 | 104 | 4.31 |
| 6.6 | 0.001 | 0.005 | 0.000 | 0.000 | 0.000 | 0.003 | 0.000 | 0.000 | 36.7 | 1.53 |
| 8.4 | 0.000 | 0.000 | 0.000 | 0.007 | 0.000 | 0.000 | 0.000 | 0.000 | 144 | 1.69 |
| 8.6 | 0.000 | 0.001 | 0.000 | 0.244 | 0.000 | 0.000 | 0.000 | 0.000 | 549 | 6.44 |
| 8.8 | 0.002 | 0.010 | 0.000 | 1.658 | 0.000 | 0.001 | 0.000 | 0.000 | 1190 | 14 |
| 9.0 | 0.004 | 0.021 | 0.000 | 2.767 | 0.000 | 0.002 | 0.001 | 0.000 | 1490 | 17.5 |
| 9.2 | 0.002 | 0.012 | 0.000 | 1.280 | 0.000 | 0.001 | 0.000 | 0.000 | 1070 | 12.6 |
| 9.4 | 0.000 | 0.001 | 0.000 | 0.143 | 0.000 | 0.000 | 0.000 | 0.000 | 443 | 5.21 |
| 9.6 | 0.000 | 0.000 | 0.000 | 0.003 | 0.000 | 0.000 | 0.000 | 0.000 | 105 | 1.23 |
| 19.4 | 0.001 | 0.000 | 0.000 | 0.000 | 0.000 | 0.000 | 0.000 | 0.000 | 95.1 | 1.48 |
| 19.6 | 0.046 | 0.000 | 0.000 | 0.000 | 0.000 | 0.000 | 0.000 | 0.020 | 384 | 5.99 |
| 19.8 | 0.419 | 0.000 | 0.000 | 0.000 | 0.000 | 0.000 | 0.000 | 0.188 | 843 | 13.1 |
| 20.0 | 0.689 | 0.000 | 0.000 | 0.000 | 0.000 | 0.000 | 0.000 | 0.310 | 1010 | 15.7 |
| 20.2 | 0.204 | 0.000 | 0.000 | 0.000 | 0.000 | 0.000 | 0.000 | 0.092 | 654 | 10.2 |
| 20.4 | 0.011 | 0.000 | 0.000 | 0.000 | 0.000 | 0.000 | 0.000 | 0.005 | 234 | 3.65 |
| 20.8 | 0.007 | 0.000 | 0.000 | 0.000 | 0.000 | 0.000 | 0.000 | 0.000 | 165 | 3.48 |
| 21.0 | 0.161 | 0.001 | 0.000 | 0.000 | 0.000 | 0.000 | 0.005 | 0.000 | 563 | 12 |
| 21.2 | 0.899 | 0.006 | 0.001 | 0.001 | 0.000 | 0.000 | 0.028 | 0.000 | 1120 | 23.9 |
| 21.4 | 1.238 | 0.008 | 0.001 | 0.001 | 0.000 | 0.000 | 0.039 | 0.000 | 1270 | 26.9 |
| 21.6 | 0.374 | 0.003 | 0.001 | 0.000 | 0.000 | 0.000 | 0.012 | 0.000 | 860 | 17.6 |
| 21.8 | 0.031 | 0.000 | 0.000 | 0.000 | 0.000 | 0.001 | 0.001 | 0.009 | 653 | 9.64 |
| 22.0 | 0.129 | 0.002 | 0.000 | 0.000 | 0.000 | 0.011 | 0.000 | 0.241 | 1260 | 12.2 |
| 22.2 | 0.370 | 0.007 | 0.001 | 0.000 | 0.000 | 0.031 | 0.000 | 1.322 | 2160 | 18.7 |
| 22.4 | 0.269 | 0.005 | 0.001 | 0.000 | 0.000 | 0.022 | 0.000 | 1.426 | 2160 | 17.8 |
| 22.6 | 0.053 | 0.001 | 0.000 | 0.000 | 0.000 | 0.004 | 0.000 | 0.286 | 1210 | 9.7 |
| 22.8 | 0.003 | 0.000 | 0.000 | 0.000 | 0.000 | 0.000 | 0.000 | 0.012 | 509 | 4.1 |
| 23.0 | 0.026 | 0.001 | 0.000 | 0.000 | 0.000 | 0.000 | 0.000 | 0.086 | 597 | 5.03 |
| 23.2 | 0.189 | 0.008 | 0.000 | 0.000 | 0.000 | 0.000 | 0.000 | 0.616 | 1070 | 9.05 |
| 23.4 | 0.229 | 0.010 | 0.000 | 0.000 | 0.000 | 0.000 | 0.000 | 0.746 | 1130 | 9.63 |
| 23.6 | 0.047 | 0.002 | 0.000 | 0.000 | 0.000 | 0.000 | 0.000 | 0.153 | 655 | 5.56 |
| 23.8 | 0.002 | 0.000 | 0.000 | 0.000 | 0.000 | 0.000 | 0.000 | 0.005 | 204 | 1.73 |
| 25.8 | 0.000 | 0.000 | 0.025 | 0.000 | 0.000 | 0.000 | 0.000 | 0.000 | 330 | 13.1 |
| 26.0 | 0.001 | 0.000 | 0.396 | 0.000 | 0.000 | 0.000 | 0.000 | 0.000 | 871 | 34.6 |
| 26.2 | 0.002 | 0.000 | 1.099 | 0.000 | 0.000 | 0.000 | 0.000 | 0.000 | 1250 | 49.5 |
| 26.4 | 0.001 | 0.000 | 0.530 | 0.000 | 0.000 | 0.000 | 0.000 | 0.000 | 965 | 38.4 |
| 26.6 | 0.000 | 0.000 | 0.044 | 0.000 | 0.000 | 0.000 | 0.000 | 0.000 | 405 | 16.1 |
| 26.8 | 0.000 | 0.000 | 0.001 | 0.000 | 0.000 | 0.000 | 0.000 | 0.000 | 92.1 | 3.66 |

The peaks at 1.5 keV are below. A peak's place in LAK is the energy that has the same share of the electrons above it.

| Phase | Binding energy (eV) | In LAK (eV) | Height (b/eV per atom) | Made of |
| --- | --- | --- | --- | --- |
| K2GeF6 | 1.0 ± <0.1 | 1.0 | 265 | F p 75%, Ge d 20% |
| K2GeF6 | 3.4 ± <0.1 | 3.4 | 220 | Ge p 47%, F p 39%, F s 11% |
| K2GeF6 | 6.1 ± 0.1 | 6.0 | 167 | Ge s 63%, F s 21%, F p 13% |
| K2GeF6 | 9.0 ± 0.1 | 9.1 | 1490 | K p 99% |
| K2GeF6 | 20.0 ± 0.5 | 20.5 | 1010 | F s 65%, Ge d 35% |
| K2GeF6 | 21.3 ± 0.6 | 21.9 | 1280 | F s 98% |
| K2GeF6 | 22.3 ± 0.2 | 22.5 | 2320 | Ge d 83%, F s 16% |
| K2GeF6 | 23.3 ± 0.3 | 23.6 | 1190 | Ge d 80%, F s 20% |
| K2GeF6 | 26.2 ± 0.4 | 26.6 | 1250 | K s 100% |

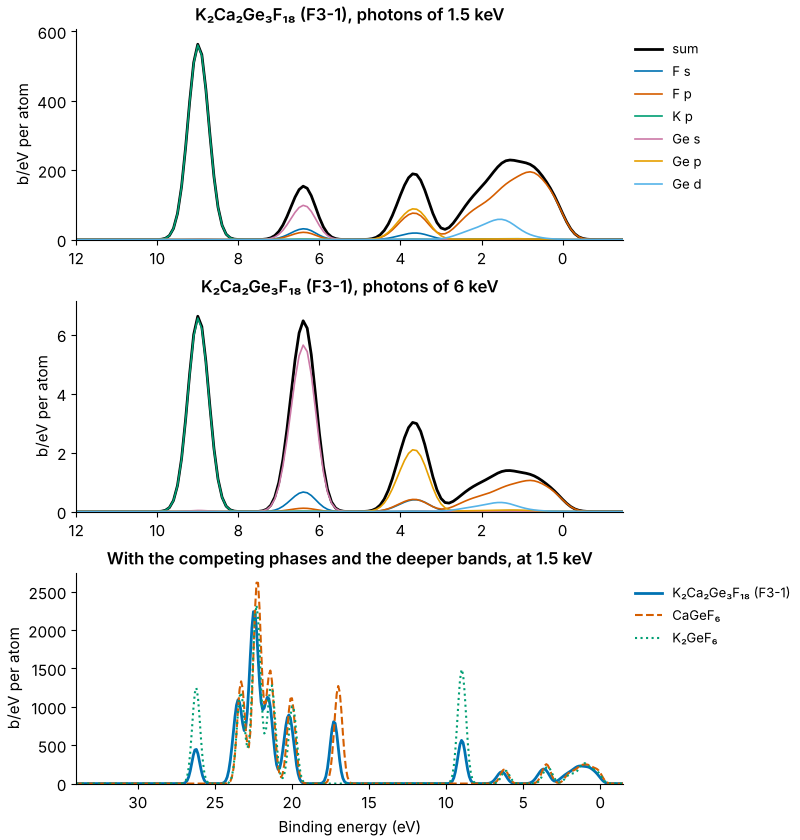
The valence photoemission of K2Ca2Ge3F18 (F3-1) in r²SCAN without spin–orbit coupling, by orbital at two photon energies, and beside its competing phases. Each crystal's energies are counted from its own valence top, or Fermi level if it has no gap, and lines are drawn 0.6 eV wide. The first two panels are scaled to the upper band, so a deeper peak may run off them.

Each is the whole time from the start to the converged result. Like runs can differ several times over from one machine to another.

```
```

## X-ray absorption at the K edges of K2Ca2Ge3F18, polymorph F3-1

At a K edge an X-ray lifts a 1s electron into the empty states that have p character at the same atom. The edge's place follows the atom's charge, and its shape the neighbours' arrangement, so it is a fingerprint of the site that needs no long-range order. An electron-loss spectrum at small angles has the same shape.

The hole pulls those states down, so it is put in. For each absorbing site a supercell is converged in r²SCAN at a cutoff of 450 eV, with the atoms held and one electron taken from that atom's 1s shell. With that density held, many more bands are found on a mesh at least as fine, and VASP sums the dipole transitions into the imaginary permittivity ε₂. It prints that multiplied by the factor CH_AMPLIFICATION, and the cross-section is σ = ωε₂V/c, with V the supercell's volume.

A transition's energy is the cost of making the hole, plus the empty level's own energy, which in a metal is counted from the Fermi level. That holds a constant of the absorber's PAW file, so only differences between crystals have meaning. The absorbing atom can have a fuller PAW file than the others, with its hole or without, so one supercell's energy and count of electrons can differ from one absorbing element to the next. The holes are made on sites that are picked to differ in the ground state's core levels and in neighbours, and each stands for the sites that are most like it in both. Quadrupole transitions, spin–orbit coupling, vibrations, multiplets and the hole's lifetime are left out.

Ordering of polymorph F3-1: F3-1, P21/c, 50 atoms, standing for orderings with 100% of the polymorph's weight at 300 K.

For reference, CaGeF6 and K2GeF6 are relaxed in the same way and put through the same calculation. They made up the lowest mixture of competing phases at 0 K in the learned potential of the structure search. DFT may favour another mixture, so a sample that split could hold other phases, with other spectra.

### K2Ca2Ge3F18, polymorph F3-1

Within 0.02 Å its space group is P21/c, and its cell of 50 atoms has these vectors in Å, which fix x, y and z: a₁ = (4.8329, 0.0000, -0.0160); a₂ = (0.0000, 9.2160, 0.0000); a₃ = (1.6438, 0.0000, 15.5594). Each atom's number in VASP's tables for this cell (a supercell has its own), its site and its fractional coordinates are:

(This output is printed above, under “NMR shieldings of K2Ca2Ge3F18, polymorph F3-1”.)

(This table is printed above, under “NMR shieldings of K2Ca2Ge3F18, polymorph F3-1”.)

Its holes are made in a supercell of 100 atoms, in which a hole's images lie at least 9.7 Å away. The electron leaves the cell, whose charge a uniform background cancels.

With this electronic permittivity, from r²SCAN for independent particles, the images' energy is 0.816 eV.

```
  frequency dependent      REAL DIELECTRIC FUNCTION (independent particle, no local field effects) density-density
     E(ev)        X           Y           Z
  ------------------------------------------------
    0.000000    2.042302    2.058581    2.045169
```

Only the diagonal is shown and used.

A hole in F3's 1s shell, on a 2×2×1 mesh. The settings with the hole are below, and then the last cycles without it and with it.

(This output is printed above, under “Core-level photoemission of K2Ca2Ge3F18, polymorph F3-1”.)

The transitions use 1140 bands on a 3×3×2 mesh, and are amplified 20000 times. These are VASP's rows round the strongest, with the energy in eV on its own scale and ε₂ along xx, yy and zz, cut of the off-diagonal columns, which aren't used:

```
    665.223989116309      0.003605071699      0.000912370241      0.006085075221
    665.247523572344      0.029658242466      0.007507226610      0.049999870115
    665.271058028379      0.166939834599      0.042262211050      0.281057211111
    665.294592484413      0.643716272332      0.162972966155      1.082281186798
    665.318126940448      1.691467198031      0.428235367779      2.840358747926
    665.341661396483      3.000667162798      0.759644254729      5.033534914382
    665.365195852517      3.557492003446      0.900525210741      5.962510922663
    665.388730308552      2.794082450335      0.707207238571      4.679790788418
    665.412264764587      1.444326990575      0.365537609580      2.417743014587
    665.435799220622      0.489198253410      0.123799456890      0.818517109163
    665.459333676656      0.108250519888      0.027393137474      0.181051177477
    665.482868132691      0.015619382198      0.003952436578      0.026114819703
    665.506402588726      0.001467541513      0.000371356924      0.002452926233
```

In the strongest row the mean of xx, yy and zz is 3.47, so before any further broadening σ = 665.4 eV × (3.47/20000) × 1387 Å³/(ħc = 1973.3 eV Å) = 8.12 Mb, as 1 Å² is 100 Mb. The table's scale differs from the bands' by a constant, and on theirs that row is at 1.98 eV.

With the PAW file's arbitrary constant, the hole changes the energy by (-986.393) − (-811.120) = -175.273 eV, and the lowest empty level is at 1.954 eV. So on the scale with that constant, which isn't the photon's energy, the transitions begin at -173.319 eV. This site stands for F3.

A hole in F4's 1s shell, on a 2×2×1 mesh. The settings with the hole are below, and then the last cycles without it and with it.

(This output is printed above, under “Core-level photoemission of K2Ca2Ge3F18, polymorph F3-1”.)

The transitions use 1140 bands on a 3×3×2 mesh, and are amplified 20000 times. These are VASP's rows round the strongest, with the energy in eV on its own scale and ε₂ along xx, yy and zz, cut of the off-diagonal columns, which aren't used:

```
    665.023789772044      0.001651883962      0.000624786788      0.007250688453
    665.047401831714      0.015180664869      0.005740518448      0.066546646347
    665.071013891383      0.092937924690      0.035133830703      0.406860596486
    665.094625951053      0.378575240258      0.143063407543      1.655153797964
    665.118238010722      1.022731121396      0.386335519589      4.466064350606
    665.141850070392      1.824334138947      0.688857766064      7.958021542828
    665.165462130061      2.138635880039      0.807215990313      9.320500613431
    665.189074189731      1.640466040658      0.618958112853      7.143849166997
    665.212686249400      0.820351410353      0.309423386908      3.570105108929
    665.236298309070      0.266666129335      0.100554300693      1.159871008668
    665.259910368739      0.056221171716      0.021194991613      0.244421352943
    665.283522428408      0.007674701968      0.002892782889      0.033352475910
    665.307134488078      0.000677474491      0.000255321456      0.002943142934
```

In the strongest row the mean of xx, yy and zz is 4.09, so before any further broadening σ = 665.2 eV × (4.09/20000) × 1387 Å³/(ħc = 1973.3 eV Å) = 9.56 Mb, as 1 Å² is 100 Mb. The table's scale differs from the bands' by a constant, and on theirs that row is at 1.78 eV.

With the PAW file's arbitrary constant, the hole changes the energy by (-986.007) − (-811.128) = -174.879 eV, and the lowest empty level is at 1.759 eV. So on the scale with that constant, which isn't the photon's energy, the transitions begin at -173.120 eV. This site stands for F4.

A hole in F5's 1s shell, on a 2×2×1 mesh. The settings with the hole are below, and then the last cycles without it and with it.

(This output is printed above, under “Core-level photoemission of K2Ca2Ge3F18, polymorph F3-1”.)

The transitions use 1140 bands on a 3×3×2 mesh, and are amplified 20000 times. These are VASP's rows round the strongest, with the energy in eV on its own scale and ε₂ along xx, yy and zz, cut of the off-diagonal columns, which aren't used:

```
    665.124083614651      0.000982566714      0.002167618512      0.001275796063
    665.147607945553      0.009641099549      0.021266475361      0.012512158557
    665.171132276456      0.064210445341      0.141607103567      0.083283871303
    665.194656607358      0.290947113580      0.641458492762      0.377139623228
    665.218180938260      0.894365294184      1.971152294368      1.158623629286
    665.241705269162      1.852614861427      4.081610944403      2.398701330602
    665.265229600064      2.564556105830      5.648122709004      3.318943043724
    665.288753930967      2.353755334469      5.182181672657      3.044944404485
    665.312278261869      1.423093119554      3.132300185239      1.840400236852
    665.335802592771      0.564101275011      1.241330312050      0.729327461590
    665.359326923673      0.146110625840      0.321465103005      0.188866442994
    665.382851254575      0.024672164623      0.054275194065      0.031886359678
    665.406375585477      0.002711599824      0.005964585279      0.003503984239
```

In the strongest row the mean of xx, yy and zz is 3.84, so before any further broadening σ = 665.3 eV × (3.84/20000) × 1387 Å³/(ħc = 1973.3 eV Å) = 8.98 Mb, as 1 Å² is 100 Mb. The table's scale differs from the bands' by a constant, and on theirs that row is at 1.88 eV.

With the PAW file's arbitrary constant, the hole changes the energy by (-986.457) − (-811.130) = -175.328 eV, and the lowest empty level is at 1.864 eV. So on the scale with that constant, which isn't the photon's energy, the transitions begin at -173.463 eV. This site stands for F1, F5, F9.

A hole in F7's 1s shell, on a 2×2×1 mesh. The settings with the hole are below, and then the last cycles without it and with it.

(This output is printed above, under “Core-level photoemission of K2Ca2Ge3F18, polymorph F3-1”.)

The transitions use 1140 bands on a 3×3×2 mesh, and are amplified 20000 times. These are VASP's rows round the strongest, with the energy in eV on its own scale and ε₂ along xx, yy and zz, cut of the off-diagonal columns, which aren't used:

```
    665.142927677454      0.001682031633      0.001660717649      0.000240035949
    665.166491088421      0.016850322317      0.016638729309      0.002404067847
    665.190054499387      0.114541658760      0.113111365314      0.016337278302
    665.213617910354      0.529735925540      0.523125527256      0.075534469855
    665.237181321321      1.662090617683      1.641259381350      0.236926559789
    665.260744732287      3.513163405463      3.468770293773      0.500660837754
    665.284308143254      4.959171832495      4.895863867278      0.706574394960
    665.307871554221      4.636756882323      4.576940047359      0.660517009624
    665.331434965188      2.852572579913      2.815420280699      0.406296248390
    665.354998376154      1.149164873568      1.134080748497      0.163658181452
    665.378561787121      0.302144012667      0.298155309323      0.043025805967
    665.402125198088      0.051732318695      0.051046964889      0.007366224772
    665.425688609054      0.005759051514      0.005682643478      0.000819990407
```

In the strongest row the mean of xx, yy and zz is 3.52, so before any further broadening σ = 665.3 eV × (3.52/20000) × 1387 Å³/(ħc = 1973.3 eV Å) = 8.23 Mb, as 1 Å² is 100 Mb. The table's scale differs from the bands' by a constant, and on theirs that row is at 1.90 eV.

With the PAW file's arbitrary constant, the hole changes the energy by (-986.263) − (-811.117) = -175.146 eV, and the lowest empty level is at 1.884 eV. So on the scale with that constant, which isn't the photon's energy, the transitions begin at -173.262 eV. This site stands for F2, F6, F7.

A hole in F8's 1s shell, on a 2×2×1 mesh. The settings with the hole are below, and then the last cycles without it and with it.

(This output is printed above, under “Core-level photoemission of K2Ca2Ge3F18, polymorph F3-1”.)

The transitions use 1140 bands on a 3×3×2 mesh, and are amplified 20000 times. These are VASP's rows round the strongest, with the energy in eV on its own scale and ε₂ along xx, yy and zz, cut of the off-diagonal columns, which aren't used:

```
    664.988530403832      0.000607155597      0.001831324267      0.001497530076
    665.012048527896      0.006265514226      0.018896973000      0.015439999159
    665.035566651960      0.043586708120      0.131444259026      0.107308228807
    665.059084776023      0.204539846804      0.616738606993      0.503096045036
    665.082602900087      0.645533973251      1.946106936854      1.586426520197
    665.106121024151      1.362559116852      4.106980214854      3.346065862673
    665.129639148215      1.910905901396      5.758740804716      4.689761801449
    665.153157272278      1.769583319654      5.331949073783      4.340738739435
    665.176675396342      1.076486575016      3.243088730396      2.639501828491
    665.200193520406      0.428493994606      1.290743632359      1.050289151141
    665.223711644470      0.111287285259      0.335193808598      0.272698415642
    665.247229768533      0.018820802808      0.056683107523      0.046106738192
    665.270747892597      0.002069650701      0.006232852493      0.005069028934
```

In the strongest row the mean of xx, yy and zz is 4.12, so before any further broadening σ = 665.1 eV × (4.12/20000) × 1387 Å³/(ħc = 1973.3 eV Å) = 9.63 Mb, as 1 Å² is 100 Mb. The table's scale differs from the bands' by a constant, and on theirs that row is at 1.75 eV.

With the PAW file's arbitrary constant, the hole changes the energy by (-986.582) − (-811.130) = -175.453 eV, and the lowest empty level is at 1.731 eV. So on the scale with that constant, which isn't the photon's energy, the transitions begin at -173.722 eV. This site stands for F8.

A hole in K1's 1s shell, on a 2×2×1 mesh. The settings with the hole are below, and then the last cycles without it and with it.

```
ENCUT = 450
LREAL = Auto
NBANDS = 352
ISMEAR = 0
SIGMA = 0.03
NELECT = 674.0
METAGGA = R2SCAN
ICORELEVEL = 2
CLNT = 2
CLN = 1
CLL = 0
CLZ = 1

       N       E                     dE             d eps       ncg     rms          rms(c)
DAV:   8    -0.813653643359E+03    0.20354E-03   -0.73762E-04  3255   0.219E-01    0.311E-02
DAV:   9    -0.813653639039E+03    0.43192E-05   -0.78179E-04  3435   0.927E-02
   1 F= -.81365364E+03 E0= -.81365364E+03  d E =-.174826E-12
the core state eigenenergies are
  73-  1s  -3553.3745  2s   -357.8897  2p   -284.8426

       N       E                     dE             d eps       ncg     rms          rms(c)
DAV:  16    -0.830200562651E+03    0.20221E-03   -0.16839E-03  3795   0.124E-01    0.880E-01
DAV:  17    -0.830200550423E+03    0.12228E-04   -0.23738E-04  2400   0.596E-02
   1 F= -.83020055E+03 E0= -.83020055E+03  d E =-.163995E-18
```

The transitions use 1140 bands on a 3×3×2 mesh, and are amplified 500000 times. These are VASP's rows round the strongest, with the energy in eV on its own scale and ε₂ along xx, yy and zz, cut of the off-diagonal columns, which aren't used:

```
   3530.612164095018      0.001990941922      0.003114426615      0.001705019274
   3530.636944631196      0.014660524266      0.023687399892      0.013026377066
   3530.661725167375      0.068038718420      0.116959525713      0.064934207780
   3530.686505703553      0.204849718059      0.392138276857      0.221528760392
   3530.711286239731      0.419608802505      0.938907503311      0.544058502780
   3530.736066775909      0.618488552329      1.646794587034      0.981523687469
   3530.760847312088      0.677358658001      2.080761740112      1.270784972233
   3530.785627848266      0.547315769855      1.834325947135      1.140816036063
   3530.810408384444      0.327296360544      1.130854535146      0.714496749531
   3530.835188920622      0.161407071013      0.538528515150      0.351304363980
   3530.859969456801      0.086141252615      0.248740095022      0.174563070915
   3530.884749992979      0.074845845825      0.135691729171      0.100886934904
   3530.909530529157      0.120414519838      0.108365099017      0.076432449524
```

In the strongest row the mean of xx, yy and zz is 1.34, so before any further broadening σ = 3530.8 eV × (1.34/500000) × 1387 Å³/(ħc = 1973.3 eV Å) = 0.666 Mb, as 1 Å² is 100 Mb. The table's scale differs from the bands' by a constant, and on theirs that row is at 6.55 eV.

With the PAW file's arbitrary constant, the hole changes the energy by (-830.201) − (-813.654) = -16.547 eV, and the lowest empty level is at 3.307 eV. So on the scale with that constant, which isn't the photon's energy, the transitions begin at -13.240 eV. This site stands for K1.

A hole in Ca1's 1s shell, on a 2×2×1 mesh. The settings with the hole are below, and then the last cycles without it and with it.

```
ENCUT = 450
LREAL = Auto
NBANDS = 352
ISMEAR = 0
SIGMA = 0.03
NELECT = 674.0
METAGGA = R2SCAN
ICORELEVEL = 2
CLNT = 3
CLN = 1
CLL = 0
CLZ = 1

       N       E                     dE             d eps       ncg     rms          rms(c)
DAV:   7    -0.816097839048E+03   -0.21371E-03   -0.36819E-04  2460   0.778E-02    0.250E-02
DAV:   8    -0.816097804146E+03    0.34902E-04   -0.11060E-04  1800   0.462E-02
   1 F= -.81609780E+03 E0= -.81609780E+03  d E =-.159182E-17
the core state eigenenergies are
  81-  1s  -3981.8584  2s   -418.6478  2p   -339.3865

       N       E                     dE             d eps       ncg     rms          rms(c)
DAV:  78    -0.857062053604E+03    0.11367E-03   -0.98010E-04  3660   0.969E-02    0.475E-02
DAV:  79    -0.857062019168E+03    0.34436E-04   -0.36520E-04  2640   0.811E-02
   1 F= -.85706202E+03 E0= -.85706202E+03  d E =-.610871E-33
```

The transitions use 1140 bands on a 3×3×2 mesh, and are amplified 600000 times. These are VASP's rows round the strongest, with the energy in eV on its own scale and ε₂ along xx, yy and zz, cut of the off-diagonal columns, which aren't used:

```
   3959.881960299487      0.218823050185      0.305921225256      0.594893898815
   3959.907390960211      0.227807793780      0.408506803740      0.679234997569
   3959.932821620935      0.254521275180      0.492173392607      0.775473755774
   3959.958252281659      0.305938797026      0.507494762313      0.843270627345
   3959.983682942383      0.348729299804      0.473556474985      0.872790239915
   3960.009113603107      0.359454898487      0.432940112894      0.920101997969
   3960.034544263831      0.342705297451      0.399008356595      0.995179298502
   3960.059974924555      0.302623986387      0.377407775481      1.031156878962
   3960.085405585279      0.248764446006      0.389106293332      1.006737916651
   3960.110836246003      0.221044223529      0.416572326423      0.957779907548
   3960.136266906728      0.236979204031      0.407272750690      0.921787555996
   3960.161697567451      0.255729724558      0.360481772399      0.935936461009
   3960.187128228175      0.241938816443      0.316886199056      0.959838831286
```

In the strongest row the mean of xx, yy and zz is 0.579, so before any further broadening σ = 3960.0 eV × (0.579/600000) × 1387 Å³/(ħc = 1973.3 eV Å) = 0.268 Mb, as 1 Å² is 100 Mb. The table's scale differs from the bands' by a constant, and on theirs that row is at 12.89 eV.

With the PAW file's arbitrary constant, the hole changes the energy by (-857.062) − (-816.098) = -40.964 eV, and the lowest empty level is at 0.028 eV. So on the scale with that constant, which isn't the photon's energy, the transitions begin at -40.937 eV. This site stands for Ca1.

A hole in Ge1's 1s shell, on a 2×2×1 mesh. The settings with the hole are below, and then the last cycles without it and with it.

```
ENCUT = 450
LREAL = Auto
NBANDS = 351
ISMEAR = 0
SIGMA = 0.03
METAGGA = R2SCAN
ICORELEVEL = 2
CLNT = 4
CLN = 1
CLL = 0
CLZ = 1
NELECT = 672.0

       N       E                     dE             d eps       ncg     rms          rms(c)
DAV:   7    -0.811151154928E+03   -0.21728E-03   -0.21690E-04  2145   0.411E-02    0.328E-02
DAV:   8    -0.811151139865E+03    0.15063E-04   -0.54304E-05  1800   0.353E-02
   1 F= -.81115114E+03 E0= -.81115114E+03  d E =-.158703E-28
the core state eigenenergies are
  89-  1s -11024.7797  2s  -1389.9551  2p  -1218.2210  3s   -174.0955  3p   -120.4467
       3d    -32.0039

       N       E                     dE             d eps       ncg     rms          rms(c)
DAV:  15    -0.483711324283E+03    0.19866E-03   -0.20910E-04  2130   0.102E-01    0.487E-02
DAV:  16    -0.483711276876E+03    0.47406E-04   -0.61892E-04  3210   0.831E-02
   1 F= -.48371128E+03 E0= -.48371128E+03  d E =-.111090E-27
```

The transitions use 1140 bands on a 3×3×2 mesh, and are amplified 5e+06 times. These are VASP's rows round the strongest, with the energy in eV on its own scale and ε₂ along xx, yy and zz, cut of the off-diagonal columns, which aren't used:

```
  10965.165826326915      3.277369533730      2.473580621030      1.786141678400
  10965.190302923991      4.211464122051      2.327247523975      2.346075885443
  10965.214779521069      6.298134020620      2.656718828691      3.520987178814
  10965.239256118148      8.685520170169      3.403380964598      5.252264559856
  10965.263732715226     11.195845898364      4.305943553631      7.568748335283
  10965.288209312303     13.598742261098      4.981253418747      9.993005444007
  10965.312685909381     13.708192388980      4.695222757467     10.577052957692
  10965.337162506459     10.282666931380      3.258827858272      8.272467242589
  10965.361639103536      5.758038923358      1.635660149039      4.919506258431
  10965.386115700614      2.753445078603      0.654979237095      2.523597721103
  10965.410592297692      1.385820011836      0.254673099042      1.257439386557
  10965.435068894771      0.735301581218      0.103161982378      0.584579343080
  10965.459545491847      0.327326045656      0.036943445305      0.219783183817
```

In the strongest row the mean of xx, yy and zz is 9.66, so before any further broadening σ = 10965.3 eV × (9.66/5e+06) × 1387 Å³/(ħc = 1973.3 eV Å) = 1.49 Mb, as 1 Å² is 100 Mb. The table's scale differs from the bands' by a constant, and on theirs that row is at 5.41 eV.

With the PAW file's arbitrary constant, the hole changes the energy by (-483.711) − (-811.151) = 327.440 eV, and the lowest empty level is at -0.637 eV. So on the scale with that constant, which isn't the photon's energy, the transitions begin at 326.803 eV. This site stands for Ge1.

A hole in Ge2's 1s shell, on a 2×2×1 mesh. The settings with the hole are below, and then the last cycles without it and with it.

```
ENCUT = 450
LREAL = Auto
NBANDS = 351
ISMEAR = 0
SIGMA = 0.03
METAGGA = R2SCAN
ICORELEVEL = 2
CLNT = 4
CLN = 1
CLL = 0
CLZ = 1
NELECT = 672.0

       N       E                     dE             d eps       ncg     rms          rms(c)
DAV:   7    -0.811150056406E+03   -0.21956E-03   -0.20859E-04  2040   0.411E-02    0.330E-02
DAV:   8    -0.811150043734E+03    0.12672E-04   -0.59694E-05  1800   0.371E-02
   1 F= -.81115004E+03 E0= -.81115004E+03  d E =-.143888E-11
the core state eigenenergies are
  89-  1s -11024.6034  2s  -1389.7656  2p  -1218.0339  3s   -173.8580  3p   -120.2070
       3d    -31.7553

       N       E                     dE             d eps       ncg     rms          rms(c)
DAV:  16    -0.483819674093E+03    0.15444E-03   -0.65969E-04  3330   0.122E-01    0.276E-02
DAV:  17    -0.483819705470E+03   -0.31378E-04   -0.37867E-04  2370   0.570E-02
   1 F= -.48381971E+03 E0= -.48381971E+03  d E =-.611784E-20
```

The transitions use 1140 bands on a 3×3×2 mesh, and are amplified 5e+06 times. These are VASP's rows round the strongest, with the energy in eV on its own scale and ε₂ along xx, yy and zz, cut of the off-diagonal columns, which aren't used:

```
  10964.873244570197      4.974519858826      0.216019818258      5.277817271905
  10964.897714120438      9.658563018455      0.246693810778      8.963611670175
  10964.922183670678     14.358135030330      0.470262081998     12.222403032576
  10964.946653220919     15.678401383628      1.397299227816     12.784784509722
  10964.971122771160     14.434015548667      3.862006394993     12.255745021000
  10964.995592321398     14.693070589640      7.562464810798     13.591422253696
  10965.020061871639     17.082068198074      9.956285174023     15.260867628663
  10965.044531421880     18.134613251247      8.978922230264     13.673183300107
  10965.069000972120     15.428982304805      5.840456390855      9.279618886290
  10965.093470522361      9.961604813106      2.928501864616      5.053111306349
  10965.117940072601      4.697630896822      1.212670723005      2.360695735527
  10965.142409622842      1.686304190558      0.624494112727      1.114130576743
  10965.166879173083      0.816177495594      1.111953561969      1.012659416036
```

In the strongest row the mean of xx, yy and zz is 14.1, so before any further broadening σ = 10965.0 eV × (14.1/5e+06) × 1387 Å³/(ħc = 1973.3 eV Å) = 2.17 Mb, as 1 Å² is 100 Mb. The table's scale differs from the bands' by a constant, and on theirs that row is at 5.11 eV.

With the PAW file's arbitrary constant, the hole changes the energy by (-483.820) − (-811.150) = 327.330 eV, and the lowest empty level is at -0.527 eV. So on the scale with that constant, which isn't the photon's energy, the transitions begin at 326.803 eV. This site stands for Ge2.

### CaGeF6, a competing phase

Within 0.02 Å its space group is R-3, and its cell of 8 atoms has these vectors in Å, which fix x, y and z: a₁ = (-5.0789, 0.0000, 0.0000); a₂ = (2.5394, -4.3984, 0.0000); a₃ = (2.5394, 1.4661, 4.7479). Each atom's number in VASP's tables for this cell (a supercell has its own), its site and its fractional coordinates are:

```
  1 F1    0.14262 0.42864 0.27921
  2 F1    0.56524 0.13660 0.27921
  3 F1    0.14943 0.28603 0.72079
  4 F1    0.43476 0.86340 0.72079
  5 F1    0.85738 0.57136 0.72079
  6 F1    0.85057 0.71397 0.27921
  7 Ca1   0.00000 0.00000 0.00000
  8 Ge1   0.00000 0.50000 0.50000
```

(This table is printed above, under “NMR shieldings of K2Ca2Ge3F18, polymorph F3-1”.)

Its holes are made in a supercell of 48 atoms, in which a hole's images lie at least 9.1 Å away. The electron leaves the cell, whose charge a uniform background cancels.

With this electronic permittivity, from r²SCAN for independent particles, the images' energy is 1.161 eV.

(This output is printed above, under “Core-level photoemission of K2Ca2Ge3F18, polymorph F3-1”.)

A hole in F1's 1s shell, on a 2×2×2 mesh. The settings with the hole are below, and then the last cycles without it and with it.

(This output is printed above, under “Core-level photoemission of K2Ca2Ge3F18, polymorph F3-1”.)

The transitions use 528 bands on a 4×3×3 mesh, and are amplified 20000 times. These are VASP's rows round the strongest, with the energy in eV on its own scale and ε₂ along xx, yy and zz, cut of the off-diagonal columns, which aren't used:

```
    666.531409944797      0.128413400661      0.000342592326      0.063279195831
    666.554735470128      0.536712259829      0.001428338387      0.264858914499
    666.578060995459      1.810463471103      0.004797960521      0.894784189573
    666.601386520790      4.841886646565      0.012763485921      2.395858015858
    666.624712046121      9.781011154294      0.025639222047      4.843636778693
    666.648037571452     14.278367812850      0.037230175760      7.074198244773
    666.671363096783     14.607897746289      0.037910173773      7.239646619071
    666.694688622114     10.257954040509      0.026514288400      5.084806773307
    666.718014147445      4.871366031700      0.012549007451      2.415019011902
    666.741339672776      1.547772405316      0.003976062585      0.767389294967
    666.764665198107      0.326537750099      0.000836888510      0.161908516595
    666.787990723438      0.045502746513      0.000116390521      0.022562840279
    666.811316248769      0.004172836320      0.000010655668      0.002069195184
```

In the strongest row the mean of xx, yy and zz is 7.3, so before any further broadening σ = 666.7 eV × (7.3/20000) × 636 Å³/(ħc = 1973.3 eV Å) = 7.84 Mb, as 1 Å² is 100 Mb. The table's scale differs from the bands' by a constant, and on theirs that row is at 3.29 eV.

With the PAW file's arbitrary constant, the hole changes the energy by (-570.463) − (-394.259) = -176.204 eV, and the lowest empty level is at 3.214 eV. So on the scale with that constant, which isn't the photon's energy, the transitions begin at -172.990 eV. This site stands for F1.

A hole in Ca1's 1s shell, on a 2×2×2 mesh. The settings with the hole are below, and then the last cycles without it and with it.

```
ENCUT = 450
LREAL = Auto
NBANDS = 171
ISMEAR = 0
SIGMA = 0.03
NELECT = 326.0
METAGGA = R2SCAN
ICORELEVEL = 2
CLNT = 2
CLN = 1
CLL = 0
CLZ = 1

       N       E                     dE             d eps       ncg     rms          rms(c)
DAV:   7    -0.399245793573E+03   -0.56530E-04   -0.10099E-04  1808   0.570E-02    0.172E-02
DAV:   8    -0.399245797311E+03   -0.37382E-05   -0.40084E-05  1632   0.379E-02
   1 F= -.39924580E+03 E0= -.39924580E+03  d E =-.388085E-26
the core state eigenenergies are
  37-  1s  -3981.0675  2s   -417.8674  2p   -338.6049

       N       E                     dE             d eps       ncg     rms          rms(c)
DAV:  14    -0.441252287352E+03   -0.56830E-04   -0.38767E-04  2944   0.776E-02    0.587E-02
DAV:  15    -0.441252245124E+03    0.42228E-04   -0.49374E-05  1632   0.457E-02
   1 F= -.44125225E+03 E0= -.44125225E+03  d E =-.304319E-11
```

The transitions use 528 bands on a 4×3×3 mesh, and are amplified 600000 times. These are VASP's rows round the strongest, with the energy in eV on its own scale and ε₂ along xx, yy and zz, cut of the off-diagonal columns, which aren't used:

```
   3956.960740828508      0.501886330344      0.507325005988      0.720026101401
   3956.986106318014      0.502010122222      0.559213480791      0.782632028632
   3957.011471807521      0.583852230025      0.563534694750      0.847673056239
   3957.036837297027      0.697318151621      0.514278109239      1.022630205643
   3957.062202786534      0.750343208129      0.469722397469      1.344072452917
   3957.087568276040      0.745015690363      0.490501359253      1.665619122666
   3957.112933765547      0.726775336867      0.574857577211      1.775298205684
   3957.138299255053      0.701154792409      0.660493938366      1.700777947169
   3957.163664744560      0.667323199658      0.683674491926      1.673593814021
   3957.189030234066      0.617814989458      0.633532016089      1.736862413905
   3957.214395723573      0.530895529145      0.546500547593      1.746295151998
   3957.239761213079      0.400966158578      0.445285103171      1.673500109560
   3957.265126702586      0.263910883330      0.337946856650      1.606430285605
```

In the strongest row the mean of xx, yy and zz is 1.03, so before any further broadening σ = 3957.1 eV × (1.03/600000) × 636 Å³/(ħc = 1973.3 eV Å) = 0.218 Mb, as 1 Å² is 100 Mb. The table's scale differs from the bands' by a constant, and on theirs that row is at 9.97 eV.

With the PAW file's arbitrary constant, the hole changes the energy by (-441.252) − (-399.246) = -42.006 eV, and the lowest empty level is at 1.294 eV. So on the scale with that constant, which isn't the photon's energy, the transitions begin at -40.712 eV. This site stands for Ca1.

A hole in Ge1's 1s shell, on a 2×2×2 mesh. The settings with the hole are below, and then the last cycles without it and with it.

```
ENCUT = 450
LREAL = Auto
NBANDS = 170
ISMEAR = 0
SIGMA = 0.03
METAGGA = R2SCAN
ICORELEVEL = 2
CLNT = 3
CLN = 1
CLL = 0
CLZ = 1
NELECT = 324.0

       N       E                     dE             d eps       ncg     rms          rms(c)
DAV:   7    -0.394289795606E+03   -0.74985E-04   -0.43018E-05  1600   0.305E-02    0.133E-02
DAV:   8    -0.394289794235E+03    0.13709E-05   -0.21485E-05  1600   0.265E-02
   1 F= -.39428979E+03 E0= -.39428979E+03  d E =-.120818E-26
the core state eigenenergies are
  43-  1s -11024.0269  2s  -1389.1836  2p  -1217.4525  3s   -173.2715  3p   -119.6200
       3d    -31.1661

       N       E                     dE             d eps       ncg     rms          rms(c)
DAV:  11    -0.678734711327E+02    0.26414E-03   -0.12380E-03  3432   0.141E-01    0.486E-02
DAV:  12    -0.678734694879E+02    0.16448E-05   -0.30680E-04  2888   0.893E-02
   1 F= -.67873469E+02 E0= -.67873469E+02  d E =-.429007E-30
```

The transitions use 528 bands on a 4×3×3 mesh, and are amplified 5e+06 times. These are VASP's rows round the strongest, with the energy in eV on its own scale and ε₂ along xx, yy and zz, cut of the off-diagonal columns, which aren't used:

```
  10966.267272398258      0.158070734104      0.092489186812      0.001528274792
  10966.291709927395      1.013781251452      0.721064001081      0.010859311529
  10966.316147456530      4.424786637381      3.797790354602      0.054216751659
  10966.340584985666     13.759747851665     13.676160996198      0.200718966087
  10966.365022514803     31.839049306900     34.194802665869      0.577011797524
  10966.389460043938     55.953914826129     60.599585069696      1.320732439022
  10966.413897573075     74.314949118249     78.102083036233      2.511879127048
  10966.438335102210     74.120901528322     75.316816835692      4.641889438876
  10966.462772631347     56.434751785528     55.907866214066     10.306025979929
  10966.487210160481     34.052698840056     32.742967676479     25.255783622000
  10966.511647689618     17.031226728361     15.443065846677     52.993429103824
  10966.536085218755      7.925909008287      6.205106027986     82.980558370073
  10966.560522747890      4.319232639818      2.519321716516     91.964189194796
```

In the strongest row the mean of xx, yy and zz is 51.6, so before any further broadening σ = 10966.4 eV × (51.6/5e+06) × 636 Å³/(ħc = 1973.3 eV Å) = 3.65 Mb, as 1 Å² is 100 Mb. The table's scale differs from the bands' by a constant, and on theirs that row is at 6.51 eV.

With the PAW file's arbitrary constant, the hole changes the energy by (-67.873) − (-394.290) = 326.416 eV, and the lowest empty level is at 0.789 eV. So on the scale with that constant, which isn't the photon's energy, the transitions begin at 327.205 eV. This site stands for Ge1.

### K2GeF6, a competing phase

Within 0.02 Å its space group is P-3m1, and its cell of 9 atoms has these vectors in Å, which fix x, y and z: a₁ = (0.0000, 0.0000, 4.5528); a₂ = (5.5619, 0.0000, 0.0000); a₃ = (-2.7809, 4.8167, 0.0000). Each atom's number in VASP's tables for this cell (a supercell has its own), its site and its fractional coordinates are:

(This output is printed above, under “NMR shieldings of K2Ca2Ge3F18, polymorph F3-1”.)

(This table is printed above, under “NMR shieldings of K2Ca2Ge3F18, polymorph F3-1”.)

Its holes are made in a supercell of 54 atoms, in which a hole's images lie at least 9.6 Å away. The electron leaves the cell, whose charge a uniform background cancels.

With this electronic permittivity, from r²SCAN for independent particles, the images' energy is 1.086 eV.

(This output is printed above, under “Core-level photoemission of K2Ca2Ge3F18, polymorph F3-1”.)

A hole in F1's 1s shell, on a 2×2×2 mesh. The settings with the hole are below, and then the last cycles without it and with it.

(This output is printed above, under “Core-level photoemission of K2Ca2Ge3F18, polymorph F3-1”.)

The transitions use 592 bands on a 3×3×3 mesh, and are amplified 20000 times. These are VASP's rows round the strongest, with the energy in eV on its own scale and ε₂ along xx, yy and zz, cut of the off-diagonal columns, which aren't used:

```
    665.074377422268      0.055491581037      0.018499278017      0.031739882988
    665.097595752452      0.251809658345      0.083953737499      0.143874135677
    665.120814082636      0.900129498635      0.300134059664      0.513227443561
    665.144032412820      2.589487285932      0.863492480152      1.472638713569
    665.167250743004      5.794782786673      1.932433239683      3.288014825405
    665.190469073188      9.551040679614      3.185165583813      5.410562405857
    665.213687403371     11.117331177997      3.707584674731      6.290986483715
    665.236905733555      8.918834509277      2.974439391821      5.043016445377
    665.260124063739      4.866585565534      1.623028388405      2.750033398196
    665.283342393923      1.791857148923      0.597597490756      1.011990807443
    665.306560724107      0.442647880674      0.147627348822      0.249863610563
    665.329779054290      0.073012256150      0.024350454808      0.041192697809
    665.352997384474      0.008006312638      0.002670218629      0.004514894411
```

In the strongest row the mean of xx, yy and zz is 7.04, so before any further broadening σ = 665.2 eV × (7.04/20000) × 732 Å³/(ħc = 1973.3 eV Å) = 8.68 Mb, as 1 Å² is 100 Mb. The table's scale differs from the bands' by a constant, and on theirs that row is at 1.83 eV.

With the PAW file's arbitrary constant, the hole changes the energy by (-602.120) − (-427.169) = -174.951 eV, and the lowest empty level is at 1.768 eV. So on the scale with that constant, which isn't the photon's energy, the transitions begin at -173.182 eV. This site stands for F1.

A hole in K1's 1s shell, on a 2×2×2 mesh. The settings with the hole are below, and then the last cycles without it and with it.

```
ENCUT = 450
LREAL = Auto
NBANDS = 190
ISMEAR = 0
SIGMA = 0.03
NELECT = 362.0
METAGGA = R2SCAN
ICORELEVEL = 2
CLNT = 2
CLN = 1
CLL = 0
CLZ = 1

       N       E                     dE             d eps       ncg     rms          rms(c)
DAV:   8    -0.429697921632E+03   -0.12935E-03   -0.40880E-04  1688   0.100E-01    0.428E-02
DAV:   9    -0.429697880913E+03    0.40719E-04   -0.13882E-04  1040   0.693E-02
   1 F= -.42969788E+03 E0= -.42969788E+03  d E =-.577208E-24
the core state eigenenergies are
  37-  1s  -3554.0221  2s   -358.5400  2p   -285.4926

       N       E                     dE             d eps       ncg     rms          rms(c)
DAV:  22    -0.446043509254E+03    0.12017E-03   -0.23094E-04  1328   0.743E-02    0.481E-02
DAV:  23    -0.446043491104E+03    0.18150E-04   -0.11348E-04  1048   0.381E-02
   1 F= -.44604349E+03 E0= -.44604349E+03  d E =-.877516E-20
```

The transitions use 608 bands on a 3×3×3 mesh, and are amplified 500000 times. These are VASP's rows round the strongest, with the energy in eV on its own scale and ε₂ along xx, yy and zz, cut of the off-diagonal columns, which aren't used:

```
   3531.693007168419      1.325069237299      1.325069237275      2.693683101239
   3531.717730875703      1.688328571124      1.688328571093      2.022331105406
   3531.742454582987      1.774611110317      1.774611110284      1.353719762784
   3531.767178290271      1.697529775212      1.697529775181      1.113116953219
   3531.791901997555      1.675405432961      1.675405432930      1.169158954445
   3531.816625704839      1.871933462929      1.871933462895      1.198843786942
   3531.841349412124      2.183648021711      2.183648021671      1.121495268012
   3531.866073119408      2.116320886763      2.116320886724      0.938782077553
   3531.890796826692      1.457498682789      1.457498682762      0.625277703661
   3531.915520533976      0.669382842026      0.669382842014      0.294506727153
   3531.940244241260      0.206643524739      0.206643524735      0.109711267498
   3531.964967948544      0.082969636282      0.082969636281      0.131149515231
   3531.989691655828      0.168822530218      0.168822530215      0.400449628371
```

In the strongest row the mean of xx, yy and zz is 1.83, so before any further broadening σ = 3531.8 eV × (1.83/500000) × 732 Å³/(ħc = 1973.3 eV Å) = 0.479 Mb, as 1 Å² is 100 Mb. The table's scale differs from the bands' by a constant, and on theirs that row is at 7.63 eV.

With the PAW file's arbitrary constant, the hole changes the energy by (-446.043) − (-429.698) = -16.346 eV, and the lowest empty level is at 3.251 eV. So on the scale with that constant, which isn't the photon's energy, the transitions begin at -13.095 eV. This site stands for K1.

A hole in Ge1's 1s shell, on a 2×2×2 mesh. The settings with the hole are below, and then the last cycles without it and with it.

```
ENCUT = 450
LREAL = Auto
NBANDS = 189
ISMEAR = 0
SIGMA = 0.03
METAGGA = R2SCAN
ICORELEVEL = 2
CLNT = 3
CLN = 1
CLL = 0
CLZ = 1
NELECT = 360.0

       N       E                     dE             d eps       ncg     rms          rms(c)
DAV:   7    -0.427189306285E+03   -0.97162E-04   -0.18858E-05   856   0.131E-02    0.101E-02
DAV:   8    -0.427189325846E+03   -0.19561E-04   -0.17418E-05   864   0.121E-02
   1 F= -.42718933E+03 E0= -.42718933E+03  d E =-.497770E-12
the core state eigenenergies are
  49-  1s -11025.2054  2s  -1390.3831  2p  -1218.6491  3s   -174.5113  3p   -120.8621
       3d    -32.4193

       N       E                     dE             d eps       ncg     rms          rms(c)
DAV:  12    -0.996025485975E+02    0.39381E-04   -0.57734E-04  1544   0.781E-02    0.312E-02
DAV:  13    -0.996025310496E+02    0.17548E-04   -0.20538E-04  1248   0.603E-02
   1 F= -.99602531E+02 E0= -.99602531E+02  d E =-.276197E-18
```

The transitions use 592 bands on a 3×3×3 mesh, and are amplified 5e+06 times. These are VASP's rows round the strongest, with the energy in eV on its own scale and ε₂ along xx, yy and zz, cut of the off-diagonal columns, which aren't used:

```
  10964.980130147567      0.316386397374      0.316386397368      0.290398099699
  10965.004557012408      2.146913687754      2.146913687714      0.054284221433
  10965.028983877248      9.243693873750      9.243693873580      0.011426815941
  10965.053410742088     25.781785087988     25.781785087514      0.002308769647
  10965.077837606928     48.760421697723     48.760421696827      0.001311641143
  10965.102264471769     67.514515687689     67.514515686448      0.002149814727
  10965.126691336609     73.313029657454     73.313029656107      0.003112386386
  10965.151118201449     61.795292782714     61.795292781579      0.003159434549
  10965.175545066289     37.410863204397     37.410863203709      0.002106096266
  10965.199971931130     15.136090676393     15.136090676115      0.000895345813
  10965.224398795970      3.932775878380      3.932775878308      0.000239794266
  10965.248825660810      0.644766462999      0.644766462987      0.000040256509
  10965.273252525652      0.066222758983      0.066222758982      0.000004226713
```

In the strongest row the mean of xx, yy and zz is 48.9, so before any further broadening σ = 10965.1 eV × (48.9/5e+06) × 732 Å³/(ħc = 1973.3 eV Å) = 3.98 Mb, as 1 Å² is 100 Mb. The table's scale differs from the bands' by a constant, and on theirs that row is at 5.22 eV.

With the PAW file's arbitrary constant, the hole changes the energy by (-99.603) − (-427.189) = 327.587 eV, and the lowest empty level is at -0.575 eV. So on the scale with that constant, which isn't the photon's energy, the transitions begin at 327.012 eV. This site stands for Ge1.

### The spectra

Each is the mean over directions and sites, broadened by a Gaussian of 0.7 eV and a Lorentzian of 0.4 eV. Energies are counted from where the reference's curve first reaches half its greatest height. Two crystals' maxima need not be the same features. So the reference's whole curve is moved, in steps of 0.01 eV up to 4 either way, and scaled, until it fits the other best by least squares, leaving out the last 4 eV. The misfit is the root mean square of what is left, as a share of the curve's own, and the shift is given only where that is under 15%. Transitions are kept up to 20 eV above the lowest empty level, or until bands run out, so an edge with weak low states ends soon after its main peak. A charged cell's images would raise a tightly bound final state by their energy and lower a free one by as much, so they aren't corrected for. The error bar is the largest of the difference between two crystals' image energies, the fit's own uncertainty, taken as half the range of shifts whose misfit is within a tenth of the best, and the spectra's step of 0.05 eV. In F3-1 these sites' edges stand in for their element's other sites: F3, F4, F5, F7 and F8 (of 9 sites).

#### F

The curves' zero, the half height of CaGeF6's, lies at -173.28 eV on the scale with the file's constant. The cross-sections are in Mb per atom.

| Energy (eV) | K2Ca2Ge3F18 (F3-1) | CaGeF6 | K2GeF6 |
| --- | --- | --- | --- |
| -3.45 | 0.00494 | 0.00369 | 0.00437 |
| -3.20 | 0.00584 | 0.00428 | 0.00509 |
| -2.95 | 0.00699 | 0.00504 | 0.006 |
| -2.70 | 0.00854 | 0.00595 | 0.00713 |
| -2.45 | 0.0106 | 0.00708 | 0.0086 |
| -2.20 | 0.0136 | 0.00906 | 0.0106 |
| -1.95 | 0.018 | 0.0113 | 0.0133 |
| -1.70 | 0.0249 | 0.0143 | 0.0174 |
| -1.45 | 0.0375 | 0.0188 | 0.0239 |
| -1.20 | 0.0637 | 0.0259 | 0.0351 |
| -0.95 | 0.124 | 0.0386 | 0.0577 |
| -0.70 | 0.249 | 0.0649 | 0.113 |
| -0.45 | 0.44 | 0.129 | 0.245 |
| -0.20 | 0.613 | 0.278 | 0.48 |
| +0.05 | 0.628 | 0.513 | 0.697 |
| +0.30 | 0.464 | 0.678 | 0.681 |
| +0.55 | 0.262 | 0.6 | 0.452 |
| +0.80 | 0.134 | 0.368 | 0.23 |
| +1.05 | 0.0787 | 0.183 | 0.114 |
| +1.30 | 0.0627 | 0.0975 | 0.0702 |
| +1.55 | 0.0672 | 0.0694 | 0.0587 |
| +1.80 | 0.085 | 0.0683 | 0.0645 |
| +2.05 | 0.108 | 0.0826 | 0.0803 |
| +2.30 | 0.132 | 0.105 | 0.0953 |
| +2.55 | 0.159 | 0.129 | 0.101 |
| +2.80 | 0.196 | 0.157 | 0.0957 |
| +3.05 | 0.244 | 0.203 | 0.0858 |
| +3.30 | 0.307 | 0.288 | 0.0791 |
| +3.55 | 0.384 | 0.387 | 0.0847 |
| +3.80 | 0.464 | 0.421 | 0.114 |
| +4.05 | 0.54 | 0.391 | 0.182 |
| +4.30 | 0.608 | 0.387 | 0.31 |
| +4.55 | 0.661 | 0.441 | 0.532 |
| +4.80 | 0.693 | 0.521 | 0.867 |
| +5.05 | 0.69 | 0.609 | 1.17 |
| +5.30 | 0.645 | 0.725 | 1.22 |
| +5.55 | 0.591 | 0.827 | 1.07 |
| +5.80 | 0.566 | 0.806 | 0.941 |
| +6.05 | 0.583 | 0.672 | 0.892 |
| +6.30 | 0.628 | 0.553 | 0.842 |
| +6.55 | 0.667 | 0.515 | 0.756 |
| +6.80 | 0.666 | 0.532 | 0.662 |
| +7.05 | 0.632 | 0.572 | 0.594 |
| +7.30 | 0.59 | 0.613 | 0.554 |
| +7.55 | 0.547 | 0.624 | 0.522 |
| +7.80 | 0.501 | 0.591 | 0.489 |
| +8.05 | 0.453 | 0.536 | 0.466 |
| +8.30 | 0.414 | 0.489 | 0.457 |
| +8.55 | 0.389 | 0.457 | 0.449 |
| +8.80 | 0.377 | 0.436 | 0.426 |
| +9.05 | 0.377 | 0.428 | 0.388 |
| +9.30 | 0.389 | 0.433 | 0.352 |
| +9.55 | 0.407 | 0.448 | 0.333 |
| +9.80 | 0.426 | 0.463 | 0.334 |
| +10.05 | 0.441 | 0.472 | 0.342 |
| +10.30 | 0.445 | 0.472 | 0.336 |
| +10.55 | 0.435 | 0.455 | 0.309 |
| +10.80 | 0.411 | 0.42 | 0.276 |
| +11.05 | 0.384 | 0.382 | 0.258 |
| +11.30 | 0.362 | 0.355 | 0.263 |
| +11.55 | 0.341 | 0.333 | 0.279 |
| +11.80 | 0.318 | 0.307 | 0.279 |
| +12.05 | 0.294 | 0.282 | 0.257 |
| +12.30 | 0.272 | 0.265 | 0.224 |
| +12.55 | 0.253 | 0.253 | 0.188 |
| +12.80 | 0.239 | 0.235 | 0.16 |
| +13.05 | 0.23 | 0.21 | 0.15 |
| +13.30 | 0.225 | 0.186 | 0.168 |
| +13.55 | 0.222 | 0.173 | 0.209 |
| +13.80 | 0.217 | 0.17 | 0.253 |
| +14.05 | 0.211 | 0.174 | 0.274 |
| +14.30 | 0.206 | 0.175 | 0.269 |
| +14.55 | 0.201 | 0.173 | 0.252 |
| +14.80 | 0.195 | 0.174 | 0.237 |
| +15.05 | 0.188 | 0.181 | 0.225 |
| +15.30 | 0.183 | 0.188 | 0.215 |
| +15.55 | 0.183 | 0.191 | 0.208 |
| +15.80 | 0.186 | 0.192 | 0.198 |
| +16.05 | 0.193 | 0.199 | 0.181 |
| +16.30 | 0.201 | 0.215 | 0.163 |
| +16.55 | 0.207 | 0.231 | 0.153 |
| +16.80 | 0.213 | 0.241 | 0.153 |
| +17.05 | 0.222 | 0.243 | 0.158 |
| +17.30 | 0.232 | 0.243 | 0.166 |
| +17.55 | 0.242 | 0.24 | 0.179 |
| +17.80 | 0.25 | 0.234 | 0.197 |
| +18.05 | 0.254 | 0.224 | 0.211 |
| +18.30 | 0.255 | 0.213 | 0.221 |
| +18.55 |  | 0.205 | 0.23 |
| +18.80 |  | 0.198 | 0.237 |
| +19.05 |  | 0.184 |  |

#### K

The curves' zero, the half height of K2GeF6's, lies at -9.22 eV on the scale with the file's constant. The cross-sections are in Mb per atom.

| Energy (eV) | K2Ca2Ge3F18 (F3-1) | K2GeF6 |
| --- | --- | --- |
| -7.00 | 0 | 0 |
| -6.75 | 0.000209 | 0 |
| -6.50 | 0.000298 | 0 |
| -6.25 | 0.000392 | 0 |
| -6.00 | 0.000476 | 0 |
| -5.75 | 0.000582 | 0 |
| -5.50 | 0.00072 | 0.000354 |
| -5.25 | 0.000894 | 0.000539 |
| -5.00 | 0.00112 | 0.00075 |
| -4.75 | 0.00146 | 0.000976 |
| -4.50 | 0.00201 | 0.00125 |
| -4.25 | 0.003 | 0.00164 |
| -4.00 | 0.00457 | 0.0023 |
| -3.75 | 0.00667 | 0.00341 |
| -3.50 | 0.00951 | 0.00521 |
| -3.25 | 0.0137 | 0.00818 |
| -3.00 | 0.0188 | 0.0127 |
| -2.75 | 0.0221 | 0.0172 |
| -2.50 | 0.022 | 0.0184 |
| -2.25 | 0.0194 | 0.0156 |
| -2.00 | 0.017 | 0.0115 |
| -1.75 | 0.0177 | 0.00868 |
| -1.50 | 0.0252 | 0.00778 |
| -1.25 | 0.0452 | 0.00853 |
| -1.00 | 0.0763 | 0.0109 |
| -0.75 | 0.101 | 0.0158 |
| -0.50 | 0.103 | 0.027 |
| -0.25 | 0.093 | 0.0529 |
| +0.00 | 0.0887 | 0.101 |
| +0.25 | 0.0928 | 0.158 |
| +0.50 | 0.1 | 0.193 |
| +0.75 | 0.107 | 0.196 |
| +1.00 | 0.114 | 0.177 |
| +1.25 | 0.117 | 0.149 |
| +1.50 | 0.113 | 0.123 |
| +1.75 | 0.102 | 0.102 |
| +2.00 | 0.0872 | 0.0859 |
| +2.25 | 0.0771 | 0.0726 |
| +2.50 | 0.0753 | 0.0638 |
| +2.75 | 0.0796 | 0.0598 |
| +3.00 | 0.0867 | 0.059 |
| +3.25 | 0.0948 | 0.0599 |
| +3.50 | 0.104 | 0.0638 |
| +3.75 | 0.114 | 0.073 |
| +4.00 | 0.123 | 0.0868 |
| +4.25 | 0.127 | 0.102 |
| +4.50 | 0.123 | 0.12 |
| +4.75 | 0.11 | 0.143 |
| +5.00 | 0.0938 | 0.167 |
| +5.25 | 0.08 | 0.184 |
| +5.50 | 0.0717 | 0.186 |
| +5.75 | 0.068 | 0.174 |
| +6.00 | 0.0668 | 0.15 |
| +6.25 | 0.0667 | 0.119 |
| +6.50 | 0.0678 | 0.0929 |
| +6.75 | 0.0704 | 0.0771 |
| +7.00 | 0.0745 | 0.0704 |
| +7.25 | 0.0787 | 0.0692 |
| +7.50 | 0.0806 | 0.0702 |
| +7.75 | 0.0784 | 0.068 |
| +8.00 | 0.0721 | 0.0587 |
| +8.25 | 0.0633 | 0.0461 |
| +8.50 | 0.0547 | 0.0361 |
| +8.75 | 0.0483 | 0.0296 |
| +9.00 | 0.0454 | 0.0256 |
| +9.25 | 0.0456 | 0.0231 |
| +9.50 | 0.0474 | 0.0222 |
| +9.75 | 0.0487 | 0.023 |
| +10.00 | 0.0489 | 0.0255 |
| +10.25 | 0.0486 | 0.0287 |
| +10.50 | 0.0483 | 0.0311 |
| +10.75 | 0.0478 | 0.032 |
| +11.00 | 0.047 | 0.0318 |
| +11.25 | 0.0466 | 0.0309 |
| +11.50 | 0.0469 | 0.0298 |
| +11.75 | 0.0477 | 0.029 |
| +12.00 | 0.0487 | 0.0282 |
| +12.25 | 0.05 | 0.0272 |
| +12.50 | 0.052 | 0.0265 |
| +12.75 | 0.0546 | 0.0265 |
| +13.00 | 0.0567 | 0.0269 |
| +13.25 | 0.0575 | 0.028 |
| +13.50 | 0.0574 | 0.0298 |
| +13.75 | 0.0566 | 0.0316 |
| +14.00 | 0.0553 | 0.0327 |
| +14.25 | 0.0534 | 0.0335 |
| +14.50 | 0.0505 | 0.0344 |
| +14.75 | 0.0467 | 0.0359 |
| +15.00 |  | 0.0384 |

#### Ca

The curves' zero, the half height of CaGeF6's, lies at -33.24 eV on the scale with the file's constant. The cross-sections are in Mb per atom.

| Energy (eV) | K2Ca2Ge3F18 (F3-1) | CaGeF6 |
| --- | --- | --- |
| -10.70 | 0 | 0 |
| -10.45 | 0 | 0 |
| -10.20 | 0 | 0 |
| -9.95 | 0 | 0 |
| -9.70 | 0 | 0 |
| -9.45 | 0 | 0 |
| -9.20 | 0 | 0 |
| -8.95 | 0 | 0 |
| -8.70 | 0 | 0 |
| -8.45 | 0 | 0 |
| -8.20 | 0 | 0 |
| -7.95 | 0.00024 | 0 |
| -7.70 | 0.000384 | 0 |
| -7.45 | 0.000518 | 0 |
| -7.20 | 0.00055 | 0 |
| -6.95 | 0.000464 | 0 |
| -6.70 | 0.000348 | 0 |
| -6.45 | 0.000271 | 0.00014 |
| -6.20 | 0.000245 | 0.000164 |
| -5.95 | 0.000269 | 0.0002 |
| -5.70 | 0.00033 | 0.000289 |
| -5.45 | 0.000432 | 0.0004 |
| -5.20 | 0.000584 | 0.000537 |
| -4.95 | 0.000835 | 0.000723 |
| -4.70 | 0.00122 | 0.00103 |
| -4.45 | 0.00193 | 0.00153 |
| -4.20 | 0.00337 | 0.00238 |
| -3.95 | 0.00617 | 0.00399 |
| -3.70 | 0.0105 | 0.00709 |
| -3.45 | 0.0144 | 0.0121 |
| -3.20 | 0.0149 | 0.0168 |
| -2.95 | 0.0118 | 0.0175 |
| -2.70 | 0.00783 | 0.0134 |
| -2.45 | 0.00525 | 0.00839 |
| -2.20 | 0.00416 | 0.00542 |
| -1.95 | 0.00407 | 0.0045 |
| -1.70 | 0.00483 | 0.00489 |
| -1.45 | 0.00663 | 0.00645 |
| -1.20 | 0.00982 | 0.00941 |
| -0.95 | 0.0146 | 0.0134 |
| -0.70 | 0.0209 | 0.0181 |
| -0.45 | 0.0289 | 0.0263 |
| -0.20 | 0.0399 | 0.0425 |
| +0.05 | 0.0544 | 0.0651 |
| +0.30 | 0.0715 | 0.0849 |
| +0.55 | 0.0883 | 0.0979 |
| +0.80 | 0.099 | 0.109 |
| +1.05 | 0.0994 | 0.118 |
| +1.30 | 0.0926 | 0.12 |
| +1.55 | 0.0843 | 0.11 |
| +1.80 | 0.0763 | 0.097 |
| +2.05 | 0.0689 | 0.0893 |
| +2.30 | 0.0633 | 0.0848 |
| +2.55 | 0.0599 | 0.079 |
| +2.80 | 0.0588 | 0.0721 |
| +3.05 | 0.0604 | 0.0664 |
| +3.30 | 0.0649 | 0.0627 |
| +3.55 | 0.0713 | 0.0629 |
| +3.80 | 0.0799 | 0.07 |
| +4.05 | 0.0922 | 0.083 |
| +4.30 | 0.109 | 0.0956 |
| +4.55 | 0.128 | 0.0998 |
| +4.80 | 0.148 | 0.0918 |
| +5.05 | 0.162 | 0.0754 |
| +5.30 | 0.16 | 0.06 |
| +5.55 | 0.143 | 0.0509 |
| +5.80 | 0.124 | 0.047 |
| +6.05 | 0.111 | 0.0459 |
| +6.30 | 0.106 | 0.0465 |
| +6.55 | 0.102 | 0.0488 |
| +6.80 | 0.0977 | 0.0524 |
| +7.05 | 0.0921 | 0.055 |
| +7.30 | 0.0869 | 0.0549 |
| +7.55 | 0.0842 | 0.0545 |
| +7.80 | 0.0839 | 0.0574 |
| +8.05 | 0.0839 | 0.0636 |
| +8.30 | 0.0829 | 0.0695 |
| +8.55 | 0.0807 | 0.0717 |
| +8.80 | 0.0786 | 0.0712 |
| +9.05 | 0.0792 | 0.0733 |
| +9.30 | 0.0838 | 0.0813 |
| +9.55 | 0.0898 | 0.0919 |
| +9.80 | 0.0931 | 0.0998 |
| +10.05 | 0.0907 | 0.103 |
| +10.30 | 0.0833 | 0.0984 |
| +10.55 | 0.074 | 0.0871 |
| +10.80 | 0.0662 | 0.0726 |
| +11.05 | 0.0613 | 0.0608 |
| +11.30 |  | 0.0543 |

#### Ge

The curves' zero, the half height of CaGeF6's, lies at 332.51 eV on the scale with the file's constant. The cross-sections are in Mb per atom.

| Energy (eV) | K2Ca2Ge3F18 (F3-1) | CaGeF6 | K2GeF6 |
| --- | --- | --- | --- |
| -8.70 | 0 | 0 | 0 |
| -8.45 | 0 | 0 | 0 |
| -8.20 | 0 | 0 | 0 |
| -7.95 | 0 | 0 | 0 |
| -7.70 | 0 | 0 | 0 |
| -7.45 | 0 | 0 | 0 |
| -7.20 | 0 | 0 | 0 |
| -6.95 | 0 | 0 | 0 |
| -6.70 | 0 | 0 | 0 |
| -6.45 | 0 | 0 | 0 |
| -6.20 | 0 | 0 | 0 |
| -5.95 | 0.000788 | 0 | 0 |
| -5.70 | 0.00127 | 0 | 0.000699 |
| -5.45 | 0.00159 | 0.000755 | 0.00133 |
| -5.20 | 0.00175 | 0.00127 | 0.00159 |
| -4.95 | 0.00191 | 0.00152 | 0.00178 |
| -4.70 | 0.00212 | 0.00171 | 0.00198 |
| -4.45 | 0.00237 | 0.0019 | 0.0022 |
| -4.20 | 0.00268 | 0.00216 | 0.00246 |
| -3.95 | 0.00307 | 0.00243 | 0.00278 |
| -3.70 | 0.00354 | 0.00274 | 0.00316 |
| -3.45 | 0.00413 | 0.00311 | 0.00363 |
| -3.20 | 0.00485 | 0.00357 | 0.00424 |
| -2.95 | 0.00579 | 0.00416 | 0.00499 |
| -2.70 | 0.007 | 0.00489 | 0.00596 |
| -2.45 | 0.00862 | 0.00585 | 0.00725 |
| -2.20 | 0.0109 | 0.0071 | 0.00902 |
| -1.95 | 0.0144 | 0.0088 | 0.0116 |
| -1.70 | 0.0203 | 0.0112 | 0.0155 |
| -1.45 | 0.0311 | 0.015 | 0.022 |
| -1.20 | 0.0531 | 0.0213 | 0.0338 |
| -0.95 | 0.0992 | 0.0323 | 0.0565 |
| -0.70 | 0.189 | 0.0519 | 0.105 |
| -0.45 | 0.328 | 0.0905 | 0.205 |
| -0.20 | 0.464 | 0.175 | 0.372 |
| +0.05 | 0.504 | 0.334 | 0.532 |
| +0.30 | 0.415 | 0.516 | 0.55 |
| +0.55 | 0.266 | 0.561 | 0.401 |
| +0.80 | 0.146 | 0.418 | 0.218 |
| +1.05 | 0.084 | 0.235 | 0.104 |
| +1.30 | 0.0615 | 0.128 | 0.0541 |
| +1.55 | 0.0581 | 0.0859 | 0.035 |
| +1.80 | 0.0619 | 0.0646 | 0.0289 |
| +2.05 | 0.0669 | 0.0481 | 0.0307 |
| +2.30 | 0.07 | 0.0408 | 0.0379 |
| +2.55 | 0.0701 | 0.0451 | 0.046 |
| +2.80 | 0.0664 | 0.056 | 0.0519 |
| +3.05 | 0.0578 | 0.0671 | 0.0573 |
| +3.30 | 0.0472 | 0.075 | 0.0635 |
| +3.55 | 0.04 | 0.0764 | 0.0671 |
| +3.80 | 0.0381 | 0.0689 | 0.0646 |
| +4.05 | 0.0386 | 0.0558 | 0.0581 |
| +4.30 | 0.038 | 0.0436 | 0.0524 |
| +4.55 | 0.0356 | 0.0356 | 0.0492 |
| +4.80 | 0.0326 | 0.0309 | 0.0464 |
| +5.05 | 0.0299 | 0.0286 | 0.0423 |
| +5.30 | 0.0272 | 0.028 | 0.0372 |
| +5.55 | 0.0241 | 0.028 | 0.032 |
| +5.80 | 0.0208 | 0.0275 | 0.0277 |
| +6.05 | 0.0182 | 0.026 | 0.0248 |
| +6.30 | 0.0168 | 0.0242 | 0.0228 |
| +6.55 | 0.0165 | 0.0219 | 0.0209 |
| +6.80 | 0.0165 | 0.0203 | 0.0184 |
| +7.05 | 0.0163 | 0.0185 | 0.0159 |
| +7.30 | 0.0155 | 0.0158 | 0.0151 |
| +7.55 | 0.014 | 0.0126 | 0.0159 |
| +7.80 | 0.0126 | 0.00995 | 0.0166 |
| +8.05 | 0.0119 | 0.00868 | 0.0159 |
| +8.30 | 0.0117 | 0.00857 | 0.0147 |
| +8.55 | 0.0119 | 0.00898 | 0.0135 |
| +8.80 | 0.0121 | 0.00943 | 0.0119 |
| +9.05 | 0.0121 | 0.00979 | 0.00985 |
| +9.30 | 0.0117 | 0.0102 | 0.00768 |
| +9.55 | 0.0109 | 0.0113 | 0.00578 |
| +9.80 | 0.0101 | 0.0128 | 0.0043 |
| +10.05 | 0.00966 | 0.0138 | 0.00332 |
| +10.30 | 0.00984 | 0.0139 | 0.00299 |
| +10.55 | 0.0107 | 0.0137 | 0.00331 |
| +10.80 | 0.0119 | 0.0133 | 0.0041 |
| +11.05 | 0.0131 | 0.0124 | 0.00502 |
| +11.30 | 0.014 | 0.0115 | 0.0057 |
| +11.55 | 0.0148 | 0.0114 | 0.00608 |
| +11.80 | 0.0158 | 0.0123 | 0.0064 |
| +12.05 | 0.0167 | 0.014 | 0.0069 |
| +12.30 | 0.0171 | 0.0157 | 0.0076 |
| +12.55 | 0.0172 | 0.0172 | 0.00845 |
| +12.80 | 0.0174 | 0.0185 | 0.00922 |
| +13.05 | 0.0177 | 0.0199 | 0.00948 |
| +13.30 |  | 0.0208 | 0.00924 |
| +13.55 |  | 0.0205 |  |

| Element | Phase | Fitted shift (eV) | The fit's uncertainty (eV) | Difference of image energies (eV) |
| --- | --- | --- | --- | --- |
| F | K2Ca2Ge3F18 (F3-1) | -0.43 | 0.11 | 0.35 |
| Ge | K2Ca2Ge3F18 (F3-1) | -0.48 | 0.02 | 0.35 |
| Ge | K2GeF6 | -0.29 | 0.02 | 0.08 |

| Element | Phase | Reference | Up to five most prominent maxima, in eV (height in Mb) | Misfit to the reference (%) | Shift that aligns them (eV) |
| --- | --- | --- | --- | --- | --- |
| F | K2Ca2Ge3F18 (F3-1) | CaGeF6 | -0.1 (0.647), +4.9 (0.697), +6.6 (0.672), +10.2 (0.445) | 14.1 | -0.43 ± 0.35 |
| F | CaGeF6 | CaGeF6 | +0.3 (0.684), +5.6 (0.837), +7.5 (0.626), +10.2 (0.473), +17.1 (0.243) | the reference |  |
| F | K2GeF6 | CaGeF6 | +0.2 (0.726), +5.2 (1.23), +14.1 (0.275) | 31.4 | shapes differ |
| K | K2Ca2Ge3F18 (F3-1) | K2GeF6 | -0.6 (0.105), +1.2 (0.117), +4.2 (0.127), +7.5 (0.0806), +13.3 (0.0576) | 38.3 | shapes differ |
| K | K2GeF6 | K2GeF6 | -2.5 (0.0185), +0.6 (0.198), +5.4 (0.187) | the reference |  |
| Ca | K2Ca2Ge3F18 (F3-1) | CaGeF6 | -3.3 (0.0152), +1.0 (0.1), +5.1 (0.163), +9.8 (0.0931) | 39.3 | shapes differ |
| Ca | CaGeF6 | CaGeF6 | -3.0 (0.0179), +1.2 (0.121), +4.5 (0.1), +10.0 (0.103) | the reference |  |
| Ge | K2Ca2Ge3F18 (F3-1) | CaGeF6 | +0.0 (0.506) | 8.8 | -0.48 ± 0.35 |
| Ge | CaGeF6 | CaGeF6 | +0.5 (0.569), +3.4 (0.0769) | the reference |  |
| Ge | K2GeF6 | CaGeF6 | +0.2 (0.566), +3.6 (0.0671) | 7.2 | -0.29 ± 0.08 |

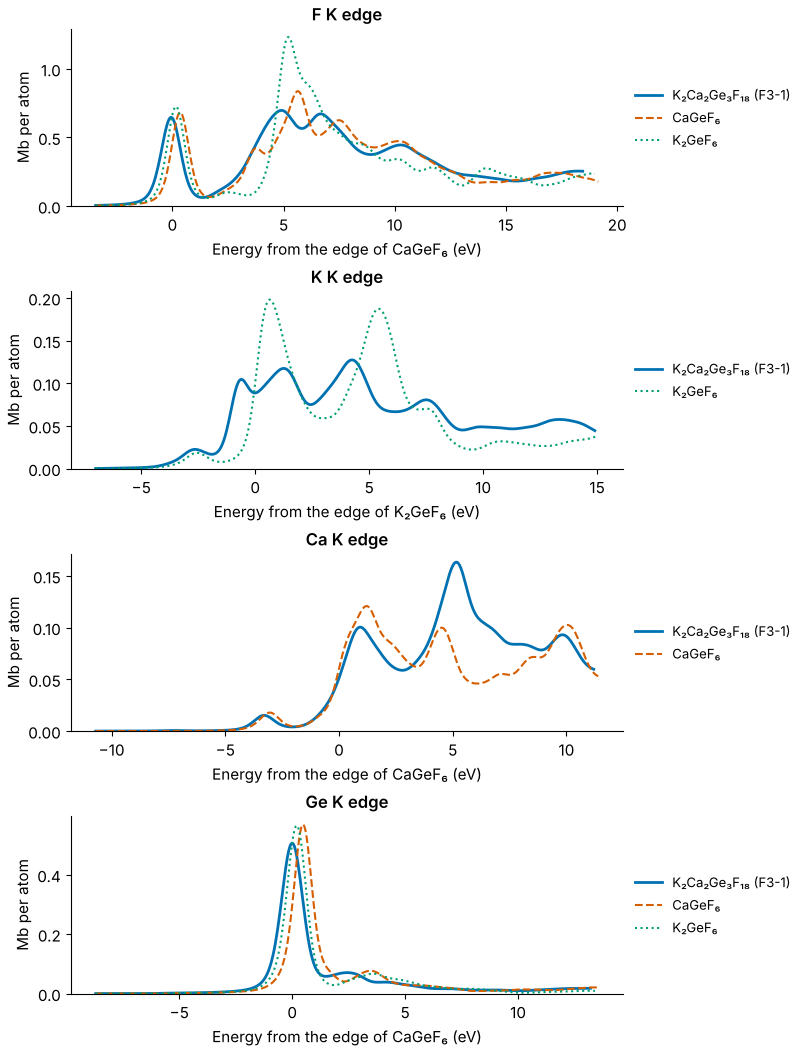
The K edges of a powder of K2Ca2Ge3F18 (F3-1) and of its competing phases, with a whole core hole, in r²SCAN. Lines are broadened by a Gaussian of 0.7 eV and a Lorentzian of 0.4 eV. The hole's lifetime isn't included, and would blur a heavy element's edge much more.

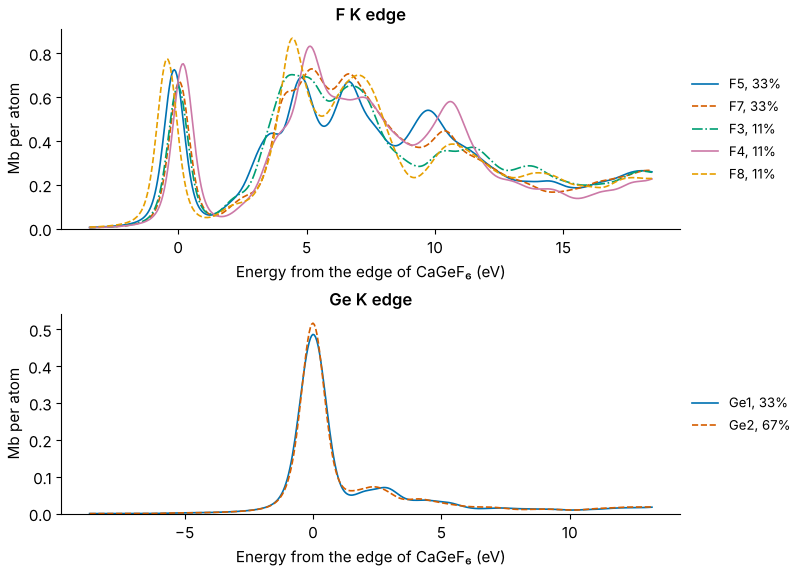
The K edges of single sites of K2Ca2Ge3F18 (F3-1), each with the share of the element's atoms that it stands for.

Each is the whole time from the start to the converged result. Like runs can differ several times over from one machine to another.

```
```

## Adsorption of small molecules on K₂Ca₂Ge₃F₁₈, polymorph F3-1

### Set-up

The slabs are cut from polymorph F3-1, as DFT relaxed it. Its indices are those of the surface energies.

The adsorption energy is E = E_both − E_slab − E_molecule, which is negative where the molecule binds. It bears on how the crystal takes to air, and on its use as a sensor or a catalyst.

The face is (001), on its best cut. It is the upper side of the (001) slab, whose other side differs and isn't searched. It is in a slab of 100 atoms whose surface cell is 9.67 by 9.22 Å at 90.0°, with one molecule in it. The sites are searched in PET-MAD, an open machine-learned potential trained on r²SCAN, with the D3 dispersion correction added. In each try the molecule is turned at random, lowered at a random place until it touches, and relaxed together with 22 of the slab's atoms. Those over 4 Å under the top are held. Water is also started split, as OH and H. A molecule counts as split if its own bonds have changed. After each try the molecule is taken away and the face relaxed again. If that lies over 0.05 eV under the clean face, the molecule has also set off a change of the face, and E_slab is the changed face's energy. A try doesn't count if it gains over 6 eV, if it only swaps an H with the slab, or if the molecule or a piece of it ends over 4.5 Å from the slab.

### The search

PET-MAD returned −561.8067 eV for the clean slab, and the following for the molecules alone.

| Molecule | Energy (eV) | Bonds (Å) |
| --- | --- | --- |
| H₂O | −15.3019 | O–H 0.96, O–H 0.96 |
| CO₂ | −24.7570 | C–O 1.16, C–O 1.16 |
| CO | −16.0395 | O–C 1.13 |
| NH₃ | −20.7768 | N–H 1.01, N–H 1.01, N–H 1.01 |

#### H₂O

The contacts are the shortest distance from each of the molecule's elements to the slab, and name the molecule's atom first. The height is its mean above the face's outermost atom.

| Started | Ended | Energy (eV) | E_slab (eV) | Adsorption energy (eV) | Its bonds (Å) | Closest contacts (Å) | Height (Å) | Face's largest move (Å) | Counts |
| --- | --- | --- | --- | --- | --- | --- | --- | --- | --- |
| whole | whole | −578.1622 | −561.8067 | −1.054 | O–H 0.97, O–H 0.97 | H–F 1.85, O–F 2.77 | −0.37 | 0.29 | yes |
| whole | whole | −578.1615 | −561.8067 | −1.053 | O–H 0.96, O–H 0.97 | H–F 1.81, O–F 2.73 | −0.36 | 0.30 | yes |
| whole | whole | −578.1614 | −561.8067 | −1.053 | O–H 0.96, O–H 0.97 | H–F 1.79, O–F 2.71 | −0.35 | 0.28 | yes |
| split | whole | −578.1612 | −561.8067 | −1.053 | O–H 0.97, O–H 0.97 | H–F 1.86, O–F 2.77 | −0.40 | 0.31 | yes |
| split | whole | −578.1609 | −561.8067 | −1.052 | O–H 0.97, O–H 0.97 | H–F 1.84, O–F 2.75 | −0.37 | 0.32 | yes |
| whole | whole | −578.1602 | −561.8067 | −1.052 | O–H 0.97, O–H 0.97 | H–F 1.87, O–F 2.78 | −0.40 | 0.30 | yes |
| whole | whole | −578.1588 | −561.8067 | −1.050 | O–H 0.97, O–H 0.97 | H–F 1.86, O–F 2.77 | −0.38 | 0.33 | yes |
| split | whole | −578.1569 | −561.8067 | −1.048 | O–H 0.96, O–H 0.97 | H–F 1.78, O–F 2.69 | −0.34 | 0.30 | yes |
| split | whole | −578.1434 | −561.8067 | −1.035 | O–H 0.97, O–H 0.97 | H–F 1.84, O–F 2.81 | −1.31 | 0.76 | yes |
| whole | whole | −578.0461 | −561.8067 | −0.937 | O–H 0.96, O–H 0.98 | H–F 1.71, O–F 2.66 | −0.11 | 0.22 | yes |
| whole | whole | −577.9313 | −561.8067 | −0.823 | O–H 0.97, O–H 0.97 | H–F 1.90, O–K 2.71 | 1.08 | 0.11 | yes |
| whole | whole | −577.9310 | −561.8067 | −0.822 | O–H 0.97, O–H 0.97 | H–F 1.90, O–K 2.71 | 1.09 | 0.11 | yes |
| whole | whole | −577.9306 | −561.8067 | −0.822 | O–H 0.97, O–H 0.97 | H–F 1.91, O–K 2.71 | 1.08 | 0.09 | yes |
| split | whole | −577.9305 | −561.8067 | −0.822 | O–H 0.97, O–H 0.97 | H–F 1.90, O–K 2.71 | 1.06 | 0.08 | yes |
| whole | whole | −577.9296 | −561.8067 | −0.821 | O–H 0.97, O–H 0.97 | H–F 1.88, O–K 2.71 | 1.08 | 0.09 | yes |
| whole | whole | −577.8888 | −561.8067 | −0.780 | O–H 0.96, O–H 0.98 | H–F 1.71, O–F 2.65 | 1.24 | 0.11 | yes |
| whole | whole | −577.8887 | −561.8067 | −0.780 | O–H 0.96, O–H 0.98 | H–F 1.72, O–F 2.66 | 1.23 | 0.10 | yes |
| whole | whole | −577.8876 | −561.8067 | −0.779 | O–H 0.96, O–H 0.98 | H–F 1.70, O–F 2.64 | 1.24 | 0.14 | yes |
| split | whole | −577.8851 | −561.8067 | −0.776 | O–H 0.96, O–H 0.98 | H–F 1.70, O–F 2.65 | 1.24 | 0.15 | yes |
| whole | whole | −577.6788 | −561.8067 | −0.570 | O–H 0.96, O–H 0.97 | H–F 1.73, O–F 2.62 | 1.95 | 0.09 | yes |
| split | split | −577.4892 | −561.8067 | −0.381 | O–H 0.96 | H–F 0.96, O–Ge 1.80 | −0.70 | 2.93 | yes |
| split | split | −576.4871 | −561.8067 | 0.622 | O–H 0.96 | H–F 1.05, O–K 2.54 | −0.44 | 1.50 | yes |
| split | split | −576.4863 | −561.8067 | 0.622 | O–H 0.96 | H–F 1.05, O–K 2.54 | −0.43 | 1.48 | yes |
| split | split | −576.4762 | −561.8067 | 0.632 | O–H 0.96 | H–F 1.12, O–K 2.51 | −0.47 | 1.12 | yes |
| split | split | −576.4761 | −561.8067 | 0.632 | O–H 0.96 | H–F 1.12, O–K 2.50 | −0.47 | 1.11 | yes |
| split | split | −576.4655 | −561.8067 | 0.643 | O–H 0.96 | H–F 1.13, O–K 2.52 | −0.23 | 1.32 | yes |
| split | split | −575.7338 | −561.8067 | 1.375 | O–H 0.96 | H–F 0.94, O–K 2.49 | −0.08 | 1.82 | yes |
| split | split | −570.6677 | −561.8067 | 6.441 | O–H 0.97 | H–F 2.25, O–K 2.67 | 0.85 | 0.28 | yes, though still falling |

#### CO₂

| Started | Ended | Energy (eV) | E_slab (eV) | Adsorption energy (eV) | Its bonds (Å) | Closest contacts (Å) | Height (Å) | Face's largest move (Å) | Counts |
| --- | --- | --- | --- | --- | --- | --- | --- | --- | --- |
| whole | whole | −587.3089 | −561.8067 | −0.745 | C–O 1.16, C–O 1.16 | C–F 2.72, O–F 2.91 | −0.89 | 0.78 | yes |
| whole | whole | −587.2427 | −561.8067 | −0.679 | C–O 1.15, C–O 1.17 | C–F 2.71, O–F 2.88 | 0.59 | 0.12 | yes |
| whole | whole | −587.2414 | −561.8067 | −0.678 | C–O 1.15, C–O 1.17 | C–F 2.69, O–F 2.85 | 0.59 | 0.13 | yes |
| whole | whole | −587.2398 | −561.8067 | −0.676 | C–O 1.15, C–O 1.17 | C–F 2.68, O–F 2.86 | 0.62 | 0.16 | yes |
| whole | whole | −587.1762 | −561.8067 | −0.613 | C–O 1.15, C–O 1.17 | C–F 2.75, O–K 2.94 | 0.42 | 0.12 | yes |
| whole | whole | −587.1751 | −561.8067 | −0.611 | C–O 1.15, C–O 1.17 | C–F 2.72, O–K 2.93 | 0.43 | 0.12 | yes |
| whole | whole | −587.1096 | −561.8067 | −0.546 | C–O 1.15, C–O 1.17 | C–F 2.71, O–K 2.81 | 1.74 | 0.08 | yes |
| whole | whole | −587.1079 | −561.8067 | −0.544 | C–O 1.15, C–O 1.17 | O–K 2.78, C–F 2.80 | 1.77 | 0.04 | yes |
| whole | whole | −587.1074 | −561.8067 | −0.544 | C–O 1.15, C–O 1.17 | C–F 2.69, O–K 2.82 | 1.74 | 0.18 | yes |
| whole | whole | −587.1074 | −561.8067 | −0.544 | C–O 1.15, C–O 1.17 | C–F 2.77, O–K 2.77 | 1.77 | 0.07 | yes |
| whole | whole | −587.0389 | −561.8067 | −0.475 | C–O 1.15, C–O 1.17 | C–F 2.65, O–K 2.79 | 2.36 | 0.07 | yes |
| whole | whole | −587.0298 | −561.8067 | −0.466 | C–O 1.15, C–O 1.17 | C–F 2.64, O–K 2.80 | 2.45 | 0.04 | yes |
| whole | whole | −587.0297 | −561.8067 | −0.466 | C–O 1.15, C–O 1.17 | C–F 2.62, O–F 2.78 | 2.44 | 0.14 | yes |
| whole | whole | −586.9570 | −561.8067 | −0.393 | C–O 1.16, C–O 1.16 | C–F 2.71, O–K 2.85 | 1.78 | 0.11 | yes |

#### CO

| Started | Ended | Energy (eV) | E_slab (eV) | Adsorption energy (eV) | Its bonds (Å) | Closest contacts (Å) | Height (Å) | Face's largest move (Å) | Counts |
| --- | --- | --- | --- | --- | --- | --- | --- | --- | --- |
| whole | whole | −578.1978 | −561.8067 | −0.352 | O–C 1.12 | C–F 2.84, O–F 3.13 | 0.78 | 0.09 | yes |
| whole | whole | −578.1972 | −561.8067 | −0.351 | O–C 1.12 | C–F 2.79, O–F 3.06 | 0.66 | 0.11 | yes |
| whole | whole | −578.1842 | −561.8067 | −0.338 | O–C 1.12 | C–F 2.68, O–F 2.96 | 0.66 | 0.13 | yes |
| whole | whole | −578.1619 | −561.8067 | −0.316 | O–C 1.12 | C–F 2.66, O–F 3.00 | 0.56 | 0.16 | yes |
| whole | whole | −578.1572 | −561.8067 | −0.311 | O–C 1.13 | C–F 2.79, O–F 2.97 | −0.27 | 0.23 | yes |
| whole | whole | −578.1155 | −561.8067 | −0.269 | O–C 1.12 | C–F 2.96, O–F 3.16 | 2.14 | 0.20 | yes |
| whole | whole | −578.1143 | −561.8067 | −0.268 | O–C 1.13 | C–F 2.73, O–F 3.02 | 0.41 | 0.14 | yes |
| whole | whole | −578.1067 | −561.8067 | −0.261 | O–C 1.12 | C–F 2.73, O–F 3.19 | 2.24 | 0.16 | yes |
| whole | whole | −578.0965 | −561.8067 | −0.250 | O–C 1.12 | C–F 2.76, O–F 3.19 | 2.58 | 0.06 | yes |
| whole | whole | −578.0724 | −561.8067 | −0.226 | O–C 1.13 | C–F 3.08, O–F 3.10 | 1.98 | 0.05 | yes |
| whole | whole | −578.0713 | −561.8067 | −0.225 | O–C 1.13 | C–F 3.01, O–F 3.10 | 1.96 | 0.07 | yes |
| whole | whole | −578.0301 | −561.8067 | −0.184 | O–C 1.13 | C–F 2.85, O–F 2.97 | 2.52 | 0.14 | yes |
| whole | whole | −578.0199 | −561.8067 | −0.174 | O–C 1.12 | C–F 2.59, O–F 3.04 | 1.81 | 0.09 | yes |
| whole | whole | −578.0163 | −561.8067 | −0.170 | O–C 1.13 | C–F 2.88, O–F 3.00 | 2.79 | 0.06 | yes |

#### NH₃

| Started | Ended | Energy (eV) | E_slab (eV) | Adsorption energy (eV) | Its bonds (Å) | Closest contacts (Å) | Height (Å) | Face's largest move (Å) | Counts |
| --- | --- | --- | --- | --- | --- | --- | --- | --- | --- |
| whole | whole | −583.4428 | −561.8067 | −0.859 | N–H 1.02, N–H 1.02, N–H 1.02 | H–F 2.01, N–F 2.99 | 0.24 | 0.20 | yes |
| whole | whole | −583.4413 | −561.8067 | −0.858 | N–H 1.02, N–H 1.02, N–H 1.02 | H–F 2.02, N–K 3.00 | 0.20 | 0.21 | yes |
| whole | whole | −583.4381 | −561.8067 | −0.855 | N–H 1.02, N–H 1.02, N–H 1.02 | H–F 1.99, N–K 2.97 | 0.28 | 0.18 | yes |
| whole | whole | −583.4381 | −561.8067 | −0.855 | N–H 1.02, N–H 1.02, N–H 1.02 | H–F 2.04, N–F 2.99 | 0.33 | 0.24 | yes |
| whole | whole | −583.2743 | −561.8067 | −0.691 | N–H 1.01, N–H 1.01, N–H 1.02 | H–F 2.17, N–K 2.85 | 1.56 | 0.10 | yes |
| whole | whole | −583.2729 | −561.8067 | −0.689 | N–H 1.01, N–H 1.02, N–H 1.02 | H–F 2.09, N–K 2.84 | 1.61 | 0.10 | yes |
| whole | whole | −583.2574 | −561.8067 | −0.674 | N–H 1.01, N–H 1.01, N–H 1.02 | H–F 2.04, N–F 2.83 | 1.61 | 0.09 | yes |
| whole | whole | −583.2569 | −561.8067 | −0.673 | N–H 1.01, N–H 1.01, N–H 1.02 | H–F 2.08, N–K 2.84 | 1.60 | 0.08 | yes |
| whole | whole | −583.2549 | −561.8067 | −0.671 | N–H 1.01, N–H 1.02, N–H 1.02 | H–F 2.04, N–F 2.82 | 1.62 | 0.09 | yes |
| whole | whole | −583.1250 | −561.8067 | −0.542 | N–H 1.01, N–H 1.01, N–H 1.02 | H–F 1.95, N–F 2.85 | 2.24 | 0.14 | yes |
| whole | whole | −582.9288 | −561.8067 | −0.345 | N–H 1.01, N–H 1.01, N–H 1.01 | H–F 2.06, N–F 3.07 | 1.01 | 0.15 | yes |
| whole | whole | −582.9277 | −561.8067 | −0.344 | N–H 1.01, N–H 1.01, N–H 1.01 | H–F 2.12, N–F 3.06 | 1.06 | 0.16 | yes |
| whole | whole | −582.8533 | −561.8067 | −0.270 | N–H 1.01, N–H 1.01, N–H 1.01 | H–F 2.19, N–F 3.02 | 1.99 | 0.24 | yes |
| whole | whole | −582.7671 | −561.8067 | −0.184 | N–H 1.01, N–H 1.01, N–H 1.01 | H–F 2.15, N–F 3.01 | 2.51 | 0.13 | yes |

For the most strongly bound try, H₂O, E = −578.1622 − (−561.8067) − (−15.3019) = −1.054 eV.

### The check in DFT

These lowest tries are run as they are in r²SCAN+rVV10, with a dipole correction, a 600 eV cutoff and a 1×2×1 mesh. Forces remain, since DFT relaxes nothing here and the held atoms never moved. For the clean slab VASP printed:

```
       N       E                     dE             d eps       ncg     rms          rms(c)
DAV:   1    -0.838692948011E+03   -0.83869E+03   -0.18389E+01  3000   0.226E+01    0.435E+00
DAV:   2    -0.838758308906E+03   -0.65361E-01   -0.20776E+00  3384   0.615E+00    0.465E+00
DAV:   3    -0.838756527575E+03    0.17813E-02   -0.13630E-01  3560   0.136E+00    0.381E+00
DAV:   4    -0.838733170148E+03    0.23357E-01   -0.10788E-01  3152   0.149E+00    0.187E+00
DAV:   5    -0.838734443233E+03   -0.12731E-02   -0.26903E-02  3656   0.653E-01    0.713E-01
DAV:   6    -0.838734776315E+03   -0.33308E-03   -0.71694E-03  3200   0.380E-01    0.556E-01
DAV:   7    -0.838734951856E+03   -0.17554E-03   -0.39418E-04  1928   0.230E-01    0.242E-01
DAV:   8    -0.838734948138E+03    0.37189E-05   -0.79311E-04  2704   0.125E-01
   1 F= -.83873495E+03 E0= -.83873495E+03  d E =-.938473E-33

  FREE ENERGIE OF THE ION-ELECTRON SYSTEM (eV)
  ---------------------------------------------------
  free  energy   TOTEN  =      -838.73494814 eV

  energy  without entropy=     -838.73494814  energy(sigma->0) =     -838.73494814

 dipolmoment           0.000000      0.000000     -0.329065 electrons x Angstroem
```

With H₂O:

```
       N       E                     dE             d eps       ncg     rms          rms(c)
DAV:   1    -0.854681583194E+03   -0.85468E+03   -0.18458E+01  2984   0.225E+01    0.452E+00
DAV:   2    -0.854739307468E+03   -0.57724E-01   -0.21375E+00  3400   0.623E+00    0.463E+00
DAV:   3    -0.854734663303E+03    0.46442E-02   -0.14967E-01  3608   0.141E+00    0.364E+00
DAV:   4    -0.854713992296E+03    0.20671E-01   -0.99805E-02  3184   0.139E+00    0.174E+00
DAV:   5    -0.854715339926E+03   -0.13476E-02   -0.25297E-02  3736   0.739E-01    0.632E-01
DAV:   6    -0.854715951482E+03   -0.61156E-03   -0.81681E-03  3208   0.406E-01    0.491E-01
DAV:   7    -0.854715994426E+03   -0.42943E-04   -0.70731E-04  2056   0.161E-01
   1 F= -.85471599E+03 E0= -.85471599E+03  d E =-.384117E-28

  FREE ENERGIE OF THE ION-ELECTRON SYSTEM (eV)
  ---------------------------------------------------
  free  energy   TOTEN  =      -854.71599443 eV

  energy  without entropy=     -854.71599443  energy(sigma->0) =     -854.71599443

 dipolmoment           0.000000      0.000000     -0.146954 electrons x Angstroem

 POSITION                                       TOTAL-FORCE (eV/Angst)
 -----------------------------------------------------------------------------------
      6.85813      8.66826     23.00011        -0.044247      0.018813      0.021683
      8.27538      8.58383     23.46931         0.003998      0.028853      0.047014
      7.54690      8.01021     23.19866        -0.026116      0.003612     -0.042635
      1.23073      8.10834      8.06340        -0.038719     -0.037741      0.015869
      3.32048      6.54024      8.16434         0.034490     -0.002290     -0.026401
      3.39468      9.09683      8.71397        -0.008309     -0.068385      0.002717
      2.03773      2.37133      9.64755        -0.016308     -0.024879      0.019368
      1.43821      6.24828      9.92901        -0.004628      0.006294     -0.032684
      3.75253      4.16864     10.17449         0.022470      0.055970     -0.059876
      1.61042      8.73956     10.40447         0.006546     -0.037326     -0.003290
      4.27232      1.74089     10.70743         0.048380     -0.030929     -0.016850
      3.69509      7.33243     10.60124        -0.022794      0.032894     -0.019329
      1.62381      4.04191     11.57708        -0.031460      0.023692     -0.003399
      2.23820      1.63724     12.17129         0.006412     -0.004026     -0.024699
      1.14794      7.36280     12.55411        -0.025023      0.020391     -0.067839
      3.92483      3.48707     12.55042         0.024102      0.006511      0.009277
      3.27732      6.10913     13.30813         0.064944      0.050732     -0.259912
      0.98521      5.36070     14.04492         0.040291      0.036881     -0.057402
      2.78810      8.47116     14.20914         0.037114      0.075489      0.005005
      0.49572      7.72142     14.94626        -0.045031      0.058047      0.046193
      2.62581      6.47598     15.70758         0.023990      0.014240      0.031975
      4.54427      1.21785     15.71007        -0.013082     -0.012365     -0.022675
      1.51265      2.95015     16.02541         0.001350     -0.015452     -0.020128
      1.96628      0.47406     16.60556        -0.002094     -0.035223     -0.014632
      0.33476      6.78179     17.53305        -0.070492      0.018348     -0.087035
      4.37705      2.96272     17.60910         0.041885     -0.055918     -0.036628
      2.23364      5.08286     17.98203         0.051847     -0.044470     -0.006673
      4.75286      0.47334     18.06136        -0.056521     -0.011360      0.106117
      2.61156      7.56979     18.43753         0.029951      0.075617     -0.057378
      1.82975      2.16049     18.50433         0.008135     -0.032495      0.027083
      0.19828      5.07653     19.44390        -0.033028     -0.044014      0.017396
      0.63428      7.54323     20.01677        -0.055699      0.084357      0.044941
      4.46863      1.99829     20.40428        -0.056293      0.029704     -0.077041
      2.44545      5.83051     20.33243         0.056651     -0.042428      0.027073
      1.72920      3.05271     21.14793         0.071431      0.021189     -0.057992
      4.30549      3.97374     21.92382        -0.046175      0.025884     -0.047619
      1.13990      0.66790     21.91485         0.084048     -0.084939     -0.013393
      3.79984      1.57414     22.80924        -0.099806     -0.058276      0.055790
      1.10057      2.76402     23.58835         0.047797      0.000779      0.016057
      6.06366      8.10834      8.06340        -0.041099     -0.036570      0.012397
      8.15341      6.54024      8.16434         0.035887     -0.004066     -0.028601
      8.22760      9.09683      8.71397        -0.006474     -0.065458      0.002467
      6.87065      2.37133      9.64755        -0.016502     -0.024983      0.019063
      6.27113      6.24828      9.92901        -0.006576      0.004230     -0.031539
      8.58546      4.16864     10.17449         0.022511      0.055914     -0.059084
      6.44334      8.73956     10.40447         0.005218     -0.035141     -0.001143
      9.10524      1.74089     10.70743         0.048600     -0.031284     -0.016958
      8.52801      7.33243     10.60124        -0.020312      0.032600     -0.015804
      6.45673      4.04191     11.57708        -0.031684      0.023879     -0.003638
      7.07112      1.63724     12.17129         0.006841     -0.003602     -0.025192
      5.98086      7.36280     12.55411        -0.024681      0.020598     -0.067772
      8.75775      3.48707     12.55042         0.024691      0.006672      0.009445
      8.11024      6.10913     13.30813         0.065589      0.050619     -0.259900
      5.81813      5.36070     14.04492         0.040506      0.037114     -0.058035
      7.62102      8.47116     14.20914         0.038899      0.076836      0.005229
      5.32865      7.72142     14.94626        -0.043067      0.057399      0.043899
      7.45874      6.47598     15.70758         0.026469      0.017345      0.031465
      9.37719      1.21785     15.71007        -0.012963     -0.013185     -0.016342
      6.34557      2.95015     16.02541         0.002376     -0.017876     -0.021478
      6.79921      0.47406     16.60556         0.011099     -0.043084     -0.014188
      5.16768      6.78179     17.53305        -0.060688      0.025146     -0.085408
      9.20997      2.96272     17.60910         0.052479     -0.065190     -0.029154
      7.06657      5.08286     17.98203         0.046738     -0.060388     -0.076035
      9.58578      0.47334     18.06136        -0.065489     -0.017699      0.116467
      7.44449      7.56979     18.43753         0.003569      0.061815     -0.201125
      6.66267      2.16049     18.50433         0.032253     -0.030624      0.032897
      5.03121      5.07653     19.44390        -0.035411      0.000857     -0.031754
      5.46129      7.54422     20.01781        -0.056164      0.091316      0.051147
      9.23148      1.97747     20.42624        -0.047322      0.012229     -0.114196
      7.29062      5.83360     20.31387         0.044641     -0.022794      0.018339
      6.57907      3.13964     21.16633         0.044045      0.027131     -0.046558
      9.17560      3.90215     21.99494        -0.045983      0.069402     -0.045744
      6.02807      0.75888     21.97850         0.023867     -0.056349     -0.023644
      8.62985      1.47854     22.85822        -0.092544     -0.046951      0.024295
      5.91669      2.91066     23.57941         0.003395     -0.000082      0.024935
      0.02210      0.56109     13.01428        -0.034568     -0.049570      0.094566
      3.75015      4.05243     15.24998         0.011934      0.061859     -0.000191
      3.22499      8.96367     20.64057        -0.003129      0.048925     -0.030244
      2.01074      5.03173     22.77717         0.024095     -0.120124      0.002875
      4.85502      0.56109     13.01428        -0.034889     -0.049545      0.096355
      8.58308      4.05243     15.24998         0.008140      0.062899     -0.000267
      8.06508      8.92530     20.53644         0.016434      0.023837      0.039618
      6.93913      5.23328     22.80061         0.037587     -0.069229      0.025666
      0.54233      0.80504      9.01479        -0.033552      0.026609     -0.004575
      9.65926      5.60494     11.60291         0.012292      0.010467      0.054874
      3.75547      8.31167     16.54212         0.002874     -0.083931     -0.028717
      3.24613      3.67802     19.51300         0.047131      0.072709      0.199442
      5.37526      0.80504      9.01479        -0.033491      0.026574     -0.004514
      4.82633      5.60494     11.60291         0.012607      0.010566      0.055574
      8.58839      8.31167     16.54212         0.001688     -0.091189     -0.063745
      8.07906      3.67802     19.51300        -0.005453      0.124735      0.177186
      2.47604      7.55232      9.27359         0.050068      0.088009      0.074995
      2.92443      2.90641     11.14108        -0.007480     -0.033431      0.060473
      1.88691      6.91644     14.12607        -0.111796     -0.245501      0.103581
      0.79300      1.74204     17.10900         0.060920      0.156664     -0.026920
      1.36052      6.34977     18.92910         0.048782     -0.068733      0.105012
      0.34503      2.24954     22.07144        -0.030389      0.080053      0.080796
      7.30896      7.55232      9.27359         0.049602      0.087379      0.074238
      7.75735      2.90641     11.14108        -0.008160     -0.033338      0.059373
      6.71983      6.91644     14.12607        -0.115786     -0.246910      0.104907
      5.62592      1.74204     17.10900         0.034939      0.156869      0.000049
      6.19344      6.34977     18.92910        -0.009630     -0.144780      0.136014
      5.18887      2.34857     22.06757         0.026509      0.056576      0.056779
 -----------------------------------------------------------------------------------
    total drift:                               -0.006126      0.064517     -0.212583
```

For H₂O alone:

```
  FREE ENERGIE OF THE ION-ELECTRON SYSTEM (eV)
  ---------------------------------------------------
  free  energy   TOTEN  =       -15.06444121 eV

  energy  without entropy=      -15.06444121  energy(sigma->0) =      -15.06444121
```

So E = −854.7160 − (−838.7349) − (−15.0644) = −0.917 eV, against PET-MAD's −1.054. The largest force on the molecule's atoms is 0.06 eV/Å.

With NH₃:

```
       N       E                     dE             d eps       ncg     rms          rms(c)
DAV:   1    -0.859648370908E+03   -0.85965E+03   -0.18627E+01  3048   0.223E+01    0.446E+00
DAV:   2    -0.859688615061E+03   -0.40244E-01   -0.22264E+00  3280   0.647E+00    0.424E+00
DAV:   3    -0.859677523284E+03    0.11092E-01   -0.17385E-01  3576   0.154E+00    0.339E+00
DAV:   4    -0.859661305280E+03    0.16218E-01   -0.82912E-02  3336   0.126E+00    0.135E+00
DAV:   5    -0.859662347583E+03   -0.10423E-02   -0.22407E-02  3776   0.708E-01    0.423E-01
DAV:   6    -0.859663001805E+03   -0.65422E-03   -0.73098E-03  3256   0.388E-01    0.330E-01
DAV:   7    -0.859663103611E+03   -0.10181E-03   -0.96908E-04  2392   0.175E-01
   1 F= -.85966310E+03 E0= -.85966310E+03  d E =-.785170E-17

  FREE ENERGIE OF THE ION-ELECTRON SYSTEM (eV)
  ---------------------------------------------------
  free  energy   TOTEN  =      -859.66310361 eV

  energy  without entropy=     -859.66310361  energy(sigma->0) =     -859.66310361

 dipolmoment           0.000000      0.000000     -0.290649 electrons x Angstroem

 POSITION                                       TOTAL-FORCE (eV/Angst)
 -----------------------------------------------------------------------------------
      7.16510      8.02279     24.69248        -0.011912     -0.062295      0.056987
      8.28834      8.45039     23.64355         0.019678      0.030231     -0.002241
      6.75132      8.63297     23.27041        -0.002063     -0.010388     -0.006366
      7.39400      7.96725     23.70457        -0.015357      0.037858     -0.039961
      1.23073      8.10834      8.06340        -0.036823     -0.037743      0.018115
      3.32048      6.54024      8.16434         0.031995      0.000045     -0.021999
      3.39468      9.09683      8.71397        -0.009731     -0.070433      0.002384
      2.03773      2.37133      9.64755        -0.014370     -0.023737      0.022811
      1.43821      6.24828      9.92901        -0.003720      0.008001     -0.033598
      3.75253      4.16864     10.17449         0.020313      0.053065     -0.056490
      1.61042      8.73956     10.40447         0.006977     -0.038413     -0.006387
      4.27232      1.74089     10.70743         0.044603     -0.028220     -0.016067
      3.69509      7.33243     10.60124        -0.024352      0.032225     -0.020968
      1.62381      4.04191     11.57708        -0.027866      0.020380     -0.005203
      2.23820      1.63724     12.17129         0.008343     -0.000927     -0.028346
      1.14794      7.36280     12.55411        -0.022767      0.017737     -0.061828
      3.92483      3.48707     12.55042         0.021978      0.004904      0.005486
      3.27732      6.10913     13.30813         0.060318      0.052921     -0.257199
      0.98521      5.36070     14.04492         0.043570      0.041644     -0.057269
      2.78810      8.47116     14.20914         0.034205      0.070258      0.005731
      0.49572      7.72142     14.94626        -0.040832      0.055149      0.044104
      2.62581      6.47598     15.70758         0.022425      0.016510      0.028349
      4.54427      1.21785     15.71007        -0.009617     -0.011351     -0.018604
      1.51265      2.95015     16.02541        -0.000979     -0.019215     -0.017285
      1.96628      0.47406     16.60556        -0.002509     -0.034660     -0.013183
      0.33476      6.78179     17.53305        -0.062107      0.015649     -0.081509
      4.37705      2.96272     17.60910         0.047604     -0.056757     -0.041350
      2.23364      5.08286     17.98203         0.047997     -0.030022      0.006188
      4.75286      0.47334     18.06136        -0.048439     -0.009043      0.091857
      2.61156      7.56979     18.43753         0.010306      0.054573     -0.047580
      1.82975      2.16049     18.50433         0.010863     -0.032907      0.016177
      0.19828      5.07653     19.44390        -0.026324     -0.040797      0.004383
      0.62949      7.54141     20.01751        -0.053160      0.085428      0.032781
      4.44505      1.99305     20.38973        -0.046074      0.012379     -0.077807
      2.44433      5.82707     20.33540         0.041042     -0.022448     -0.003543
      1.73050      3.04044     21.15091         0.075375      0.022214     -0.061947
      4.31237      3.95540     21.92744        -0.033229      0.017014     -0.051180
      1.12364      0.65702     21.92229         0.084512     -0.061682     -0.037324
      3.77040      1.56122     22.79731        -0.094848     -0.052463      0.031794
      1.06536      2.75761     23.58592         0.053051      0.006048      0.001700
      6.06366      8.10834      8.06340        -0.037729     -0.037398      0.016780
      8.15341      6.54024      8.16434         0.032508     -0.000687     -0.021575
      8.22760      9.09683      8.71397        -0.009000     -0.069314      0.002138
      6.87065      2.37133      9.64755        -0.014478     -0.023700      0.023083
      6.27113      6.24828      9.92901        -0.004458      0.006985     -0.033211
      8.58546      4.16864     10.17449         0.020011      0.052631     -0.056249
      6.44334      8.73956     10.40447         0.006513     -0.037736     -0.005433
      9.10524      1.74089     10.70743         0.045002     -0.028419     -0.016041
      8.52801      7.33243     10.60124        -0.023390      0.031995     -0.019161
      6.45673      4.04191     11.57708        -0.027935      0.020364     -0.005408
      7.07112      1.63724     12.17129         0.008657     -0.000583     -0.028669
      5.98086      7.36280     12.55411        -0.022592      0.017911     -0.061792
      8.75775      3.48707     12.55042         0.022283      0.004778      0.005493
      8.11024      6.10913     13.30813         0.060925      0.052747     -0.257331
      5.81813      5.36070     14.04492         0.043666      0.041509     -0.057710
      7.62102      8.47116     14.20914         0.035792      0.071573      0.007101
      5.32865      7.72142     14.94626        -0.039453      0.054817      0.042115
      7.45874      6.47598     15.70758         0.024682      0.019033      0.027548
      9.37719      1.21785     15.71007        -0.010265     -0.012326     -0.013731
      6.34557      2.95015     16.02541        -0.000160     -0.022201     -0.016432
      6.79921      0.47406     16.60556         0.008586     -0.039608     -0.010548
      5.16768      6.78179     17.53305        -0.058613      0.018811     -0.090370
      9.20997      2.96272     17.60910         0.052436     -0.062488     -0.037637
      7.06657      5.08286     17.98203         0.047203     -0.050520     -0.051361
      9.58578      0.47334     18.06136        -0.063072     -0.022133      0.099949
      7.44449      7.56979     18.43753         0.012485      0.068271     -0.160385
      6.66267      2.16049     18.50433         0.029864     -0.037315      0.029180
      5.03121      5.07653     19.44390        -0.036753     -0.011219     -0.025731
      5.45840      7.54540     20.01466        -0.039802      0.075657      0.024553
      9.24272      1.97270     20.39723        -0.037045      0.007842     -0.100840
      7.28658      5.83338     20.31975         0.041668     -0.019745     -0.001409
      6.57290      3.10190     21.16109         0.044808      0.023519     -0.073316
      9.17060      3.90004     21.96997        -0.041367      0.058969     -0.084472
      5.98298      0.72149     21.94615         0.036574     -0.047590     -0.050587
      8.59859      1.48090     22.80998        -0.090214     -0.014342      0.016072
      5.90262      2.84628     23.57753        -0.000184      0.011041      0.021477
      0.02210      0.56109     13.01428        -0.034717     -0.048665      0.095691
      3.75015      4.05243     15.24998         0.011544      0.058681      0.003034
      3.19979      8.96031     20.63121         0.018330      0.048914     -0.007980
      2.03860      5.00783     22.77466        -0.008341     -0.115893      0.016673
      4.85502      0.56109     13.01428        -0.035194     -0.048635      0.096476
      8.58308      4.05243     15.24998         0.009152      0.059690      0.003190
      8.02125      8.94790     20.55312         0.001758      0.000928      0.109429
      6.93076      5.14780     22.79660         0.028976     -0.034828      0.033960
      0.54233      0.80504      9.01479        -0.033706      0.026165     -0.004943
      9.65926      5.60494     11.60291         0.012188      0.010297      0.052901
      3.75547      8.31167     16.54212         0.006946     -0.081019     -0.033484
      3.24613      3.67802     19.51300         0.013770      0.092874      0.158360
      5.37526      0.80504      9.01479        -0.033447      0.025675     -0.004770
      4.82633      5.60494     11.60291         0.012880      0.009995      0.053244
      8.58839      8.31167     16.54212         0.006505     -0.087837     -0.061045
      8.07906      3.67802     19.51300        -0.011982      0.128184      0.177834
      2.47604      7.55232      9.27359         0.051064      0.084364      0.071786
      2.92443      2.90641     11.14108        -0.008501     -0.033843      0.059331
      1.88691      6.91644     14.12607        -0.112916     -0.245640      0.101508
      0.79300      1.74204     17.10900         0.053402      0.155781     -0.014040
      1.36052      6.34977     18.92910         0.014144     -0.077084      0.126401
      0.33233      2.24288     22.05526        -0.022285      0.053782      0.139398
      7.30896      7.55232      9.27359         0.050777      0.083264      0.070308
      7.75735      2.90641     11.14108        -0.008798     -0.033774      0.058194
      6.71983      6.91644     14.12607        -0.116099     -0.246954      0.103262
      5.62592      1.74204     17.10900         0.023174      0.152868     -0.003426
      6.19344      6.34977     18.92910        -0.030002     -0.127597      0.159926
      5.17317      2.31382     22.05378         0.026153      0.078447      0.099079
 -----------------------------------------------------------------------------------
    total drift:                                0.005021      0.093790     -0.218043
```

For NH₃ alone:

```
  FREE ENERGIE OF THE ION-ELECTRON SYSTEM (eV)
  ---------------------------------------------------
  free  energy   TOTEN  =       -20.19720939 eV

  energy  without entropy=      -20.19720939  energy(sigma->0) =      -20.19720939
```

So E = −859.6631 − (−838.7349) − (−20.1972) = −0.731 eV, against PET-MAD's −0.859. The largest force on the molecule's atoms is 0.09 eV/Å.

With CO₂:

```
       N       E                     dE             d eps       ncg     rms          rms(c)
DAV:   1    -0.864505198968E+03   -0.86451E+03   -0.18862E+01  3064   0.224E+01    0.438E+00
DAV:   2    -0.864543672191E+03   -0.38473E-01   -0.22734E+00  3312   0.648E+00    0.412E+00
DAV:   3    -0.864531857550E+03    0.11815E-01   -0.18412E-01  3624   0.161E+00    0.337E+00
DAV:   4    -0.864515886611E+03    0.15971E-01   -0.79953E-02  3384   0.133E+00    0.119E+00
DAV:   5    -0.864517415838E+03   -0.15292E-02   -0.25889E-02  3792   0.716E-01    0.431E-01
DAV:   6    -0.864517858842E+03   -0.44300E-03   -0.65376E-03  3296   0.427E-01    0.339E-01
DAV:   7    -0.864517970004E+03   -0.11116E-03   -0.99908E-04  2368   0.165E-01    0.205E-01
DAV:   8    -0.864518044064E+03   -0.74060E-04   -0.17870E-04  1776   0.113E-01
   1 F= -.86451804E+03 E0= -.86451804E+03  d E =-.527430E-11

  FREE ENERGIE OF THE ION-ELECTRON SYSTEM (eV)
  ---------------------------------------------------
  free  energy   TOTEN  =      -864.51804406 eV

  energy  without entropy=     -864.51804406  energy(sigma->0) =     -864.51804406

 dipolmoment           0.000000      0.000000     -0.366810 electrons x Angstroem

 POSITION                                       TOTAL-FORCE (eV/Angst)
 -----------------------------------------------------------------------------------
      5.17476      7.36340     22.70704         0.008340     -0.069980     -0.091652
      6.30777      7.20949     22.89284         0.315576     -0.021310      0.069402
      4.02699      7.45073     22.57861        -0.304030      0.086809     -0.016977
      1.23073      8.10834      8.06340        -0.037169     -0.040653      0.015455
      3.32048      6.54024      8.16434         0.033372     -0.001248     -0.025069
      3.39468      9.09683      8.71397        -0.010421     -0.072919      0.000988
      2.03773      2.37133      9.64755        -0.013150     -0.022686      0.023547
      1.43821      6.24828      9.92901        -0.004204      0.008473     -0.037549
      3.75253      4.16864     10.17449         0.018510      0.052798     -0.057837
      1.61042      8.73956     10.40447         0.007304     -0.039158     -0.007908
      4.27232      1.74089     10.70743         0.042275     -0.027393     -0.016779
      3.69509      7.33243     10.60124        -0.024966      0.033099     -0.024956
      1.62381      4.04191     11.57708        -0.027542      0.019847     -0.006691
      2.23820      1.63724     12.17129         0.007465     -0.001339     -0.029545
      1.14794      7.36280     12.55411        -0.022371      0.018517     -0.063005
      3.92483      3.48707     12.55042         0.020743      0.004204      0.003340
      3.27732      6.10913     13.30813         0.056346      0.054059     -0.256016
      0.98521      5.36070     14.04492         0.042373      0.038801     -0.055384
      2.78810      8.47116     14.20914         0.030256      0.072888      0.006980
      0.49572      7.72142     14.94626        -0.039852      0.057181      0.047676
      2.62581      6.47598     15.70758         0.015538      0.015394      0.026179
      4.54427      1.21785     15.71007        -0.024548     -0.007104     -0.043211
      1.51265      2.95015     16.02541        -0.007954     -0.033717      0.016411
      1.96628      0.47406     16.60556        -0.017337     -0.015875      0.022538
      0.33476      6.78179     17.53305        -0.045432      0.025030     -0.046132
      4.37705      2.96272     17.60910         0.015325     -0.030266     -0.057608
      2.23364      5.08286     17.98203         0.041570     -0.065718     -0.063431
      4.75286      0.47334     18.06136        -0.058653     -0.005733     -0.014388
      2.61156      7.56979     18.43753        -0.049100      0.056622     -0.016949
      1.82975      2.16049     18.50433        -0.012319     -0.089473      0.060243
      0.19828      5.07653     19.44390        -0.001166      0.027573     -0.141106
      0.62982      7.55057     20.01594        -0.056494      0.085811      0.072422
      4.49281      1.94550     20.30052        -0.026569      0.018158     -0.027093
      2.43849      5.81131     20.31683         0.054347     -0.020715      0.074447
      1.77194      2.80106     21.12064         0.027017      0.019706     -0.016508
      4.19695      3.86380     21.83048        -0.050286      0.039418     -0.018305
      0.80430      0.63162     22.19829         0.056936      0.022740      0.008389
      3.69730      1.41048     22.63388        -0.099420     -0.064117      0.050171
      1.18139      2.92332     23.59257         0.062515     -0.025876      0.017205
      6.06366      8.10834      8.06340        -0.038477     -0.039906      0.013141
      8.15341      6.54024      8.16434         0.034081     -0.001280     -0.025592
      8.22760      9.09683      8.71397        -0.009134     -0.071246      0.000045
      6.87065      2.37133      9.64755        -0.012888     -0.022850      0.023233
      6.27113      6.24828      9.92901        -0.004778      0.007259     -0.037274
      8.58546      4.16864     10.17449         0.019522      0.053286     -0.058244
      6.44334      8.73956     10.40447         0.007070     -0.038025     -0.007909
      9.10524      1.74089     10.70743         0.044020     -0.028123     -0.016536
      8.52801      7.33243     10.60124        -0.022464      0.032512     -0.023632
      6.45673      4.04191     11.57708        -0.026382      0.019546     -0.007981
      7.07112      1.63724     12.17129         0.009878     -0.000630     -0.030856
      5.98086      7.36280     12.55411        -0.022309      0.018407     -0.067860
      8.75775      3.48707     12.55042         0.023785      0.004622      0.006186
      8.11024      6.10913     13.30813         0.063207      0.051530     -0.259865
      5.81813      5.36070     14.04492         0.043665      0.039445     -0.061167
      7.62102      8.47116     14.20914         0.039905      0.074236      0.004336
      5.32865      7.72142     14.94626        -0.037209      0.053120      0.033988
      7.45874      6.47598     15.70758         0.029368      0.018901      0.020633
      9.37719      1.21785     15.71007         0.004946     -0.002372      0.008491
      6.34557      2.95015     16.02541         0.004312     -0.014686     -0.025246
      6.79921      0.47406     16.60556         0.021443     -0.035025     -0.031788
      5.16768      6.78179     17.53305        -0.072572      0.012972     -0.125511
      9.20997      2.96272     17.60910         0.077752     -0.078845      0.029744
      7.06657      5.08286     17.98203         0.077531     -0.105543     -0.109273
      9.58578      0.47334     18.06136         0.004840      0.042175      0.192886
      7.44449      7.56979     18.43753         0.071293      0.122192     -0.094752
      6.66267      2.16049     18.50433         0.075664      0.022192      0.038553
      5.03121      5.07653     19.44390        -0.113321     -0.035544     -0.051715
      5.45722      7.55203     20.00670        -0.080219      0.122043      0.102123
      9.12147      1.96812     20.55540         0.003866     -0.001440     -0.013281
      7.27846      5.82141     20.32077         0.053166     -0.012791      0.074020
      6.53774      3.13999     21.22941         0.031039      0.004749      0.016282
      9.41960      4.08822     21.85713        -0.034594      0.014483     -0.017465
      6.03457      0.74066     21.96981         0.045684     -0.100244     -0.009852
      8.50711      2.06025     23.06004        -0.065184     -0.047168      0.035879
      5.63038      2.78731     23.61448         0.075537      0.010824      0.053466
      0.02210      0.56109     13.01428        -0.035864     -0.052027      0.100074
      3.75015      4.05243     15.24998         0.023331      0.064162      0.002328
      2.81466      9.18876     20.54515         0.011369      0.019991     -0.028067
      2.16259      5.14421     22.74593        -0.010260     -0.135641     -0.010472
      4.85502      0.56109     13.01428        -0.032047     -0.051048      0.108185
      8.58308      4.05243     15.24998        -0.006174      0.069674     -0.006159
      8.01594      8.83031     20.71170        -0.014995      0.010051     -0.012057
      7.37834      4.51548     23.24632        -0.003605     -0.020833     -0.017675
      0.54233      0.80504      9.01479        -0.033644      0.023544     -0.006272
      9.65926      5.60494     11.60291         0.010926      0.010931      0.049828
      3.75547      8.31167     16.54212         0.085186     -0.094849     -0.002545
      3.24613      3.67802     19.51300         0.161781      0.107795      0.135375
      5.37526      0.80504      9.01479        -0.033337      0.023163     -0.005047
      4.82633      5.60494     11.60291         0.014522      0.011137      0.053125
      8.58839      8.31167     16.54212        -0.065466     -0.100125     -0.029884
      8.07906      3.67802     19.51300        -0.193662      0.198252      0.210151
      2.47604      7.55232      9.27359         0.052144      0.082728      0.065144
      2.92443      2.90641     11.14108        -0.005997     -0.033378      0.055060
      1.88691      6.91644     14.12607        -0.102672     -0.248929      0.095751
      0.79300      1.74204     17.10900        -0.015825      0.139824     -0.234348
      1.36052      6.34977     18.92910         0.009601     -0.186791     -0.075606
      0.32744      2.34160     22.14555        -0.001102      0.115955     -0.029393
      7.30896      7.55232      9.27359         0.050786      0.082332      0.065232
      7.75735      2.90641     11.14108        -0.012666     -0.034039      0.055249
      6.71983      6.91644     14.12607        -0.124633     -0.244866      0.120012
      5.62592      1.74204     17.10900         0.017920      0.077302      0.085677
      6.19344      6.34977     18.92910         0.023235     -0.161319      0.335201
      5.10750      2.25822     22.00101        -0.013719      0.136377     -0.037365
 -----------------------------------------------------------------------------------
    total drift:                                0.005568      0.085111     -0.298416
```

For CO₂ alone:

```
  FREE ENERGIE OF THE ION-ELECTRON SYSTEM (eV)
  ---------------------------------------------------
  free  energy   TOTEN  =       -25.19075556 eV

  energy  without entropy=      -25.19075556  energy(sigma->0) =      -25.19075556
```

So E = −864.5180 − (−838.7349) − (−25.1908) = −0.592 eV, against PET-MAD's −0.745. The largest force on the molecule's atoms is 0.32 eV/Å.

With H₂O, split:

```
       N       E                     dE             d eps       ncg     rms          rms(c)
DAV:   1    -0.854087279656E+03   -0.85409E+03   -0.18544E+01  3056   0.225E+01    0.438E+00
DAV:   2    -0.854142335966E+03   -0.55056E-01   -0.20747E+00  3336   0.630E+00    0.458E+00
DAV:   3    -0.854139169418E+03    0.31665E-02   -0.15516E-01  3640   0.141E+00    0.371E+00
DAV:   4    -0.854116964777E+03    0.22205E-01   -0.90609E-02  3184   0.144E+00    0.180E+00
DAV:   5    -0.854117939474E+03   -0.97470E-03   -0.29877E-02  3704   0.726E-01    0.722E-01
DAV:   6    -0.854118437942E+03   -0.49847E-03   -0.78364E-03  3272   0.399E-01    0.533E-01
DAV:   7    -0.854118489309E+03   -0.51366E-04   -0.70392E-04  2304   0.171E-01
   1 F= -.85411849E+03 E0= -.85411849E+03  d E =-.181916E-36

  FREE ENERGIE OF THE ION-ELECTRON SYSTEM (eV)
  ---------------------------------------------------
  free  energy   TOTEN  =      -854.11848931 eV

  energy  without entropy=     -854.11848931  energy(sigma->0) =     -854.11848931

 dipolmoment           0.000000      0.000000     -0.169902 electrons x Angstroem

 POSITION                                       TOTAL-FORCE (eV/Angst)
 -----------------------------------------------------------------------------------
      0.53495      2.29089     24.27973        -0.045103     -0.077447      0.111891
      3.61627      2.95530     24.20444        -0.045179      0.114631      0.097551
      0.90010      2.85226     23.59544         0.079290      0.071793     -0.052962
      1.23073      8.10834      8.06340        -0.039903     -0.035739      0.013813
      3.32048      6.54024      8.16434         0.034213     -0.003273     -0.023409
      3.39468      9.09683      8.71397        -0.007190     -0.065856      0.001975
      2.03773      2.37133      9.64755        -0.015723     -0.024288      0.019448
      1.43821      6.24828      9.92901        -0.006072      0.005133     -0.031814
      3.75253      4.16864     10.17449         0.022161      0.055703     -0.059416
      1.61042      8.73956     10.40447         0.005522     -0.035219     -0.003128
      4.27232      1.74089     10.70743         0.048026     -0.030391     -0.017861
      3.69509      7.33243     10.60124        -0.020758      0.032510     -0.017473
      1.62381      4.04191     11.57708        -0.030005      0.022951     -0.005405
      2.23820      1.63724     12.17129         0.007326     -0.003359     -0.027187
      1.14794      7.36280     12.55411        -0.023787      0.019840     -0.068855
      3.92483      3.48707     12.55042         0.024898      0.006426      0.009538
      3.27732      6.10913     13.30813         0.065993      0.050560     -0.259383
      0.98521      5.36070     14.04492         0.042359      0.037789     -0.058838
      2.78810      8.47116     14.20914         0.041192      0.075185      0.005633
      0.49572      7.72142     14.94626        -0.038917      0.054132      0.039180
      2.62581      6.47598     15.70758         0.031337      0.015377      0.036093
      4.54427      1.21785     15.71007        -0.009975     -0.007436     -0.007560
      1.51265      2.95015     16.02541         0.012448     -0.010364     -0.031834
      1.96628      0.47406     16.60556         0.025659     -0.048727     -0.028223
      0.33476      6.78179     17.53305        -0.057826      0.017632     -0.113765
      4.37705      2.96272     17.60910         0.042781     -0.056932      0.036336
      2.23364      5.08286     17.98203         0.085376     -0.053464      0.003547
      4.75286      0.47334     18.06136        -0.050116      0.019760      0.171388
      2.61156      7.56979     18.43753         0.038626      0.072783     -0.114871
      1.82975      2.16049     18.50433         0.073974      0.002684      0.015760
      0.19828      5.07653     19.44390         0.026715      0.044105     -0.074718
      0.62244      7.54407     20.01333        -0.046850      0.083764      0.030388
      4.25976      1.93931     20.56400        -0.041901      0.015760     -0.085697
      2.45427      5.84120     20.33411         0.040922     -0.023858      0.012534
      1.70265      3.15718     21.17318         0.033079     -0.000889     -0.045913
      4.45136      3.98710     21.94469        -0.036517      0.022248     -0.042046
      1.19243      0.72942     21.88488         0.058415     -0.092517     -0.023232
      3.78375      1.83395     23.12874        -0.075480     -0.069181     -0.003425
      3.52841      3.75251     24.73089         0.013795     -0.076767     -0.046397
      6.06366      8.10834      8.06340        -0.038929     -0.037186      0.015040
      8.15341      6.54024      8.16434         0.033373     -0.001896     -0.022449
      8.22760      9.09683      8.71397        -0.008546     -0.068185      0.002075
      6.87065      2.37133      9.64755        -0.016220     -0.024627      0.019299
      6.27113      6.24828      9.92901        -0.005262      0.006092     -0.033027
      8.58546      4.16864     10.17449         0.021707      0.055719     -0.059211
      6.44334      8.73956     10.40447         0.006021     -0.036638     -0.003479
      9.10524      1.74089     10.70743         0.047604     -0.030603     -0.018642
      8.52801      7.33243     10.60124        -0.023147      0.032921     -0.019900
      6.45673      4.04191     11.57708        -0.031713      0.023599     -0.004732
      7.07112      1.63724     12.17129         0.005341     -0.004058     -0.026306
      5.98086      7.36280     12.55411        -0.025193      0.019947     -0.066279
      8.75775      3.48707     12.55042         0.023182      0.006386      0.006186
      8.11024      6.10913     13.30813         0.062175      0.051879     -0.259482
      5.81813      5.36070     14.04492         0.038808      0.036618     -0.055881
      7.62102      8.47116     14.20914         0.033738      0.073798      0.004581
      5.32865      7.72142     14.94626        -0.046590      0.057761      0.049770
      7.45874      6.47598     15.70758         0.018826      0.013959      0.032067
      9.37719      1.21785     15.71007        -0.018683     -0.013674     -0.042054
      6.34557      2.95015     16.02541        -0.010419     -0.017806     -0.011321
      6.79921      0.47406     16.60556        -0.009218     -0.036420     -0.009081
      5.16768      6.78179     17.53305        -0.059305      0.021280     -0.046963
      9.20997      2.96272     17.60910         0.044438     -0.044124     -0.083282
      7.06657      5.08286     17.98203         0.020501     -0.021219     -0.013107
      9.58578      0.47334     18.06136        -0.050789     -0.038641      0.015393
      7.44449      7.56979     18.43753        -0.032289      0.064409     -0.051870
      6.66267      2.16049     18.50433        -0.064765     -0.077722     -0.028022
      5.03121      5.07653     19.44390        -0.034743     -0.043223     -0.012608
      5.46256      7.53786     20.02541        -0.061191      0.110286      0.046485
      9.30037      1.95553     20.31194        -0.035478      0.003521     -0.082652
      7.27847      5.83306     20.32527         0.056322     -0.035501      0.040248
      6.54280      2.92135     21.07188         0.075444     -0.001738     -0.043423
      9.01318      3.89051     21.80015        -0.043509     -0.002692     -0.063293
      5.76009      0.60989     22.05443         0.047779      0.030181     -0.030232
      8.54267      1.41578     22.65423        -0.078635     -0.077929      0.048707
      6.07610      2.81783     23.54661         0.046420     -0.018192      0.011033
      0.02210      0.56109     13.01428        -0.033832     -0.049690      0.107311
      3.75015      4.05243     15.24998         0.002205      0.058302      0.000699
      3.17714      8.84986     20.64561        -0.003086      0.032695     -0.016424
      2.13886      5.00541     22.88267         0.016765     -0.026448      0.023778
      4.85502      0.56109     13.01428        -0.034445     -0.050633      0.101598
      8.58308      4.05243     15.24998         0.017874      0.055868      0.011618
      7.95322      8.98935     20.61771        -0.001014      0.045529     -0.027286
      6.86162      5.09508     22.73250         0.003470     -0.164802      0.036644
      0.54233      0.80504      9.01479        -0.033625      0.026881     -0.004535
      9.65926      5.60494     11.60291         0.012882      0.010544      0.056308
      3.75547      8.31167     16.54212        -0.027439     -0.072824     -0.056815
      3.24613      3.67802     19.51300        -0.119471      0.057725      0.223805
      5.37526      0.80504      9.01479        -0.033297      0.027047     -0.005445
      4.82633      5.60494     11.60291         0.012232      0.010605      0.053565
      8.58839      8.31167     16.54212         0.042175     -0.066193     -0.021540
      8.07906      3.67802     19.51300         0.165506      0.058270      0.168164
      2.47604      7.55232      9.27359         0.048957      0.086799      0.072918
      2.92443      2.90641     11.14108        -0.011026     -0.033811      0.060206
      1.88691      6.91644     14.12607        -0.126102     -0.242049      0.104540
      0.79300      1.74204     17.10900        -0.008243      0.133330      0.091907
      1.36052      6.34977     18.92910        -0.127549     -0.137034      0.239813
      0.29419      2.27343     22.00135         0.036310      0.173073      0.083636
      7.30896      7.55232      9.27359         0.050702      0.087192      0.075584
      7.75735      2.90641     11.14108        -0.006160     -0.033088      0.061063
      6.71983      6.91644     14.12607        -0.103148     -0.244527      0.097913
      5.62592      1.74204     17.10900         0.099403      0.126284     -0.101233
      6.19344      6.34977     18.92910         0.046827     -0.095961     -0.042271
      5.18861      2.28888     22.10867        -0.036727      0.125576      0.039227
 -----------------------------------------------------------------------------------
    total drift:                                0.002371      0.054720     -0.198109
```

So E = −854.1185 − (−838.7349) − (−15.0644) = −0.319 eV, against PET-MAD's −0.381. The largest force on the molecule's atoms is 0.16 eV/Å.

### Result

| Molecule | PET-MAD (eV) | DFT at that geometry, where checked (eV) | Closest contacts (Å) |
| --- | --- | --- | --- |
| H₂O | −1.05 | −0.92 | H–F 1.85, O–F 2.77 |
| NH₃ | −0.86 | −0.73 | H–F 2.01, N–F 2.99 |
| CO₂ | −0.75 | −0.59 | C–F 2.72, O–F 2.91 |
| H₂O, split | −0.38 | −0.32 | H–F 0.96, O–Ge 1.80 |
| CO | −0.35 |  | C–F 2.84, O–F 3.13 |

DFT differs from PET-MAD by +0.14, +0.13, +0.15 and +0.06 eV. The largest in size, 0.15 eV, is taken as PET-MAD's error bar for the molecules that were checked.

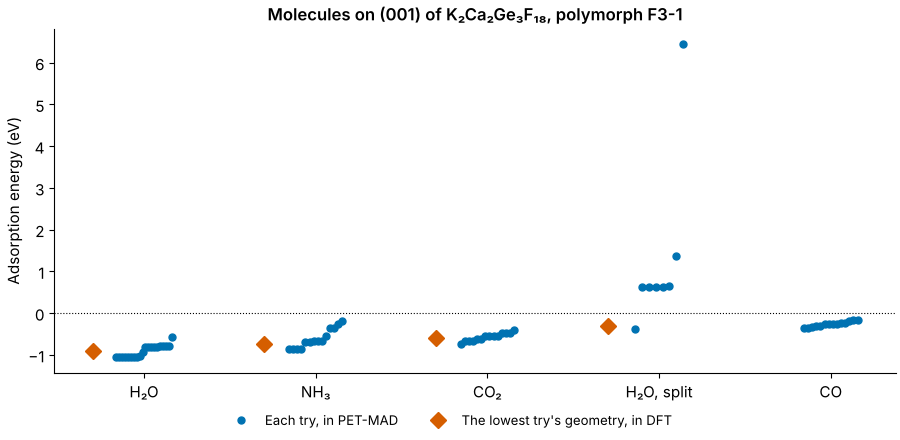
The adsorption energy at the end of each try that counts. Below zero the molecule is bound.

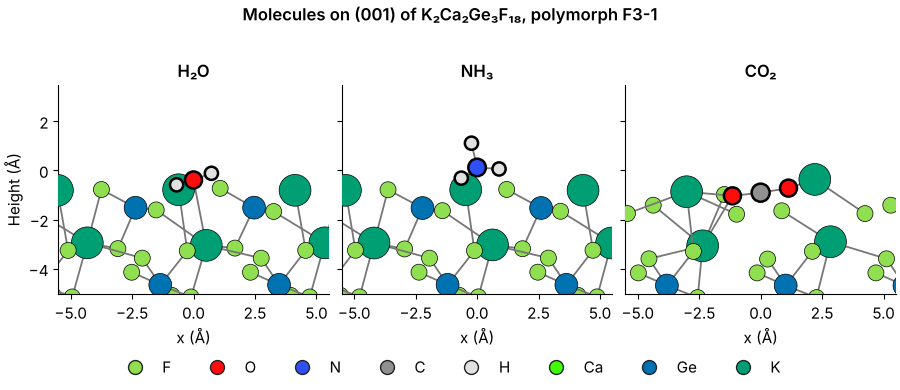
The geometries of the most strongly bound molecules in PET-MAD, seen along y, with a slice of the slab 7.2 Å deep. The molecule's atoms have heavy outlines and are drawn in front, and heights are from the face's outermost atom, which can lie outside the slice.

### Limits

These are static energies at 0 K for one molecule in each cell, with no zero-point energy or entropy. No barrier to splitting was calculated, and a search from random starts can miss the lowest site. Molecules with a spin, such as O₂, were left out, as PET-MAD has none. CO₂ was only started straight, and its lowest try stayed nearly so. Bent and bonded to the face, it might bind far more strongly. Under H₂O, split, an atom of the face moves 2.9 Å.
